# Simulated properties of GdTc4Pt12, polymorph F1

GdTc4Pt12 is treated as an alloy, with no charges. A structure search gave the polymorphs and their orderings their names. “The learned potential” is the interatomic potential of that search. PET-MAD and PET-OMat are open learned potentials, and are named wherever they're used. Our DFT code, like VASP, is a plane-wave DFT code. These logs supplement a report on the compound, whose other calculations supply the inputs that aren't derived here.

F1-1, one ordering of polymorph F1, as partly relaxed in r²SCAN+rVV10 with no U, in fractional coordinates:
Cm; a 16.285, b 3.896, c 16.524, α 90.0, β 90.1, γ 90.0
Gd 2a 0.093 0.500 0.002
Gd 2a 0.354 0.000 0.942
Tc 2a 0.437 0.500 0.589
Tc 2a 0.418 0.000 0.689
Tc 2a 0.066 0.500 0.616
Tc 2a 0.140 0.000 0.272
Tc 2a 0.171 0.000 0.640
Tc 2a 0.008 0.000 0.350
Tc 2a 0.332 0.000 0.562
Tc 2a 0.036 0.500 0.252
Pt 2a 0.240 0.000 0.414
Pt 2a 0.175 0.500 0.160
Pt 2a 0.003 0.500 0.843
Pt 2a 0.291 0.000 0.189
Pt 2a 0.391 0.000 0.329
Pt 2a 0.212 0.000 0.040
Pt 2a 0.058 0.000 0.133
Pt 2a 0.267 0.500 0.302
Pt 2a 0.085 0.000 0.504
Pt 2a 0.118 0.000 0.875
Pt 2a 0.031 0.000 0.725
Pt 2a 0.330 0.500 0.072
Pt 2a 0.445 0.000 0.101
Pt 2a 0.235 0.500 0.899
Pt 2a 0.358 0.500 0.447
Pt 2a 0.387 0.500 0.812
Pt 2a 0.208 0.500 0.531
Pt 2a 0.472 0.000 0.475
Pt 2a 0.268 0.000 0.784
Pt 2a 0.121 0.500 0.385
Pt 2a 0.415 0.500 0.216
Pt 2a 0.298 0.500 0.671
Pt 2a 0.152 0.500 0.753
Pt 2a 0.473 0.500 0.971
Gd has 14 neighbours at 2.80–3.90 Å (uncounted ones from 3.99); Tc has 11 or 12 neighbours at 2.51–2.91 Å (uncounted ones from 2.91); Pt has 3 to 12 neighbours at 2.60–3.02 Å (uncounted ones from 2.78).

F1-45, an ordering of polymorph F1, as partly relaxed in r²SCAN+rVV10 with no U, in fractional coordinates:
Cm; a 16.249, b 3.904, c 16.519, α 90.0, β 90.1, γ 90.0
Gd 2a 0.094 0.500 0.002
Gd 2a 0.354 0.000 0.941
Tc 2a 0.258 0.500 0.303
Tc 2a 0.092 0.000 0.501
Tc 2a 0.064 0.500 0.615
Tc 2a 0.038 0.000 0.725
Tc 2a 0.154 0.000 0.276
Tc 2a 0.169 0.000 0.640
Tc 2a 0.016 0.000 0.360
Tc 2a 0.119 0.500 0.387
Pt 2a 0.449 0.500 0.586
Pt 2a 0.237 0.000 0.413
Pt 2a 0.181 0.500 0.161
Pt 2a 0.005 0.500 0.842
Pt 2a 0.296 0.000 0.194
Pt 2a 0.388 0.000 0.331
Pt 2a 0.214 0.000 0.045
Pt 2a 0.061 0.000 0.130
Pt 2a 0.421 0.000 0.697
Pt 2a 0.118 0.000 0.871
Pt 2a 0.330 0.500 0.069
Pt 2a 0.445 0.000 0.101
Pt 2a 0.234 0.500 0.900
Pt 2a 0.356 0.500 0.441
Pt 2a 0.390 0.500 0.813
Pt 2a 0.205 0.500 0.532
Pt 2a 0.479 0.000 0.471
Pt 2a 0.325 0.000 0.557
Pt 2a 0.268 0.000 0.784
Pt 2a 0.035 0.500 0.250
Pt 2a 0.414 0.500 0.218
Pt 2a 0.297 0.500 0.671
Pt 2a 0.151 0.500 0.751
Pt 2a 0.474 0.500 0.972
Gd has 14 neighbours at 2.80–3.90 Å (uncounted ones from 3.99); Tc has 12 neighbours at 2.55–2.91 Å; Pt has 4 to 12 neighbours at 2.64–3.02 Å (uncounted ones from 2.79).

A calculation below may use another cell or other axes, or relax the structure again.

## Magnetism of GdTc4Pt12, polymorph F1

The report has this polymorph's magnetic study, which fixed its Hubbard U as follows.

Our DFT code, linear response in r²SCAN+U, polymorph F1, in a first state, with U in = Gd 4.0 eV, cell repeated 2×1×1
Crystal: 68 atoms, lattice volume = 1048.383 Å³
Gd (atom 8 and its equivalents): n₀ = 7.0442, χ₀ = -0.0143 eV⁻¹, χ = -0.0135 eV⁻¹, U = 3.924 eV
Gd (atom 9 and its equivalents): n₀ = 7.0439, χ₀ = -0.0143 eV⁻¹, χ = -0.0135 eV⁻¹, U = 3.914 eV

Our DFT code, linear response in r²SCAN+U, polymorph F1, in the lowest state of that study, with U in = Gd 4.0 eV, cell repeated 2×1×1
Crystal: 68 atoms, lattice volume = 1048.383 Å³
Gd (atom 8 and its equivalents): n₀ = 7.0442, χ₀ = -0.0143 eV⁻¹, χ = -0.0135 eV⁻¹, U = 3.924 eV
Gd (atom 9 and its equivalents): n₀ = 7.0439, χ₀ = -0.0143 eV⁻¹, χ = -0.0135 eV⁻¹, U = 3.914 eV

U by element, polymorph F1. The U used comes from the state before the last search, as the mean over that element's sites, and the last column is how far it moves when recalculated in that search's lowest state
element  U used (eV)  from                           change (eV)
Gd       4.0          not calculated: a trial value  no usable value

## Charges and bonding of GdTc4Pt12 in polymorph F1

Values are weighted means over 2 orderings of this polymorph, ordering F1-1 (Cm) (67%) and ordering F1-45 (Cm) (30%), which together stand for 97% of its weight at 300 K. Each one's share includes the orderings that it stands for, which have no DFT of their own.

Bader's analysis divides space at the surfaces across which the electron density has no gradient, so that each nucleus has a basin. The basins were found in the density of all electrons, rebuilt from the projector-augmented waves, with the weights of Yu and Trinkle in critic2. The smooth valence density was then added up in them, since a grid can't resolve the cusps at the nuclei.

### Ordering F1-1 (Cm)

The cell has 34 atoms, and these vectors in Å, which fix the axes x, y and z and all fractional coordinates: a₁ = (0.0000, -3.8958, 0.0000); a₂ = (-8.1426, 1.9479, 0.0005); a₃ = (0.0291, 0.0000, -16.5244). The density is that of r²SCAN+rVV10 in VASP at 600 eV, on a 9×4×2 mesh of k-points, and is tabulated on a grid of 60×120×240 points. A Hubbard U − J of 2.6 eV on the f shell of Gd is added, as calculated in VASP for this composition, chosen within the range tried to match HSE06's moment, and the structure is kept as it was relaxed, without a U and with the relaxation's own spins. That relaxation ended with no gap. The spins are in the lowest collinear order that was found for a cell of 34 atoms, with all parallel.

```
       N       E                     dE             d eps       ncg     rms          rms(c)
DAV:   1     0.154020846894E+05    0.15402E+05   -0.35275E+05 53768   0.260E+03
DAV:   2     0.857839889680E+03   -0.14544E+05   -0.14146E+05 55168   0.106E+03
DAV:   3    -0.160849430323E+04   -0.24663E+04   -0.23236E+04 68212   0.432E+02
DAV:   4    -0.189455380262E+04   -0.28606E+03   -0.25469E+03 77504   0.158E+02
DAV:   5    -0.192967407943E+04   -0.35120E+02   -0.32012E+02 88272   0.484E+01
DAV:   6    -0.193329748477E+04   -0.36234E+01   -0.34160E+01 97808   0.141E+01    0.430E+02
DAV:   7    -0.152184906505E+04    0.41145E+03   -0.14671E+02 75336   0.449E+01    0.290E+02
DAV:   8    -0.153534362984E+04   -0.13495E+02   -0.91980E+01 75080   0.619E+01    0.135E+02
DAV:   9    -0.153682090589E+04   -0.14773E+01   -0.65614E+01 76560   0.341E+01    0.792E+01
DAV:  10    -0.152817922060E+04    0.86417E+01   -0.33259E+01 72912   0.202E+01    0.364E+01
DAV:  11    -0.152542278763E+04    0.27564E+01   -0.10645E+01 76384   0.113E+01    0.252E+01
DAV:  12    -0.152513022675E+04    0.29256E+00   -0.58159E+00 79512   0.812E+00    0.176E+01
DAV:  13    -0.152478421769E+04    0.34601E+00   -0.18933E+00 75752   0.588E+00    0.145E+01
DAV:  14    -0.152466970742E+04    0.11451E+00   -0.44464E-01 72160   0.292E+00    0.107E+01
DAV:  15    -0.152466921281E+04    0.49461E-03   -0.30616E-01 79184   0.264E+00    0.810E+00
DAV:  16    -0.152463897184E+04    0.30241E-01   -0.18387E-01 78400   0.251E+00    0.478E+00
DAV:  17    -0.152463593930E+04    0.30325E-02   -0.81695E-02 89280   0.149E+00    0.375E+00
DAV:  18    -0.152463471390E+04    0.12254E-02   -0.21241E-02 83208   0.610E-01    0.240E+00
DAV:  19    -0.152463442679E+04    0.28711E-03   -0.16863E-02 81432   0.526E-01    0.168E+00
DAV:  20    -0.152463140225E+04    0.30245E-02   -0.94323E-03 81264   0.405E-01    0.829E-01
DAV:  21    -0.152463171290E+04   -0.31065E-03   -0.25939E-03 81752   0.183E-01    0.503E-01
DAV:  22    -0.152463173655E+04   -0.23648E-04   -0.11442E-03 78056   0.140E-01    0.269E-01
DAV:  23    -0.152463167564E+04    0.60910E-04   -0.46693E-04 79936   0.134E-01    0.134E-01
DAV:  24    -0.152463163802E+04    0.37626E-04   -0.27699E-04 80592   0.729E-02    0.133E-01
DAV:  25    -0.152463162850E+04    0.95176E-05   -0.57115E-05 51592   0.340E-02
   1 F= -.15246316E+04 E0= -.15245703E+04  d E =-.122585E+00  mag=    14.1185
```

This is critic2's table, with the atoms in order of atomic number. Volumes are in bohr³, each of 0.14818 Å³. The last column has the valence electrons in each basin, and the columns cp, ncp and mult, which label the sites, aren't used. Nor are Pop and Lap, the sums of the whole density and its Laplacian, which the cusps spoil.

```
* Integrated atomic properties
# Integrable properties 1 to 4
# Id   cp   ncp   Name  Z   mult     Volume            Pop             Lap          electrons
  1    1    1      Tc   43  --   8.63854565E+01  4.13381109E+01  3.64946270E-01  1.44771091E+01
  2    2    2      Tc   43  --   8.87472193E+01  4.18505437E+01 -1.37406266E+00  1.44680991E+01
  3    3    3      Tc   43  --   8.69456915E+01  4.54807465E+01 -5.39275979E-01  1.44107394E+01
  4    4    4      Tc   43  --   8.56838421E+01  4.06451318E+01 -3.78841206E-01  1.43401916E+01
  5    5    5      Tc   43  --   8.77852420E+01  4.07981992E+01  8.51851149E-02  1.43479102E+01
  6    6    6      Tc   43  --   8.66433645E+01  4.10114051E+01 -4.91209953E-01  1.43795939E+01
  7    7    7      Tc   43  --   8.80864421E+01  4.16137250E+01 -4.27835721E-01  1.44154455E+01
  8    8    8      Tc   43  --   8.49533339E+01  4.06968411E+01  6.20233817E-01  1.43884230E+01
  9    9    9      Gd   64  --   9.10846671E+01  5.83230973E+01 -4.94264039E-02  1.63799041E+01
  10   10   10     Gd   64  --   9.13886650E+01  6.58115556E+01 -1.60002144E+00  1.63771792E+01
  11   11   11     Pt   78  --   1.08326402E+02  7.20760852E+01 -1.61871153E-01  1.82062823E+01
  12   12   12     Pt   78  --   1.10136024E+02  7.24666959E+01  3.38290175E-02  1.83418437E+01
  13   13   13     Pt   78  --   1.13794306E+02  7.28104187E+01  8.76551924E-01  1.83288790E+01
  14   14   14     Pt   78  --   1.06095424E+02  7.20259417E+01 -4.98429138E-01  1.81053566E+01
  15   15   15     Pt   78  --   1.06089599E+02  7.71590444E+01  4.49792915E-01  1.82492679E+01
  16   16   16     Pt   78  --   1.21093112E+02  7.49284698E+01  2.66402428E-01  1.84886210E+01
  17   17   17     Pt   78  --   1.12783821E+02  7.64787248E+01  5.21192824E-01  1.84075627E+01
  18   18   18     Pt   78  --   1.05378869E+02  7.83591761E+01  1.32886396E-01  1.81395640E+01
  19   19   19     Pt   78  --   1.08729191E+02  8.15037294E+01  1.07313374E+00  1.83949802E+01
  20   20   20     Pt   78  --   1.13942779E+02  8.34848284E+01 -2.75791725E+00  1.83172497E+01
  21   21   21     Pt   78  --   1.08336814E+02  7.71943361E+01  2.12393958E+00  1.84326346E+01
  22   22   22     Pt   78  --   1.14873886E+02  7.78721002E+01 -1.27583968E+00  1.83156748E+01
  23   23   23     Pt   78  --   1.13667837E+02  7.64248683E+01  6.12958180E-01  1.83183824E+01
  24   24   24     Pt   78  --   1.19566004E+02  7.90160895E+01  2.77723578E+00  1.84714735E+01
  25   25   25     Pt   78  --   1.07850338E+02  7.67878158E+01 -4.23118264E-01  1.83060213E+01
  26   26   26     Pt   78  --   1.14110246E+02  8.46243941E+01 -8.51539854E-02  1.83683927E+01
  27   27   27     Pt   78  --   1.09481688E+02  7.26938903E+01 -1.09825009E-01  1.83742091E+01
  28   28   28     Pt   78  --   1.07634575E+02  7.56440153E+01 -5.98523433E-01  1.83565062E+01
  29   29   29     Pt   78  --   1.10260049E+02  8.32404965E+01  9.99521331E-01  1.82758649E+01
  30   30   30     Pt   78  --   1.06638632E+02  7.50070587E+01  1.14265449E-01  1.83633280E+01
  31   31   31     Pt   78  --   1.05262182E+02  7.80019232E+01 -2.52236367E-01  1.81921501E+01
  32   32   32     Pt   78  --   1.07502070E+02  7.75000301E+01  5.58244070E-01  1.84383299E+01
  33   33   33     Pt   78  --   1.06167016E+02  7.41866163E+01 -1.19095244E+00  1.82553992E+01
  34   34   34     Pt   78  --   1.21992953E+02  7.38614415E+01  6.04221244E-01  1.85674315E+01
------------------------------------------------------------------------------------------------
  Sum                            3.53741774E+03  2.30091755E+03  8.93407570E-12  5.88000000E+02
```

critic2 took 5.1 s, reading the grids included, with 16 threads (Intel(R) Xeon(R) Processor).

The basins hold 588.000 of the cell's 588 valence electrons, and fill 524.19 of its 524.19 Å³. An atom's charge is the valence count that the calculation gives it, less the electrons N in its basin. Its radius is that of a sphere of the basin's volume.

The moments are sums of VASP's spin density in soft-edged spheres round the atoms, as large as can be without overlapping (radii Gd 1.27 Å). They miss the spin between the spheres, so they can lie below VASP's projected moments.

| Site | Atoms | Fractional position | Valence | N | Charge (e) | Volume (Å³) | Radius (Å) | Moment in a sphere (μB) |
| --- | --- | --- | --- | --- | --- | --- | --- | --- |
| Gd1 | 1 | 0.593 0.185 0.002 | 18 | 16.380 | +1.620 | 13.50 | 1.48 | +7.02 |
| Gd2 | 1 | 0.354 0.707 0.942 | 18 | 16.377 | +1.623 | 13.54 | 1.48 | +7.02 |
| Tc1 | 1 | 0.937 0.874 0.589 | 15 | 14.477 | +0.523 | 12.80 | 1.45 | 0.00 |
| Tc2 | 1 | 0.418 0.835 0.689 | 15 | 14.468 | +0.532 | 13.15 | 1.46 | 0.00 |
| Tc3 | 1 | 0.567 0.133 0.616 | 15 | 14.411 | +0.589 | 12.88 | 1.45 | +0.01 |
| Tc4 | 1 | 0.140 0.279 0.272 | 15 | 14.340 | +0.660 | 12.70 | 1.45 | 0.00 |
| Tc5 | 1 | 0.171 0.342 0.640 | 15 | 14.348 | +0.652 | 13.01 | 1.46 | -0.01 |
| Tc6 | 1 | 0.008 0.015 0.350 | 15 | 14.380 | +0.620 | 12.84 | 1.45 | 0.00 |
| Tc7 | 1 | 0.332 0.664 0.562 | 15 | 14.415 | +0.585 | 13.05 | 1.46 | 0.00 |
| Tc8 | 1 | 0.536 0.071 0.252 | 15 | 14.388 | +0.612 | 12.59 | 1.44 | +0.01 |
| Pt1 | 1 | 0.240 0.480 0.414 | 18 | 18.206 | -0.206 | 16.05 | 1.56 | 0.00 |
| Pt2 | 1 | 0.675 0.351 0.160 | 18 | 18.342 | -0.342 | 16.32 | 1.57 | -0.02 |
| Pt3 | 1 | 0.503 0.005 0.843 | 18 | 18.329 | -0.329 | 16.86 | 1.59 | -0.02 |
| Pt4 | 1 | 0.291 0.581 0.189 | 18 | 18.105 | -0.105 | 15.72 | 1.55 | -0.01 |
| Pt5 | 1 | 0.391 0.782 0.329 | 18 | 18.249 | -0.249 | 15.72 | 1.55 | 0.00 |
| Pt6 | 1 | 0.212 0.425 0.040 | 18 | 18.489 | -0.489 | 17.94 | 1.62 | -0.02 |
| Pt7 | 1 | 0.058 0.116 0.133 | 18 | 18.408 | -0.408 | 16.71 | 1.59 | -0.01 |
| Pt8 | 1 | 0.767 0.533 0.302 | 18 | 18.140 | -0.140 | 15.62 | 1.55 | 0.00 |
| Pt9 | 1 | 0.085 0.169 0.504 | 18 | 18.395 | -0.395 | 16.11 | 1.57 | 0.00 |
| Pt10 | 1 | 0.118 0.236 0.875 | 18 | 18.317 | -0.317 | 16.88 | 1.59 | -0.02 |
| Pt11 | 1 | 0.031 0.061 0.725 | 18 | 18.433 | -0.433 | 16.05 | 1.56 | -0.01 |
| Pt12 | 1 | 0.830 0.659 0.072 | 18 | 18.316 | -0.316 | 17.02 | 1.60 | -0.02 |
| Pt13 | 1 | 0.445 0.889 0.101 | 18 | 18.318 | -0.318 | 16.84 | 1.59 | -0.02 |
| Pt14 | 1 | 0.735 0.469 0.899 | 18 | 18.471 | -0.471 | 17.72 | 1.62 | -0.02 |
| Pt15 | 1 | 0.858 0.717 0.447 | 18 | 18.306 | -0.306 | 15.98 | 1.56 | 0.00 |
| Pt16 | 1 | 0.887 0.774 0.812 | 18 | 18.368 | -0.368 | 16.91 | 1.59 | -0.02 |
| Pt17 | 1 | 0.708 0.417 0.531 | 18 | 18.374 | -0.374 | 16.22 | 1.57 | 0.00 |
| Pt18 | 1 | 0.472 0.945 0.475 | 18 | 18.357 | -0.357 | 15.95 | 1.56 | 0.00 |
| Pt19 | 1 | 0.268 0.535 0.784 | 18 | 18.276 | -0.276 | 16.34 | 1.57 | -0.02 |
| Pt20 | 1 | 0.621 0.242 0.385 | 18 | 18.363 | -0.363 | 15.80 | 1.56 | 0.00 |
| Pt21 | 1 | 0.915 0.830 0.216 | 18 | 18.192 | -0.192 | 15.60 | 1.55 | -0.01 |
| Pt22 | 1 | 0.798 0.596 0.671 | 18 | 18.438 | -0.438 | 15.93 | 1.56 | -0.01 |
| Pt23 | 1 | 0.652 0.303 0.753 | 18 | 18.255 | -0.255 | 15.73 | 1.55 | -0.01 |
| Pt24 | 1 | 0.973 0.946 0.971 | 18 | 18.567 | -0.567 | 18.08 | 1.63 | -0.02 |

For an error bar the charges were found again in r²SCAN+U with lighter settings: 500 eV, a 3×1×1 mesh, a grid of 48×100×200 points and no rVV10.

```
* Integrated atomic properties
# Integrable properties 1 to 4
# Id   cp   ncp   Name  Z   mult     Volume            Pop             Lap          electrons
  1    1    1      Tc   43  --   8.63612906E+01  4.09801711E+01 -3.02868432E-01  1.44797261E+01
  2    2    2      Tc   43  --   8.88179762E+01  4.07877216E+01 -1.59674971E-01  1.44736981E+01
  3    3    3      Tc   43  --   8.69916803E+01  4.20566847E+01 -1.70674049E-01  1.44152649E+01
  4    4    4      Tc   43  --   8.58263224E+01  4.06598932E+01  2.75844849E-01  1.43545995E+01
  5    5    5      Tc   43  --   8.77377425E+01  4.35465668E+01  2.88898161E-01  1.43480052E+01
  6    6    6      Tc   43  --   8.67543575E+01  4.06399486E+01  1.97970164E+00  1.43852323E+01
  7    7    7      Tc   43  --   8.80763835E+01  4.05546631E+01 -1.49300343E+00  1.44145343E+01
  8    8    8      Tc   43  --   8.49339975E+01  4.05946127E+01 -1.97822853E+00  1.43880038E+01
  9    9    9      Gd   64  --   9.09698061E+01  5.57701969E+01  8.07311279E-01  1.63717569E+01
  10   10   10     Gd   64  --   9.12634491E+01  6.12576490E+01 -6.31725769E-01  1.63702740E+01
  11   11   11     Pt   78  --   1.08207286E+02  7.26328211E+01 -6.86959601E-01  1.81959273E+01
  12   12   12     Pt   78  --   1.10122235E+02  7.73317131E+01 -4.19770629E+00  1.83378219E+01
  13   13   13     Pt   78  --   1.13668701E+02  7.14634599E+01 -5.69883873E-01  1.83245260E+01
  14   14   14     Pt   78  --   1.06140575E+02  9.31337197E+01  1.13137354E+00  1.81081735E+01
  15   15   15     Pt   78  --   1.06084887E+02  7.93241103E+01  4.70744818E-01  1.82517273E+01
  16   16   16     Pt   78  --   1.21024141E+02  7.38947893E+01 -4.07284312E-01  1.84889905E+01
  17   17   17     Pt   78  --   1.12864346E+02  7.17712261E+01  3.78608778E-01  1.84087101E+01
  18   18   18     Pt   78  --   1.05358803E+02  7.22281139E+01 -2.07977881E+00  1.81367464E+01
  19   19   19     Pt   78  --   1.08674581E+02  1.07364725E+02  1.09270040E+01  1.83935129E+01
  20   20   20     Pt   78  --   1.14014489E+02  7.34671158E+01 -1.32368535E+00  1.83236383E+01
  21   21   21     Pt   78  --   1.08351361E+02  7.55269225E+01  9.50417703E-01  1.84323634E+01
  22   22   22     Pt   78  --   1.14899088E+02  7.48374942E+01  3.50021444E-01  1.83131456E+01
  23   23   23     Pt   78  --   1.13432184E+02  7.72863310E+01 -3.52121606E-01  1.83090123E+01
  24   24   24     Pt   78  --   1.19559045E+02  8.07383020E+01  1.81449315E-01  1.84721719E+01
  25   25   25     Pt   78  --   1.07908532E+02  7.24415159E+01 -2.43527380E+00  1.83037922E+01
  26   26   26     Pt   78  --   1.14306885E+02  7.10760558E+01  1.56468435E-01  1.83717435E+01
  27   27   27     Pt   78  --   1.09441065E+02  7.74133970E+01 -9.25686114E-02  1.83778946E+01
  28   28   28     Pt   78  --   1.07613593E+02  7.24432350E+01 -7.47135674E+00  1.83516181E+01
  29   29   29     Pt   78  --   1.09989396E+02  7.31648708E+01  3.84448896E-01  1.82617844E+01
  30   30   30     Pt   78  --   1.06711558E+02  8.24812713E+01 -1.61031874E-03  1.83630264E+01
  31   31   31     Pt   78  --   1.05287412E+02  8.63136374E+01  5.82641479E+00  1.81933799E+01
  32   32   32     Pt   78  --   1.07567395E+02  7.22572126E+01 -8.96868663E-01  1.84407220E+01
  33   33   33     Pt   78  --   1.06303468E+02  7.18486463E+01 -1.88454080E-01  1.82576550E+01
  34   34   34     Pt   78  --   1.22153711E+02  7.51324123E+01  1.33101955E+00  1.85808172E+01
------------------------------------------------------------------------------------------------
  Sum                            3.53741774E+03  2.30242121E+03  1.29856126E-11  5.87999996E+02
```

critic2 took 3.4 s, reading the grids included, with 16 threads (AMD EPYC).

The error bar is the size of the change in each element's mean. It covers the settings, but neither the functional nor the choice of how to divide space.

| Element | First run (e) | Lighter settings (e) | ± |
| --- | --- | --- | --- |
| Gd | +1.621 | +1.629 | 0.007 |
| Tc | +0.597 | +0.593 | 0.004 |
| Pt | -0.334 | -0.333 | 0.001 |

Hirshfeld's rule divides space otherwise. It shares the density at each point among the atoms in proportion to their free, neutral densities, and usually gives smaller charges. Here it was applied to the smooth valence density of the first run.

```
* Integrated atomic properties
# Integrable properties 1 to 4
# Id   cp   ncp   Name  Z   mult     Volume            Pop             Lap          electrons
  1    1    1      Tc   43  --   9.79195468E+01  4.19781191E+01  1.46848901E+00  1.50994122E+01
  2    2    2      Tc   43  --   1.01778119E+02  4.25097932E+01  1.65449799E+00  1.51086606E+01
  3    3    3      Tc   43  --   9.97684229E+01  4.61978686E+01  1.70900024E+00  1.51067292E+01
  4    4    4      Tc   43  --   1.00861822E+02  4.14445060E+01  2.00052113E+00  1.51161631E+01
  5    5    5      Tc   43  --   1.02693919E+02  4.16002972E+01  1.99612599E+00  1.51256704E+01
  6    6    6      Tc   43  --   1.01462711E+02  4.17872296E+01  1.93141558E+00  1.51329891E+01
  7    7    7      Tc   43  --   1.01796906E+02  4.23403459E+01  1.76825148E+00  1.51212632E+01
  8    8    8      Tc   43  --   9.88304637E+01  4.14403085E+01  1.80381519E+00  1.51107677E+01
  9    9    9      Gd   64  --   1.30108036E+02  6.00493533E+01  4.15686726E+00  1.80597022E+01
  10   10   10     Gd   64  --   1.30718179E+02  6.75374959E+01  4.11983718E+00  1.80568788E+01
  11   11   11     Pt   78  --   1.03548415E+02  7.18528899E+01 -5.11754051E-01  1.79876456E+01
  12   12   12     Pt   78  --   1.02123975E+02  7.20545842E+01 -9.81618330E-01  1.79413722E+01
  13   13   13     Pt   78  --   1.05879975E+02  7.24571942E+01 -8.53895309E-01  1.79844593E+01
  14   14   14     Pt   78  --   1.03457098E+02  7.18941643E+01 -3.08028958E-01  1.79764178E+01
  15   15   15     Pt   78  --   1.00705539E+02  7.68560646E+01 -7.30378900E-01  1.79551531E+01
  16   16   16     Pt   78  --   1.09844879E+02  7.44485249E+01 -1.13207137E+00  1.80215530E+01
  17   17   17     Pt   78  --   1.02853043E+02  7.59906790E+01 -1.24977000E+00  1.79343196E+01
  18   18   18     Pt   78  --   1.01967176E+02  7.81929349E+01 -4.33024339E-01  1.79775628E+01
  19   19   19     Pt   78  --   9.97470552E+01  8.10139240E+01 -1.18024153E+00  1.79196799E+01
  20   20   20     Pt   78  --   1.06725469E+02  8.31614145E+01 -7.76198919E-01  1.80019430E+01
  21   21   21     Pt   78  --   9.84178493E+01  7.66324973E+01 -1.32735578E+00  1.78878632E+01
  22   22   22     Pt   78  --   1.07493127E+02  7.75546894E+01 -7.35022983E-01  1.80057103E+01
  23   23   23     Pt   78  --   1.05817704E+02  7.60796025E+01 -8.23299878E-01  1.79817229E+01
  24   24   24     Pt   78  --   1.08605100E+02  7.85473701E+01 -1.08133699E+00  1.80149092E+01
  25   25   25     Pt   78  --   1.00772549E+02  7.64134328E+01 -8.79125052E-01  1.79419862E+01
  26   26   26     Pt   78  --   1.05009555E+02  8.42099518E+01 -1.02723252E+00  1.79650570E+01
  27   27   27     Pt   78  --   1.00722014E+02  7.22330534E+01 -1.11077175E+00  1.79265951E+01
  28   28   28     Pt   78  --   9.87153813E+01  7.51692473E+01 -1.23627421E+00  1.78964669E+01
  29   29   29     Pt   78  --   1.03382350E+02  8.29205894E+01 -7.54670918E-01  1.79636297E+01
  30   30   30     Pt   78  --   9.86524142E+01  7.45435209E+01 -1.15287967E+00  1.79149407E+01
  31   31   31     Pt   78  --   1.00476979E+02  7.77407011E+01 -6.64285104E-01  1.79388638E+01
  32   32   32     Pt   78  --   9.72280357E+01  7.69227233E+01 -1.44926251E+00  1.78794671E+01
  33   33   33     Pt   78  --   1.00428340E+02  7.38617132E+01 -7.96856727E-01  1.79402090E+01
  34   34   34     Pt   78  --   1.08905593E+02  7.32807627E+01 -1.41346526E+00  1.80042365E+01
------------------------------------------------------------------------------------------------
  Sum                            3.53741774E+03  2.30091755E+03  3.12708304E-10  5.88000000E+02
```

critic2 took 16.8 s, reading the grids included, with 16 threads (Intel(R) Xeon(R) Processor).

| Element | Valence | Mean N | Hirshfeld charge (e) | Bader charge (e) |
| --- | --- | --- | --- | --- |
| Gd | 18 | 18.058 | -0.058 | +1.621 |
| Tc | 15 | 15.115 | -0.115 | +0.597 |
| Pt | 18 | 17.957 | +0.043 | -0.334 |

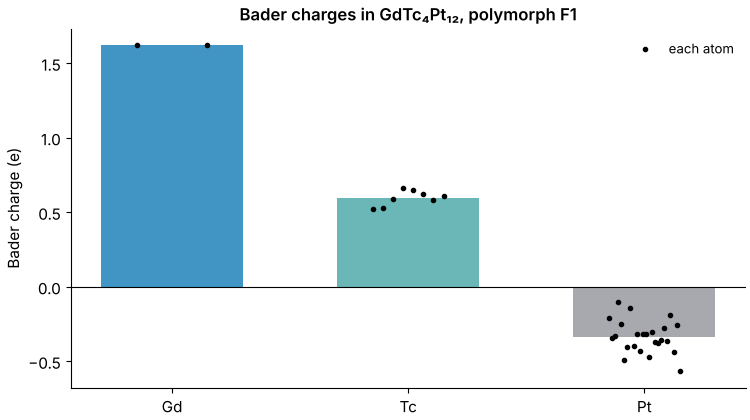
Ordering F1-1 (Cm). The Bader charge of each atom (dots) and each element's mean (bars).

Neighbours are pairs with no third atom in the sphere that they span, and within 1.2 times either atom's nearest distance, with each distance scaled by the two covalent radii. A contact with under a fifth of the density of the densest one between the same elements is left out, as is one whose line dips twice. Along each pair's straight line the density of all electrons was interpolated, and its least value found. That lies close to the bond critical point of an unbent bond. It is low where closed shells touch, and higher where electrons are shared. Its place divides the distance into two radii.

| Pair | Distance (Å) | In the cell | Least density (e/Å³) | First radius (Å) | Second radius (Å) |
| --- | --- | --- | --- | --- | --- |
| Tc4–Tc6 | 2.511 | 1 | 0.609 | 1.26 | 1.26 |
| Tc2–Tc7 | 2.515 | 1 | 0.604 | 1.26 | 1.26 |
| Tc1–Tc2 | 2.574 | 2 | 0.543 | 1.29 | 1.29 |
| Tc6–Tc8 | 2.575 | 2 | 0.544 | 1.29 | 1.29 |
| Tc4–Tc8 | 2.602 | 2 | 0.519 | 1.30 | 1.30 |
| Tc3–Tc5 | 2.619 | 2 | 0.504 | 1.31 | 1.31 |
| Tc1–Tc7 | 2.629 | 2 | 0.485 | 1.31 | 1.31 |
| Tc2–Tc3 | 2.713 | 1 | 0.425 | 1.36 | 1.36 |
| Tc1–Tc3 | 2.906 | 2 | 0.272 | 1.45 | 1.45 |
| Tc5–Tc7 | 2.914 | 1 | 0.298 | 1.46 | 1.46 |
| Pt18–Pt9 | 2.714 | 2 | 0.428 | 1.36 | 1.36 |
| Pt21–Pt7 | 2.715 | 1 | 0.421 | 1.36 | 1.36 |
| Pt1–Pt8 | 2.722 | 2 | 0.414 | 1.36 | 1.36 |
| Pt4–Pt8 | 2.722 | 2 | 0.415 | 1.36 | 1.36 |
| Pt21–Pt5 | 2.726 | 2 | 0.411 | 1.36 | 1.36 |
| Pt17–Pt22 | 2.729 | 1 | 0.412 | 1.36 | 1.36 |
| Pt15–Pt18 | 2.732 | 2 | 0.414 | 1.37 | 1.37 |
| Pt13–Pt7 | 2.736 | 2 | 0.413 | 1.37 | 1.37 |
| Pt20–Pt8 | 2.742 | 1 | 0.401 | 1.37 | 1.37 |
| Pt12–Pt13 | 2.745 | 2 | 0.400 | 1.37 | 1.37 |
| Pt2–Pt4 | 2.746 | 2 | 0.398 | 1.37 | 1.37 |
| Pt11–Pt16 | 2.746 | 1 | 0.396 | 1.37 | 1.37 |
| Pt16–Pt22 | 2.746 | 1 | 0.401 | 1.37 | 1.37 |
| Pt18–Pt5 | 2.746 | 1 | 0.394 | 1.37 | 1.37 |
| Pt19–Pt22 | 2.748 | 2 | 0.391 | 1.37 | 1.37 |
| Pt22–Pt23 | 2.748 | 1 | 0.393 | 1.35 | 1.40 |
| Pt10–Pt14 | 2.749 | 2 | 0.385 | 1.37 | 1.37 |
| Pt16–Pt3 | 2.754 | 2 | 0.400 | 1.38 | 1.38 |
| Pt10–Pt3 | 2.756 | 2 | 0.393 | 1.38 | 1.38 |
| Pt12–Pt21 | 2.759 | 1 | 0.380 | 1.41 | 1.35 |
| Pt19–Pt23 | 2.763 | 2 | 0.386 | 1.38 | 1.38 |
| Pt2–Pt8 | 2.764 | 1 | 0.371 | 1.38 | 1.38 |
| Pt2–Pt7 | 2.765 | 2 | 0.395 | 1.38 | 1.38 |
| Pt14–Pt23 | 2.767 | 1 | 0.373 | 1.41 | 1.36 |
| Pt13–Pt21 | 2.770 | 2 | 0.382 | 1.39 | 1.39 |
| Pt14–Pt19 | 2.774 | 2 | 0.383 | 1.39 | 1.39 |
| Pt12–Pt6 | 2.778 | 2 | 0.363 | 1.39 | 1.39 |
| Pt4–Pt6 | 2.780 | 1 | 0.374 | 1.39 | 1.39 |
| Pt1–Pt20 | 2.784 | 2 | 0.369 | 1.39 | 1.39 |
| Pt16–Pt19 | 2.792 | 2 | 0.374 | 1.40 | 1.40 |
| Pt1–Pt15 | 2.795 | 2 | 0.366 | 1.40 | 1.40 |
| Pt11–Pt3 | 2.796 | 2 | 0.361 | 1.40 | 1.40 |
| Pt17–Pt20 | 2.798 | 1 | 0.359 | 1.40 | 1.40 |
| Pt1–Pt17 | 2.799 | 2 | 0.356 | 1.40 | 1.40 |
| Pt15–Pt5 | 2.799 | 2 | 0.357 | 1.40 | 1.40 |
| Pt21–Pt8 | 2.800 | 1 | 0.363 | 1.40 | 1.40 |
| Pt11–Pt23 | 2.806 | 2 | 0.357 | 1.40 | 1.40 |
| Pt15–Pt17 | 2.817 | 1 | 0.342 | 1.41 | 1.41 |
| Pt12–Pt4 | 2.818 | 2 | 0.337 | 1.41 | 1.41 |
| Pt15–Pt8 | 2.821 | 1 | 0.340 | 1.38 | 1.44 |
| Pt1–Pt5 | 2.830 | 1 | 0.332 | 1.44 | 1.39 |
| Pt4–Pt5 | 2.832 | 1 | 0.340 | 1.42 | 1.42 |
| Pt20–Pt9 | 2.834 | 2 | 0.329 | 1.42 | 1.42 |
| Pt17–Pt9 | 2.837 | 2 | 0.342 | 1.42 | 1.42 |
| Pt10–Pt24 | 2.843 | 1 | 0.353 | 1.42 | 1.42 |
| Pt18–Pt20 | 2.843 | 1 | 0.335 | 1.42 | 1.42 |
| Pt21–Pt4 | 2.845 | 2 | 0.325 | 1.42 | 1.42 |
| Pt5–Pt8 | 2.848 | 2 | 0.318 | 1.42 | 1.42 |
| Pt10–Pt11 | 2.852 | 1 | 0.324 | 1.43 | 1.43 |
| Pt23–Pt3 | 2.852 | 1 | 0.317 | 1.43 | 1.43 |
| Pt2–Pt6 | 2.854 | 2 | 0.326 | 1.43 | 1.43 |
| Pt10–Pt23 | 2.860 | 2 | 0.307 | 1.43 | 1.43 |
| Pt10–Pt19 | 2.866 | 1 | 0.317 | 1.43 | 1.43 |
| Pt14–Pt16 | 2.874 | 1 | 0.323 | 1.44 | 1.44 |
| Pt12–Pt24 | 2.878 | 1 | 0.332 | 1.44 | 1.44 |
| Pt13–Pt4 | 2.903 | 1 | 0.284 | 1.45 | 1.45 |
| Pt1–Pt9 | 2.941 | 1 | 0.274 | 1.47 | 1.47 |
| Tc8–Pt20 | 2.597 | 1 | 0.501 | 1.25 | 1.35 |
| Tc1–Pt22 | 2.635 | 1 | 0.465 | 1.24 | 1.40 |
| Tc5–Pt9 | 2.642 | 1 | 0.465 | 1.27 | 1.37 |
| Tc3–Pt23 | 2.654 | 1 | 0.454 | 1.27 | 1.38 |
| Tc4–Pt7 | 2.661 | 1 | 0.456 | 1.28 | 1.38 |
| Tc1–Pt15 | 2.672 | 1 | 0.432 | 1.26 | 1.42 |
| Tc6–Pt21 | 2.677 | 1 | 0.441 | 1.28 | 1.39 |
| Tc8–Pt5 | 2.679 | 1 | 0.430 | 1.26 | 1.42 |
| Tc5–Pt11 | 2.691 | 1 | 0.427 | 1.29 | 1.40 |
| Tc3–Pt9 | 2.695 | 2 | 0.416 | 1.27 | 1.43 |
| Tc3–Pt17 | 2.702 | 1 | 0.412 | 1.30 | 1.41 |
| Tc7–Pt22 | 2.706 | 2 | 0.408 | 1.27 | 1.43 |
| Tc7–Pt18 | 2.708 | 1 | 0.416 | 1.30 | 1.41 |
| Tc4–Pt20 | 2.715 | 2 | 0.399 | 1.28 | 1.44 |
| Tc5–Pt17 | 2.717 | 2 | 0.404 | 1.30 | 1.41 |
| Tc5–Pt23 | 2.718 | 2 | 0.402 | 1.28 | 1.44 |
| Tc1–Pt11 | 2.720 | 1 | 0.392 | 1.28 | 1.44 |
| Tc3–Pt11 | 2.723 | 2 | 0.396 | 1.28 | 1.44 |
| Tc8–Pt2 | 2.740 | 1 | 0.381 | 1.29 | 1.45 |
| Tc6–Pt5 | 2.742 | 2 | 0.383 | 1.29 | 1.45 |
| Tc6–Pt20 | 2.745 | 2 | 0.384 | 1.29 | 1.45 |
| Tc2–Pt11 | 2.747 | 2 | 0.381 | 1.29 | 1.46 |
| Tc4–Pt2 | 2.749 | 2 | 0.376 | 1.29 | 1.46 |
| Tc7–Pt15 | 2.762 | 2 | 0.370 | 1.30 | 1.46 |
| Tc2–Pt22 | 2.767 | 2 | 0.358 | 1.30 | 1.47 |
| Tc1–Pt18 | 2.769 | 2 | 0.350 | 1.33 | 1.44 |
| Tc3–Pt18 | 2.780 | 1 | 0.364 | 1.31 | 1.47 |
| Tc1–Pt9 | 2.785 | 1 | 0.350 | 1.31 | 1.48 |
| Tc8–Pt7 | 2.802 | 2 | 0.325 | 1.34 | 1.46 |
| Tc4–Pt4 | 2.818 | 1 | 0.326 | 1.32 | 1.49 |
| Tc8–Pt21 | 2.829 | 2 | 0.323 | 1.36 | 1.47 |
| Tc6–Pt9 | 2.834 | 1 | 0.331 | 1.36 | 1.47 |
| Tc7–Pt17 | 2.844 | 2 | 0.317 | 1.34 | 1.51 |
| Tc4–Pt1 | 2.848 | 1 | 0.317 | 1.37 | 1.48 |
| Tc5–Pt19 | 2.853 | 1 | 0.301 | 1.37 | 1.48 |
| Tc2–Pt16 | 2.862 | 2 | 0.289 | 1.37 | 1.49 |
| Tc7–Pt1 | 2.871 | 1 | 0.292 | 1.38 | 1.49 |
| Tc4–Pt8 | 2.880 | 2 | 0.291 | 1.38 | 1.50 |
| Tc5–Pt22 | 2.886 | 2 | 0.286 | 1.39 | 1.50 |
| Tc6–Pt18 | 2.893 | 2 | 0.279 | 1.39 | 1.50 |
| Tc2–Pt3 | 2.900 | 1 | 0.271 | 1.39 | 1.51 |
| Tc6–Pt15 | 2.906 | 1 | 0.279 | 1.39 | 1.51 |
| Tc8–Pt13 | 2.906 | 1 | 0.270 | 1.37 | 1.54 |
| Tc2–Pt19 | 2.908 | 1 | 0.287 | 1.40 | 1.51 |
| Gd2–Pt24 | 2.796 | 2 | 0.309 | 1.34 | 1.45 |
| Gd1–Pt24 | 2.800 | 2 | 0.307 | 1.34 | 1.46 |
| Gd2–Pt6 | 2.815 | 1 | 0.311 | 1.35 | 1.46 |
| Gd1–Pt6 | 2.824 | 2 | 0.300 | 1.36 | 1.47 |
| Gd2–Pt14 | 2.838 | 2 | 0.294 | 1.36 | 1.48 |
| Gd1–Pt14 | 2.870 | 1 | 0.278 | 1.38 | 1.49 |
| Gd1–Pt10 | 2.893 | 2 | 0.267 | 1.39 | 1.50 |
| Gd1–Pt13 | 2.916 | 1 | 0.259 | 1.37 | 1.55 |
| Gd2–Pt3 | 2.921 | 1 | 0.258 | 1.40 | 1.52 |
| Gd2–Pt12 | 2.933 | 2 | 0.247 | 1.38 | 1.55 |
| Gd1–Pt2 | 2.941 | 1 | 0.245 | 1.38 | 1.56 |
| Gd2–Pt16 | 2.946 | 2 | 0.236 | 1.41 | 1.53 |
| Gd2–Pt19 | 2.955 | 1 | 0.232 | 1.39 | 1.57 |
| Gd1–Pt7 | 2.961 | 2 | 0.230 | 1.42 | 1.54 |
| Gd1–Pt3 | 3.005 | 1 | 0.213 | 1.41 | 1.59 |
| Gd2–Pt13 | 3.018 | 1 | 0.208 | 1.42 | 1.60 |
| Gd1–Gd1 | 3.896 | 1 | 0.116 | 1.95 | 1.95 |
| Gd2–Gd2 | 3.896 | 1 | 0.113 | 1.95 | 1.95 |

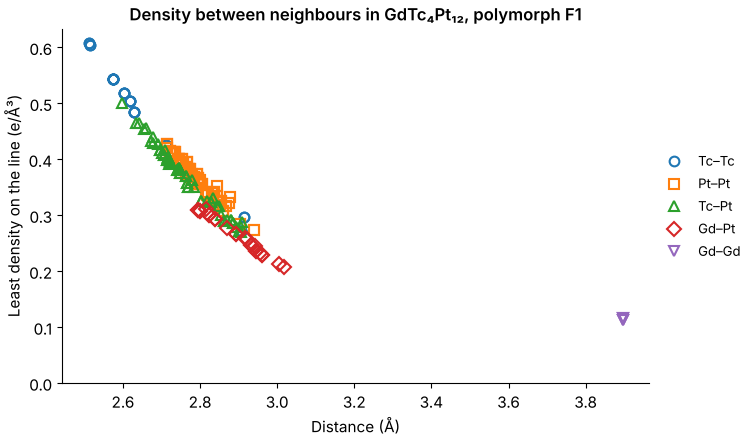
Ordering F1-1 (Cm). The least electron density on the straight line between each pair of neighbours, against their distance.

This is the density in e/Å³ along the densest contact of each pair of elements, against the share of the way from the first atom to the second.

| Share | Tc–Tc, 2.51 Å | Pt–Pt, 2.71 Å | Tc–Pt, 2.60 Å | Gd–Pt, 2.82 Å | Gd–Gd, 3.90 Å |
| --- | --- | --- | --- | --- | --- |
| 0.15 | 13.8 | 23.2 | 12.5 | 21.8 | 5.87 |
| 0.20 | 7.62 | 9.44 | 7 | 6.67 | 2.22 |
| 0.25 | 4.4 | 4.26 | 3.77 | 3.22 | 0.81 |
| 0.30 | 2.34 | 1.98 | 1.86 | 1.63 | 0.318 |
| 0.35 | 1.31 | 1.03 | 0.989 | 0.821 | 0.164 |
| 0.40 | 0.843 | 0.637 | 0.632 | 0.461 | 0.124 |
| 0.45 | 0.656 | 0.474 | 0.514 | 0.327 | 0.117 |
| 0.50 | 0.609 | 0.428 | 0.509 | 0.319 | 0.116 |
| 0.55 | 0.659 | 0.466 | 0.591 | 0.396 | 0.117 |
| 0.60 | 0.849 | 0.621 | 0.803 | 0.577 | 0.124 |
| 0.65 | 1.32 | 1 | 1.28 | 0.957 | 0.164 |
| 0.70 | 2.35 | 1.93 | 2.4 | 1.8 | 0.318 |
| 0.75 | 4.43 | 4.18 | 5 | 3.8 | 0.809 |
| 0.80 | 7.65 | 9.34 | 10.7 | 8.44 | 2.22 |
| 0.85 | 13.8 | 23.1 | 27.1 | 20.3 | 5.87 |

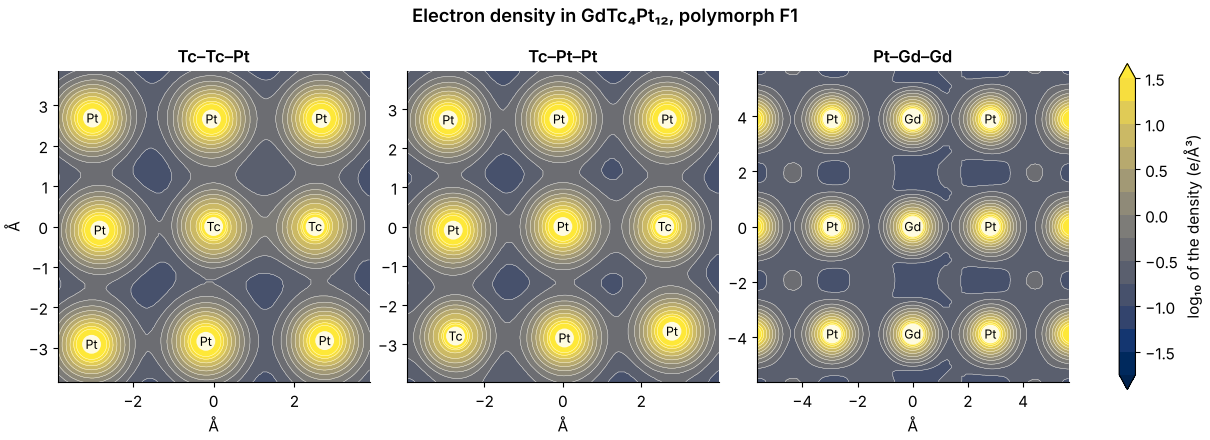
Ordering F1-1 (Cm). The density of all electrons in planes through Tc–Tc–Pt, Tc–Pt–Pt and Pt–Gd–Gd, with contours a quarter of a decade apart. Atoms within 0.35 Å of a plane are labelled.

The electron localisation function, ELF, is near 1 where electrons pair, 0.5 in a uniform gas, and near 0 between closed shells. It was found from the smooth valence orbitals, as the mean of the two spins', on a grid of 24×50×100 points, so it is only qualitative near a nucleus, and means nothing inside the cores. These are its values along the same lines.

| Share | Tc–Tc | Pt–Pt | Tc–Pt | Gd–Pt | Gd–Gd |
| --- | --- | --- | --- | --- | --- |
| 0.25 | 0.74 | 0.57 | 0.70 | 0.80 | 0.53 |
| 0.30 | 0.62 | 0.44 | 0.51 | 0.71 | 0.18 |
| 0.35 | 0.46 | 0.35 | 0.31 | 0.49 | 0.07 |
| 0.40 | 0.37 | 0.31 | 0.23 | 0.23 | 0.08 |
| 0.45 | 0.38 | 0.31 | 0.28 | 0.14 | 0.12 |
| 0.50 | 0.41 | 0.31 | 0.36 | 0.20 | 0.14 |
| 0.55 | 0.39 | 0.29 | 0.38 | 0.32 | 0.12 |
| 0.60 | 0.38 | 0.28 | 0.36 | 0.40 | 0.08 |
| 0.65 | 0.47 | 0.32 | 0.38 | 0.44 | 0.07 |
| 0.70 | 0.62 | 0.41 | 0.46 | 0.48 | 0.19 |
| 0.75 | 0.74 | 0.55 | 0.58 | 0.56 | 0.53 |

| Pair | Mean ELF where the density is least |
| --- | --- |
| Tc–Tc | 0.39 |
| Pt–Pt | 0.28 |
| Tc–Pt | 0.27 |
| Gd–Pt | 0.13 |
| Gd–Gd | 0.14 |

Its maxima above 0.6 that lie over 0.45 Å from every nucleus mark bonding pairs, lone pairs, or the closed outer shell of an anion or a cation. One this close to a heavy atom can lie inside its core. In a void with almost no density the function is unreliable. This is the highest beside each site.

| Nearest site | ELF | Fractional position | Distance (Å) | Next nearest | Its distance (Å) |
| --- | --- | --- | --- | --- | --- |
| Gd2 | 0.81 | 0.458 0.740 0.970 | 0.64 | Pt24 | 2.32 |
| Gd1 | 0.81 | 0.583 0.140 0.970 | 0.65 | Pt3 | 2.37 |
| Tc3 | 0.80 | 0.667 0.100 0.610 | 0.54 | Pt9 | 2.37 |
| Tc2 | 0.80 | 0.458 0.880 0.710 | 0.51 | Pt11 | 2.40 |
| Tc7 | 0.80 | 0.333 0.640 0.530 | 0.57 | Pt1 | 2.32 |
| Tc4 | 0.80 | 0.167 0.320 0.250 | 0.50 | Pt4 | 2.36 |
| Tc6 | 0.79 | 0.125 0.020 0.370 | 0.55 | Pt20 | 2.36 |
| Tc1 | 0.79 | 0.875 0.880 0.560 | 0.54 | Pt18 | 2.26 |
| Tc5 | 0.79 | 0.292 0.380 0.650 | 0.53 | Pt22 | 2.37 |
| Tc8 | 0.79 | 0.625 0.080 0.230 | 0.50 | Pt7 | 2.30 |

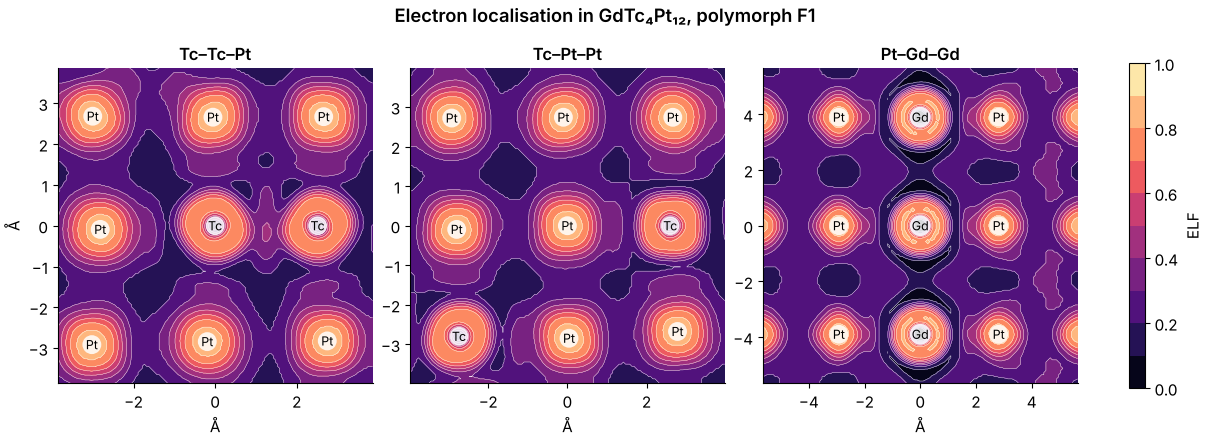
Ordering F1-1 (Cm). The electron localisation function of the valence electrons in planes through Tc–Tc–Pt, Tc–Pt–Pt and Pt–Gd–Gd. Atoms within 0.35 Å of a plane are labelled, and values inside their cores mean nothing. Any specks or ragged edges where the density is low are numerical noise.

VASP averages an electron's electrostatic energy in the smooth density over a small sphere round each nucleus. Between atoms of one element, a lower energy tends to bind the core electrons more tightly. It isn't a core level, which also feels exchange and correlation, and the true shape of the atom's own shells inside its sphere. So calculated core levels can split by more or less. These are VASP's values in eV, with the atoms in order of atomic number.

```
 average (electrostatic) potential at core
       1-100.3255       2-100.3633       3-100.4477       4-100.5378       5-100.4637
       6-100.4198       7-100.3924       8-100.4477       9 -79.6575      10 -79.6856
      11 -90.8464      12 -91.0340      13 -90.6611      14 -90.8182      15 -91.0211
      16 -90.3218      17 -91.0055      18 -90.8474      19 -91.2605      20 -90.4944
      21 -91.4043      22 -90.4406      23 -90.7295      24 -90.4647      25 -91.1398
      26 -90.7966      27 -91.1829      28 -91.2487      29 -90.9170      30 -91.3167
      31 -91.0968      32 -91.3461      33 -91.0650      34 -90.6523
```

| Site | Energy at the core (eV) | Below the element's mean (eV) | Madelung potential of the Bader charges (V) |
| --- | --- | --- | --- |
| Gd1 | -79.657 | -0.01 | -11.93 |
| Gd2 | -79.686 | +0.01 | -12.09 |
| Tc1 | -100.326 | -0.10 | +0.58 |
| Tc2 | -100.363 | -0.06 | -1.16 |
| Tc3 | -100.448 | +0.02 | -1.39 |
| Tc4 | -100.538 | +0.11 | -4.08 |
| Tc5 | -100.464 | +0.04 | -3.78 |
| Tc6 | -100.420 | 0.00 | -3.20 |
| Tc7 | -100.392 | -0.03 | -1.97 |
| Tc8 | -100.448 | +0.02 | -2.47 |
| Pt1 | -90.846 | -0.07 | -1.24 |
| Pt2 | -91.034 | +0.11 | +1.81 |
| Pt3 | -90.661 | -0.26 | +1.36 |
| Pt4 | -90.818 | -0.10 | -3.47 |
| Pt5 | -91.021 | +0.10 | +0.18 |
| Pt6 | -90.322 | -0.60 | +3.69 |
| Pt7 | -91.005 | +0.08 | +4.15 |
| Pt8 | -90.847 | -0.07 | -2.23 |
| Pt9 | -91.260 | +0.34 | +4.15 |
| Pt10 | -90.494 | -0.43 | +0.56 |
| Pt11 | -91.404 | +0.48 | +4.48 |
| Pt12 | -90.441 | -0.48 | +0.18 |
| Pt13 | -90.730 | -0.19 | +1.18 |
| Pt14 | -90.465 | -0.46 | +3.24 |
| Pt15 | -91.140 | +0.22 | +1.61 |
| Pt16 | -90.797 | -0.12 | +2.71 |
| Pt17 | -91.183 | +0.26 | +3.21 |
| Pt18 | -91.249 | +0.33 | +4.40 |
| Pt19 | -90.917 | 0.00 | +0.38 |
| Pt20 | -91.317 | +0.40 | +3.19 |
| Pt21 | -91.097 | +0.18 | -0.72 |
| Pt22 | -91.346 | +0.42 | +5.40 |
| Pt23 | -91.065 | +0.14 | +0.21 |
| Pt24 | -90.652 | -0.27 | +6.41 |

The Madelung potentials are Ewald sums over point charges at the other nuclei. A higher one binds electrons more tightly, but it leaves out the atom's own charge and the shapes of its neighbours, so it need not follow small shifts. Their energy, E = ½ Σ qV, is -1.04 eV per atom with the Bader charges.

### Ordering F1-45 (Cm)

The cell has 34 atoms, and these vectors in Å, which fix the axes x, y and z and all fractional coordinates: a₁ = (0.0000, -3.9036, 0.0000); a₂ = (-8.1244, 1.9518, 0.0053); a₃ = (0.0149, 0.0000, -16.5192). The density is that of r²SCAN+rVV10 in VASP at 600 eV, on a 9×4×2 mesh of k-points, and is tabulated on a grid of 60×120×240 points. A Hubbard U − J of 2.6 eV on the f shell of Gd is added, as calculated in VASP for this composition, chosen within the range tried to match HSE06's moment, and the structure is kept as it was relaxed, without a U and with the relaxation's own spins. That relaxation ended with no gap. The spins are parallel, as in the relaxation, which need not be the lowest order.

```
       N       E                     dE             d eps       ncg     rms          rms(c)
DAV:   1     0.153566394921E+05    0.15357E+05   -0.35326E+05 54120   0.260E+03
DAV:   2     0.822256030575E+03   -0.14534E+05   -0.14139E+05 55576   0.106E+03
DAV:   3    -0.161157255970E+04   -0.24338E+04   -0.22954E+04 68328   0.432E+02
DAV:   4    -0.189398114751E+04   -0.28241E+03   -0.25099E+03 77268   0.157E+02
DAV:   5    -0.192955390119E+04   -0.35573E+02   -0.32328E+02 88504   0.485E+01
DAV:   6    -0.193322738636E+04   -0.36735E+01   -0.34609E+01 97736   0.141E+01    0.429E+02
DAV:   7    -0.152150981325E+04    0.41172E+03   -0.14843E+02 75560   0.438E+01    0.289E+02
DAV:   8    -0.153287066076E+04   -0.11361E+02   -0.91092E+01 75576   0.598E+01    0.132E+02
DAV:   9    -0.153350246648E+04   -0.63181E+00   -0.59746E+01 76144   0.304E+01    0.755E+01
DAV:  10    -0.152685001653E+04    0.66524E+01   -0.19563E+01 70568   0.162E+01    0.353E+01
DAV:  11    -0.152583125846E+04    0.10188E+01   -0.98158E+00 80240   0.116E+01    0.252E+01
DAV:  12    -0.152459112027E+04    0.12401E+01   -0.51651E+00 77328   0.820E+00    0.179E+01
DAV:  13    -0.152454432482E+04    0.46795E-01   -0.20688E+00 74320   0.561E+00    0.142E+01
DAV:  14    -0.152439549662E+04    0.14883E+00   -0.52419E-01 74256   0.348E+00    0.102E+01
DAV:  15    -0.152442324939E+04   -0.27753E-01   -0.22592E-01 81408   0.230E+00    0.755E+00
DAV:  16    -0.152440508473E+04    0.18165E-01   -0.27230E-01 78496   0.264E+00    0.448E+00
DAV:  17    -0.152437688518E+04    0.28200E-01   -0.20369E-01 80832   0.217E+00    0.372E+00
DAV:  18    -0.152438006431E+04   -0.31791E-02   -0.38231E-02 82504   0.574E-01    0.309E+00
DAV:  19    -0.152437945485E+04    0.60946E-03   -0.45530E-03 95368   0.228E-01    0.263E+00
DAV:  20    -0.152437350338E+04    0.59515E-02   -0.19517E-02 78352   0.530E-01    0.131E+00
DAV:  21    -0.152437328349E+04    0.21989E-03   -0.59877E-03 78456   0.313E-01    0.467E-01
DAV:  22    -0.152437291373E+04    0.36976E-03   -0.18409E-03 76296   0.194E-01    0.283E-01
DAV:  23    -0.152437276584E+04    0.14789E-03   -0.60642E-04 81192   0.109E-01    0.247E-01
DAV:  24    -0.152437273322E+04    0.32614E-04   -0.29386E-04 74608   0.740E-02    0.195E-01
DAV:  25    -0.152437273931E+04   -0.60917E-05   -0.23021E-04 69408   0.552E-02    0.157E-01
DAV:  26    -0.152437275438E+04   -0.15063E-04   -0.65228E-05 51272   0.427E-02    0.759E-02
DAV:  27    -0.152437276827E+04   -0.13892E-04   -0.28651E-05 35976   0.228E-02    0.349E-02
DAV:  28    -0.152437277250E+04   -0.42319E-05   -0.14444E-05 30048   0.188E-02
   1 F= -.15243728E+04 E0= -.15243010E+04  d E =-.143453E+00  mag=   -14.1316
```

This is critic2's table, with the atoms in order of atomic number. Volumes are in bohr³, each of 0.14818 Å³. The last column has the valence electrons in each basin, and the columns cp, ncp and mult, which label the sites, aren't used. Nor are Pop and Lap, the sums of the whole density and its Laplacian, which the cusps spoil.

```
* Integrated atomic properties
# Integrable properties 1 to 4
# Id   cp   ncp   Name  Z   mult     Volume            Pop             Lap          electrons
  1    1    1      Tc   43  --   8.73577157E+01  4.08005005E+01 -2.98202184E-01  1.43689481E+01
  2    2    2      Tc   43  --   8.78319341E+01  4.08818828E+01 -3.12651159E+00  1.44982314E+01
  3    3    3      Tc   43  --   8.55893316E+01  4.08300412E+01 -1.66330522E+00  1.44735204E+01
  4    4    4      Tc   43  --   8.63912970E+01  4.51385064E+01 -2.00088491E+00  1.43334173E+01
  5    5    5      Tc   43  --   8.67440331E+01  4.11183995E+01 -5.64387998E-01  1.44508395E+01
  6    6    6      Tc   43  --   8.69893620E+01  4.07490978E+01  2.74956621E-01  1.44385237E+01
  7    7    7      Tc   43  --   8.89052754E+01  4.08820742E+01 -6.72972062E-01  1.44701033E+01
  8    8    8      Tc   43  --   8.72396704E+01  4.10424449E+01 -1.92700256E+00  1.45420129E+01
  9    9    9      Gd   64  --   9.18191263E+01  5.81191494E+01 -4.44247020E-01  1.63770652E+01
  10   10   10     Gd   64  --   9.14762470E+01  6.54787303E+01  3.85834776E-01  1.63761402E+01
  11   11   11     Pt   78  --   1.05949533E+02  7.88414285E+01  1.16691755E+00  1.82891030E+01
  12   12   12     Pt   78  --   1.07012055E+02  8.22340635E+01  4.17165295E+00  1.84155453E+01
  13   13   13     Pt   78  --   1.09437536E+02  7.29768258E+01  4.40891150E-01  1.83211490E+01
  14   14   14     Pt   78  --   1.12909058E+02  8.51799304E+01  8.55002485E-01  1.83542897E+01
  15   15   15     Pt   78  --   1.05955352E+02  7.47386614E+01  2.36571606E-01  1.82164873E+01
  16   16   16     Pt   78  --   1.06958391E+02  7.50195128E+01 -7.07040516E-01  1.82193833E+01
  17   17   17     Pt   78  --   1.21259314E+02  7.36699033E+01 -1.04198704E+00  1.84922744E+01
  18   18   18     Pt   78  --   1.14076602E+02  7.55564390E+01 -8.29388338E-02  1.83536013E+01
  19   19   19     Pt   78  --   1.05319667E+02  8.17376441E+01 -1.51072478E+00  1.82192108E+01
  20   20   20     Pt   78  --   1.14383127E+02  7.83067961E+01 -1.74492304E+00  1.83529142E+01
  21   21   21     Pt   78  --   1.14365533E+02  7.38666282E+01  6.65241889E-01  1.83015157E+01
  22   22   22     Pt   78  --   1.13303082E+02  7.57786244E+01 -1.46020490E-01  1.82767472E+01
  23   23   23     Pt   78  --   1.21128311E+02  9.48770427E+01  4.49899653E-01  1.84889980E+01
  24   24   24     Pt   78  --   1.08090861E+02  7.30521275E+01  2.90483054E-01  1.82042765E+01
  25   25   25     Pt   78  --   1.13346715E+02  7.36622589E+01 -6.73606022E-01  1.83351122E+01
  26   26   26     Pt   78  --   1.07829143E+02  7.61974524E+01  1.98346764E+00  1.84516113E+01
  27   27   27     Pt   78  --   1.08546446E+02  8.56439066E+01  9.10358938E-01  1.84491932E+01
  28   28   28     Pt   78  --   1.07115899E+02  7.50394515E+01 -1.30236745E+00  1.81468864E+01
  29   29   29     Pt   78  --   1.10008600E+02  7.50237726E+01  1.13244857E+00  1.82314707E+01
  30   30   30     Pt   78  --   1.06649098E+02  7.88611983E+01 -1.35554192E-01  1.83351830E+01
  31   31   31     Pt   78  --   1.07298522E+02  7.20827317E+01  1.13801854E+00  1.81539720E+01
  32   32   32     Pt   78  --   1.06377905E+02  7.82127631E+01  3.14598848E+00  1.81538818E+01
  33   33   33     Pt   78  --   1.05557676E+02  7.91334896E+01  2.76032608E-01  1.83473609E+01
  34   34   34     Pt   78  --   1.22183610E+02  7.53582441E+01  5.18909395E-01  1.85610309E+01
------------------------------------------------------------------------------------------------
  Sum                            3.53540603E+03  2.32009172E+03  5.23547872E-12  5.88000000E+02
```

critic2 took 6.0 s, reading the grids included, with 16 threads (AMD EPYC).

The basins hold 588.000 of the cell's 588 valence electrons, and fill 523.89 of its 523.89 Å³. An atom's charge is the valence count that the calculation gives it, less the electrons N in its basin. Its radius is that of a sphere of the basin's volume.

The moments are sums of VASP's spin density in soft-edged spheres round the atoms, as large as can be without overlapping (radii Gd 1.27 Å). They miss the spin between the spheres, so they can lie below VASP's projected moments.

| Site | Atoms | Fractional position | Valence | N | Charge (e) | Volume (Å³) | Radius (Å) | Moment in a sphere (μB) |
| --- | --- | --- | --- | --- | --- | --- | --- | --- |
| Gd1 | 1 | 0.594 0.188 0.002 | 18 | 16.377 | +1.623 | 13.61 | 1.48 | -7.02 |
| Gd2 | 1 | 0.354 0.709 0.941 | 18 | 16.376 | +1.624 | 13.56 | 1.48 | -7.02 |
| Tc1 | 1 | 0.758 0.516 0.303 | 15 | 14.369 | +0.631 | 12.95 | 1.46 | -0.02 |
| Tc2 | 1 | 0.092 0.185 0.501 | 15 | 14.498 | +0.502 | 13.02 | 1.46 | 0.00 |
| Tc3 | 1 | 0.564 0.128 0.615 | 15 | 14.473 | +0.527 | 12.68 | 1.45 | -0.01 |
| Tc4 | 1 | 0.038 0.076 0.725 | 15 | 14.333 | +0.667 | 12.80 | 1.45 | +0.01 |
| Tc5 | 1 | 0.154 0.307 0.276 | 15 | 14.451 | +0.549 | 12.85 | 1.45 | +0.01 |
| Tc6 | 1 | 0.169 0.338 0.640 | 15 | 14.438 | +0.562 | 12.89 | 1.45 | 0.00 |
| Tc7 | 1 | 0.016 0.031 0.360 | 15 | 14.470 | +0.530 | 13.17 | 1.47 | 0.00 |
| Tc8 | 1 | 0.619 0.238 0.387 | 15 | 14.542 | +0.458 | 12.93 | 1.46 | -0.01 |
| Pt1 | 1 | 0.949 0.899 0.586 | 18 | 18.289 | -0.289 | 15.70 | 1.55 | 0.00 |
| Pt2 | 1 | 0.237 0.475 0.413 | 18 | 18.416 | -0.416 | 15.86 | 1.56 | 0.00 |
| Pt3 | 1 | 0.681 0.362 0.161 | 18 | 18.321 | -0.321 | 16.22 | 1.57 | +0.01 |
| Pt4 | 1 | 0.505 0.009 0.842 | 18 | 18.354 | -0.354 | 16.73 | 1.59 | +0.02 |
| Pt5 | 1 | 0.296 0.592 0.194 | 18 | 18.216 | -0.216 | 15.70 | 1.55 | +0.01 |
| Pt6 | 1 | 0.388 0.775 0.331 | 18 | 18.219 | -0.219 | 15.85 | 1.56 | 0.00 |
| Pt7 | 1 | 0.214 0.429 0.045 | 18 | 18.492 | -0.492 | 17.97 | 1.62 | +0.02 |
| Pt8 | 1 | 0.061 0.123 0.130 | 18 | 18.354 | -0.354 | 16.90 | 1.59 | +0.02 |
| Pt9 | 1 | 0.421 0.842 0.697 | 18 | 18.219 | -0.219 | 15.61 | 1.55 | 0.00 |
| Pt10 | 1 | 0.118 0.237 0.871 | 18 | 18.353 | -0.353 | 16.95 | 1.59 | +0.01 |
| Pt11 | 1 | 0.830 0.660 0.069 | 18 | 18.302 | -0.302 | 16.95 | 1.59 | +0.02 |
| Pt12 | 1 | 0.445 0.889 0.101 | 18 | 18.277 | -0.277 | 16.79 | 1.59 | +0.02 |
| Pt13 | 1 | 0.734 0.468 0.900 | 18 | 18.489 | -0.489 | 17.95 | 1.62 | +0.02 |
| Pt14 | 1 | 0.856 0.712 0.441 | 18 | 18.204 | -0.204 | 16.02 | 1.56 | 0.00 |
| Pt15 | 1 | 0.890 0.780 0.813 | 18 | 18.335 | -0.335 | 16.80 | 1.59 | +0.02 |
| Pt16 | 1 | 0.705 0.410 0.532 | 18 | 18.452 | -0.452 | 15.98 | 1.56 | 0.00 |
| Pt17 | 1 | 0.479 0.959 0.471 | 18 | 18.449 | -0.449 | 16.08 | 1.57 | 0.00 |
| Pt18 | 1 | 0.325 0.650 0.557 | 18 | 18.147 | -0.147 | 15.87 | 1.56 | 0.00 |
| Pt19 | 1 | 0.268 0.537 0.784 | 18 | 18.232 | -0.232 | 16.30 | 1.57 | +0.02 |
| Pt20 | 1 | 0.535 0.070 0.250 | 18 | 18.335 | -0.335 | 15.80 | 1.56 | 0.00 |
| Pt21 | 1 | 0.914 0.829 0.218 | 18 | 18.154 | -0.154 | 15.90 | 1.56 | +0.01 |
| Pt22 | 1 | 0.797 0.594 0.671 | 18 | 18.154 | -0.154 | 15.76 | 1.56 | +0.01 |
| Pt23 | 1 | 0.651 0.302 0.751 | 18 | 18.347 | -0.347 | 15.64 | 1.55 | +0.01 |
| Pt24 | 1 | 0.974 0.949 0.972 | 18 | 18.561 | -0.561 | 18.11 | 1.63 | +0.02 |

For an error bar the charges were found again in r²SCAN+U with lighter settings: 500 eV, a 2×1×1 mesh, a grid of 48×100×200 points and no rVV10.

```
* Integrated atomic properties
# Integrable properties 1 to 4
# Id   cp   ncp   Name  Z   mult     Volume            Pop             Lap          electrons
  1    1    1      Tc   43  --   8.71825637E+01  4.01471526E+01 -9.01521149E-01  1.43507261E+01
  2    2    2      Tc   43  --   8.77486875E+01  4.04099800E+01  4.39871072E+00  1.44872650E+01
  3    3    3      Tc   43  --   8.57578656E+01  5.16656691E+01 -2.95039523E+00  1.44851478E+01
  4    4    4      Tc   43  --   8.62675610E+01  4.09962519E+01  1.05429973E+00  1.43230163E+01
  5    5    5      Tc   43  --   8.67433481E+01  4.05444049E+01  1.32121128E+00  1.44501235E+01
  6    6    6      Tc   43  --   8.69161153E+01  4.44060762E+01 -4.00889971E-01  1.44250160E+01
  7    7    7      Tc   43  --   8.87358782E+01  4.34132499E+01 -4.77675987E-02  1.44522219E+01
  8    8    8      Tc   43  --   8.73710209E+01  4.08358268E+01 -1.30949187E+00  1.45514019E+01
  9    9    9      Gd   64  --   9.16598583E+01  5.76718298E+01 -1.05759328E-01  1.63627179E+01
  10   10   10     Gd   64  --   9.12840370E+01  6.68720727E+01  2.69679416E-01  1.63573626E+01
  11   11   11     Pt   78  --   1.05916435E+02  7.44708463E+01  1.88709329E+00  1.82906042E+01
  12   12   12     Pt   78  --   1.07146337E+02  7.13608337E+01 -3.62492565E+00  1.84238038E+01
  13   13   13     Pt   78  --   1.09493499E+02  7.45156148E+01 -7.71190988E-03  1.83263627E+01
  14   14   14     Pt   78  --   1.13013788E+02  7.49277171E+01  3.97119279E-01  1.83617889E+01
  15   15   15     Pt   78  --   1.06044939E+02  8.06980214E+01  2.20655957E+00  1.82165870E+01
  16   16   16     Pt   78  --   1.06868777E+02  7.15775944E+01 -6.35691001E-01  1.82159235E+01
  17   17   17     Pt   78  --   1.21451752E+02  8.10047302E+01  5.34104168E-01  1.85054354E+01
  18   18   18     Pt   78  --   1.14203881E+02  8.72398820E+01  1.45325884E+00  1.83589395E+01
  19   19   19     Pt   78  --   1.05204471E+02  7.66604532E+01  1.05697699E+00  1.82203951E+01
  20   20   20     Pt   78  --   1.14438628E+02  7.35726404E+01  1.34696670E+00  1.83611505E+01
  21   21   21     Pt   78  --   1.14374096E+02  9.05832631E+01  1.58688338E+00  1.83006622E+01
  22   22   22     Pt   78  --   1.13204596E+02  7.60850693E+01 -4.51980035E+00  1.82734263E+01
  23   23   23     Pt   78  --   1.21163623E+02  8.25793388E+01 -2.36200923E+00  1.84936525E+01
  24   24   24     Pt   78  --   1.08001254E+02  9.30977352E+01  1.88278381E+00  1.82033822E+01
  25   25   25     Pt   78  --   1.13417733E+02  7.25048398E+01 -1.69761568E+00  1.83375771E+01
  26   26   26     Pt   78  --   1.07967331E+02  7.62366193E+01  8.62504720E-01  1.84604066E+01
  27   27   27     Pt   78  --   1.08637146E+02  8.77353434E+01 -1.01262397E+00  1.84554417E+01
  28   28   28     Pt   78  --   1.07059589E+02  7.13167293E+01 -2.70501593E-01  1.81494605E+01
  29   29   29     Pt   78  --   1.09770930E+02  8.20874132E+01 -1.96299741E-01  1.82214727E+01
  30   30   30     Pt   78  --   1.06815969E+02  8.25505890E+01  3.98321855E-01  1.83412806E+01
  31   31   31     Pt   78  --   1.07027492E+02  8.06625590E+01 -1.89466843E+00  1.81507853E+01
  32   32   32     Pt   78  --   1.06314102E+02  7.44218544E+01 -1.24094095E+00  1.81548182E+01
  33   33   33     Pt   78  --   1.05630556E+02  8.01500462E+01  7.61190511E-01  1.83478831E+01
  34   34   34     Pt   78  --   1.22572168E+02  7.67710218E+01  1.76094940E+00  1.85837645E+01
------------------------------------------------------------------------------------------------
  Sum                            3.53540603E+03  2.35977327E+03  1.20252697E-11  5.88000003E+02
```

critic2 took 2.9 s, reading the grids included, with 16 threads (AMD EPYC).

The error bar is the size of the change in each element's mean. It covers the settings, but neither the functional nor the choice of how to divide space.

| Element | First run (e) | Lighter settings (e) | ± |
| --- | --- | --- | --- |
| Gd | +1.623 | +1.640 | 0.017 |
| Tc | +0.553 | +0.559 | 0.006 |
| Pt | -0.320 | -0.323 | 0.003 |

Hirshfeld's rule divides space otherwise. It shares the density at each point among the atoms in proportion to their free, neutral densities, and usually gives smaller charges. Here it was applied to the smooth valence density of the first run.

```
* Integrated atomic properties
# Integrable properties 1 to 4
# Id   cp   ncp   Name  Z   mult     Volume            Pop             Lap          electrons
  1    1    1      Tc   43  --   1.01979121E+02  4.15751125E+01  1.99128504E+00  1.51199374E+01
  2    2    2      Tc   43  --   9.86059917E+01  4.14938347E+01  1.40214256E+00  1.50929273E+01
  3    3    3      Tc   43  --   9.68612627E+01  4.14746094E+01  1.50638357E+00  1.50996159E+01
  4    4    4      Tc   43  --   1.01237372E+02  4.59385089E+01  2.00394658E+00  1.51093708E+01
  5    5    5      Tc   43  --   9.90764640E+01  4.17932205E+01  1.62246730E+00  1.51062751E+01
  6    6    6      Tc   43  --   1.00375813E+02  4.14476109E+01  1.77023281E+00  1.51167594E+01
  7    7    7      Tc   43  --   1.01919459E+02  4.15536648E+01  1.71684378E+00  1.51219627E+01
  8    8    8      Tc   43  --   9.72510636E+01  4.16058930E+01  1.25915167E+00  1.50905173E+01
  9    9    9      Gd   64  --   1.31527983E+02  5.98471864E+01  4.14462849E+00  1.80591353E+01
  10   10   10     Gd   64  --   1.31005547E+02  6.72091191E+01  4.13819420E+00  1.80601758E+01
  11   11   11     Pt   78  --   9.94184455E+01  7.84658468E+01 -9.40100946E-01  1.79252973E+01
  12   12   12     Pt   78  --   9.75745232E+01  8.16910124E+01 -1.34782335E+00  1.78899648E+01
  13   13   13     Pt   78  --   1.01557127E+02  7.25691042E+01 -1.00031088E+00  1.79253574E+01
  14   14   14     Pt   78  --   1.04178227E+02  8.47731454E+01 -1.01706061E+00  1.79588851E+01
  15   15   15     Pt   78  --   1.00895951E+02  7.44486196E+01 -7.29644631E-01  1.79355294E+01
  16   16   16     Pt   78  --   1.01153771E+02  7.47347552E+01 -7.45491437E-01  1.79423570E+01
  17   17   17     Pt   78  --   1.09574888E+02  7.31840065E+01 -1.11170159E+00  1.80186690E+01
  18   18   18     Pt   78  --   1.05873246E+02  7.51865454E+01 -8.89254588E-01  1.79930607E+01
  19   19   19     Pt   78  --   1.00323050E+02  8.14521691E+01 -7.10557617E-01  1.79424053E+01
  20   20   20     Pt   78  --   1.05854736E+02  7.79178945E+01 -9.56627631E-01  1.79742828E+01
  21   21   21     Pt   78  --   1.07320320E+02  7.35574208E+01 -7.49998842E-01  1.80002568E+01
  22   22   22     Pt   78  --   1.06744283E+02  7.54938472E+01 -6.58686585E-01  1.79986240E+01
  23   23   23     Pt   78  --   1.09685797E+02  9.43948271E+01 -1.10559980E+00  1.80192002E+01
  24   24   24     Pt   78  --   1.03378092E+02  7.28275392E+01 -5.15184725E-01  1.79844595E+01
  25   25   25     Pt   78  --   1.05542924E+02  7.33103002E+01 -8.48102080E-01  1.79923768E+01
  26   26   26     Pt   78  --   9.79186691E+01  7.56258990E+01 -1.36469601E+00  1.78975854E+01
  27   27   27     Pt   78  --   9.86374788E+01  8.50799096E+01 -1.32458857E+00  1.79022361E+01
  28   28   28     Pt   78  --   1.03880996E+02  7.48896232E+01 -3.22963000E-01  1.79995090E+01
  29   29   29     Pt   78  --   1.04401216E+02  7.47661075E+01 -5.93537007E-01  1.79795756E+01
  30   30   30     Pt   78  --   9.89612117E+01  7.84136798E+01 -1.15447149E+00  1.79025786E+01
  31   31   31     Pt   78  --   1.03205973E+02  7.18895867E+01 -4.46054843E-01  1.79650821E+01
  32   32   32     Pt   78  --   1.02510515E+02  7.80280534E+01 -4.44948667E-01  1.79733178E+01
  33   33   33     Pt   78  --   9.78299749E+01  7.86712807E+01 -1.16268172E+00  1.79006659E+01
  34   34   34     Pt   78  --   1.09144535E+02  7.47817899E+01 -1.41518938E+00  1.80020464E+01
------------------------------------------------------------------------------------------------
  Sum                            3.53540603E+03  2.32009172E+03  3.80940612E-10  5.88000000E+02
```

critic2 took 18.6 s, reading the grids included, with 16 threads (AMD EPYC).

| Element | Valence | Mean N | Hirshfeld charge (e) | Bader charge (e) |
| --- | --- | --- | --- | --- |
| Gd | 18 | 18.060 | -0.060 | +1.623 |
| Tc | 15 | 15.107 | -0.107 | +0.553 |
| Pt | 18 | 17.959 | +0.041 | -0.320 |

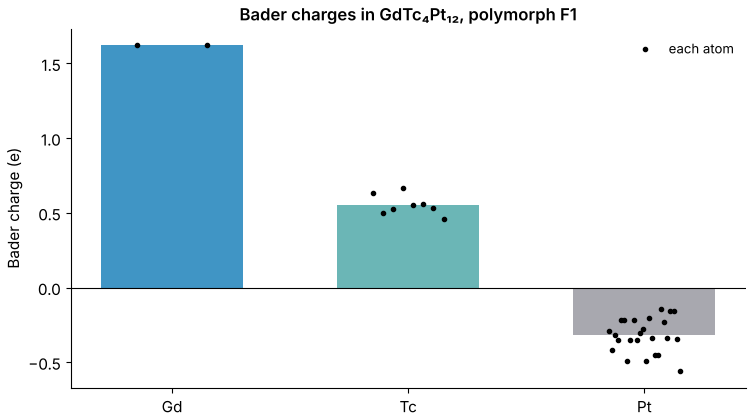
Ordering F1-45 (Cm). The Bader charge of each atom (dots) and each element's mean (bars).

Neighbours are pairs with no third atom in the sphere that they span, and within 1.2 times either atom's nearest distance, with each distance scaled by the two covalent radii. A contact with under a fifth of the density of the densest one between the same elements is left out, as is one whose line dips twice. Along each pair's straight line the density of all electrons was interpolated, and its least value found. That lies close to the bond critical point of an unbent bond. It is low where closed shells touch, and higher where electrons are shared. Its place divides the distance into two radii.

| Pair | Distance (Å) | In the cell | Least density (e/Å³) | First radius (Å) | Second radius (Å) |
| --- | --- | --- | --- | --- | --- |
| Tc4–Tc6 | 2.549 | 1 | 0.568 | 1.27 | 1.27 |
| Tc2–Tc6 | 2.602 | 1 | 0.499 | 1.30 | 1.30 |
| Tc7–Tc8 | 2.613 | 2 | 0.504 | 1.31 | 1.31 |
| Tc3–Tc6 | 2.620 | 2 | 0.495 | 1.31 | 1.31 |
| Tc1–Tc5 | 2.623 | 2 | 0.502 | 1.31 | 1.31 |
| Tc5–Tc7 | 2.637 | 1 | 0.481 | 1.29 | 1.34 |
| Tc2–Tc7 | 2.643 | 1 | 0.451 | 1.32 | 1.32 |
| Tc1–Tc8 | 2.654 | 1 | 0.460 | 1.35 | 1.30 |
| Tc3–Tc4 | 2.695 | 2 | 0.422 | 1.35 | 1.35 |
| Tc5–Tc8 | 2.730 | 2 | 0.388 | 1.36 | 1.36 |
| Tc2–Tc3 | 2.749 | 2 | 0.370 | 1.37 | 1.37 |
| Tc2–Tc8 | 2.753 | 2 | 0.375 | 1.38 | 1.38 |
| Tc5–Pt2 | 2.637 | 1 | 0.467 | 1.27 | 1.37 |
| Tc8–Pt20 | 2.647 | 1 | 0.452 | 1.24 | 1.40 |
| Tc3–Pt23 | 2.649 | 1 | 0.448 | 1.25 | 1.40 |
| Tc1–Pt3 | 2.654 | 1 | 0.433 | 1.27 | 1.38 |
| Tc8–Pt17 | 2.665 | 1 | 0.429 | 1.25 | 1.41 |
| Tc3–Pt16 | 2.670 | 1 | 0.429 | 1.25 | 1.42 |
| Tc5–Pt5 | 2.687 | 1 | 0.413 | 1.26 | 1.42 |
| Tc3–Pt9 | 2.690 | 1 | 0.415 | 1.26 | 1.43 |
| Tc1–Pt2 | 2.694 | 2 | 0.414 | 1.27 | 1.43 |
| Tc7–Pt20 | 2.694 | 2 | 0.410 | 1.27 | 1.43 |
| Tc6–Pt23 | 2.695 | 2 | 0.413 | 1.27 | 1.43 |
| Tc4–Pt1 | 2.702 | 1 | 0.412 | 1.30 | 1.41 |
| Tc6–Pt16 | 2.708 | 2 | 0.400 | 1.27 | 1.44 |
| Tc2–Pt1 | 2.714 | 1 | 0.411 | 1.30 | 1.41 |
| Tc4–Pt23 | 2.717 | 2 | 0.405 | 1.28 | 1.44 |
| Tc2–Pt16 | 2.721 | 2 | 0.400 | 1.28 | 1.44 |
| Tc2–Pt17 | 2.726 | 2 | 0.394 | 1.28 | 1.44 |
| Tc1–Pt5 | 2.728 | 2 | 0.388 | 1.28 | 1.45 |
| Tc3–Pt1 | 2.742 | 2 | 0.378 | 1.32 | 1.43 |
| Tc7–Pt17 | 2.742 | 2 | 0.383 | 1.29 | 1.45 |
| Tc3–Pt17 | 2.748 | 1 | 0.379 | 1.29 | 1.46 |
| Tc4–Pt10 | 2.749 | 1 | 0.383 | 1.32 | 1.43 |
| Tc4–Pt9 | 2.763 | 2 | 0.370 | 1.30 | 1.46 |
| Tc5–Pt3 | 2.764 | 2 | 0.369 | 1.33 | 1.44 |
| Tc2–Pt2 | 2.770 | 1 | 0.371 | 1.33 | 1.44 |
| Tc8–Pt16 | 2.772 | 1 | 0.363 | 1.30 | 1.47 |
| Tc8–Pt2 | 2.774 | 2 | 0.361 | 1.33 | 1.44 |
| Tc1–Pt14 | 2.775 | 1 | 0.364 | 1.30 | 1.47 |
| Tc5–Pt20 | 2.780 | 2 | 0.353 | 1.33 | 1.45 |
| Tc4–Pt4 | 2.803 | 2 | 0.343 | 1.35 | 1.46 |
| Tc4–Pt15 | 2.811 | 1 | 0.331 | 1.35 | 1.46 |
| Tc5–Pt8 | 2.841 | 1 | 0.321 | 1.34 | 1.51 |
| Tc7–Pt21 | 2.860 | 1 | 0.314 | 1.37 | 1.49 |
| Tc6–Pt19 | 2.880 | 1 | 0.287 | 1.38 | 1.50 |
| Tc6–Pt18 | 2.882 | 1 | 0.293 | 1.38 | 1.50 |
| Tc7–Pt6 | 2.891 | 2 | 0.282 | 1.39 | 1.50 |
| Tc6–Pt22 | 2.899 | 2 | 0.283 | 1.39 | 1.51 |
| Tc1–Pt21 | 2.901 | 1 | 0.288 | 1.39 | 1.51 |
| Tc1–Pt6 | 2.907 | 2 | 0.276 | 1.40 | 1.51 |
| Tc7–Pt14 | 2.915 | 1 | 0.278 | 1.40 | 1.52 |
| Pt14–Pt6 | 2.713 | 2 | 0.422 | 1.36 | 1.36 |
| Pt1–Pt9 | 2.714 | 2 | 0.423 | 1.36 | 1.36 |
| Pt5–Pt6 | 2.714 | 1 | 0.418 | 1.36 | 1.36 |
| Pt22–Pt23 | 2.720 | 1 | 0.416 | 1.36 | 1.36 |
| Pt10–Pt4 | 2.730 | 2 | 0.411 | 1.36 | 1.36 |
| Pt21–Pt6 | 2.732 | 2 | 0.408 | 1.37 | 1.37 |
| Pt16–Pt22 | 2.733 | 1 | 0.402 | 1.37 | 1.37 |
| Pt11–Pt7 | 2.739 | 2 | 0.391 | 1.37 | 1.37 |
| Pt15–Pt4 | 2.741 | 2 | 0.407 | 1.37 | 1.37 |
| Pt18–Pt22 | 2.742 | 2 | 0.400 | 1.37 | 1.37 |
| Pt20–Pt6 | 2.747 | 1 | 0.400 | 1.37 | 1.37 |
| Pt19–Pt22 | 2.749 | 2 | 0.396 | 1.37 | 1.37 |
| Pt11–Pt12 | 2.750 | 2 | 0.395 | 1.38 | 1.38 |
| Pt3–Pt5 | 2.752 | 2 | 0.398 | 1.38 | 1.38 |
| Pt10–Pt13 | 2.752 | 2 | 0.383 | 1.38 | 1.38 |
| Pt17–Pt6 | 2.752 | 1 | 0.389 | 1.38 | 1.38 |
| Pt4–Pt9 | 2.755 | 1 | 0.381 | 1.38 | 1.38 |
| Pt12–Pt8 | 2.761 | 2 | 0.392 | 1.38 | 1.38 |
| Pt1–Pt17 | 2.765 | 2 | 0.383 | 1.38 | 1.38 |
| Pt18–Pt2 | 2.770 | 1 | 0.377 | 1.39 | 1.39 |
| Pt21–Pt5 | 2.774 | 2 | 0.379 | 1.39 | 1.39 |
| Pt18–Pt9 | 2.779 | 1 | 0.373 | 1.39 | 1.39 |
| Pt14–Pt2 | 2.780 | 2 | 0.372 | 1.39 | 1.39 |
| Pt15–Pt9 | 2.781 | 2 | 0.362 | 1.39 | 1.39 |
| Pt19–Pt23 | 2.783 | 2 | 0.366 | 1.39 | 1.39 |
| Pt15–Pt22 | 2.786 | 1 | 0.368 | 1.39 | 1.39 |
| Pt13–Pt19 | 2.787 | 2 | 0.376 | 1.39 | 1.39 |
| Pt14–Pt18 | 2.789 | 2 | 0.368 | 1.39 | 1.39 |
| Pt20–Pt3 | 2.789 | 1 | 0.371 | 1.39 | 1.39 |
| Pt16–Pt18 | 2.790 | 2 | 0.365 | 1.37 | 1.42 |
| Pt5–Pt7 | 2.792 | 1 | 0.364 | 1.40 | 1.40 |
| Pt3–Pt7 | 2.794 | 2 | 0.365 | 1.40 | 1.40 |
| Pt12–Pt21 | 2.794 | 2 | 0.365 | 1.40 | 1.40 |
| Pt2–Pt6 | 2.797 | 1 | 0.363 | 1.40 | 1.40 |
| Pt21–Pt8 | 2.797 | 1 | 0.357 | 1.40 | 1.40 |
| Pt3–Pt8 | 2.801 | 2 | 0.369 | 1.40 | 1.40 |
| Pt13–Pt23 | 2.801 | 1 | 0.354 | 1.40 | 1.40 |
| Pt20–Pt8 | 2.807 | 2 | 0.337 | 1.38 | 1.43 |
| Pt20–Pt21 | 2.810 | 2 | 0.350 | 1.41 | 1.41 |
| Pt15–Pt19 | 2.813 | 2 | 0.355 | 1.41 | 1.41 |
| Pt16–Pt2 | 2.817 | 2 | 0.338 | 1.41 | 1.41 |
| Pt23–Pt4 | 2.818 | 1 | 0.343 | 1.41 | 1.41 |
| Pt11–Pt21 | 2.821 | 1 | 0.343 | 1.41 | 1.41 |
| Pt10–Pt19 | 2.834 | 1 | 0.338 | 1.42 | 1.42 |
| Pt22–Pt9 | 2.836 | 2 | 0.326 | 1.42 | 1.42 |
| Pt10–Pt23 | 2.837 | 2 | 0.323 | 1.42 | 1.42 |
| Pt1–Pt14 | 2.839 | 1 | 0.321 | 1.42 | 1.42 |
| Pt14–Pt17 | 2.842 | 2 | 0.332 | 1.42 | 1.42 |
| Pt1–Pt22 | 2.843 | 1 | 0.331 | 1.42 | 1.42 |
| Pt11–Pt24 | 2.845 | 1 | 0.352 | 1.42 | 1.42 |
| Pt1–Pt18 | 2.850 | 2 | 0.324 | 1.43 | 1.43 |
| Pt12–Pt20 | 2.853 | 1 | 0.312 | 1.46 | 1.40 |
| Pt7–Pt8 | 2.862 | 1 | 0.328 | 1.43 | 1.43 |
| Pt11–Pt3 | 2.863 | 1 | 0.325 | 1.43 | 1.43 |
| Pt12–Pt5 | 2.865 | 1 | 0.304 | 1.43 | 1.43 |
| Pt10–Pt24 | 2.870 | 1 | 0.338 | 1.44 | 1.44 |
| Pt19–Pt9 | 2.871 | 1 | 0.311 | 1.46 | 1.41 |
| Pt14–Pt16 | 2.883 | 1 | 0.303 | 1.44 | 1.44 |
| Pt17–Pt18 | 2.885 | 1 | 0.300 | 1.44 | 1.44 |
| Pt11–Pt5 | 2.891 | 2 | 0.289 | 1.45 | 1.45 |
| Gd1–Pt24 | 2.799 | 2 | 0.307 | 1.34 | 1.46 |
| Gd2–Pt24 | 2.804 | 2 | 0.302 | 1.35 | 1.46 |
| Gd1–Pt13 | 2.833 | 1 | 0.300 | 1.36 | 1.47 |
| Gd2–Pt13 | 2.843 | 2 | 0.288 | 1.36 | 1.48 |
| Gd2–Pt7 | 2.847 | 1 | 0.292 | 1.37 | 1.48 |
| Gd1–Pt7 | 2.852 | 2 | 0.285 | 1.37 | 1.48 |
| Gd2–Pt11 | 2.903 | 2 | 0.262 | 1.39 | 1.51 |
| Gd1–Pt12 | 2.932 | 1 | 0.250 | 1.41 | 1.52 |
| Gd1–Pt10 | 2.933 | 2 | 0.248 | 1.38 | 1.55 |
| Gd1–Pt8 | 2.934 | 2 | 0.248 | 1.38 | 1.56 |
| Gd2–Pt19 | 2.941 | 1 | 0.238 | 1.38 | 1.56 |
| Gd2–Pt15 | 2.943 | 2 | 0.245 | 1.38 | 1.56 |
| Gd2–Pt4 | 2.945 | 1 | 0.246 | 1.38 | 1.56 |
| Gd1–Pt3 | 2.988 | 1 | 0.213 | 1.43 | 1.55 |
| Gd1–Pt4 | 3.010 | 1 | 0.218 | 1.41 | 1.60 |
| Gd2–Pt12 | 3.022 | 1 | 0.210 | 1.42 | 1.60 |
| Gd1–Gd1 | 3.904 | 1 | 0.112 | 1.95 | 1.95 |
| Gd2–Gd2 | 3.904 | 1 | 0.113 | 1.95 | 1.95 |

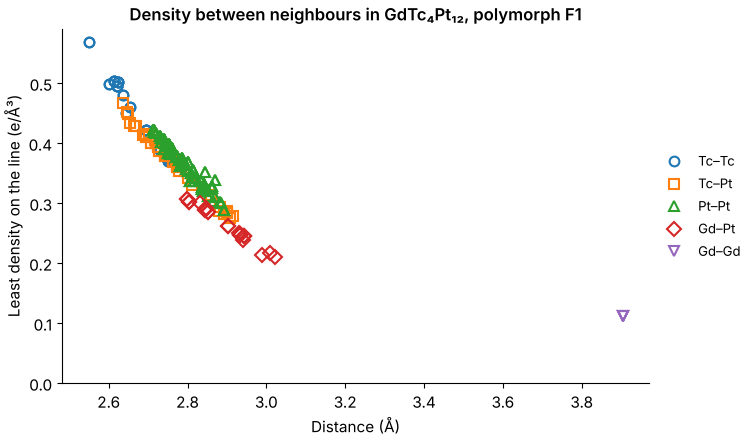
Ordering F1-45 (Cm). The least electron density on the straight line between each pair of neighbours, against their distance.

This is the density in e/Å³ along the densest contact of each pair of elements, against the share of the way from the first atom to the second.

| Share | Tc–Tc, 2.55 Å | Tc–Pt, 2.64 Å | Pt–Pt, 2.71 Å | Gd–Pt, 2.80 Å | Gd–Gd, 3.90 Å |
| --- | --- | --- | --- | --- | --- |
| 0.15 | 13.2 | 12.1 | 23.1 | 22.4 | 5.83 |
| 0.20 | 7.37 | 6.86 | 9.42 | 6.8 | 2.2 |
| 0.25 | 4.18 | 3.63 | 4.24 | 3.29 | 0.8 |
| 0.30 | 2.19 | 1.78 | 1.96 | 1.67 | 0.312 |
| 0.35 | 1.22 | 0.936 | 1.01 | 0.842 | 0.16 |
| 0.40 | 0.784 | 0.594 | 0.622 | 0.469 | 0.121 |
| 0.45 | 0.612 | 0.48 | 0.463 | 0.326 | 0.113 |
| 0.50 | 0.568 | 0.474 | 0.423 | 0.313 | 0.113 |
| 0.55 | 0.615 | 0.549 | 0.47 | 0.39 | 0.113 |
| 0.60 | 0.792 | 0.745 | 0.636 | 0.578 | 0.121 |
| 0.65 | 1.23 | 1.19 | 1.04 | 0.977 | 0.16 |
| 0.70 | 2.23 | 2.23 | 1.99 | 1.87 | 0.312 |
| 0.75 | 4.26 | 4.71 | 4.28 | 3.95 | 0.8 |
| 0.80 | 7.5 | 10.2 | 9.46 | 8.72 | 2.2 |
| 0.85 | 13.3 | 25.6 | 23.1 | 20.8 | 5.83 |

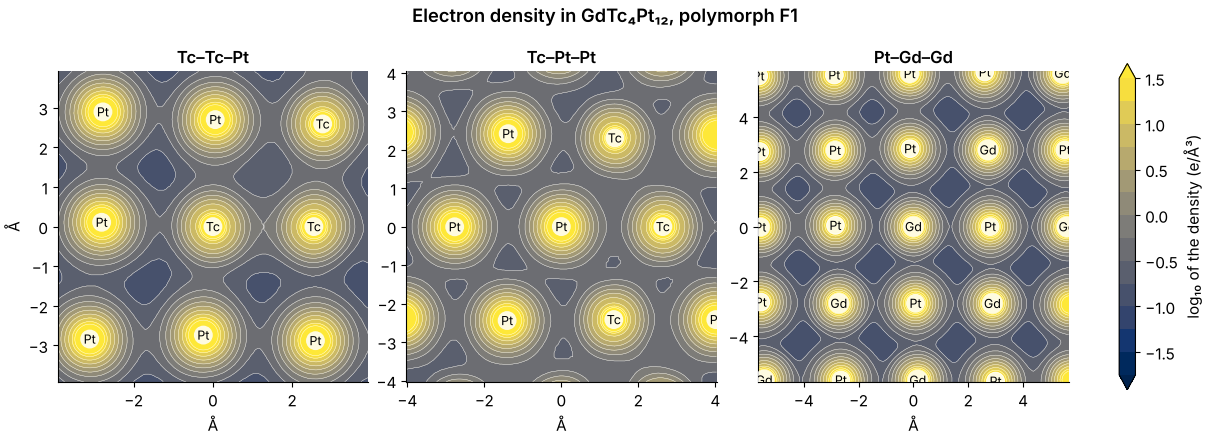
Ordering F1-45 (Cm). The density of all electrons in planes through Tc–Tc–Pt, Tc–Pt–Pt and Pt–Gd–Gd, with contours a quarter of a decade apart. Atoms within 0.35 Å of a plane are labelled.

The electron localisation function, ELF, is near 1 where electrons pair, 0.5 in a uniform gas, and near 0 between closed shells. It was found from the smooth valence orbitals, as the mean of the two spins', on a grid of 24×50×100 points, so it is only qualitative near a nucleus, and means nothing inside the cores. These are its values along the same lines.

| Share | Tc–Tc | Tc–Pt | Pt–Pt | Gd–Pt | Gd–Gd |
| --- | --- | --- | --- | --- | --- |
| 0.25 | 0.73 | 0.70 | 0.56 | 0.80 | 0.53 |
| 0.30 | 0.60 | 0.52 | 0.43 | 0.72 | 0.18 |
| 0.35 | 0.44 | 0.32 | 0.34 | 0.51 | 0.06 |
| 0.40 | 0.36 | 0.23 | 0.28 | 0.24 | 0.07 |
| 0.45 | 0.38 | 0.28 | 0.28 | 0.13 | 0.11 |
| 0.50 | 0.41 | 0.35 | 0.29 | 0.17 | 0.13 |
| 0.55 | 0.39 | 0.37 | 0.29 | 0.28 | 0.11 |
| 0.60 | 0.38 | 0.35 | 0.30 | 0.38 | 0.07 |
| 0.65 | 0.46 | 0.36 | 0.35 | 0.44 | 0.06 |
| 0.70 | 0.63 | 0.44 | 0.45 | 0.50 | 0.18 |
| 0.75 | 0.75 | 0.57 | 0.57 | 0.58 | 0.53 |

| Pair | Mean ELF where the density is least |
| --- | --- |
| Tc–Tc | 0.37 |
| Tc–Pt | 0.28 |
| Pt–Pt | 0.28 |
| Gd–Pt | 0.13 |
| Gd–Gd | 0.13 |

Its maxima above 0.6 that lie over 0.45 Å from every nucleus mark bonding pairs, lone pairs, or the closed outer shell of an anion or a cation. One this close to a heavy atom can lie inside its core. In a void with almost no density the function is unreliable. This is the highest beside each site.

| Nearest site | ELF | Fractional position | Distance (Å) | Next nearest | Its distance (Å) |
| --- | --- | --- | --- | --- | --- |
| Gd2 | 0.81 | 0.292 0.740 0.970 | 0.62 | Pt24 | 2.36 |
| Gd1 | 0.81 | 0.458 0.160 0.980 | 0.64 | Pt24 | 2.27 |
| Tc1 | 0.80 | 0.875 0.560 0.310 | 0.53 | Pt6 | 2.38 |
| Tc7 | 0.80 | 0.000 0.980 0.380 | 0.53 | Pt14 | 2.40 |
| Tc6 | 0.80 | 0.167 0.360 0.670 | 0.53 | Pt23 | 2.37 |
| Tc4 | 0.79 | 0.000 0.020 0.740 | 0.52 | Pt15 | 2.29 |
| Tc3 | 0.79 | 0.625 0.080 0.610 | 0.52 | Pt1 | 2.22 |
| Tc2 | 0.79 | 0.125 0.240 0.520 | 0.54 | Tc6 | 2.13 |
| Tc8 | 0.79 | 0.542 0.280 0.390 | 0.52 | Pt2 | 2.26 |
| Tc5 | 0.79 | 0.042 0.260 0.270 | 0.53 | Pt20 | 2.26 |

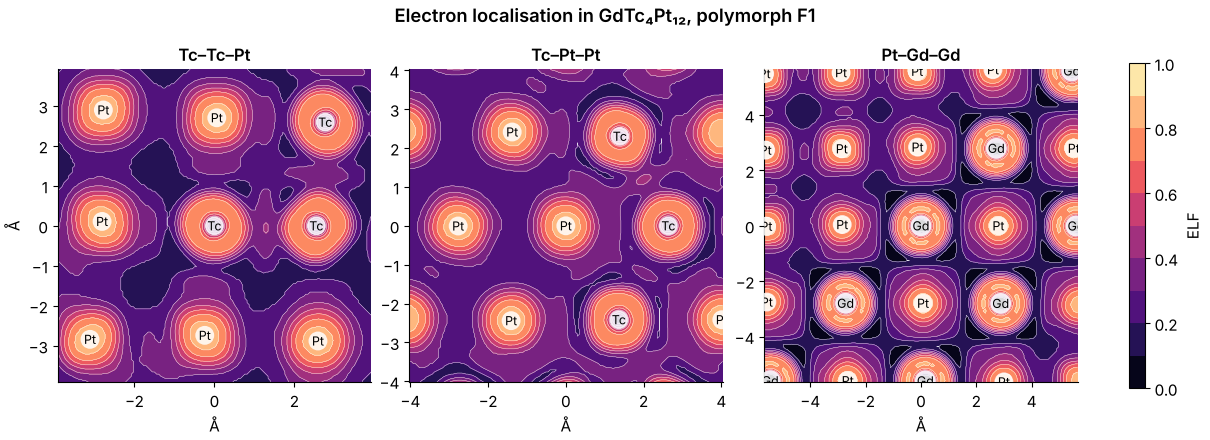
Ordering F1-45 (Cm). The electron localisation function of the valence electrons in planes through Tc–Tc–Pt, Tc–Pt–Pt and Pt–Gd–Gd. Atoms within 0.35 Å of a plane are labelled, and values inside their cores mean nothing. Any specks or ragged edges where the density is low are numerical noise.

VASP averages an electron's electrostatic energy in the smooth density over a small sphere round each nucleus. Between atoms of one element, a lower energy tends to bind the core electrons more tightly. It isn't a core level, which also feels exchange and correlation, and the true shape of the atom's own shells inside its sphere. So calculated core levels can split by more or less. These are VASP's values in eV, with the atoms in order of atomic number.

```
 average (electrostatic) potential at core
       1-100.5081       2-100.3561       3-100.3855       4-100.5022       5-100.3798
       6-100.4068       7-100.2827       8-100.3215       9 -79.6939      10 -79.6530
      11 -91.2065      12 -91.3741      13 -91.2148      14 -90.7787      15 -91.0898
      16 -91.0380      17 -90.4320      18 -90.6348      19 -91.0450      20 -90.6559
      21 -90.4918      22 -90.6569      23 -90.4260      24 -90.9327      25 -90.6527
      26 -91.3195      27 -91.2990      28 -90.8893      29 -90.8641      30 -91.1112
      31 -90.9911      32 -90.9342      33 -91.2263      34 -90.6107
```

| Site | Energy at the core (eV) | Below the element's mean (eV) | Madelung potential of the Bader charges (V) |
| --- | --- | --- | --- |
| Gd1 | -79.694 | +0.02 | -11.99 |
| Gd2 | -79.653 | -0.02 | -12.22 |
| Tc1 | -100.508 | +0.12 | -3.46 |
| Tc2 | -100.356 | -0.04 | +0.85 |
| Tc3 | -100.385 | -0.01 | +0.18 |
| Tc4 | -100.502 | +0.11 | -3.96 |
| Tc5 | -100.380 | -0.01 | -0.84 |
| Tc6 | -100.407 | +0.01 | -2.06 |
| Tc7 | -100.283 | -0.11 | -1.35 |
| Tc8 | -100.322 | -0.07 | +2.05 |
| Pt1 | -91.207 | +0.30 | +1.84 |
| Pt2 | -91.374 | +0.46 | +5.06 |
| Pt3 | -91.215 | +0.30 | +1.93 |
| Pt4 | -90.779 | -0.13 | +2.61 |
| Pt5 | -91.090 | +0.18 | -0.36 |
| Pt6 | -91.038 | +0.13 | +0.42 |
| Pt7 | -90.432 | -0.48 | +3.64 |
| Pt8 | -90.635 | -0.28 | +1.75 |
| Pt9 | -91.045 | +0.13 | -0.12 |
| Pt10 | -90.656 | -0.26 | +1.94 |
| Pt11 | -90.492 | -0.42 | +0.34 |
| Pt12 | -90.657 | -0.25 | -0.22 |
| Pt13 | -90.426 | -0.49 | +3.48 |
| Pt14 | -90.933 | +0.02 | -1.06 |
| Pt15 | -90.653 | -0.26 | +1.24 |
| Pt16 | -91.320 | +0.41 | +5.13 |
| Pt17 | -91.299 | +0.39 | +4.96 |
| Pt18 | -90.889 | -0.02 | -2.65 |
| Pt19 | -90.864 | -0.05 | -1.20 |
| Pt20 | -91.111 | +0.20 | +3.15 |
| Pt21 | -90.991 | +0.08 | -1.98 |
| Pt22 | -90.934 | +0.02 | -2.21 |
| Pt23 | -91.226 | +0.31 | +2.67 |
| Pt24 | -90.611 | -0.30 | +6.40 |

The Madelung potentials are Ewald sums over point charges at the other nuclei. A higher one binds electrons more tightly, but it leaves out the atom's own charge and the shapes of its neighbours, so it need not follow small shifts. Their energy, E = ½ Σ qV, is -0.93 eV per atom with the Bader charges.

### Means over the orderings

The weights are scaled to add to one: 0.691 and 0.309. The spread is the weighted standard deviation.

| Element | Bader charge (e) | Spread between orderings (e) | Volume (Å³) |
| --- | --- | --- | --- |
| Gd | +1.622 | 0.001 | 13.54 |
| Tc | +0.583 | 0.020 | 12.89 |
| Pt | -0.330 | 0.007 | 16.41 |

| Pair | Distance (Å) | Least density (e/Å³) | Orderings that have it |
| --- | --- | --- | --- |
| Tc–Tc | 2.658 | 0.471 | F1-1 (Cm) and F1-45 (Cm) |
| Pt–Pt | 2.789 | 0.368 | F1-1 (Cm) and F1-45 (Cm) |
| Tc–Pt | 2.767 | 0.367 | F1-1 (Cm) and F1-45 (Cm) |
| Gd–Pt | 2.894 | 0.265 | F1-1 (Cm) and F1-45 (Cm) |
| Gd–Gd | 3.898 | 0.114 | F1-1 (Cm) and F1-45 (Cm) |

## Elastic constants of GdTc4Pt12, polymorph F1

The elastic tensor says how hard the crystal is to deform in each way, and so whether it is mechanically stable, how stiff a polycrystal or a film of it would be, and how fast sound travels in it. It is found here by straining the cell a little, relaxing the atoms and reading the stress.

This polymorph has several orderings, and the values are for one of them: F1-1, 34 atoms in Cm, standing for 67% of the weight at 300 K.

### The set-up

The calculations are in VASP, with the projector augmented-wave method, plane waves up to 600 eV and r²SCAN+rVV10 with a Hubbard U of 2.6 eV on Gd's f shell (fitted to HSE06's moment). The cell has 34 atoms, and its k-mesh is 8×4×2, centred on Γ. Since it is treated as a metal, as this cell has no gap at rest in this functional, the levels are filled by linear tetrahedra, without Blöchl's correction and ignoring SIGMA, and the strains are twice the usual ones. Both lessen the swing of the shear constants with the mesh. There is no spin–orbit coupling. Every distorted cell keeps that mesh and the same Fourier grids, of which the finer is 60×120×240, so that the errors of the grids cancel between cells. VASP calculates one fixed geometry at a time, which is called a point, and a quasi-Newton optimiser outside it moves the atoms between points, with a first guess at the curvatures that it corrects as it goes. The U comes from a separate calculation on this compound, and is held fixed as the cell is strained. No error bar here covers its uncertainty. The spins are in the lowest collinear order that fits this cell. A larger cell may hold a lower one. The cell's moment is 14.12 μB, and the moments within the atoms' spheres are 7.02, 7.02 μB on Gd.

The U and these settings move the minimum a little, so the cell was relaxed again, from where an earlier relaxation had ended, and then the atoms alone. The points' volumes were 524.66, 524.54, 524.62, 524.62, 524.62, 524.62, 524.62, 524.62, 524.62 and 524.62 Å³. A soft crystal's stress depends strongly on where its atoms sit, so the limit on forces is 3 meV/Å, or 6 after eight points. VASP's input for the last of these points was:

```
ENCUT = 600
PREC = Normal
LASPH = True
GGA_COMPAT = False
LMAXMIX = 6
LREAL = False
ISIF = 2
ALGO = Normal
EDIFF = 1.7e-06
NELM = 100
NELMIN = 14
NBANDS = 338
ISMEAR = -4
SIGMA = 0.03
NGXF = 60
NGYF = 120
NGZF = 240
NGX = 30
NGY = 54
NGZ = 108
AMIX = 0.2
AMIX_MAG = 0.6
BMIX_MAG = 0.3
AMIN = 0.03
ISPIN = 2
MAGMOM = 0.0 0.0 0.0 0.0 0.0 0.0 0.0 0.0 6.456 6.454 0.0 0.0 0.0 0.0 0.0 0.0 0.0 0.0 0.0 0.0 0.0 0.0 0.0 0.0 0.0 0.0 0.0 0.0 0.0 0.0 0.0 0.0 0.0 0.0
LDAU = True
LDAUTYPE = 2
LDAUL = -1 3 -1
LDAUU = 0.0 2.6 0.0
LDAUJ = 0 0 0
METAGGA = R2SCAN
LUSE_VDW = True
IVDW_NL = 2
BPARAM = 11.95
CPARAM = 0.0093
```

The run was last resumed at point 8, which starts the electrons afresh. There they settled in these cycles, whose columns are the step, the energy in eV, its change, the change of the band energy, the number of evaluations, and the residuals of the orbitals and of the density:

```
DAV:   1     0.126264204228E+05    0.12626E+05   -0.38839E+05 48540   0.256E+03
DAV:   2     0.219829356364E+02   -0.12604E+05   -0.12222E+05 47085   0.101E+03
DAV:   3    -0.171014283648E+04   -0.17321E+04   -0.16119E+04 55815   0.368E+02
DAV:   4    -0.191213277154E+04   -0.20199E+03   -0.18209E+03 61530   0.130E+02
DAV:   5    -0.193203823247E+04   -0.19905E+02   -0.18601E+02 72195   0.374E+01
DAV:   6    -0.193340864596E+04   -0.13704E+01   -0.13187E+01 76560   0.933E+00    0.425E+02
DAV:   7    -0.152263373341E+04    0.41077E+03   -0.15560E+02 61920   0.553E+01    0.283E+02
DAV:   8    -0.154086323823E+04   -0.18230E+02   -0.10637E+02 59415   0.716E+01    0.140E+02
DAV:   9    -0.152825866996E+04    0.12605E+02   -0.57542E+01 60480   0.284E+01    0.105E+02
DAV:  10    -0.152569078786E+04    0.25679E+01   -0.18550E+01 57165   0.139E+01    0.640E+01
DAV:  11    -0.152830617438E+04   -0.26154E+01   -0.13458E+01 63600   0.136E+01    0.315E+01
DAV:  12    -0.152515442653E+04    0.31517E+01   -0.10840E+01 62295   0.121E+01    0.205E+01
DAV:  13    -0.152474613302E+04    0.40829E+00   -0.28145E+00 62925   0.747E+00    0.140E+01
DAV:  14    -0.152456544919E+04    0.18068E+00   -0.78712E-01 64380   0.374E+00    0.122E+01
DAV:  15    -0.152460524734E+04   -0.39798E-01   -0.14781E-01 66465   0.152E+00    0.105E+01
DAV:  16    -0.152460932207E+04   -0.40747E-02   -0.14195E-01 61440   0.258E+00    0.558E+00
DAV:  17    -0.152456841821E+04    0.40904E-01   -0.19655E-01 63825   0.275E+00    0.496E+00
DAV:  18    -0.152455824997E+04    0.10168E-01   -0.53361E-02 62640   0.970E-01    0.368E+00
DAV:  19    -0.152455731918E+04    0.93079E-03   -0.10791E-02 60480   0.368E-01    0.179E+00
DAV:  20    -0.152455458886E+04    0.27303E-02   -0.95178E-03 58065   0.312E-01    0.794E-01
DAV:  21    -0.152455385586E+04    0.73300E-03   -0.40683E-03 61230   0.246E-01    0.872E-01
DAV:  22    -0.152455388750E+04   -0.31640E-04   -0.20521E-03 59610   0.182E-01    0.764E-01
DAV:  23    -0.152455389613E+04   -0.86297E-05   -0.59664E-04 66105   0.958E-02    0.323E-01
DAV:  24    -0.152455382028E+04    0.75847E-04   -0.19706E-04 63330   0.539E-02    0.101E-01
DAV:  25    -0.152455380711E+04    0.13178E-04   -0.65593E-05 64020   0.285E-02    0.830E-02
DAV:  26    -0.152455380901E+04   -0.19011E-05   -0.17595E-05 54900   0.181E-02    0.676E-02
DAV:  27    -0.152455381458E+04   -0.55745E-05   -0.17730E-05 56085   0.183E-02    0.434E-02
DAV:  28    -0.152455381254E+04    0.20378E-05   -0.86225E-06 41010   0.132E-02    0.219E-02
DAV:  29    -0.152455381218E+04    0.36557E-06   -0.32407E-06 26295   0.794E-03
```

For each point the next listing has VASP's last cycle, its energy in eV and its stress, and then the largest force. The stress is in kbar, in the order xx, yy, zz, xy, yz, zx, and is positive in compression. Below, stresses are multiplied by −0.1, to be in GPa and positive in tension, and are put in the order xx, yy, zz, yz, xz, xy.

```
point 1
DAV:  28    -0.152454708524E+04   -0.29293E-06   -0.11392E-05 42584   0.154E-02
   1 F= -.15245471E+04 E0= -.15245471E+04  d E =0.000000E+00  mag=    14.1257
  in kB     -11.09775    -8.11766   -14.57708     0.00000     0.00000     1.41316
  largest force 104.0 meV/Å
point 2
DAV:  13    -0.152455376098E+04    0.36786E-06   -0.63987E-06 28120   0.153E-02
   1 F= -.15245538E+04 E0= -.15245538E+04  d E =0.000000E+00  mag=    14.1215
  in kB     -10.15781   -10.54315   -10.48078     0.00000     0.00000    -0.03785
  largest force 20.5 meV/Å
point 3
DAV:  12    -0.152455380016E+04    0.58797E-06   -0.13292E-06 21656   0.645E-03
   1 F= -.15245538E+04 E0= -.15245538E+04  d E =0.000000E+00  mag=    14.1203
  in kB     -10.69175   -10.83470   -10.62364     0.00000     0.00000    -0.03022
  largest force 7.7 meV/Å
point 4
DAV:   5    -0.152455380184E+04    0.26630E-06   -0.24574E-06 21648   0.648E-03
   1 F= -.15245538E+04 E0= -.15245538E+04  d E =0.000000E+00  mag=    14.1201
  in kB     -10.81275   -10.90229   -10.69781     0.00000     0.00000    -0.03493
  largest force 6.1 meV/Å
point 5
DAV:   6    -0.152455381710E+04   -0.11536E-05   -0.15208E-05 43896   0.160E-02
   1 F= -.15245538E+04 E0= -.15245538E+04  d E =0.000000E+00  mag=    14.1200
  in kB     -10.80694   -10.92590   -10.75161     0.00000     0.00000    -0.02348
  largest force 4.4 meV/Å
point 6
DAV:  14    -0.152453771525E+04    0.21134E-06   -0.34544E-06 27400   0.102E-02
   1 F= -.15245377E+04 E0= -.15245377E+04  d E =0.000000E+00  mag=    14.1229
  in kB     -10.71461   -11.63856   -11.64119     0.00000     0.00000     0.67666
  largest force 172.0 meV/Å
point 7
DAV:  14    -0.152455379539E+04    0.39146E-06   -0.49107E-06 30288   0.129E-02
   1 F= -.15245538E+04 E0= -.15245538E+04  d E =0.000000E+00  mag=    14.1194
  in kB     -10.74316   -10.90377   -10.73289     0.00000     0.00000     0.02766
  largest force 5.6 meV/Å
point 8
DAV:  29    -0.152455381218E+04    0.36557E-06   -0.32407E-06 26295   0.794E-03
   1 F= -.15245538E+04 E0= -.15245538E+04  d E =0.000000E+00  mag=    14.1227
  in kB     -11.02994   -11.13940   -10.96924     0.00000    -0.00000    -0.01817
  largest force 3.8 meV/Å
point 9
DAV:  14    -0.152455381772E+04   -0.32749E-06   -0.97205E-07 24180   0.314E-03
   1 F= -.15245538E+04 E0= -.15245538E+04  d E =0.000000E+00  mag=    14.1208
  in kB     -10.82974   -10.96648   -10.79974     0.00000    -0.00000    -0.02494
  largest force 2.0 meV/Å
point 10
DAV:  14    -0.152455381921E+04   -0.11652E-06   -0.11568E-06 24180   0.292E-03
   1 F= -.15245538E+04 E0= -.15245538E+04  d E =0.000000E+00  mag=    14.1201
  in kB     -10.82014   -10.95666   -10.79088     0.00000    -0.00000    -0.02482
  largest force 1.7 meV/Å
```

The last point's cell, and its atoms' positions in Å and forces in eV/Å, follow. The atoms are in the order 8 Tc, 2 Gd and 24 Pt.

```
  volume of cell :      524.62
      direct lattice vectors                 reciprocal lattice vectors
     0.000000000 -3.895133400 -0.000000000     0.061411940 -0.256730617  0.000060503
     8.141732500  1.947566700  0.006804200     0.122823880 -0.000000000  0.000121006
    -0.016297800  0.000000000 16.542647000    -0.000050519 -0.000000000  0.060449768

 POSITION                                       TOTAL-FORCE (eV/Angst)
 -----------------------------------------------------------------------------------
      7.10020     -1.94757      9.74775         0.000039     -0.000000     -0.000706
      6.77620      0.00000     11.39772        -0.000690      0.000000      0.000991
      1.06393     -1.94757     10.18031         0.000390      0.000000     -0.000288
      2.27541     -0.00000      4.50805         0.001523      0.000000      0.000585
      2.77808      0.00000     10.57903         0.000659      0.000000      0.000095
      0.12032      0.00000      5.80257        -0.000730      0.000000      0.000881
      5.38227      0.00000      9.30348        -0.000762     -0.000000     -0.000981
      0.58044     -1.94757      4.17642        -0.000371     -0.000000     -0.000035
      1.52237     -1.94757      0.03622        -0.000088     -0.000000     -0.000129
      5.73836      0.00000     15.58303         0.000027     -0.000000     -0.000270
      3.90173      0.00000      6.84676         0.000058     -0.000000     -0.000704
      2.86444     -1.94757      2.66226         0.000846      0.000000      0.001092
      0.02331     -1.94757     13.94226        -0.000031      0.000000      0.000532
      4.74190      0.00000      3.14029        -0.000006      0.000000      0.000621
      6.36408      0.00000      5.46095        -0.001112      0.000000      0.000708
      3.47114      0.00000      0.67790         0.000540      0.000000      0.001028
      0.95225      0.00000      2.20056         0.000413      0.000000     -0.000203
      4.34307     -1.94757      4.99784        -0.000076      0.000000      0.000304
      1.36971      0.00000      8.34427         0.000514     -0.000000     -0.001649
      1.89959      0.00000     14.46960         0.000306     -0.000000     -0.000240
      0.47672     -0.00000     11.98972         0.000530      0.000000      0.000453
      5.37583     -1.94757      1.20558        -0.000254      0.000000      0.001289
      7.24936     -0.00000      1.67311        -0.000876     -0.000000      0.000540
      3.79938     -1.94757     14.84899        -0.000031      0.000000      0.000175
      5.82171     -1.94757      7.40206        -0.000135     -0.000000     -0.001361
      6.28775     -1.94757     13.43140        -0.000144     -0.000000     -0.000394
      3.37566     -1.94757      8.78901         0.000558     -0.000000     -0.001092
      7.68368      0.00000      7.86603        -0.000601     -0.000000     -0.000964
      4.33681      0.00000     12.96312        -0.000058     -0.000000     -0.000377
      1.97123     -1.94757      6.37341         0.001123     -0.000000     -0.000505
      6.76041     -1.94757      3.58919        -0.001594     -0.000000      0.000137
      4.83760     -1.94757     11.09249        -0.000465      0.000000      0.000261
      2.44631     -1.94757     12.43974         0.000431      0.000000     -0.000016
      7.69298     -1.94757     16.07195         0.000065      0.000000      0.000222
 -----------------------------------------------------------------------------------
    total drift:                                0.002004      0.000384     -0.000823
```

This is the unstrained structure of polymorph F1. Reduced by its symmetry, with the conventional cell in Å and degrees and one atom of each site, it is:

```
Cm; a 16.283, b 3.895, c 16.543, α 90.0, β 90.0, γ 90.0
Gd 2a 0.093 0.500 0.002
Gd 2a 0.353 0.000 0.942
Tc 2a 0.437 0.500 0.589
Tc 2a 0.417 0.000 0.689
Tc 2a 0.066 0.500 0.615
Tc 2a 0.140 0.000 0.272
Tc 2a 0.171 0.000 0.639
Tc 2a 0.008 0.000 0.351
Tc 2a 0.331 0.000 0.562
Tc 2a 0.036 0.500 0.252
Pt 2a 0.240 0.000 0.414
Pt 2a 0.176 0.500 0.161
Pt 2a 0.002 0.500 0.843
Pt 2a 0.291 0.000 0.190
Pt 2a 0.391 0.000 0.330
Pt 2a 0.213 0.000 0.041
Pt 2a 0.059 0.000 0.133
Pt 2a 0.267 0.500 0.302
Pt 2a 0.085 0.000 0.504
Pt 2a 0.118 0.000 0.875
Pt 2a 0.030 0.000 0.725
Pt 2a 0.330 0.500 0.073
Pt 2a 0.445 0.000 0.101
Pt 2a 0.234 0.500 0.897
Pt 2a 0.358 0.500 0.447
Pt 2a 0.387 0.500 0.812
Pt 2a 0.208 0.500 0.531
Pt 2a 0.472 0.000 0.475
Pt 2a 0.267 0.000 0.783
Pt 2a 0.121 0.500 0.385
Pt 2a 0.415 0.500 0.217
Pt 2a 0.298 0.500 0.670
Pt 2a 0.151 0.500 0.752
Pt 2a 0.473 0.500 0.971
Gd has 14 neighbours at 2.80–3.90 Å; Tc has 11 or 12 neighbours at 2.51–2.91 Å; Pt has 3 to 12 neighbours at 2.60–3.03 Å.
```

Tensors and directions refer to the frame that has x along a, y along b and z along c. In it the conventional cell's vectors, in Å, are:

```
a = 16.2835 0.0000 0.0136
b = 0.0000 3.8951 0.0000
c = -0.0163 0.0000 16.5426
```

### The strained cells

Hooke's law in Voigt's notation is σ = C ε, where the indices 1 to 6 stand for xx, yy, zz, yz, xz and xy, and a shear is the engineering strain, twice the tensor's entry. The symmetry of this cell leaves 13 independent constants. Each strain gives six stresses, and 4 strains fix them all. Each is taken with both signs, and half the difference of the two stresses is used, which cancels the stress at rest and the term of second order. In each run the first point has the atoms carried along by the strain, and the later ones relax them at a fixed cell. The last geometry is calculated again, from its own orbitals, since the stress settles later than the energy. The forces' change between such repeats is their noise, and can take them a little over the limit.

Strain 1 is ε₃ = 2%, ε₄ = 3%.

```
point 1
DAV:  26    -0.152411249795E+04    0.10116E-05   -0.12001E-05 59925   0.164E-02
   1 F= -.15241125E+04 E0= -.15241125E+04  d E =0.000000E+00  mag=    14.1608
  in kB     -47.66748   -46.45725   -81.27421    -2.12462   -40.22450    -3.61872
  largest force 407.4 meV/Å
point 2
DAV:  16    -0.152423378103E+04    0.53180E-06   -0.12559E-05 59400   0.164E-02
   1 F= -.15242338E+04 E0= -.15242338E+04  d E =0.000000E+00  mag=    14.1480
  in kB     -44.01313   -41.26562   -59.41703    -3.42664   -29.49053     3.16234
  largest force 98.3 meV/Å
point 3
DAV:  14    -0.152423946303E+04   -0.49516E-06   -0.17808E-06 28140   0.752E-03
   1 F= -.15242395E+04 E0= -.15242395E+04  d E =0.000000E+00  mag=    14.1435
  in kB     -43.93017   -40.59450   -56.33181    -3.44789   -29.07382     4.43707
  largest force 34.3 meV/Å
point 4
DAV:  10    -0.152423996199E+04   -0.14505E-05   -0.34183E-06 30960   0.785E-03
   1 F= -.15242400E+04 E0= -.15242400E+04  d E =0.000000E+00  mag=    14.1460
  in kB     -43.97314   -40.41830   -55.39792    -3.56758   -28.79554     4.60201
  largest force 8.8 meV/Å
point 5
DAV:  14    -0.152423997816E+04   -0.12794E-06   -0.78652E-07 27900   0.447E-03
   1 F= -.15242400E+04 E0= -.15242400E+04  d E =0.000000E+00  mag=    14.1456
  in kB     -43.85507   -40.28621   -54.68087    -3.59670   -28.59084     4.87753
  largest force 10.4 meV/Å
point 6
DAV:  14    -0.152424000440E+04   -0.32232E-07   -0.38519E-07 27015   0.309E-03
   1 F= -.15242400E+04 E0= -.15242400E+04  d E =0.000000E+00  mag=    14.1449
  in kB     -43.89413   -40.37524   -55.16187    -3.56353   -28.73336     4.71953
  largest force 4.2 meV/Å
point 7
DAV:  14    -0.152424001200E+04   -0.35696E-07   -0.17225E-07 26535   0.187E-03
   1 F= -.15242400E+04 E0= -.15242400E+04  d E =0.000000E+00  mag=    14.1446
  in kB     -43.88306   -40.36730   -55.00306    -3.57794   -28.68195     4.79030
  largest force 1.6 meV/Å
point 8
DAV:  14    -0.152424001207E+04    0.15425E-07   -0.26087E-08 25785   0.645E-04
   1 F= -.15242400E+04 E0= -.15242400E+04  d E =0.000000E+00  mag=    14.1446
  in kB     -43.88360   -40.36757   -55.00268    -3.57789   -28.68155     4.79084
  largest force 0.7 meV/Å
```

The last point's cell, positions and forces are:

```
  volume of cell :      534.99
      direct lattice vectors                 reciprocal lattice vectors
    -0.000000000 -3.895133400 -0.058427000     0.061411941 -0.256788151  0.003835613
     8.141732500  1.947668800  0.036153800     0.122823880 -0.000001780  0.000118659
    -0.016297800  0.248139700 16.873499900    -0.000050519 -0.000889163  0.059277555

 POSITION                                       TOTAL-FORCE (eV/Angst)
 -----------------------------------------------------------------------------------
      7.08027     -1.81689      9.89936        -0.000229     -0.000307     -0.000344
      6.74977      0.11396     11.59406        -0.000052      0.000021      0.000104
      1.04383     -1.82121     10.33205         0.000291      0.000469      0.000282
      2.28878      0.10333      4.62236        -0.000386     -0.000230      0.000106
      2.74894      0.12119     10.76271         0.000013     -0.000171     -0.000245
      0.13283      0.09795      5.92242        -0.000222      0.000025      0.000309
      5.37471      0.13773      9.48019         0.000470      0.000378      0.000246
      0.59794     -1.83638      4.26341         0.000498     -0.000278     -0.000237
      1.58003     -1.92881      0.00516         0.000303      0.000202      0.000291
      5.68573      0.20513     15.89638        -0.000128     -0.000128     -0.000237
      3.90348      0.11397      6.99155         0.000037     -0.000091     -0.000236
      2.88785     -1.84724      2.74647        -0.000004      0.000051      0.000269
     -0.00904     -1.79403     14.17501        -0.000049      0.000119     -0.000282
      4.79137      0.10425      3.26879         0.000196      0.000158      0.000259
      6.38316      0.11035      5.59485        -0.000038     -0.000062     -0.000197
      3.52186      0.08769      0.85473        -0.000058     -0.000176     -0.000442
      0.98262      0.08160      2.27951        -0.000192      0.000008     -0.000007
      4.36365     -1.83568      5.09866         0.000142      0.000077      0.000096
      1.36044      0.12927      8.50812        -0.000244     -0.000025     -0.000339
      1.86189      0.16811     14.71432        -0.000167      0.000105     -0.000008
      0.44239      0.11478     12.19364         0.000075     -0.000004     -0.000374
      5.42860     -1.88499      1.24316        -0.000130     -0.000071     -0.000002
      7.29666      0.07756      1.70993        -0.000120     -0.000125      0.000291
      3.75399     -1.80109     14.97916        -0.000327      0.000113      0.000459
      5.81459     -1.81981      7.53208         0.000231      0.000063      0.000122
      6.26611     -1.78897     13.63949        -0.000108      0.000067      0.000169
      3.35877     -1.81695      8.92834         0.000061      0.000044      0.000146
      7.67429      0.13347      8.02587        -0.000349     -0.000013      0.000152
      4.32237      0.13223     13.16336         0.000028      0.000011      0.000002
      1.97499     -1.84701      6.47934         0.000099     -0.000048     -0.000030
      6.79827     -1.83660      3.65735         0.000140     -0.000010      0.000104
      4.81753     -1.82034     11.25488         0.000069     -0.000113     -0.000048
      2.40797     -1.82560     12.59834        -0.000071     -0.000022     -0.000317
      7.69764     -1.71264     16.35723         0.000218     -0.000037     -0.000063
 -----------------------------------------------------------------------------------
    total drift:                                0.001957     -0.000844     -0.001431
```

Strain 1 reversed is ε₃ = −2%, ε₄ = −3%.

```
point 1
DAV:  50    -0.152401998268E+04   -0.12372E-05   -0.97135E-06 51090   0.254E-02
   1 F= -.15240200E+04 E0= -.15240200E+04  d E =0.000000E+00  mag=    14.1419
  in kB      31.32213    38.78460    78.66538    -1.18510    52.10047     4.24915
  largest force 448.6 meV/Å
point 2
DAV:  16    -0.152411358865E+04    0.41178E-06   -0.18140E-06 28800   0.773E-03
   1 F= -.15241136E+04 E0= -.15241136E+04  d E =0.000000E+00  mag=    14.1476
  in kB      28.84169    36.42300    64.35252     0.30739    43.83660    -1.82013
  largest force 42.4 meV/Å
point 3
DAV:   8    -0.152411409393E+04   -0.10385E-05   -0.10445E-05 47910   0.144E-02
   1 F= -.15241141E+04 E0= -.15241141E+04  d E =0.000000E+00  mag=    14.1465
  in kB      28.73474    36.41316    64.31274     0.17153    43.94675    -1.94072
  largest force 8.7 meV/Å
point 4
DAV:   5    -0.152411410075E+04   -0.91383E-06   -0.16958E-05 63630   0.164E-02
   1 F= -.15241141E+04 E0= -.15241141E+04  d E =0.000000E+00  mag=    14.1466
  in kB      28.72635    36.42323    64.14921     0.16649    43.95187    -2.06788
  largest force 13.2 meV/Å
point 5
DAV:  18    -0.152390742339E+04    0.13148E-05   -0.13301E-06 28080   0.700E-03
   1 F= -.15239074E+04 E0= -.15239074E+04  d E =0.000000E+00  mag=    14.1574
  in kB      30.90228    39.86823    56.86419    -0.45381    40.68715   -11.61086
  largest force 585.7 meV/Å
point 6
DAV:  17    -0.152411402427E+04    0.13672E-05   -0.51767E-06 38640   0.121E-02
   1 F= -.15241140E+04 E0= -.15241140E+04  d E =0.000000E+00  mag=    14.1470
  in kB      28.71806    36.42949    63.93910     0.17698    43.86872    -2.22948
  largest force 12.6 meV/Å
point 7
DAV:  14    -0.152411409665E+04   -0.25248E-07   -0.14951E-07 27990   0.180E-03
   1 F= -.15241141E+04 E0= -.15241141E+04  d E =0.000000E+00  mag=    14.1459
  in kB      28.69833    36.42136    63.99658     0.17803    43.86326    -2.17031
  largest force 8.6 meV/Å
point 8
DAV:  14    -0.152411413300E+04   -0.33542E-07   -0.23724E-07 27795   0.226E-03
   1 F= -.15241141E+04 E0= -.15241141E+04  d E =0.000000E+00  mag=    14.1450
  in kB      28.74028    36.40397    64.22021     0.19650    43.87622    -1.99445
  largest force 5.3 meV/Å
point 9
DAV:  14    -0.152411413421E+04   -0.22090E-07   -0.87052E-08 26595   0.145E-03
   1 F= -.15241141E+04 E0= -.15241141E+04  d E =0.000000E+00  mag=    14.1450
  in kB      28.71921    36.41050    64.11961     0.19243    43.86146    -2.06968
  largest force 3.7 meV/Å
point 10
DAV:  14    -0.152411413425E+04   -0.43656E-10   -0.22617E-08 26100   0.585E-04
   1 F= -.15241141E+04 E0= -.15241141E+04  d E =0.000000E+00  mag=    14.1450
  in kB      28.71968    36.41053    64.11923     0.19244    43.86132    -2.07010
  largest force 3.0 meV/Å
```

The last point's cell, positions and forces are:

```
  volume of cell :      514.01
      direct lattice vectors                 reciprocal lattice vectors
    -0.000000000 -3.895133400  0.058427000     0.061411939 -0.256788647 -0.003868701
     8.141732500  1.947464600 -0.022545400     0.122823880  0.000001853  0.000123504
    -0.016297800 -0.248139700 16.211794100    -0.000050519  0.000925464  0.061697602

 POSITION                                       TOTAL-FORCE (eV/Angst)
 -----------------------------------------------------------------------------------
      7.11234     -2.08933      9.58798        -0.001163      0.001413      0.000258
      6.79534     -0.13000     11.18962        -0.001999      0.000383     -0.000626
      1.07534     -2.08284     10.01527        -0.000184      0.000245     -0.000486
      2.26720     -0.08979      4.40943        -0.000103     -0.000535     -0.000570
      2.79929     -0.13283     10.38293         0.001293     -0.000367     -0.000899
      0.11197     -0.08770      5.68539         0.001041     -0.000071      0.001087
      5.38219     -0.14336      9.12039        -0.001274     -0.001041      0.001284
      0.56791     -2.04479      4.10056         0.000538      0.000278      0.001300
      1.49579     -1.95107      0.06231        -0.000719     -0.000891     -0.001565
      5.75997     -0.22467     15.27057        -0.001205      0.000544      0.002230
      3.89829     -0.10756      6.70447        -0.000604      0.000153      0.000255
      2.85000     -2.02459      2.61311         0.000387     -0.000607      0.000324
      0.03985     -2.11992     13.70178        -0.000424     -0.000629      0.000539
      4.71847     -0.08235      3.05211         0.000101      0.000179     -0.001104
      6.35331     -0.09689      5.33622         0.000144      0.000374      0.000712
      3.44358     -0.03085      0.60886         0.000651     -0.001006     -0.000884
      0.93180     -0.06197      2.13100         0.000402     -0.000221     -0.000028
      4.32930     -2.04637      4.91477         0.001393      0.000111     -0.000514
      1.37047     -0.12958      8.17755         0.000619      0.000584      0.000165
      1.92159     -0.19808     14.20064        -0.001353      0.000638     -0.000028
      0.50072     -0.13410     11.76545        -0.000217     -0.000268      0.000152
      5.34643     -1.98155      1.17889         0.001639     -0.002127      0.001251
      7.22504     -0.06254      1.63641         0.000000      0.000292     -0.000244
      3.82396     -2.14406     14.64900         0.000083      0.000884     -0.002335
      5.82236     -2.07145      7.27148        -0.000325      0.000647     -0.000469
      6.30368     -2.12854     13.21302        -0.000231     -0.000102      0.000106
      3.38553     -2.08272      8.64526        -0.000076     -0.000192     -0.000420
      7.68646     -0.13388      7.70657         0.000173     -0.000009      0.000259
      4.34890     -0.15569     12.72784        -0.000128     -0.000538     -0.000008
      1.96771     -2.03945      6.27542         0.000291      0.000588     -0.000603
      6.73708     -2.04034      3.53310         0.000882     -0.000399      0.000504
      4.85293     -2.08603     10.91338         0.000331      0.000992      0.000164
      2.46998     -2.09392     12.25388         0.000076      0.000415     -0.000195
      7.68952     -2.18664     15.77917        -0.000041      0.000284      0.000388
 -----------------------------------------------------------------------------------
    total drift:                               -0.000523     -0.000943      0.003133
```

Strain 2 is ε₅ = 3%, ε₆ = 3%.

```
point 1
DAV:  30    -0.152413572707E+04   -0.11711E-06   -0.15889E-06 28785   0.521E-03
   1 F= -.15241357E+04 E0= -.15241357E+04  d E =0.000000E+00  mag=    14.1220
  in kB       3.10166    -6.52782   -13.23658   -44.51994     0.35034   -39.04630
  largest force 422.0 meV/Å
point 2
DAV:  15    -0.152421806148E+04    0.10369E-05   -0.49752E-06 39495   0.120E-02
   1 F= -.15242181E+04 E0= -.15242181E+04  d E =0.000000E+00  mag=    14.0959
  in kB       2.37508    -6.28461    -3.03295   -38.26312    -1.07336   -27.43591
  largest force 96.0 meV/Å
point 3
DAV:  11    -0.152421966394E+04   -0.88497E-06   -0.28324E-06 29760   0.790E-03
   1 F= -.15242197E+04 E0= -.15242197E+04  d E =0.000000E+00  mag=    14.0944
  in kB       1.60926    -6.51802    -3.27719   -38.98269    -1.45124   -27.88091
  largest force 29.7 meV/Å
point 4
DAV:   9    -0.152421984705E+04   -0.27256E-07   -0.23777E-06 28125   0.937E-03
   1 F= -.15242198E+04 E0= -.15242198E+04  d E =0.000000E+00  mag=    14.0927
  in kB       1.81308    -6.48800    -3.03694   -38.79039    -1.47519   -27.71911
  largest force 4.5 meV/Å
point 5
DAV:  14    -0.152421986222E+04   -0.44703E-07   -0.28519E-07 27840   0.240E-03
   1 F= -.15242199E+04 E0= -.15242199E+04  d E =0.000000E+00  mag=    14.0912
  in kB       1.88995    -6.42401    -2.69059   -38.72265    -1.59107   -27.54041
  largest force 3.4 meV/Å
point 6
DAV:  14    -0.152421986435E+04   -0.15556E-07   -0.14835E-07 26865   0.174E-03
   1 F= -.15242199E+04 E0= -.15242199E+04  d E =0.000000E+00  mag=    14.0917
  in kB       1.84780    -6.42792    -2.82763   -38.75551    -1.54044   -27.62191
  largest force 2.0 meV/Å
point 7
DAV:  14    -0.152421986441E+04   -0.33819E-07   -0.28860E-08 26415   0.908E-04
   1 F= -.15242199E+04 E0= -.15242199E+04  d E =0.000000E+00  mag=    14.0916
  in kB       1.84748    -6.42881    -2.82926   -38.75553    -1.53999   -27.62263
  largest force 1.3 meV/Å
```

The last point's cell, positions and forces are:

```
  volume of cell :      524.38
      direct lattice vectors                 reciprocal lattice vectors
    -0.058427000 -3.895133400  0.000000000     0.065291373 -0.257709987 -0.000918868
     8.171048100  2.069692700  0.128930200     0.122877359 -0.001843160 -0.001722154
     0.231841900 -0.000244500 16.542402500    -0.000957697  0.000014365  0.060464134

 POSITION                                       TOTAL-FORCE (eV/Angst)
 -----------------------------------------------------------------------------------
      7.20839     -1.85794      9.84733        -0.000556      0.000679     -0.000319
      6.90498      0.11035     11.49194        -0.000660      0.000375      0.000241
      1.18147     -1.91600     10.19269        -0.000987     -0.000253     -0.000562
      2.36542     -0.00543      4.53013         0.000996      0.000295      0.000280
      2.91080      0.02851     10.60677         0.000103      0.000616      0.000066
      0.21247      0.00603      5.81254         0.000688     -0.000262     -0.000063
      5.52627      0.11113      9.38631        -0.001206     -0.000229     -0.000467
      0.64584     -1.93666      4.19564        -0.000171     -0.000919     -0.000290
      1.50647     -1.93690      0.05585         0.000347     -0.000214      0.000286
      5.95390      0.10215     15.67212        -0.000166     -0.000042      0.000262
      4.00883      0.05166      6.90082        -0.000391     -0.000004      0.000046
      2.91393     -1.93660      2.70220        -0.000138      0.000129      0.000783
      0.17089     -1.93812     13.94477        -0.000347      0.000157     -0.000355
      4.82384      0.04920      3.22855         0.000603     -0.000141      0.000870
      6.46140      0.11388      5.57899        -0.000171     -0.000061     -0.000084
      3.49591      0.01773      0.76704         0.000040     -0.000109      0.000183
      1.02171     -0.00154      2.22686         0.000366     -0.000072     -0.000193
      4.40747     -1.89006      5.06389        -0.000170     -0.000034      0.000001
      1.51009      0.00837      8.36089         0.000230     -0.000335     -0.000047
      2.08236      0.03736     14.46037         0.000080      0.000037      0.000016
      0.60712      0.01369     11.98035         0.000038     -0.000086      0.000130
      5.40100     -1.87641      1.31817        -0.000095      0.000021      0.000285
      7.30311      0.10110      1.79055         0.000534      0.000001     -0.000233
      3.96643     -1.87001     14.87726         0.000233      0.000053      0.000116
      5.91810     -1.83919      7.49933        -0.000120     -0.000135      0.000922
      6.42079     -1.83458     13.51830        -0.000197      0.000055     -0.000188
      3.48454     -1.90989      8.83003         0.000256      0.000052     -0.000019
      7.82064      0.12007      7.98030         0.000425      0.000246     -0.000042
      4.49880      0.08998     13.02215         0.000045      0.000174     -0.000660
      2.03959     -1.93883      6.39520         0.000088     -0.000035      0.000265
      6.81985     -1.84227      3.71191         0.000190      0.000112     -0.000229
      4.94146     -1.83498     11.16214         0.000471     -0.000116     -0.000772
      2.55599     -1.90479     12.46050        -0.000227      0.000114     -0.000294
      7.90467     -1.82879     16.19190        -0.000132     -0.000069      0.000068
 -----------------------------------------------------------------------------------
    total drift:                               -0.000606      0.003373     -0.000752
```

Strain 2 reversed is ε₅ = −3%, ε₆ = −3%.

```
point 1
DAV:  26    -0.152411351374E+04    0.65964E-07   -0.15967E-05 64035   0.181E-02
   1 F= -.15241135E+04 E0= -.15241135E+04  d E =0.000000E+00  mag=    14.1508
  in kB      -9.33339    -6.11734    -2.22704    49.47918     1.97357    41.28664
  largest force 424.8 meV/Å
point 2
DAV:  15    -0.152419645557E+04    0.56719E-06   -0.35060E-06 31950   0.107E-02
   1 F= -.15241965E+04 E0= -.15241965E+04  d E =0.000000E+00  mag=    14.1626
  in kB      -5.27888    -3.98836    -9.44684    43.87662     3.51464    29.29434
  largest force 81.1 meV/Å
point 3
DAV:   9    -0.152419787794E+04   -0.85680E-06   -0.15668E-05 63420   0.180E-02
   1 F= -.15241979E+04 E0= -.15241979E+04  d E =0.000000E+00  mag=    14.1571
  in kB      -6.05216    -4.50657   -10.36266    44.19662     3.45474    29.26670
  largest force 13.9 meV/Å
point 4
DAV:   9    -0.152419774540E+04   -0.14945E-05   -0.81114E-06 43575   0.135E-02
   1 F= -.15241977E+04 E0= -.15241977E+04  d E =0.000000E+00  mag=    14.1549
  in kB      -6.11988    -4.59771   -10.78843    44.14949     3.42250    28.97575
  largest force 18.5 meV/Å
point 5
DAV:  14    -0.152419793116E+04   -0.66764E-07   -0.47464E-07 27450   0.311E-03
   1 F= -.15241979E+04 E0= -.15241979E+04  d E =0.000000E+00  mag=    14.1549
  in kB      -5.96570    -4.54283   -10.47447    44.12735     3.44293    29.13720
  largest force 4.7 meV/Å
point 6
DAV:  14    -0.152419791705E+04   -0.23385E-07   -0.21637E-07 27240   0.195E-03
   1 F= -.15241979E+04 E0= -.15241979E+04  d E =0.000000E+00  mag=    14.1551
  in kB      -5.91245    -4.47233   -10.45847    44.08509     3.45307    29.04159
  largest force 6.3 meV/Å
point 7
DAV:  14    -0.152419793712E+04   -0.47148E-08   -0.10712E-07 26595   0.160E-03
   1 F= -.15241979E+04 E0= -.15241979E+04  d E =0.000000E+00  mag=    14.1545
  in kB      -5.92232    -4.50443   -10.44519    44.10054     3.44870    29.09923
  largest force 1.5 meV/Å
point 8
DAV:  28    -0.152419793184E+04    0.12770E-05   -0.88559E-06 48675   0.130E-02
   1 F= -.15241979E+04 E0= -.15241979E+04  d E =0.000000E+00  mag=    14.1624
  in kB      -6.22929    -4.81536   -10.74787    44.09893     3.44709    29.09437
  largest force 2.2 meV/Å
point 9
DAV:  14    -0.152419793484E+04   -0.39485E-06   -0.12489E-06 30270   0.340E-03
   1 F= -.15241979E+04 E0= -.15241979E+04  d E =0.000000E+00  mag=    14.1580
  in kB      -5.92540    -4.50935   -10.44827    44.10026     3.44854    29.09828
  largest force 1.8 meV/Å
point 10
DAV:  14    -0.152419793631E+04   -0.11236E-06   -0.37661E-07 27975   0.229E-03
   1 F= -.15241979E+04 E0= -.15241979E+04  d E =0.000000E+00  mag=    14.1563
  in kB      -5.92617    -4.50930   -10.44874    44.10057     3.44861    29.09928
  largest force 1.9 meV/Å
```

The last point's cell, positions and forces are:

```
  volume of cell :      524.38
      direct lattice vectors                 reciprocal lattice vectors
     0.058427000 -3.895133400 -0.000000000     0.057587803 -0.255866800  0.000924321
     8.112416900  1.825440700 -0.115321800     0.122880992  0.001843215  0.001964221
    -0.264437500  0.000244500 16.542891500     0.000856613  0.000012849  0.060462617

 POSITION                                       TOTAL-FORCE (eV/Angst)
 -----------------------------------------------------------------------------------
      6.99291     -2.03589      9.64684        -0.001538      0.001000     -0.000223
      6.64793     -0.11021     11.30189        -0.000412      0.000346     -0.000559
      0.95012     -1.97681     10.16748         0.000157     -0.000659      0.000166
      2.17816      0.00364      4.48604         0.000600      0.000359      0.000755
      2.63089     -0.02413     10.55425        -0.000105     -0.000654     -0.000985
      0.02778     -0.00952      5.79342         0.001161     -0.000698     -0.000025
      5.25866     -0.10846      9.21299        -0.001241      0.000096      0.000859
      0.51642     -1.96124      4.15763         0.000696     -0.000400      0.000138
      1.53912     -1.96669      0.01920        -0.000032     -0.000014     -0.000028
      5.52017     -0.09594     15.49367         0.000239     -0.000082      0.000024
      3.79283     -0.05428      6.79176        -0.000189      0.000129      0.000996
      2.80846     -1.96192      2.62965         0.000365     -0.000210      0.000483
     -0.12402     -1.95016     13.93928        -0.000085      0.000093     -0.000837
      4.65739     -0.05123      3.05722         0.000727     -0.000159     -0.000093
      6.26973     -0.11273      5.34472         0.000672      0.000054     -0.000389
      3.44474     -0.03891      0.58987         0.000653      0.000209      0.001097
      0.87943     -0.00267      2.17828         0.000872      0.000087     -0.000109
      4.27723     -2.01022      4.93413         0.000777      0.000029      0.000205
      1.23004     -0.00441      8.32564        -0.001115     -0.000159      0.000228
      1.71327     -0.03243     14.47446        -0.000451     -0.000212     -0.000731
      0.34627     -0.01118     11.99926        -0.000344     -0.000199     -0.000648
      5.34997     -2.02241      1.09748         0.000526      0.000449      0.000084
      7.19336     -0.10837      1.56017         0.000502      0.000445     -0.000072
      3.63033     -2.01477     14.81464        -0.000459     -0.000245      0.000146
      5.72693     -2.05062      7.30610        -0.000175     -0.000293     -0.000350
      6.15723     -2.05498     13.34327        -0.000495     -0.000164     -0.000126
      3.26447     -1.98272      8.74911        -0.000199     -0.000211     -0.000145
      7.54778     -0.11767      7.75184        -0.000834     -0.000080      0.000175
      4.18649     -0.08323     12.89634        -0.000771      0.000308      0.000014
      1.89549     -1.95903      6.35404         0.000182      0.000002     -0.000739
      6.70137     -2.05540      3.46978         0.001133      0.000328      0.000201
      4.74079     -2.05644     11.01650        -0.000667      0.000469      0.000549
      2.34059     -1.99107     12.41351        -0.000468     -0.000124      0.000321
      7.48167     -2.06723     15.95183         0.000319      0.000161     -0.000384
 -----------------------------------------------------------------------------------
    total drift:                               -0.002193     -0.001473      0.002093
```

Strain 3 is ε₁ = 2%.

```
point 1
DAV:  30    -0.152430940365E+04   -0.93869E-06   -0.34919E-06 32940   0.652E-03
   1 F= -.15243094E+04 E0= -.15243094E+04  d E =0.000000E+00  mag=    14.0981
  in kB     -84.46382   -51.11260   -47.35592     0.00000     0.00000     2.71648
  largest force 273.7 meV/Å
point 2
DAV:  13    -0.152433339700E+04   -0.32764E-06   -0.16178E-05 56400   0.156E-02
   1 F= -.15243334E+04 E0= -.15243334E+04  d E =0.000000E+00  mag=    14.1107
  in kB     -75.15158   -49.80856   -44.16272     0.00000     0.00000     1.40187
  largest force 90.8 meV/Å
point 3
DAV:  11    -0.152433432209E+04    0.13255E-06   -0.37197E-06 31815   0.725E-03
   1 F= -.15243343E+04 E0= -.15243343E+04  d E =0.000000E+00  mag=    14.1041
  in kB     -76.68237   -50.25281   -44.59057     0.00000     0.00000     1.48082
  largest force 25.7 meV/Å
point 4
DAV:   8    -0.152433445482E+04   -0.44456E-06   -0.20210E-06 23385   0.778E-03
   1 F= -.15243345E+04 E0= -.15243345E+04  d E =0.000000E+00  mag=    14.1041
  in kB     -76.50992   -50.30002   -44.55219     0.00000     0.00000     1.58211
  largest force 15.3 meV/Å
point 5
DAV:  14    -0.152433361500E+04   -0.81011E-07   -0.98732E-07 23325   0.521E-03
   1 F= -.15243336E+04 E0= -.15243336E+04  d E =0.000000E+00  mag=    14.1022
  in kB     -75.47828   -50.36266   -44.12107     0.00000     0.00000     1.91060
  largest force 65.0 meV/Å
point 6
DAV:  14    -0.152433446028E+04   -0.91124E-07   -0.74565E-07 23265   0.412E-03
   1 F= -.15243345E+04 E0= -.15243345E+04  d E =0.000000E+00  mag=    14.1031
  in kB     -76.23495   -50.27820   -44.44102     0.00000     0.00000     1.61930
  largest force 4.6 meV/Å
point 7
DAV:  14    -0.152433441632E+04   -0.32363E-07   -0.22915E-07 22545   0.211E-03
   1 F= -.15243344E+04 E0= -.15243344E+04  d E =0.000000E+00  mag=    14.1017
  in kB     -76.16331   -50.32087   -44.33685     0.00000     0.00000     1.70288
  largest force 12.1 meV/Å
point 8
DAV:  14    -0.152433445605E+04   -0.25320E-07   -0.17335E-07 22005   0.186E-03
   1 F= -.15243345E+04 E0= -.15243345E+04  d E =0.000000E+00  mag=    14.1023
  in kB     -76.25425   -50.29581   -44.41169     0.00000     0.00000     1.64455
  largest force 3.5 meV/Å
point 9
DAV:  14    -0.152433445921E+04   -0.97643E-08   -0.55747E-08 21420   0.106E-03
   1 F= -.15243345E+04 E0= -.15243345E+04  d E =0.000000E+00  mag=    14.1021
  in kB     -76.28698   -50.29147   -44.41210     0.00000     0.00000     1.64096
  largest force 2.4 meV/Å
point 10
DAV:  14    -0.152433445925E+04   -0.23705E-07   -0.26371E-08 21195   0.665E-04
   1 F= -.15243345E+04 E0= -.15243345E+04  d E =0.000000E+00  mag=    14.1021
  in kB     -76.28711   -50.29153   -44.41239     0.00000     0.00000     1.64077
  largest force 2.8 meV/Å
```

The last point's cell, positions and forces are:

```
  volume of cell :      535.11
      direct lattice vectors                 reciprocal lattice vectors
     0.000000000 -3.895133400  0.000000000     0.060207784 -0.256730617  0.000060503
     8.304567200  1.947566700  0.006804200     0.120415568  0.000000000  0.000121006
    -0.016623800 -0.000000000 16.542647000    -0.000049528  0.000000000  0.060449768

 POSITION                                       TOTAL-FORCE (eV/Angst)
 -----------------------------------------------------------------------------------
      7.21348     -1.94757      9.74385         0.002149     -0.000000      0.000615
      6.90917     -0.00000     11.39382         0.001739     -0.000000     -0.000259
      1.10183     -1.94757     10.17984        -0.000173      0.000000     -0.000065
      2.30934      0.00000      4.51489        -0.001000      0.000000     -0.000328
      2.79844     -0.00000     10.58237         0.002823     -0.000000     -0.000207
      0.13854     -0.00000      5.80495        -0.001143      0.000000     -0.000121
      5.50759      0.00000      9.29467        -0.000290      0.000000      0.000487
      0.60418     -1.94757      4.18441        -0.001692      0.000000      0.000260
      1.55745     -1.94757      0.03462        -0.000129     -0.000000      0.000022
      5.85649      0.00000     15.58419        -0.000031     -0.000000     -0.000454
      3.98386     -0.00000      6.84040         0.000172      0.000000     -0.000381
      2.91732     -1.94757      2.66971        -0.001135      0.000000      0.000128
      0.01626     -1.94757     13.94223         0.000226     -0.000000      0.000290
      4.83200      0.00000      3.14257        -0.000926      0.000000      0.000009
      6.50970     -0.00000      5.45387        -0.000524      0.000000      0.000177
      3.55862      0.00000      0.67290        -0.000534      0.000000     -0.000549
      0.97250     -0.00000      2.20814        -0.001302      0.000000     -0.000151
      4.43470     -1.94757      4.99498        -0.001010      0.000000      0.000405
      1.37514     -0.00000      8.34800         0.000561     -0.000000     -0.000054
      1.92959     -0.00000     14.45132        -0.000011      0.000000      0.000605
      0.47337     -0.00000     11.98251         0.000468     -0.000000      0.000267
      5.49918     -1.94757      1.22760        -0.000815      0.000000     -0.000309
      7.40733     -0.00000      1.67055        -0.000687      0.000000     -0.000008
      3.86736     -1.94757     14.85591        -0.000013      0.000000     -0.000116
      5.92543     -1.94757      7.39498         0.000302     -0.000000     -0.000005
      6.41386     -1.94757     13.42140         0.000869     -0.000000      0.000000
      3.43698     -1.94757      8.79415         0.000801     -0.000000      0.000224
      7.82550     -0.00000      7.87013         0.000581     -0.000000     -0.000314
      4.41929     -0.00000     12.96510         0.000765     -0.000000      0.000060
      2.01833     -1.94757      6.38139        -0.000524      0.000000     -0.000187
      6.91099     -1.94757      3.58934        -0.000893      0.000000      0.000230
      4.93583     -1.94757     11.09125         0.000766     -0.000000     -0.000237
      2.50066     -1.94757     12.43881         0.000748     -0.000000     -0.000130
      7.85161     -1.94757     16.06818        -0.000141      0.000000      0.000097
 -----------------------------------------------------------------------------------
    total drift:                                0.001610     -0.000214     -0.000146
```

Strain 3 reversed is ε₁ = −2%.

```
point 1
DAV:  64    -0.152427629606E+04    0.63932E-06   -0.84611E-07 24630   0.560E-03
   1 F= -.15242763E+04 E0= -.15242763E+04  d E =0.000000E+00  mag=    14.1288
  in kB      75.47888    35.77474    31.74491     0.00000     0.00000    -5.43043
  largest force 295.2 meV/Å
point 2
DAV:  13    -0.152429811625E+04   -0.33120E-07   -0.60665E-06 35895   0.996E-03
   1 F= -.15242981E+04 E0= -.15242981E+04  d E =0.000000E+00  mag=    14.1158
  in kB      68.39681    34.35587    28.66801     0.00000     0.00000    -4.13666
  largest force 27.9 meV/Å
point 3
DAV:   7    -0.152429823155E+04   -0.13423E-05   -0.16309E-05 41715   0.165E-02
   1 F= -.15242982E+04 E0= -.15242982E+04  d E =0.000000E+00  mag=    14.1169
  in kB      68.54198    34.38390    28.58753     0.00000     0.00000    -4.16504
  largest force 9.6 meV/Å
point 4
DAV:   8    -0.152429806472E+04   -0.11412E-05   -0.83811E-06 41475   0.147E-02
   1 F= -.15242981E+04 E0= -.15242981E+04  d E =0.000000E+00  mag=    14.1176
  in kB      68.50831    34.35915    28.33692     0.00000     0.00000    -4.16876
  largest force 20.1 meV/Å
point 5
DAV:  14    -0.152429822146E+04   -0.17331E-07   -0.15603E-07 22470   0.181E-03
   1 F= -.15242982E+04 E0= -.15242982E+04  d E =0.000000E+00  mag=    14.1169
  in kB      68.47223    34.36617    28.42082     0.00000     0.00000    -4.17839
  largest force 7.7 meV/Å
point 6
DAV:  14    -0.152429823642E+04   -0.98225E-08   -0.10797E-07 21960   0.135E-03
   1 F= -.15242982E+04 E0= -.15242982E+04  d E =0.000000E+00  mag=    14.1167
  in kB      68.44638    34.37643    28.46390     0.00000     0.00000    -4.17931
  largest force 5.5 meV/Å
point 7
DAV:  14    -0.152429825574E+04   -0.21930E-07   -0.16677E-07 22560   0.190E-03
   1 F= -.15242983E+04 E0= -.15242983E+04  d E =0.000000E+00  mag=    14.1163
  in kB      68.38394    34.40305    28.50459     0.00000     0.00000    -4.21635
  largest force 2.7 meV/Å
point 8
DAV:  14    -0.152429825576E+04    0.28085E-08   -0.22420E-08 21420   0.672E-04
   1 F= -.15242983E+04 E0= -.15242983E+04  d E =0.000000E+00  mag=    14.1163
  in kB      68.38572    34.40466    28.50581     0.00000     0.00000    -4.21641
  largest force 1.8 meV/Å
```

The last point's cell, positions and forces are:

```
  volume of cell :      514.13
      direct lattice vectors                 reciprocal lattice vectors
    -0.000000000 -3.895133400  0.000000000     0.062665245 -0.256730617  0.000060503
     7.978897800  1.947566700  0.006804200     0.125330491  0.000000000  0.000121006
    -0.015971800 -0.000000000 16.542647000    -0.000051550  0.000000000  0.060449768

 POSITION                                       TOTAL-FORCE (eV/Angst)
 -----------------------------------------------------------------------------------
      6.98068     -1.94757      9.75036        -0.000294      0.000000     -0.000673
      6.63934     -0.00000     11.40393         0.000849      0.000000     -0.001076
      1.02704     -1.94757     10.18103         0.000421      0.000000      0.001361
      2.24089      0.00000      4.50211        -0.000949      0.000000     -0.000378
      2.74810     -0.00000     10.57682        -0.000865      0.000000      0.000512
      0.10481     -0.00000      5.80097         0.000454     -0.000000     -0.000113
      5.26096      0.00000      9.30992        -0.001325     -0.000000     -0.001024
      0.56093     -1.94757      4.16871         0.000739     -0.000000      0.000034
      1.49046     -1.94757      0.03720         0.001694      0.000000      0.000607
      5.62028      0.00000     15.58213         0.000386     -0.000000     -0.000068
      3.81951     -0.00000      6.85269         0.000739      0.000000      0.000539
      2.81323     -1.94757      2.65674         0.000894      0.000000     -0.000659
      0.02836     -1.94757     13.94382        -0.000467     -0.000000     -0.001234
      4.65361     -0.00000      3.13875        -0.000680      0.000000     -0.000058
      6.22261     -0.00000      5.46665         0.000855      0.000000     -0.000768
      3.38925     -0.00000      0.68468         0.000142      0.000000      0.000866
      0.93493     -0.00000      2.19298         0.000151     -0.000000     -0.000249
      4.25491     -1.94757      5.00011         0.000671     -0.000000     -0.001568
      1.35850     -0.00000      8.33983        -0.001416      0.000000      0.001055
      1.86746      0.00000     14.48464        -0.001035     -0.000000     -0.000147
      0.47501     -0.00000     11.99597        -0.000291      0.000000      0.000215
      5.25736     -1.94757      1.18615         0.000145      0.000000     -0.000251
      7.09600      0.00000      1.67283        -0.000554     -0.000000      0.001482
      3.72857     -1.94757     14.84230        -0.000565      0.000000      0.001070
      5.71339     -1.94757      7.40711         0.000716      0.000000     -0.000881
      6.16144     -1.94757     13.44040        -0.000934     -0.000000     -0.000105
      3.31098     -1.94757      8.78523        -0.000729      0.000000      0.000052
      7.53761     -0.00000      7.86401         0.000087      0.000000     -0.001114
      4.25221      0.00000     12.96187         0.000948      0.000000      0.000283
      1.92557     -1.94757      6.36707         0.000837     -0.000000      0.000162
      6.61627     -1.94757      3.58708         0.000861      0.000000      0.001063
      4.73818     -1.94757     11.09361        -0.001022     -0.000000     -0.000527
      2.39157     -1.94757     12.44070         0.000290      0.000000      0.000665
      7.53653     -1.94757     16.07464        -0.000752      0.000000      0.000926
 -----------------------------------------------------------------------------------
    total drift:                                0.000469     -0.000192     -0.000269
```

Strain 4 is ε₂ = 2%.

```
point 1
DAV:  28    -0.152430975662E+04   -0.83634E-06   -0.99718E-06 43920   0.132E-02
   1 F= -.15243098E+04 E0= -.15243098E+04  d E =0.000000E+00  mag=    14.1255
  in kB     -50.73926   -84.86353   -49.69599    -0.00000     0.00000    -0.24627
  largest force 148.9 meV/Å
point 2
DAV:  14    -0.152431972782E+04   -0.16669E-05   -0.41467E-06 31965   0.877E-03
   1 F= -.15243197E+04 E0= -.15243197E+04  d E =0.000000E+00  mag=    14.1178
  in kB     -49.55984   -81.72369   -45.99723    -0.00000     0.00000    -0.61099
  largest force 16.3 meV/Å
point 3
DAV:   9    -0.152431991761E+04   -0.12859E-05   -0.61044E-06 31320   0.121E-02
   1 F= -.15243199E+04 E0= -.15243199E+04  d E =0.000000E+00  mag=    14.1142
  in kB     -49.71488   -81.63251   -45.61645    -0.00000     0.00000    -0.45089
  largest force 6.7 meV/Å
point 4
DAV:   9    -0.152431992151E+04   -0.49062E-06   -0.36203E-06 27705   0.102E-02
   1 F= -.15243199E+04 E0= -.15243199E+04  d E =0.000000E+00  mag=    14.1121
  in kB     -49.76022   -81.48539   -45.32477    -0.00000     0.00000    -0.43110
  largest force 4.2 meV/Å
point 5
DAV:  14    -0.152431995227E+04   -0.15465E-05   -0.33449E-06 33075   0.415E-03
   1 F= -.15243200E+04 E0= -.15243200E+04  d E =0.000000E+00  mag=    14.1093
  in kB     -49.73658   -81.52488   -45.42692    -0.00000     0.00000    -0.46764
  largest force 3.1 meV/Å
point 6
DAV:  14    -0.152431996497E+04   -0.89995E-06   -0.16119E-06 24870   0.358E-03
   1 F= -.15243200E+04 E0= -.15243200E+04  d E =0.000000E+00  mag=    14.1071
  in kB     -49.69647   -81.59471   -45.58141    -0.00000     0.00000    -0.49306
  largest force 4.0 meV/Å
point 7
DAV:  14    -0.152431997764E+04   -0.84988E-06   -0.18369E-06 26370   0.361E-03
   1 F= -.15243200E+04 E0= -.15243200E+04  d E =0.000000E+00  mag=    14.1046
  in kB     -49.70848   -81.53656   -45.47744    -0.00000     0.00000    -0.47693
  largest force 0.9 meV/Å
point 8
DAV:  14    -0.152431998300E+04   -0.10544E-05   -0.21960E-06 25020   0.467E-03
   1 F= -.15243200E+04 E0= -.15243200E+04  d E =0.000000E+00  mag=    14.1029
  in kB     -49.70453   -81.53152   -45.47556    -0.00000     0.00000    -0.47570
  largest force 2.5 meV/Å
```

The last point's cell, positions and forces are:

```
  volume of cell :      535.11
      direct lattice vectors                 reciprocal lattice vectors
    -0.000000012 -3.973036100 -0.000000000     0.061411939 -0.251696681  0.000060503
     8.141732506  1.986518025  0.006804200     0.122823880 -0.000000000  0.000121006
    -0.016297800 -0.000000000 16.542647000    -0.000050519 -0.000000000  0.060449768

 POSITION                                       TOTAL-FORCE (eV/Angst)
 -----------------------------------------------------------------------------------
      7.10269     -1.98652      9.74384        -0.000089      0.000000      0.000715
      6.78506     -0.00000     11.38637         0.000384     -0.000000      0.000835
      1.06921     -1.98652     10.17588        -0.001390      0.000000      0.001311
      2.26153     -0.00000      4.51177         0.000482     -0.000000      0.000346
      2.78386     -0.00000     10.56764         0.001241     -0.000000      0.000576
      0.11746     -0.00000      5.79883         0.000250     -0.000000      0.000414
      5.38427     -0.00000      9.30986         0.000294     -0.000000      0.000208
      0.57556     -1.98652      4.18008         0.000378     -0.000000      0.000407
      1.52462     -1.98652      0.03342         0.000659     -0.000000      0.000352
      5.73238     -0.00000     15.58577        -0.000070      0.000000     -0.001655
      3.89811     -0.00000      6.84347        -0.000983      0.000000     -0.000267
      2.85806     -1.98652      2.67401         0.000873     -0.000000     -0.000971
      0.03406     -1.98652     13.93104        -0.000369      0.000000     -0.002182
      4.73477     -0.00000      3.15712        -0.000672      0.000000     -0.000557
      6.36182     -0.00000      5.46209         0.000589     -0.000000      0.001764
      3.46607     -0.00000      0.71388         0.000761     -0.000000      0.002003
      0.94177     -0.00000      2.20126        -0.001026      0.000000     -0.000932
      4.34334     -1.98652      5.00521        -0.000533      0.000000     -0.001995
      1.36248     -0.00000      8.34537         0.000847     -0.000000      0.000042
      1.90684     -0.00000     14.47514        -0.000229      0.000000     -0.001652
      0.48403     -0.00000     11.98339        -0.000715      0.000000     -0.002248
      5.37138     -1.98652      1.20615        -0.001272      0.000000     -0.001276
      7.23969     -0.00000      1.68546        -0.000673      0.000000      0.000795
      3.80103     -1.98652     14.81441        -0.001153      0.000000      0.001842
      5.82525     -1.98652      7.40126        -0.000834      0.000000      0.000763
      6.29839     -1.98652     13.43608         0.000998     -0.000000      0.001146
      3.37920     -1.98652      8.78629         0.000651     -0.000000      0.001582
      7.68302     -0.00000      7.86755        -0.000667      0.000000      0.002437
      4.34219     -0.00000     12.94948         0.000817     -0.000000      0.001423
      1.96953     -1.98652      6.37302        -0.000046      0.000000     -0.000605
      6.75435     -1.98652      3.59784         0.000573     -0.000000     -0.002041
      4.85038     -1.98652     11.09255         0.000015     -0.000000      0.000206
      2.45114     -1.98652     12.42596         0.000787     -0.000000     -0.001501
      7.69069     -1.98652     16.07156         0.000121     -0.000000     -0.001285
 -----------------------------------------------------------------------------------
    total drift:                                0.003600     -0.001004     -0.006687
```

Strain 4 reversed is ε₂ = −2%.

```
point 1
DAV:  43    -0.152428439646E+04    0.53183E-05   -0.17834E-05 28125   0.187E-02
   1 F= -.15242844E+04 E0= -.15242844E+04  d E =0.000000E+00  mag=    14.1477
  in kB      36.46332    72.80508    35.03393    -0.00000     0.00000     0.31263
  largest force 173.6 meV/Å
point 2
DAV:  12    -0.152429504232E+04   -0.79625E-06   -0.16477E-05 52425   0.153E-02
   1 F= -.15242950E+04 E0= -.15242950E+04  d E =0.000000E+00  mag=    14.1409
  in kB      34.89675    68.72385    30.80094    -0.00000     0.00000     0.80376
  largest force 26.5 meV/Å
point 3
DAV:   8    -0.152429509960E+04   -0.14977E-05   -0.57457E-06 28935   0.113E-02
   1 F= -.15242951E+04 E0= -.15242951E+04  d E =0.000000E+00  mag=    14.1416
  in kB      35.00250    68.85472    30.90161    -0.00000     0.00000     0.66091
  largest force 4.8 meV/Å
point 4
DAV:   6    -0.152429508332E+04   -0.31003E-06   -0.97969E-06 37305   0.133E-02
   1 F= -.15242951E+04 E0= -.15242951E+04  d E =0.000000E+00  mag=    14.1416
  in kB      35.07907    68.87207    30.84724    -0.00000     0.00000     0.61975
  largest force 8.5 meV/Å
point 5
DAV:  14    -0.152429507163E+04    0.87020E-08   -0.13793E-07 22770   0.170E-03
   1 F= -.15242951E+04 E0= -.15242951E+04  d E =0.000000E+00  mag=    14.1412
  in kB      35.11721    68.76713    30.71681    -0.00000     0.00000     0.60466
  largest force 8.8 meV/Å
point 6
DAV:  14    -0.152429510988E+04   -0.18990E-07   -0.13374E-07 22005   0.165E-03
   1 F= -.15242951E+04 E0= -.15242951E+04  d E =0.000000E+00  mag=    14.1409
  in kB      35.09003    68.77875    30.80273    -0.00000     0.00000     0.66217
  largest force 3.9 meV/Å
point 7
DAV:  14    -0.152429512762E+04   -0.10841E-07   -0.10309E-07 21900   0.141E-03
   1 F= -.15242951E+04 E0= -.15242951E+04  d E =0.000000E+00  mag=    14.1406
  in kB      35.07891    68.79500    30.88010    -0.00000     0.00000     0.71070
  largest force 1.3 meV/Å
point 8
DAV:  14    -0.152429512760E+04   -0.47730E-07   -0.28440E-08 21270   0.814E-04
   1 F= -.15242951E+04 E0= -.15242951E+04  d E =0.000000E+00  mag=    14.1405
  in kB      35.07703    68.79312    30.87835    -0.00000     0.00000     0.71114
  largest force 1.5 meV/Å
```

The last point's cell, positions and forces are:

```
  volume of cell :      514.13
      direct lattice vectors                 reciprocal lattice vectors
     0.000000012 -3.817230700  0.000000000     0.061411941 -0.261970019  0.000060503
     8.141732494  1.908615375  0.006804200     0.122823880  0.000000000  0.000121006
    -0.016297800  0.000000000 16.542647000    -0.000050519  0.000000000  0.060449768

 POSITION                                       TOTAL-FORCE (eV/Angst)
 -----------------------------------------------------------------------------------
      7.09778     -1.90862      9.75162        -0.000051     -0.000000     -0.000367
      6.76700      0.00000     11.40803        -0.000494     -0.000000      0.000431
      1.05746     -1.90862     10.18330        -0.000487     -0.000000     -0.000651
      2.28869      0.00000      4.50412         0.001255      0.000000      0.000526
      2.77203      0.00000     10.58846        -0.000113     -0.000000     -0.001016
      0.12293      0.00000      5.80697         0.001098      0.000000      0.000169
      5.37814      0.00000      9.29678         0.000781      0.000000      0.000039
      0.58561     -1.90862      4.17300         0.000713      0.000000      0.000822
      1.52279     -1.90862      0.03887        -0.000532     -0.000000      0.000118
      5.74244      0.00000     15.58066        -0.001235     -0.000000      0.000265
      3.90511      0.00000      6.84938         0.000679      0.000000     -0.000406
      2.87196     -1.90862      2.65149         0.000286      0.000000      0.000793
      0.01230     -1.90862     13.95322        -0.000519     -0.000000      0.000485
      4.75015      0.00000      3.12883         0.000762      0.000000      0.000533
      6.36682      0.00000      5.45980         0.000585      0.000000      0.000399
      3.47815      0.00000      0.65151        -0.000183     -0.000000      0.000442
      0.96271      0.00000      2.19951        -0.000194     -0.000000     -0.000102
      4.34391     -1.90862      4.99202         0.000808      0.000000     -0.000200
      1.37556      0.00000      8.34214         0.000321      0.000000      0.000056
      1.89252      0.00000     14.46463        -0.001250     -0.000000      0.000882
      0.46936      0.00000     11.99554        -0.000682     -0.000000      0.000594
      5.38133     -1.90862      1.20476        -0.000075     -0.000000     -0.000374
      7.25957      0.00000      1.66068         0.000073      0.000000     -0.000487
      3.79650     -1.90862     14.87736        -0.000329     -0.000000     -0.000593
      5.81844     -1.90862      7.40240         0.000570      0.000000      0.000380
      6.27763     -1.90862     13.42768        -0.000768     -0.000000     -0.000218
      3.37228     -1.90862      8.79067         0.000401      0.000000      0.000050
      7.68371      0.00000      7.86417         0.000111      0.000000     -0.000005
      4.33141      0.00000     12.97549        -0.000924     -0.000000     -0.000947
      1.97309     -1.90862      6.37421         0.000742      0.000000     -0.000219
      6.76696     -1.90862      3.58041         0.000445      0.000000     -0.000253
      4.82378     -1.90862     11.09218        -0.000002     -0.000000     -0.000578
      2.44022     -1.90862     12.45076        -0.001136     -0.000000     -0.000438
      7.69587     -1.90862     16.07239        -0.000658     -0.000000     -0.000129
 -----------------------------------------------------------------------------------
    total drift:                                0.001879      0.000379      0.000456
```

### From the stresses to their changes

With a finite basis, VASP's normal stresses carry an offset, which its energies don't, and which falls as one over the volume. It can be read from any strain that changes the volume, provided that both its cells settled and stayed in the same state. Between the two signs, Simpson's rule gives the work per volume as (σ₊ + 4σ₀ + σ₋)·ε/3, and the excess of that over the rise in energy per volume, divided by the change in relative volume, is the offset.

| strain | work (MPa) | rise in energy (MPa) | change in relative volume | offset (GPa) |
| --- | --- | --- | --- | --- |
| 1 | 7.52 | -38.44 | 0.040 | 1.149 |
| 3 | 34.12 | -11.06 | 0.040 | 1.129 |
| 4 | 37.71 | -7.59 | 0.040 | 1.133 |

Their median, 1.133 GPa, times the unstrained volume over the cell's own, is taken off every normal stress from here on. The values span 0.020 GPa. That leaves the unstrained cell with a stress of -0.051 -0.037 -0.053 0.000 0.002 0.000 GPa.

Strain 1. Less the offset, the relaxed stress is 3.278 2.926 4.390 2.868 -0.479 0.358 GPa, and the opposite strain's -4.028 -4.797 -7.568 -4.386 0.207 -0.019. Half their difference is 3.653 3.862 5.979 3.627 -0.343 0.189 GPa. From the first points, with the atoms clamped, it is 3.972 4.285 8.020 4.616 0.393 0.047 GPa. The atoms relaxed away from where the strain put them. Taking half the difference between the two signs, the root mean square and the largest shift of each element are, in mÅ: Tc 37.5 and 59.8; Gd 42.5 and 43.4; Pt 58.9 and 126.1.

Strain 2. Less the offset, the relaxed stress is -1.318 -0.490 -0.850 0.154 2.762 3.876 GPa, and the opposite strain's -0.540 -0.682 -0.088 -0.345 -2.910 -4.410. Half their difference is -0.389 0.096 -0.381 0.249 2.836 4.143 GPa. From the first points, with the atoms clamped, it is -0.622 0.021 0.550 0.081 4.017 4.700 GPa. The atoms relaxed away from where the strain put them. Taking half the difference between the two signs, the root mean square and the largest shift of each element are, in mÅ: Tc 31.4 and 48.1; Gd 18.7 and 21.5; Pt 37.8 and 53.0.

Strain 3. Less the offset, the relaxed stress is 6.518 3.919 3.331 0.000 -0.164 0.000 GPa, and the opposite strain's -7.994 -4.596 -4.006 0.000 0.422 0.000. Half their difference is 7.256 4.257 3.669 0.000 -0.293 0.000 GPa. From the first points, with the atoms clamped, it is 8.020 4.367 3.978 0.000 -0.407 0.000 GPa. The atoms relaxed away from where the strain put them. Taking half the difference between the two signs, the root mean square and the largest shift of each element are, in mÅ: Tc 18.5 and 30.5; Gd 3.4 and 3.5; Pt 11.6 and 24.7.

Strain 4. Less the offset, the relaxed stress is 3.860 7.043 3.437 0.000 0.048 0.000 GPa, and the opposite strain's -4.663 -8.035 -4.243 0.000 -0.071 0.000. Half their difference is 4.262 7.539 3.840 0.000 0.059 0.000 GPa. From the first points, with the atoms clamped, it is 4.383 7.906 4.259 0.000 0.028 0.000 GPa. The atoms relaxed away from where the strain put them. Taking half the difference between the two signs, the root mean square and the largest shift of each element are, in mÅ: Tc 9.5 and 14.1; Gd 4.5 and 5.6; Pt 13.2 and 31.8.

### Checks

The energies give a second estimate of each strain's stiffness, ε·Cε/|ε|², which owes nothing to the stresses. It can be much noisier, since the number of plane waves changes in steps with the cell, and so is only a check against gross errors. The sag is the work done on a cell, by the trapezoid rule, less its rise in energy, as a mean over the two signs. It is near zero if the response is linear, and large if the atoms or electrons fell into another state.

| strain | stiffness from the stresses (GPa) | from the energies (GPa) | mean sag (meV/atom) | largest shift of an atom (mÅ) | largest stress that the fit misses (GPa) |
| --- | --- | --- | --- | --- | --- |
| 1 | 175.7 | 177.0 | -0.083 | 187.7 | 0.062 |
| 2 | 116.3 | 117.0 | -0.063 | 54.5 | 0.041 |
| 3 | 362.8 | 362.6 | 0.004 | 35.4 | 0.023 |
| 4 | 376.9 | 376.0 | 0.017 | 36.3 | 0.011 |

To test the strain's size, strain 2 was repeated at half of it.

For ε₅ = 1.5%, ε₆ = 1.5%, the points were:

```
point 1
DAV:  29    -0.152444785843E+04    0.70500E-06   -0.30897E-06 29805   0.789E-03
   1 F= -.15244479E+04 E0= -.15244479E+04  d E =0.000000E+00  mag=    14.1158
  in kB      -5.97341   -10.09131   -13.00286   -22.99723    -0.14280   -19.89235
  largest force 210.6 meV/Å
point 2
DAV:  14    -0.152446865593E+04   -0.11675E-05   -0.21670E-06 29040   0.829E-03
   1 F= -.15244687E+04 E0= -.15244687E+04  d E =0.000000E+00  mag=    14.1104
  in kB      -6.44717   -10.04326    -7.98616   -20.07488    -0.85917   -14.09377
  largest force 34.3 meV/Å
point 3
DAV:   8    -0.152446886147E+04   -0.16113E-05   -0.49685E-06 38310   0.114E-02
   1 F= -.15244689E+04 E0= -.15244689E+04  d E =0.000000E+00  mag=    14.1099
  in kB      -6.70279   -10.10359    -8.11747   -20.35368    -0.90529   -14.32138
  largest force 9.6 meV/Å
point 4
DAV:   7    -0.152446881993E+04    0.67028E-06   -0.13098E-05 48960   0.137E-02
   1 F= -.15244688E+04 E0= -.15244688E+04  d E =0.000000E+00  mag=    14.1094
  in kB      -6.69550    -9.97232    -7.80265   -20.37145    -0.95002   -14.22724
  largest force 12.3 meV/Å
point 5
DAV:  14    -0.152446775105E+04   -0.28590E-06   -0.12704E-06 28035   0.585E-03
   1 F= -.15244678E+04 E0= -.15244678E+04  d E =0.000000E+00  mag=    14.1067
  in kB      -6.69281    -9.70048    -6.39448   -20.32403    -1.20037   -13.63398
  largest force 52.5 meV/Å
point 6
DAV:  14    -0.152446884287E+04   -0.63490E-07   -0.11032E-06 27990   0.485E-03
   1 F= -.15244688E+04 E0= -.15244688E+04  d E =0.000000E+00  mag=    14.1084
  in kB      -6.64738    -9.93081    -7.56012   -20.31700    -0.98680   -14.10548
  largest force 10.5 meV/Å
point 7
DAV:  14    -0.152446869969E+04   -0.54439E-07   -0.70302E-07 27810   0.402E-03
   1 F= -.15244687E+04 E0= -.15244687E+04  d E =0.000000E+00  mag=    14.1066
  in kB      -6.54035    -9.98488    -7.10325   -20.19773    -1.10241   -13.74589
  largest force 18.5 meV/Å
point 8
DAV:  14    -0.152446889224E+04   -0.36642E-07   -0.38164E-07 27600   0.318E-03
   1 F= -.15244689E+04 E0= -.15244689E+04  d E =0.000000E+00  mag=    14.1077
  in kB      -6.59683    -9.97008    -7.44985   -20.24996    -1.02045   -13.98847
  largest force 8.0 meV/Å
point 9
DAV:  14    -0.152446887897E+04   -0.19645E-07   -0.26668E-07 27090   0.230E-03
   1 F= -.15244689E+04 E0= -.15244689E+04  d E =0.000000E+00  mag=    14.1071
  in kB      -6.51368   -10.05447    -7.44148   -20.19950    -1.01842   -13.89572
  largest force 7.3 meV/Å
point 10
DAV:  14    -0.152446891683E+04   -0.27358E-08   -0.12891E-07 26445   0.163E-03
   1 F= -.15244689E+04 E0= -.15244689E+04  d E =0.000000E+00  mag=    14.1075
  in kB      -6.56042   -10.02350    -7.51660   -20.22547    -1.01564   -13.97679
  largest force 4.9 meV/Å
point 11
DAV:  14    -0.152446891689E+04   -0.12195E-07   -0.26622E-08 25470   0.607E-04
   1 F= -.15244689E+04 E0= -.15244689E+04  d E =0.000000E+00  mag=    14.1075
  in kB      -6.56331   -10.02713    -7.52062   -20.22557    -1.01557   -13.97747
  largest force 5.2 meV/Å
```

For ε₅ = −1.5%, ε₆ = −1.5%, the points were:

```
point 1
DAV:  26    -0.152444588808E+04   -0.92642E-06   -0.16118E-05 64275   0.185E-02
   1 F= -.15244459E+04 E0= -.15244459E+04  d E =0.000000E+00  mag=    14.1369
  in kB     -12.56143   -10.33199    -7.86308    24.17584     0.63651    20.41663
  largest force 213.8 meV/Å
point 2
DAV:  14    -0.152446641814E+04   -0.39673E-06   -0.18727E-06 28140   0.689E-03
   1 F= -.15244664E+04 E0= -.15244664E+04  d E =0.000000E+00  mag=    14.1392
  in kB     -10.51575    -8.94568   -11.28965    21.47965     1.35247    14.55879
  largest force 25.2 meV/Å
point 3
DAV:   9    -0.152446663743E+04   -0.47337E-06   -0.23784E-06 28950   0.925E-03
   1 F= -.15244666E+04 E0= -.15244666E+04  d E =0.000000E+00  mag=    14.1372
  in kB     -10.69467    -9.10758   -11.55136    21.60871     1.33085    14.60585
  largest force 5.8 meV/Å
point 4
DAV:   7    -0.152446665268E+04   -0.70505E-06   -0.76477E-06 47040   0.136E-02
   1 F= -.15244667E+04 E0= -.15244667E+04  d E =0.000000E+00  mag=    14.1372
  in kB     -10.71323    -9.10355   -11.68915    21.60855     1.32980    14.50536
  largest force 5.3 meV/Å
point 5
DAV:  14    -0.152445449879E+04    0.21627E-06   -0.25544E-06 30090   0.978E-03
   1 F= -.15244545E+04 E0= -.15244545E+04  d E =0.000000E+00  mag=    14.1497
  in kB     -10.79851    -8.59644   -13.99423    21.59877     1.33021    12.16460
  largest force 74.2 meV/Å
point 6
DAV:  14    -0.152446655095E+04    0.50869E-06   -0.30756E-06 31605   0.109E-02
   1 F= -.15244666E+04 E0= -.15244666E+04  d E =0.000000E+00  mag=    14.1381
  in kB     -10.63335    -8.97021   -11.79607    21.57758     1.33393    14.28178
  largest force 6.2 meV/Å
point 7
DAV:  29    -0.152446664985E+04    0.29872E-06   -0.31727E-06 31380   0.750E-03
   1 F= -.15244666E+04 E0= -.15244666E+04  d E =0.000000E+00  mag=    14.1403
  in kB     -10.89140    -9.27670   -11.86569    21.60679     1.32951    14.49905
  largest force 4.6 meV/Å
point 8
DAV:  14    -0.152446665926E+04   -0.33212E-06   -0.79742E-07 28980   0.267E-03
   1 F= -.15244667E+04 E0= -.15244667E+04  d E =0.000000E+00  mag=    14.1381
  in kB     -10.68527    -9.09401   -11.65294    21.57721     1.34242    14.49112
  largest force 1.9 meV/Å
point 9
DAV:  14    -0.152446666101E+04   -0.16717E-06   -0.53693E-07 28290   0.209E-03
   1 F= -.15244667E+04 E0= -.15244667E+04  d E =0.000000E+00  mag=    14.1372
  in kB     -10.68252    -9.09121   -11.65033    21.57714     1.34271    14.49149
  largest force 2.0 meV/Å
```

Less the offset, the relaxed stress is -0.476 -0.130 -0.381 0.102 1.398 2.023 GPa, and the opposite strain's -0.064 -0.224 0.032 -0.134 -1.449 -2.158. Half their difference is -0.206 0.047 -0.206 0.118 1.423 2.090 GPa. Doubled, that is -0.412 0.094 -0.413 0.236 2.847 4.180 GPa, against the whole strain's -0.389 0.096 -0.381 0.249 2.836 4.143. The difference has a part of 0.0192 GPa that is common to the three normal stresses, and at most 0.0375 GPa besides. The first is read as noise in the pressure, which any strain would have, and over a normal strain of 2% it is 0.96 GPa in a constant. The second holds noise as well as any curvature, and over the whole strain's smallest component, 3%, it is 1.25 GPa.

### The tensor

A least-squares fit of a tensor with the crystal's symmetry to all these stresses has 7 to spare. It leaves at most 3.08 GPa unexplained in a constant, and a standard deviation of 1.57 GPa. With the atoms relaxed it is, in GPa:

```
   362.8    213.0    183.0      0.0    -13.5      0.0
   213.0    376.9    192.5      0.0      3.1      0.0
   183.0    192.5    298.9      0.0    -14.1      0.0
     0.0      0.0      0.0    120.9      0.0      7.3
   -13.5      3.1    -14.1      0.0     94.5      0.0
     0.0      0.0      0.0      7.3      0.0    138.1
```

With the atoms clamped it is:

```
   401.0    218.7    198.7      0.0    -20.6      0.0
   218.7    395.3    213.6      0.0      0.9      0.0
   198.7    213.6    401.0      0.0     18.8      0.0
     0.0      0.0      0.0    153.9      0.0      2.1
   -20.6      0.9     18.8      0.0    133.9      0.0
     0.0      0.0      0.0      2.1      0.0    156.7
```

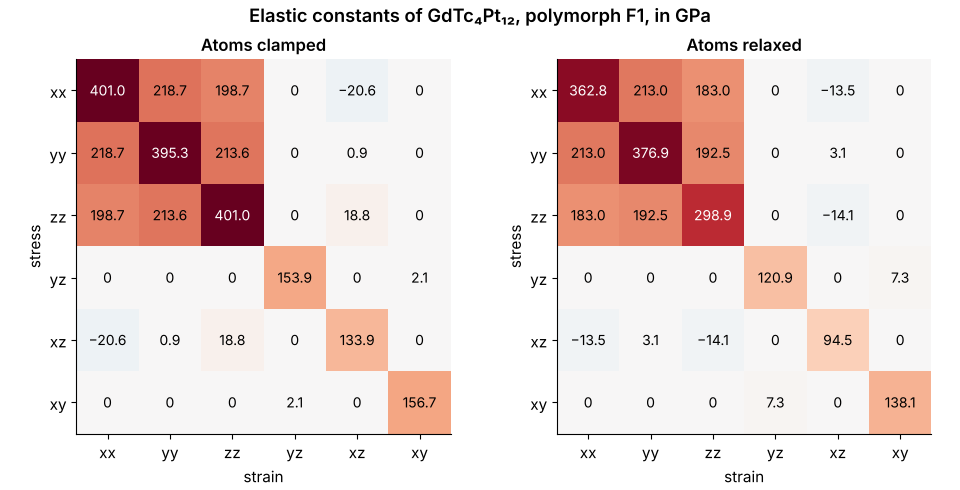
The elastic constants of polymorph F1 in GPa, with the atoms carried along by the strain (left) and after they relax (right). The atoms' own relaxation lowers the six diagonal constants by 5 to 29%.

The error bar of a constant is taken as the root of the summed squares of the fit's scatter and the change with the size of the strain, which is √(1.57² + 1.25²) = 2.01 GPa. A constant with an index of 1, 2 or 3 also has the noise in the pressure, which makes √(2.01² + 0.96²) = 2.23 GPa. It covers those alone, as far as the runs here test them. It leaves out the k-mesh, which wasn't tested, the cutoff, the Fourier grids, the limit on forces, the stress left in the unstrained cell, the functional's error and the effect of temperature.

A crystal is mechanically stable if every strain costs energy, which needs all six eigenvalues to be positive in Kelvin's form, where each shear's row and column is multiplied by √2. They are 135.1, 152.4, 197.5, 236.4, 281.5 and 742.8 GPa. It is mechanically stable, since the tensor's least eigenvalue is 135.1 GPa, for a strain in the proportions ε₁ = −0.12, ε₂ = −0.7, ε₃ = 1, ε₅ = 0.54. This tests uniform strains only. The atoms relax within each strained cell's own size and symmetry, so an unstable vibration need not show.

### A polycrystal's moduli

The compliance is the tensor's inverse. In 1/TPa it is:

```
    4.67    -1.78    -1.69     0.00     0.47     0.00
   -1.78     4.66    -1.94     0.00    -0.70     0.00
   -1.69    -1.94     5.66     0.00     0.67     0.00
    0.00     0.00     0.00     8.30     0.00    -0.44
    0.47    -0.70     0.67     0.00    10.77     0.00
    0.00     0.00     0.00    -0.44     0.00     7.26
```

Voigt's bound gives every grain the same strain. With A = C₁₁ + C₂₂ + C₃₃ = 1038.7, B = C₁₂ + C₁₃ + C₂₃ = 588.6 and D = C₄₄ + C₅₅ + C₆₆ = 353.5 GPa, the bulk modulus is (A + 2B)/9 = 246.2 GPa and the shear modulus (A − B + 3D)/15 = 100.7 GPa. Reuss's bound gives every grain the same stress. The same sums of the compliance are A′ = 14.99, B′ = -5.41 and D′ = 26.33 per TPa, so the bulk modulus is 1/(A′ + 2B′) = 240.2 GPa and the shear modulus 15/(4A′ − 4B′ + 3D′) = 93.4 GPa.

Hill's means of the two bounds are K = 243.2 GPa and G = 97.1 GPa. Young's modulus is then 9KG/(3K + G) = 257.0 GPa, and Poisson's ratio (3K − 2G)/(6K + 2G) = 0.324. The universal index of anisotropy comes from the ratios of the bounds, as 5 × 100.716/93.392 + 246.203/240.154 − 6 = 0.42, where an isotropic solid has 0.

Pugh's ratio K/G is 2.51. The larger it is, the more easily the crystal shears for its resistance to compression.

### How it depends on direction

Written with four indices, C_ijkl is the entry of Voigt's matrix, and S_ijkl is that of the compliance above, halved for each of its two pairs of indices that is a shear. Along a unit vector n, Young's modulus is 1/(S_ijkl n_i n_j n_k n_l), and the linear compressibility, by which a pressure shortens that direction, is S_ijkk n_i n_j. The shear modulus and Poisson's ratio also depend on a second direction at right angles, so the table has their ranges. The squares of the three sound speeds are the eigenvalues of C_ijkl n_j n_l over the density. The directions are those of the conventional cell.

| direction | Young's modulus (GPa) | linear compressibility (1/TPa) | shear modulus (GPa) | Poisson's ratio | sound speeds (km/s) |
| --- | --- | --- | --- | --- | --- |
| [1 0 0] | 214.0 | 1.20 | 92.9 to 137.7 | 0.36 to 0.38 | 2.27, 2.75, 4.46 |
| [0 1 0] | 214.8 | 0.93 | 118.2 to 140.8 | 0.32 to 0.48 | 2.54, 2.77, 4.54 |
| [0 0 1] | 176.6 | 2.03 | 92.9 to 120.5 | 0.30 to 0.34 | 2.26, 2.57, 4.05 |
| [1 1 0] | 228.1 | 1.19 | 92.7 to 121.0 | 0.33 to 0.40 | 2.27, 2.61, 4.55 |
| [1 0 1] | 199.6 | 1.84 | 72.9 to 136.0 | 0.19 to 0.44 | 2.00, 2.73, 4.21 |
| [1 0 −1] | 258.7 | 1.40 | 72.9 to 121.6 | 0.25 to 0.39 | 2.00, 2.58, 4.55 |
| [0 1 1] | 188.1 | 1.97 | 91.7 to 109.3 | 0.29 to 0.34 | 2.26, 2.46, 4.16 |
| [1 1 1] | 207.4 | 1.82 | 73.7 to 124.0 | 0.20 to 0.42 | 2.01, 2.63, 4.28 |
| [1 1 −1] | 263.2 | 1.39 | 73.8 to 116.6 | 0.26 to 0.38 | 2.02, 2.54, 4.58 |

Over all directions, given as Cartesian unit vectors, Young's modulus runs from 173.2 GPa along (0.16, 0.00, 0.99) to 323.5 GPa along (-0.59, 0.72, -0.37), and the linear compressibility runs from 0.93 per TPa along (0.00, 1.00, 0.00) to 2.08 per TPa along (0.24, 0.00, 0.97). The shear modulus runs from 68.4 to 140.8 GPa, and Poisson's ratio from 0.11 to 0.56.

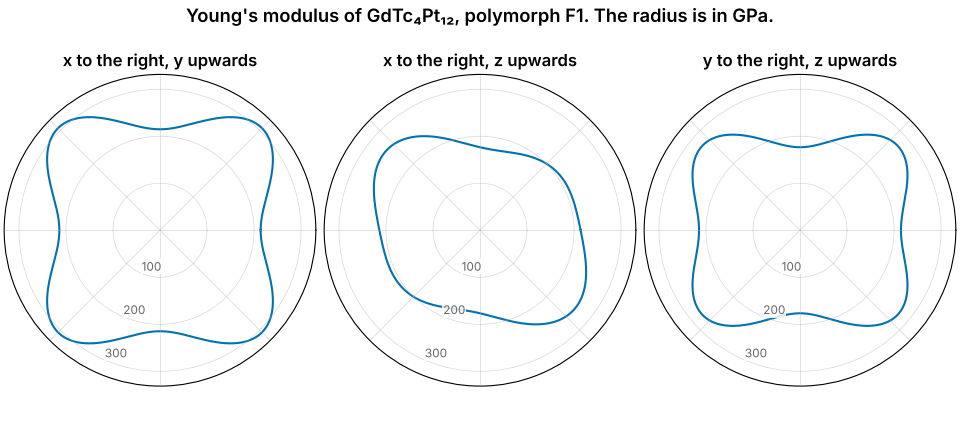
Young's modulus of polymorph F1 along each direction in the three Cartesian planes. An isotropic solid would give three equal circles. Over all directions, in these planes or not, it runs from 173.2 to 323.5 GPa.

### Sound and the Debye temperature

With the standard atomic masses, or that of one of its longest-lived isotopes for an element that has none, the cell's 5779.77 u in 524.62 Å³ make a density ρ of 18.294 g/cm³. In a polycrystal the longitudinal speed is √((K + 4G/3)/ρ) = 4.513 km/s and the transverse √(G/ρ) = 2.303 km/s. With these as v_l and v_t, Debye's mean speed is v = [(2/v_t³ + 1/v_l³)/3]^(−1/3) = 2.581 km/s. Averaging the single crystal's own 1/v³ over directions gives 2.563 km/s instead. With 34 atoms in the cell, Debye's wave number is k_D = (6π² N/V)^(1/3) = 1.5657 per Å, and the Debye temperature is ħ k_D v/k_B = 309 K. It governs the lattice's heat capacity at low temperatures, and ignores the optical branches.

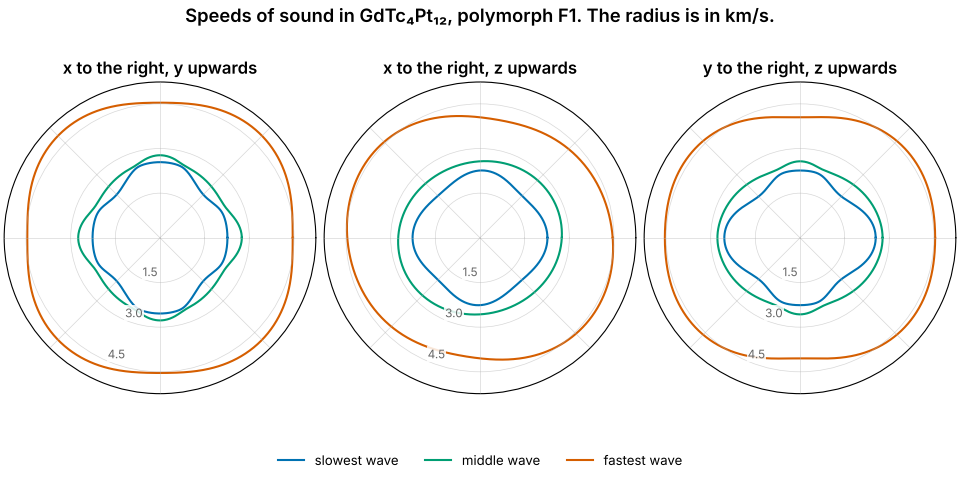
The phase speeds of the three sound waves of polymorph F1 along each direction in the three Cartesian planes. In these planes the slowest falls to 1.96 km/s, and the fastest reaches 4.85 km/s.

For error bars, the working above was repeated on 1,000 tensors. In each, every independent constant was shifted by a Gaussian draw with a standard deviation of 2.01 GPa. The noise in the pressure, 0.96 GPa, was drawn once for all the constants whose indices are both at most 3, and separately for each that has one such index. Half the range that holds the middle 68% of the results gives K = 243.2 ± 1.3 GPa, G = 97.1 ± 0.8 GPa, a Young's modulus of 257.0 ± 1.8 GPa, a Poisson's ratio of 0.324 ± 0.001, a longitudinal speed of 4.51 ± 0.01 km/s, a transverse speed of 2.30 ± 0.01 km/s and a Debye temperature of 309 ± 1 K. These leave out the uncertainty of Hill's mean itself, which the bounds put within ±3.0 GPa for K and ±3.7 GPa for G.

### Films

A film that is held to a substrate has an equal strain e in its plane and no stress on its faces. Its energy per volume is M e², where M is the plane's biaxial modulus, and its strain along the normal is proportional to e. The tensor gives these for the low-index planes:

| plane | biaxial modulus (GPa) | normal strain over e | energy at a misfit of 2% (meV/atom) |
| --- | --- | --- | --- |
| (1 0 0) | 314.3 | -1.09 | 12.1 |
| (0 1 0) | 295.8 | -1.08 | 11.4 |
| (0 0 1) | 346.7 | -1.26 | 13.4 |
| (1 1 0) | 311.5 | -1.04 | 12.0 |
| (1 0 1) | 367.6 | -1.13 | 14.2 |
| (1 0 −1) | 382.0 | -0.95 | 14.7 |
| (0 1 1) | 309.2 | -1.04 | 11.9 |
| (1 1 1) | 327.7 | -0.99 | 12.6 |
| (1 1 −1) | 320.5 | -1.02 | 12.3 |

### How far to trust it

These are the constants of a perfect crystal at 0 K without vibrations. Warming usually softens a crystal, and pores soften a polycrystal much more. No error bar here covers the functional's own error.

## Vibrations at the zone centre, in DFT: polymorph F1 of GdTc4Pt12

Polymorph F1 of GdTc4Pt12 has several orderings, and each that is calculated stands for those nearest to it. At 300 K, ordering F1-1 (Cm) stands for 67% and ordering F1-45 (Cm) stands for 30% of the polymorph. Orderings that stand for the other 3% weren't taken further.

### Ordering F1-1 (Cm)

#### The relaxed cell

A calculation with spin can converge on a state that isn't the lowest. With a U, here 4 eV on Gd, several fillings of a partly filled shell can each be self-consistent too. So a single point in r²SCAN+rVV10+U came before the relaxation, on a coarse k-mesh and with scf.lower_state_search set to standard. At that setting our DFT code can try other magnetic orders of the same cell and keep a lower one. It doesn't always try any, and no setting proves that a state is the lowest.

That run ended at an energy of -362776.0392 eV, with a net moment of -14.31 μB in its cell. The sizes of the atoms' moments moved from their starting values by up to 0.57 μB. The relaxed cell has a net moment of -14.14 μB, with parallel moments on 2 Gd. The table has each atom that was given a starting moment or ended either run with at least 0.3 μB. These moments needn't add up to the cell's.

| Atom | Start (μB) | After the single point (μB) | Relaxed (μB) |
|---|---:|---:|---:|
| Gd1 | -6.46 | -7.03 | -7.03 |
| Gd2 | -6.46 | -7.03 | -7.03 |

Frequencies are curvatures of the energy at its minimum, and a low one moves a lot with a small error in the structure. So the cell and the atoms were relaxed again with the settings that give the forces: r²SCAN+rVV10 with a Hubbard U of 4 eV on Gd in our DFT code, with projector-augmented waves up to 500 eV and a mesh of 9×5×2 k-points through Γ. All the runs here are without spin–orbit coupling. Our DFT code's steps follow, between which the energy can also shift slightly as the basis follows the cell. The aim was forces under 0.004 eV/Å and stresses under 0.01 GPa.

| Step | Energy above the lowest (meV/atom) | Largest force component (eV/Å) | Pressure (GPa) |
| --- | --- | --- | --- |
| 1 | 0.190 | 0.0857 | -0.360 |
| 2 | 0.010 | 0.0282 | 0.025 |
| 3 | 0.001 | 0.0118 | -0.024 |
| 4 | 0.000 | 0.0013 | 0.000 |

The volume went from 15.417 to 15.404 Å³ per atom. The total energy at rest is -10669.8821 eV per atom, which compares only with runs of the same build and settings and the same U. The space group is Cm and the point group m. The primitive cell that it returned, averaged over that symmetry, has these vectors, as rows in Å. They fix the Cartesian axes x, y and z of every tensor below:

```
  0.0000   -3.8912    0.0000
 -8.1396    1.9456   -0.0058
  0.0183    0.0000  -16.5357
```

The conventional cell, to whose axes a, b and c the modes' labels refer, is:

```
-16.2793    0.0000   -0.0117
  0.0000    3.8912    0.0000
  0.0183    0.0000  -16.5357
```

| Atom | Fractional coordinates in the primitive cell | Moment (μB) |
| --- | --- | --- |
| Tc1 | 0.06338 0.12676 0.41130 | 0.00 |
| Tc2 | 0.58320 0.16640 0.31116 | 0.00 |
| Tc3 | 0.43425 0.86850 0.38462 | -0.02 |
| Tc4 | 0.85993 0.71985 0.72748 | 0.00 |
| Tc5 | 0.82898 0.65797 0.36044 | 0.02 |
| Tc6 | 0.99233 0.98466 0.64916 | 0.00 |
| Tc7 | 0.66857 0.33713 0.43808 | -0.01 |
| Tc8 | 0.46395 0.92791 0.74761 | -0.01 |
| Gd1 | 0.40643 0.81286 0.99786 | -7.03 |
| Gd2 | 0.64664 0.29329 0.05831 | -7.03 |
| Pt1 | 0.76005 0.52011 0.58635 | 0.00 |
| Pt2 | 0.32384 0.64769 0.83915 | 0.02 |
| Pt3 | 0.49767 0.99534 0.15720 | 0.02 |
| Pt4 | 0.70855 0.41710 0.81049 | 0.01 |
| Pt5 | 0.60884 0.21769 0.67034 | 0.00 |
| Pt6 | 0.78669 0.57337 0.95912 | 0.02 |
| Pt7 | 0.94138 0.88277 0.86704 | 0.01 |
| Pt8 | 0.23308 0.46616 0.69809 | 0.00 |
| Pt9 | 0.91539 0.83077 0.49573 | 0.00 |
| Pt10 | 0.88243 0.76486 0.12539 | 0.02 |
| Pt11 | 0.96997 0.93994 0.27525 | 0.01 |
| Pt12 | 0.16971 0.33942 0.92737 | 0.02 |
| Pt13 | 0.55473 0.10947 0.89897 | 0.02 |
| Pt14 | 0.26575 0.53150 0.10265 | 0.03 |
| Pt15 | 0.14217 0.28434 0.55308 | 0.00 |
| Pt16 | 0.11303 0.22607 0.18841 | 0.02 |
| Pt17 | 0.29218 0.58437 0.46884 | 0.00 |
| Pt18 | 0.52780 0.05560 0.52486 | 0.00 |
| Pt19 | 0.73281 0.46562 0.21673 | 0.02 |
| Pt20 | 0.37860 0.75720 0.61461 | 0.00 |
| Pt21 | 0.08469 0.16938 0.78339 | 0.01 |
| Pt22 | 0.20229 0.40458 0.32988 | 0.00 |
| Pt23 | 0.34900 0.69801 0.24808 | 0.01 |
| Pt24 | 0.02653 0.05306 0.02887 | 0.02 |

The spins are collinear and parallel, with 14.1 μB in the cell: parallel moments on 2 Gd, sizes up to 0.57 μB from the start's; the lowest order of the magnetic calculations needs a larger cell.

The U is a setting shared with the magnetic calculations, and not calculated for this polymorph. A U belongs to its program's projectors, so this one is our DFT code's alone.

On the 9×5×2 k-mesh, r²SCAN+rVV10+U gives this structure no gap. The levels are filled as a metal's, with a Gaussian smearing of 0.05 eV, and the frequencies can depend on both that width and the mesh. The response to an electric field wasn't calculated, as that is done here only for gaps above 0.3 eV.

#### Displaced cells and force constants

Each atom that symmetry doesn't relate to an earlier one was moved by 0.015 Å, in as many directions as its site's symmetry needs, and in both senses unless symmetry turns one into the other. That takes 136 cells, where there would be 204 without symmetry. Our DFT code returned these energies in eV (at zero smearing) and forces along x, y and z in eV/Å, with the shifts in Å:

```
at rest; energy -362775.990919
Tc1 -0.00001 -0.00208 0.00047
Tc2 -0.00019 -0.00309 0.00005
Tc3 -0.00126 0.00057 -0.00022
Tc4 -0.00013 -0.00406 -0.00003
Tc5 0.00133 0.00038 -0.00009
Tc6 0.00030 0.00256 -0.00072
Tc7 0.00064 0.00103 -0.00054
Tc8 -0.00032 0.00168 0.00060
Gd1 -0.00012 -0.00202 0.00008
Gd2 0.00046 0.00079 0.00098
Pt1 -0.00028 -0.00185 0.00044
Pt2 0.00085 0.00181 0.00001
Pt3 0.00015 -0.00055 -0.00040
Pt4 -0.00023 -0.00111 -0.00017
Pt5 -0.00004 0.00576 -0.00003
Pt6 -0.00009 0.00096 0.00040
Pt7 0.00055 -0.00101 -0.00023
Pt8 0.00005 0.00039 -0.00001
Pt9 -0.00015 0.00177 -0.00048
Pt10 0.00067 -0.00079 0.00092
Pt11 -0.00064 0.00333 0.00089
Pt12 -0.00084 -0.00059 -0.00054
Pt13 0.00019 0.00281 0.00028
Pt14 -0.00060 -0.00057 -0.00034
Pt15 0.00036 -0.00010 -0.00012
Pt16 -0.00027 0.00146 0.00025
Pt17 0.00019 0.00050 -0.00067
Pt18 0.00029 -0.00769 -0.00054
Pt19 -0.00001 0.00416 0.00009
Pt20 -0.00044 0.00172 0.00054
Pt21 -0.00013 -0.00382 0.00036
Pt22 -0.00055 0.00199 0.00029
Pt23 0.00044 -0.00132 -0.00027
Pt24 -0.00017 -0.00302 -0.00126

Tc1 moved by -0.01459 0.00349 -0.00001; energy -362775.989227
Tc1 0.21668 -0.03740 -0.02468
Tc2 -0.01859 0.00942 0.02146
Tc3 0.00977 -0.00455 -0.00554
Tc4 -0.00039 -0.00422 0.00090
Tc5 -0.02824 0.00474 -0.00502
Tc6 0.00524 0.00329 0.00317
Tc7 -0.03375 0.00945 -0.00444
Tc8 -0.00068 0.00241 0.00056
Gd1 -0.00042 -0.00212 0.00051
Gd2 0.00094 0.00045 0.00102
Pt1 -0.00324 -0.00191 -0.00165
Pt2 0.00101 0.00170 -0.00080
Pt3 -0.00276 -0.00080 -0.00056
Pt4 -0.00012 -0.00069 -0.00003
Pt5 -0.00326 0.00605 -0.00221
Pt6 -0.00075 0.00108 0.00001
Pt7 0.00118 -0.00133 -0.00010
Pt8 0.00154 0.00042 -0.00146
Pt9 -0.02051 0.00284 0.00978
Pt10 0.00079 -0.00098 0.00086
Pt11 -0.02251 0.00396 -0.02534
Pt12 -0.00082 -0.00085 -0.00149
Pt13 0.00046 0.00258 0.00087
Pt14 -0.00028 -0.00047 -0.00073
Pt15 -0.01137 0.00170 -0.02180
Pt16 0.00369 0.00403 0.00204
Pt17 -0.02154 0.00264 -0.00787
Pt18 -0.00397 -0.00347 0.01993
Pt19 -0.00382 0.00537 0.00222
Pt20 -0.00199 0.00176 0.00082
Pt21 -0.00051 -0.00379 -0.00021
Pt22 -0.05892 0.00264 0.04268
Pt23 -0.00328 -0.00094 -0.00168
Pt24 0.00045 -0.00300 -0.00119

Tc1 moved by 0.01459 -0.00349 0.00001; energy -362775.989381
Tc1 -0.21103 0.03140 0.02258
Tc2 0.01736 -0.01498 -0.02051
Tc3 -0.01249 0.00566 0.00483
Tc4 0.00006 -0.00387 -0.00103
Tc5 0.03124 -0.00412 0.00524
Tc6 -0.00477 0.00182 -0.00487
Tc7 0.03205 -0.00582 0.00320
Tc8 0.00016 0.00092 0.00071
Gd1 0.00016 -0.00192 -0.00037
Gd2 -0.00001 0.00113 0.00097
Pt1 0.00271 -0.00178 0.00244
Pt2 0.00068 0.00190 0.00087
Pt3 0.00303 -0.00032 -0.00025
Pt4 -0.00045 -0.00152 -0.00035
Pt5 0.00326 0.00548 0.00214
Pt6 0.00056 0.00083 0.00077
Pt7 -0.00003 -0.00068 -0.00034
Pt8 -0.00144 0.00034 0.00139
Pt9 0.02199 0.00065 -0.01168
Pt10 0.00054 -0.00061 0.00105
Pt11 0.02160 0.00263 0.02801
Pt12 -0.00083 -0.00034 0.00048
Pt13 -0.00009 0.00304 -0.00042
Pt14 -0.00091 -0.00064 0.00000
Pt15 0.01155 -0.00181 0.02065
Pt16 -0.00416 -0.00113 -0.00158
Pt17 0.02209 -0.00160 0.00657
Pt18 0.00467 -0.01202 -0.02037
Pt19 0.00381 0.00299 -0.00186
Pt20 0.00118 0.00168 0.00009
Pt21 0.00026 -0.00383 0.00104
Pt22 0.05385 0.00129 -0.03936
Pt23 0.00418 -0.00174 0.00129
Pt24 -0.00078 -0.00304 -0.00133

Tc1 moved by 0.00002 0.00000 -0.01500; energy -362775.989121
Tc1 -0.02374 -0.00180 0.25581
Tc2 0.01735 -0.00288 -0.05313
Tc3 -0.00590 0.00048 0.00373
Tc4 0.00088 -0.00387 0.00052
Tc5 -0.00863 0.00037 0.00361
Tc6 0.00158 0.00251 -0.01276
Tc7 0.00914 0.00073 -0.00110
Tc8 0.00145 0.00148 0.00089
Gd1 -0.00060 -0.00194 0.00097
Gd2 0.00030 0.00085 0.00297
Pt1 -0.00603 -0.00178 -0.00409
Pt2 -0.00090 0.00161 -0.00305
Pt3 -0.00023 -0.00059 -0.00549
Pt4 -0.00216 -0.00100 -0.00013
Pt5 0.00061 0.00573 -0.00493
Pt6 0.00012 0.00085 0.00155
Pt7 0.00079 -0.00098 0.00148
Pt8 -0.00049 0.00033 0.00006
Pt9 0.01302 0.00181 -0.00989
Pt10 -0.00058 -0.00087 -0.00135
Pt11 -0.02459 0.00343 -0.03480
Pt12 -0.00089 -0.00037 -0.00114
Pt13 0.00078 0.00280 -0.00068
Pt14 -0.00028 -0.00054 -0.00134
Pt15 -0.02882 -0.00026 -0.05869
Pt16 0.00421 0.00138 -0.01531
Pt17 0.00015 0.00057 -0.00088
Pt18 0.00662 -0.00748 -0.02857
Pt19 0.00232 0.00399 -0.00369
Pt20 0.00157 0.00165 -0.00239
Pt21 -0.00041 -0.00380 0.00204
Pt22 0.04277 0.00197 -0.02855
Pt23 0.00064 -0.00134 -0.00072
Pt24 -0.00009 -0.00308 -0.00096

Tc1 moved by -0.00002 0.00000 0.01500; energy -362775.988900
Tc1 0.02547 -0.00236 -0.25480
Tc2 -0.01822 -0.00330 0.05581
Tc3 0.00287 0.00065 -0.00443
Tc4 -0.00115 -0.00425 -0.00072
Tc5 0.01179 0.00038 -0.00367
Tc6 -0.00099 0.00260 0.01098
Tc7 -0.00804 0.00136 -0.00017
Tc8 -0.00198 0.00186 0.00034
Gd1 0.00034 -0.00210 -0.00095
Gd2 0.00058 0.00073 -0.00109
Pt1 0.00540 -0.00191 0.00507
Pt2 0.00257 0.00201 0.00311
Pt3 0.00067 -0.00052 0.00490
Pt4 0.00164 -0.00124 -0.00018
Pt5 -0.00068 0.00576 0.00454
Pt6 -0.00032 0.00107 -0.00078
Pt7 0.00037 -0.00104 -0.00193
Pt8 0.00060 0.00046 -0.00011
Pt9 -0.01311 0.00173 0.00881
Pt10 0.00195 -0.00071 0.00344
Pt11 0.02511 0.00323 0.03926
Pt12 -0.00079 -0.00078 0.00011
Pt13 -0.00050 0.00280 0.00125
Pt14 -0.00097 -0.00060 0.00070
Pt15 0.02720 0.00005 0.05489
Pt16 -0.00479 0.00155 0.01601
Pt17 0.00018 0.00041 -0.00055
Pt18 -0.00528 -0.00786 0.02605
Pt19 -0.00224 0.00430 0.00411
Pt20 -0.00244 0.00178 0.00346
Pt21 0.00019 -0.00382 -0.00125
Pt22 -0.04547 0.00202 0.02916
Pt23 0.00022 -0.00128 0.00015
Pt24 -0.00019 -0.00297 -0.00153

Tc2 moved by -0.01459 0.00349 -0.00001; energy -362775.989550
Tc1 -0.01761 0.01005 0.01704
Tc2 0.18224 -0.04467 0.02099
Tc3 -0.01393 0.00310 0.00581
Tc4 -0.00072 -0.00442 -0.00225
Tc5 -0.02590 0.00151 0.00237
Tc6 0.00003 0.00299 -0.00045
Tc7 -0.02010 0.00478 -0.03442
Tc8 0.00068 0.00123 0.00105
Gd1 -0.00214 -0.00212 -0.00263
Gd2 0.00325 0.00206 0.00386
Pt1 -0.00243 -0.00183 -0.00333
Pt2 0.00084 0.00189 0.00045
Pt3 0.00074 0.00053 0.00140
Pt4 0.00005 -0.00132 -0.00023
Pt5 0.00140 0.00575 0.00050
Pt6 0.00104 0.00083 0.00061
Pt7 0.00007 -0.00083 0.00005
Pt8 -0.00065 0.00059 0.00029
Pt9 -0.00525 0.00212 0.00404
Pt10 -0.00412 -0.00027 -0.00204
Pt11 -0.03013 0.01128 -0.01444
Pt12 -0.00149 -0.00070 0.00027
Pt13 0.00011 0.00276 -0.00057
Pt14 -0.00088 -0.00034 -0.00029
Pt15 -0.00552 0.00044 -0.00237
Pt16 -0.00268 0.00196 0.00892
Pt17 -0.01161 0.00158 -0.00316
Pt18 0.00137 -0.00563 0.00158
Pt19 -0.00597 0.00574 0.00183
Pt20 -0.00038 0.00176 0.00018
Pt21 0.00002 -0.00404 0.00080
Pt22 -0.02672 0.00865 -0.00837
Pt23 -0.01103 -0.00209 0.00265
Pt24 -0.00258 -0.00334 -0.00013

Tc2 moved by 0.01459 -0.00349 0.00001; energy -362775.989477
Tc1 0.01827 -0.01461 -0.01734
Tc2 -0.18370 0.03871 -0.01806
Tc3 0.01277 -0.00194 -0.00751
Tc4 0.00041 -0.00368 0.00221
Tc5 0.02898 -0.00070 -0.00275
Tc6 0.00054 0.00211 -0.00103
Tc7 0.02058 -0.00260 0.03233
Tc8 -0.00126 0.00214 0.00013
Gd1 0.00193 -0.00193 0.00286
Gd2 -0.00234 -0.00049 -0.00173
Pt1 0.00196 -0.00186 0.00429
Pt2 0.00084 0.00170 -0.00047
Pt3 -0.00054 -0.00156 -0.00241
Pt4 -0.00044 -0.00090 -0.00003
Pt5 -0.00144 0.00576 -0.00060
Pt6 -0.00124 0.00110 0.00017
Pt7 0.00103 -0.00120 -0.00052
Pt8 0.00075 0.00019 -0.00039
Pt9 0.00501 0.00140 -0.00497
Pt10 0.00552 -0.00139 0.00393
Pt11 0.03144 -0.00596 0.01736
Pt12 -0.00023 -0.00049 -0.00133
Pt13 0.00021 0.00286 0.00116
Pt14 -0.00038 -0.00078 -0.00022
Pt15 0.00617 -0.00068 0.00216
Pt16 0.00214 0.00107 -0.00897
Pt17 0.01172 -0.00053 0.00168
Pt18 -0.00089 -0.00969 -0.00252
Pt19 0.00529 0.00271 -0.00129
Pt20 -0.00051 0.00169 0.00085
Pt21 -0.00023 -0.00360 0.00000
Pt22 0.02360 -0.00355 0.00839
Pt23 0.01184 -0.00056 -0.00311
Pt24 0.00221 -0.00272 -0.00232

Tc2 moved by 0.00002 0.00000 -0.01500; energy -362775.989164
Tc1 0.02227 -0.00216 -0.05553
Tc2 0.02006 -0.00339 0.22277
Tc3 0.00820 0.00078 -0.00945
Tc4 0.00051 -0.00415 0.00049
Tc5 0.00556 0.00015 -0.00217
Tc6 -0.00016 0.00256 0.00039
Tc7 -0.04820 0.00118 -0.06642
Tc8 -0.00074 0.00181 0.00082
Gd1 -0.00271 -0.00204 -0.00428
Gd2 0.00426 0.00077 -0.00794
Pt1 -0.00366 -0.00217 -0.00358
Pt2 0.00124 0.00171 0.00029
Pt3 -0.00390 -0.00041 -0.01172
Pt4 0.00023 -0.00124 -0.00131
Pt5 -0.00032 0.00572 0.00207
Pt6 -0.00008 0.00110 0.00012
Pt7 0.00050 -0.00101 -0.00060
Pt8 0.00031 0.00044 0.00066
Pt9 0.00119 0.00170 -0.00404
Pt10 0.00073 -0.00101 -0.00156
Pt11 -0.01786 0.00315 -0.00388
Pt12 -0.00080 -0.00070 0.00050
Pt13 -0.00039 0.00292 0.00184
Pt14 -0.00040 -0.00049 -0.00285
Pt15 -0.00321 0.00019 -0.01323
Pt16 0.00506 0.00143 -0.02006
Pt17 0.00149 0.00046 -0.00757
Pt18 0.00684 -0.00768 -0.02179
Pt19 0.00413 0.00432 -0.00590
Pt20 -0.00013 0.00189 0.00150
Pt21 0.00005 -0.00362 0.00036
Pt22 0.00155 0.00224 0.01150
Pt23 -0.00163 -0.00138 0.00284
Pt24 0.00004 -0.00310 -0.00227

Tc2 moved by -0.00002 0.00000 0.01500; energy -362775.989372
Tc1 -0.02097 -0.00200 0.05332
Tc2 -0.01923 -0.00278 -0.21662
Tc3 -0.00970 0.00037 0.00843
Tc4 -0.00069 -0.00396 -0.00043
Tc5 -0.00274 0.00060 0.00200
Tc6 0.00069 0.00254 -0.00185
Tc7 0.04633 0.00089 0.06139
Tc8 0.00005 0.00153 0.00034
Gd1 0.00251 -0.00200 0.00449
Gd2 -0.00344 0.00081 0.01007
Pt1 0.00304 -0.00153 0.00456
Pt2 0.00042 0.00191 -0.00031
Pt3 0.00460 -0.00070 0.01161
Pt4 -0.00068 -0.00099 0.00101
Pt5 0.00027 0.00577 -0.00217
Pt6 -0.00010 0.00081 0.00069
Pt7 0.00067 -0.00099 0.00016
Pt8 -0.00016 0.00035 -0.00076
Pt9 -0.00164 0.00184 0.00308
Pt10 0.00062 -0.00057 0.00348
Pt11 0.01648 0.00350 0.00561
Pt12 -0.00092 -0.00046 -0.00163
Pt13 0.00074 0.00268 -0.00135
Pt14 -0.00100 -0.00065 0.00230
Pt15 0.00377 -0.00039 0.01263
Pt16 -0.00564 0.00148 0.02175
Pt17 -0.00098 0.00054 0.00626
Pt18 -0.00609 -0.00767 0.02022
Pt19 -0.00432 0.00398 0.00620
Pt20 -0.00067 0.00155 -0.00039
Pt21 -0.00024 -0.00400 0.00044
Pt22 -0.00315 0.00174 -0.01112
Pt23 0.00252 -0.00125 -0.00335
Pt24 -0.00037 -0.00295 -0.00007

Tc3 moved by -0.01459 0.00349 -0.00001; energy -362775.989835
Tc1 0.01121 -0.00703 -0.00360
Tc2 -0.01449 -0.00055 0.00919
Tc3 0.15067 -0.03594 -0.00638
Tc4 0.00109 -0.00314 0.00228
Tc5 -0.02500 0.00797 0.00171
Tc6 -0.00306 0.00229 -0.00183
Tc7 -0.02410 0.00486 -0.00402
Tc8 0.00018 0.00167 -0.00015
Gd1 -0.00031 -0.00190 -0.00033
Gd2 -0.00012 0.00077 0.00133
Pt1 -0.00234 -0.00176 0.00132
Pt2 0.00085 0.00201 -0.00025
Pt3 0.00046 -0.00069 0.00271
Pt4 -0.00193 -0.00137 -0.00015
Pt5 0.00026 0.00629 0.00067
Pt6 -0.00029 0.00074 -0.00097
Pt7 0.00039 -0.00078 0.00006
Pt8 0.00091 0.00010 -0.00173
Pt9 0.00328 0.01144 0.00707
Pt10 -0.00069 -0.00067 0.00229
Pt11 -0.00152 0.01230 0.01399
Pt12 -0.00042 -0.00036 -0.00022
Pt13 -0.00030 0.00296 0.00022
Pt14 -0.00051 -0.00112 -0.00196
Pt15 -0.00008 0.00007 -0.00261
Pt16 -0.00352 0.00181 0.00211
Pt17 -0.03535 0.00166 0.02653
Pt18 -0.01064 -0.00513 -0.00720
Pt19 -0.00974 0.00444 0.00109
Pt20 0.00232 0.00127 0.00105
Pt21 0.00048 -0.00363 -0.00060
Pt22 -0.01682 0.00509 -0.00771
Pt23 -0.02044 -0.00101 -0.03236
Pt24 -0.00044 -0.00267 -0.00156

Tc3 moved by 0.01459 -0.00349 0.00001; energy -362775.989632
Tc1 -0.01104 0.00307 0.00485
Tc2 0.01229 -0.00535 -0.00810
Tc3 -0.15787 0.03779 0.00624
Tc4 -0.00140 -0.00492 -0.00240
Tc5 0.03143 -0.00882 -0.00151
Tc6 0.00356 0.00283 0.00022
Tc7 0.02472 -0.00274 0.00252
Tc8 -0.00084 0.00166 0.00136
Gd1 0.00004 -0.00213 0.00046
Gd2 0.00104 0.00080 0.00059
Pt1 0.00185 -0.00198 -0.00030
Pt2 0.00081 0.00158 0.00022
Pt3 -0.00013 -0.00044 -0.00341
Pt4 0.00145 -0.00087 -0.00013
Pt5 -0.00025 0.00522 -0.00068
Pt6 0.00010 0.00117 0.00177
Pt7 0.00080 -0.00124 -0.00049
Pt8 -0.00078 0.00068 0.00174
Pt9 -0.00345 -0.00819 -0.00793
Pt10 0.00199 -0.00094 -0.00052
Pt11 0.00051 -0.00523 -0.01255
Pt12 -0.00125 -0.00082 -0.00094
Pt13 0.00059 0.00267 0.00038
Pt14 -0.00077 0.00001 0.00135
Pt15 0.00073 -0.00026 0.00218
Pt16 0.00282 0.00109 -0.00147
Pt17 0.03851 -0.00048 -0.02953
Pt18 0.01107 -0.01019 0.00553
Pt19 0.00988 0.00380 -0.00063
Pt20 -0.00329 0.00213 -0.00013
Pt21 -0.00064 -0.00400 0.00136
Pt22 0.01575 -0.00103 0.00797
Pt23 0.02168 -0.00151 0.03288
Pt24 0.00008 -0.00335 -0.00092

Tc3 moved by 0.00002 0.00000 -0.01500; energy -362775.989089
Tc1 -0.00479 -0.00190 0.00463
Tc2 0.00654 -0.00297 -0.00879
Tc3 -0.00956 0.00034 0.24353
Tc4 -0.00145 -0.00430 -0.00300
Tc5 -0.00144 0.00038 -0.01396
Tc6 -0.00135 0.00250 -0.01013
Tc7 -0.00439 0.00085 0.00317
Tc8 0.00051 0.00177 0.00223
Gd1 0.00022 -0.00196 0.00127
Gd2 -0.00083 0.00080 0.00146
Pt1 0.00094 -0.00168 -0.00233
Pt2 0.00094 0.00188 0.00153
Pt3 0.00524 -0.00063 -0.00697
Pt4 -0.00134 -0.00106 -0.00059
Pt5 0.00126 0.00579 -0.00006
Pt6 -0.00051 0.00099 -0.00111
Pt7 -0.00038 -0.00119 -0.00111
Pt8 0.00020 0.00044 0.00068
Pt9 0.00858 0.00187 -0.04994
Pt10 0.00199 -0.00092 -0.00364
Pt11 0.00914 0.00324 -0.04347
Pt12 -0.00036 -0.00061 0.00075
Pt13 -0.00010 0.00287 -0.00028
Pt14 -0.00091 -0.00045 -0.00013
Pt15 -0.00304 -0.00013 -0.00166
Pt16 0.00308 0.00140 -0.00237
Pt17 0.03544 0.00070 -0.01997
Pt18 -0.00924 -0.00768 -0.01636
Pt19 -0.00167 0.00424 -0.00518
Pt20 0.00594 0.00163 -0.00707
Pt21 -0.00046 -0.00381 0.00052
Pt22 -0.00366 0.00187 -0.00454
Pt23 -0.03378 -0.00128 -0.05533
Pt24 -0.00077 -0.00300 -0.00177

Tc3 moved by -0.00002 0.00000 0.01500; energy -362775.989088
Tc1 0.00583 -0.00226 -0.00351
Tc2 -0.00726 -0.00322 0.00911
Tc3 0.00413 0.00082 -0.24588
Tc4 0.00110 -0.00377 0.00284
Tc5 0.00460 0.00037 0.01408
Tc6 0.00178 0.00261 0.00791
Tc7 0.00497 0.00125 -0.00418
Tc8 -0.00111 0.00156 -0.00087
Gd1 -0.00048 -0.00208 -0.00118
Gd2 0.00182 0.00078 0.00042
Pt1 -0.00139 -0.00203 0.00317
Pt2 0.00068 0.00171 -0.00150
Pt3 -0.00513 -0.00048 0.00648
Pt4 0.00091 -0.00118 0.00030
Pt5 -0.00143 0.00572 -0.00004
Pt6 0.00036 0.00091 0.00192
Pt7 0.00156 -0.00083 0.00069
Pt8 -0.00008 0.00036 -0.00070
Pt9 -0.00848 0.00167 0.04719
Pt10 -0.00063 -0.00065 0.00566
Pt11 -0.01081 0.00340 0.04738
Pt12 -0.00130 -0.00055 -0.00180
Pt13 0.00035 0.00274 0.00086
Pt14 -0.00028 -0.00069 -0.00046
Pt15 0.00359 -0.00006 0.00134
Pt16 -0.00383 0.00154 0.00307
Pt17 -0.03404 0.00029 0.01847
Pt18 0.00884 -0.00770 0.01359
Pt19 0.00183 0.00406 0.00541
Pt20 -0.00671 0.00180 0.00802
Pt21 0.00032 -0.00381 0.00027
Pt22 0.00280 0.00212 0.00487
Pt23 0.03708 -0.00136 0.05783
Pt24 0.00042 -0.00304 -0.00076

Tc4 moved by -0.01459 0.00349 -0.00001; energy -362775.989220
Tc1 -0.00017 -0.00197 0.00152
Tc2 -0.00076 -0.00346 0.00064
Tc3 0.00000 0.00129 -0.00146
Tc4 0.21388 -0.04063 -0.02668
Tc5 0.00169 0.00048 0.00117
Tc6 -0.06945 0.00702 0.05041
Tc7 0.00017 0.00140 -0.00478
Tc8 -0.04184 0.01241 -0.01706
Gd1 0.00001 -0.00185 -0.00223
Gd2 0.00039 0.00085 0.00207
Pt1 -0.00495 -0.00061 -0.00629
Pt2 -0.00419 0.00822 0.01650
Pt3 -0.00027 -0.00070 0.00019
Pt4 -0.01917 0.00051 0.01207
Pt5 -0.01509 0.00569 0.00192
Pt6 0.00323 0.00052 0.00149
Pt7 -0.01995 -0.00033 -0.01887
Pt8 -0.01501 -0.00056 -0.00594
Pt9 0.00001 0.00078 0.00375
Pt10 0.00145 -0.00068 -0.00047
Pt11 -0.00046 0.00328 0.00065
Pt12 -0.00363 -0.00041 0.00080
Pt13 -0.00326 0.00339 -0.00665
Pt14 -0.00071 -0.00040 -0.00014
Pt15 -0.00909 -0.00042 0.00217
Pt16 -0.00017 0.00156 0.00080
Pt17 -0.00138 0.00129 0.00130
Pt18 -0.00036 -0.00754 -0.00134
Pt19 0.00054 0.00420 0.00056
Pt20 0.00275 0.01060 0.00118
Pt21 -0.01470 -0.00161 -0.00398
Pt22 -0.00126 0.00210 -0.00189
Pt23 -0.00010 -0.00120 -0.00108
Pt24 0.00187 -0.00322 -0.00033

Tc4 moved by 0.01459 -0.00349 0.00001; energy -362775.989423
Tc1 0.00015 -0.00220 -0.00037
Tc2 0.00037 -0.00272 -0.00057
Tc3 -0.00242 -0.00017 0.00090
Tc4 -0.20766 0.03043 0.02612
Tc5 0.00100 0.00027 -0.00125
Tc6 0.06599 -0.00186 -0.04912
Tc7 0.00110 0.00064 0.00370
Tc8 0.03772 -0.00714 0.01724
Gd1 -0.00022 -0.00220 0.00239
Gd2 0.00056 0.00073 -0.00005
Pt1 0.00454 -0.00315 0.00769
Pt2 0.00531 -0.00464 -0.01650
Pt3 0.00054 -0.00038 -0.00097
Pt4 0.01976 -0.00279 -0.01324
Pt5 0.01469 0.00592 -0.00195
Pt6 -0.00344 0.00142 -0.00079
Pt7 0.02073 -0.00180 0.01721
Pt8 0.01603 0.00110 0.00610
Pt9 -0.00041 0.00282 -0.00473
Pt10 -0.00012 -0.00091 0.00228
Pt11 -0.00083 0.00338 0.00112
Pt12 0.00205 -0.00080 -0.00208
Pt13 0.00360 0.00227 0.00717
Pt14 -0.00052 -0.00074 -0.00044
Pt15 0.00996 0.00019 -0.00247
Pt16 -0.00037 0.00133 -0.00037
Pt17 0.00183 -0.00031 -0.00256
Pt18 0.00096 -0.00779 0.00030
Pt19 -0.00059 0.00411 -0.00041
Pt20 -0.00356 -0.00656 0.00010
Pt21 0.01435 -0.00610 0.00465
Pt22 0.00018 0.00191 0.00252
Pt23 0.00100 -0.00144 0.00054
Pt24 -0.00229 -0.00283 -0.00216

Tc4 moved by 0.00002 0.00000 -0.01500; energy -362775.989292
Tc1 0.00091 -0.00217 0.00116
Tc2 -0.00243 -0.00287 0.00051
Tc3 0.00116 0.00047 -0.00316
Tc4 -0.02542 -0.00411 0.20922
Tc5 0.00266 0.00048 0.00270
Tc6 0.04455 0.00256 -0.01850
Tc7 -0.00178 0.00113 -0.00579
Tc8 -0.01183 0.00162 -0.00943
Gd1 -0.00086 -0.00200 -0.00850
Gd2 0.00029 0.00077 0.00107
Pt1 0.00194 -0.00185 0.00255
Pt2 0.01685 0.00180 -0.03350
Pt3 0.00054 -0.00076 0.00005
Pt4 0.00618 -0.00115 -0.00097
Pt5 -0.00134 0.00589 -0.00232
Pt6 0.00129 0.00097 -0.00905
Pt7 -0.03605 -0.00094 -0.05402
Pt8 -0.00178 0.00027 -0.00143
Pt9 0.00158 0.00184 -0.00820
Pt10 0.00016 -0.00068 0.00164
Pt11 -0.00129 0.00317 0.00102
Pt12 0.00267 -0.00056 -0.00135
Pt13 -0.00407 0.00283 -0.00408
Pt14 -0.00155 -0.00065 -0.00129
Pt15 -0.00055 -0.00019 -0.00215
Pt16 -0.00039 0.00170 0.00029
Pt17 -0.00204 0.00057 -0.00913
Pt18 0.00566 -0.00774 -0.00558
Pt19 0.00087 0.00398 -0.00032
Pt20 0.00448 0.00185 -0.04127
Pt21 -0.00244 -0.00387 -0.00050
Pt22 0.00031 0.00186 0.00103
Pt23 0.00012 -0.00113 -0.00070
Pt24 0.00161 -0.00309 0.00001

Tc4 moved by -0.00002 0.00000 0.01500; energy -362775.989428
Tc1 -0.00102 -0.00198 -0.00008
Tc2 0.00204 -0.00330 -0.00041
Tc3 -0.00360 0.00066 0.00269
Tc4 0.02961 -0.00401 -0.20706
Tc5 0.00009 0.00028 -0.00285
Tc6 -0.04521 0.00256 0.01752
Tc7 0.00311 0.00093 0.00491
Tc8 0.01006 0.00173 0.00998
Gd1 0.00057 -0.00205 0.00844
Gd2 0.00064 0.00080 0.00093
Pt1 -0.00200 -0.00183 -0.00081
Pt2 -0.01471 0.00181 0.03115
Pt3 -0.00026 -0.00034 -0.00085
Pt4 -0.00652 -0.00107 0.00084
Pt5 0.00135 0.00562 0.00219
Pt6 -0.00151 0.00095 0.00972
Pt7 0.03486 -0.00107 0.05042
Pt8 0.00125 0.00052 0.00148
Pt9 -0.00195 0.00170 0.00733
Pt10 0.00116 -0.00092 0.00019
Pt11 -0.00004 0.00349 0.00078
Pt12 -0.00422 -0.00063 0.00013
Pt13 0.00441 0.00279 0.00453
Pt14 0.00032 -0.00048 0.00069
Pt15 0.00141 -0.00001 0.00184
Pt16 -0.00017 0.00122 0.00017
Pt17 0.00246 0.00043 0.00801
Pt18 -0.00511 -0.00763 0.00461
Pt19 -0.00086 0.00434 0.00046
Pt20 -0.00597 0.00159 0.04462
Pt21 0.00235 -0.00376 0.00128
Pt22 -0.00135 0.00212 -0.00039
Pt23 0.00078 -0.00150 0.00012
Pt24 -0.00200 -0.00296 -0.00257

Tc5 moved by -0.01459 0.00349 -0.00001; energy -362775.989619
Tc1 -0.02956 0.00176 -0.00939
Tc2 -0.02764 -0.00185 0.00414
Tc3 -0.03125 0.00994 -0.00352
Tc4 0.00024 -0.00392 0.00116
Tc5 0.16774 -0.03763 0.00886
Tc6 0.00085 0.00266 -0.00321
Tc7 0.02449 0.00112 -0.01183
Tc8 -0.00086 0.00167 0.00031
Gd1 0.00078 -0.00202 0.00018
Gd2 -0.00200 0.00070 -0.00310
Pt1 -0.00032 -0.00214 0.00200
Pt2 -0.00041 0.00167 -0.00047
Pt3 -0.00214 0.00006 0.00143
Pt4 0.00151 -0.00083 0.00053
Pt5 0.00095 0.00551 -0.00034
Pt6 0.00001 0.00096 0.00164
Pt7 0.00175 -0.00109 -0.00032
Pt8 -0.00028 0.00073 0.00075
Pt9 -0.02086 0.00269 -0.03240
Pt10 0.00283 -0.00078 0.00140
Pt11 -0.03832 0.00531 0.02326
Pt12 -0.00182 -0.00063 -0.00182
Pt13 0.00077 0.00267 0.00055
Pt14 -0.00276 0.00026 0.00053
Pt15 -0.00281 0.00041 0.00358
Pt16 -0.00307 0.00170 -0.00374
Pt17 -0.00420 0.01068 0.01880
Pt18 -0.01664 -0.00680 -0.00154
Pt19 -0.00411 0.00461 -0.00179
Pt20 -0.00469 0.00196 -0.00007
Pt21 -0.00186 -0.00388 -0.00164
Pt22 -0.00727 -0.00062 0.00030
Pt23 0.00038 0.00835 0.00695
Pt24 0.00057 -0.00324 -0.00123

Tc5 moved by 0.01459 -0.00349 0.00001; energy -362775.989699
Tc1 0.03015 -0.00605 0.01053
Tc2 0.02718 -0.00435 -0.00396
Tc3 0.02511 -0.00716 0.00245
Tc4 -0.00045 -0.00416 -0.00129
Tc5 -0.15887 0.03751 -0.00961
Tc6 -0.00036 0.00244 0.00167
Tc7 -0.02318 0.00083 0.01084
Tc8 0.00009 0.00167 0.00093
Gd1 -0.00099 -0.00203 -0.00012
Gd2 0.00291 0.00087 0.00509
Pt1 -0.00022 -0.00156 -0.00111
Pt2 0.00208 0.00193 0.00050
Pt3 0.00242 -0.00112 -0.00232
Pt4 -0.00198 -0.00141 -0.00091
Pt5 -0.00097 0.00597 0.00020
Pt6 -0.00024 0.00097 -0.00082
Pt7 -0.00062 -0.00093 -0.00011
Pt8 0.00044 0.00003 -0.00075
Pt9 0.02012 0.00076 0.02998
Pt10 -0.00155 -0.00084 0.00063
Pt11 0.03401 0.00118 -0.01957
Pt12 0.00018 -0.00055 0.00070
Pt13 -0.00040 0.00296 -0.00003
Pt14 0.00153 -0.00138 -0.00103
Pt15 0.00361 -0.00058 -0.00380
Pt16 0.00241 0.00118 0.00451
Pt17 0.00423 -0.00995 -0.02000
Pt18 0.01727 -0.00850 0.00013
Pt19 0.00417 0.00368 0.00213
Pt20 0.00380 0.00147 0.00113
Pt21 0.00175 -0.00372 0.00245
Pt22 0.00663 0.00416 0.00057
Pt23 0.00060 -0.01054 -0.00776
Pt24 -0.00087 -0.00279 -0.00126

Tc5 moved by 0.00002 0.00000 -0.01500; energy -362775.989396
Tc1 -0.00515 -0.00195 0.00426
Tc2 0.00267 -0.00303 -0.00209
Tc3 -0.00022 0.00016 -0.01442
Tc4 0.00101 -0.00413 0.00269
Tc5 0.01259 0.00059 0.21975
Tc6 -0.00319 0.00262 -0.00420
Tc7 -0.00898 0.00069 0.00833
Tc8 -0.00080 0.00179 0.00343
Gd1 -0.00060 -0.00205 0.00030
Gd2 -0.00170 0.00080 -0.00438
Pt1 0.00521 -0.00196 -0.00709
Pt2 0.00075 0.00187 -0.00018
Pt3 0.00321 -0.00063 -0.00434
Pt4 -0.00052 -0.00102 -0.00059
Pt5 -0.00048 0.00557 0.00053
Pt6 0.00043 0.00099 0.00103
Pt7 0.00052 -0.00106 -0.00040
Pt8 0.00113 0.00047 -0.00289
Pt9 -0.03934 0.00174 -0.05212
Pt10 0.00354 -0.00085 -0.00735
Pt11 0.02584 0.00342 -0.00944
Pt12 -0.00071 -0.00071 0.00044
Pt13 0.00002 0.00275 0.00058
Pt14 -0.00257 -0.00048 -0.00426
Pt15 0.00508 -0.00009 -0.00399
Pt16 0.00157 0.00157 -0.00408
Pt17 0.00817 0.00057 -0.04423
Pt18 -0.00180 -0.00760 -0.01363
Pt19 -0.01082 0.00416 -0.00653
Pt20 0.00148 0.00170 -0.00597
Pt21 -0.00188 -0.00378 -0.00057
Pt22 -0.00285 0.00209 0.00065
Pt23 0.00764 -0.00122 -0.04801
Pt24 0.00074 -0.00299 -0.00124

Tc5 moved by -0.00002 0.00000 0.01500; energy -362775.989172
Tc1 0.00529 -0.00218 -0.00304
Tc2 -0.00269 -0.00315 0.00208
Tc3 -0.00341 0.00097 0.01361
Tc4 -0.00144 -0.00398 -0.00286
Tc5 -0.00589 0.00019 -0.21675
Tc6 0.00376 0.00250 0.00248
Tc7 0.01033 0.00137 -0.00946
Tc8 0.00014 0.00155 -0.00221
Gd1 0.00033 -0.00199 -0.00015
Gd2 0.00264 0.00078 0.00645
Pt1 -0.00573 -0.00174 0.00794
Pt2 0.00098 0.00173 0.00022
Pt3 -0.00295 -0.00047 0.00371
Pt4 0.00012 -0.00121 0.00029
Pt5 0.00043 0.00594 -0.00061
Pt6 -0.00067 0.00093 -0.00027
Pt7 0.00060 -0.00096 -0.00002
Pt8 -0.00100 0.00033 0.00292
Pt9 0.03633 0.00178 0.04802
Pt10 -0.00232 -0.00074 0.00928
Pt11 -0.02821 0.00322 0.01119
Pt12 -0.00096 -0.00046 -0.00151
Pt13 0.00033 0.00286 -0.00004
Pt14 0.00140 -0.00065 0.00392
Pt15 -0.00423 -0.00011 0.00366
Pt16 -0.00208 0.00135 0.00462
Pt17 -0.00720 0.00042 0.04067
Pt18 0.00228 -0.00776 0.01238
Pt19 0.01171 0.00416 0.00768
Pt20 -0.00245 0.00176 0.00687
Pt21 0.00171 -0.00384 0.00136
Pt22 0.00099 0.00192 -0.00027
Pt23 -0.00707 -0.00143 0.04904
Pt24 -0.00108 -0.00306 -0.00123

Tc6 moved by -0.01459 0.00349 -0.00001; energy -362775.989134
Tc1 0.00497 -0.00165 0.00179
Tc2 -0.00042 -0.00256 -0.00037
Tc3 -0.00462 0.00026 -0.00166
Tc4 -0.06601 0.00031 0.04211
Tc5 0.00191 0.00032 -0.00341
Tc6 0.23776 -0.04131 -0.01191
Tc7 0.00081 0.00091 0.00258
Tc8 -0.01341 0.01496 0.00291
Gd1 0.00014 -0.00223 -0.00068
Gd2 0.00074 0.00077 0.00094
Pt1 -0.01008 -0.00220 0.00066
Pt2 -0.00355 0.00229 0.00447
Pt3 -0.00013 -0.00056 -0.00065
Pt4 -0.01110 -0.00055 -0.00086
Pt5 -0.04549 0.01431 -0.01220
Pt6 -0.00054 0.00082 -0.00037
Pt7 -0.00084 0.00162 0.00611
Pt8 -0.01134 0.00045 0.00095
Pt9 -0.00093 0.00256 0.00395
Pt10 0.00015 -0.00063 0.00122
Pt11 -0.00082 0.00337 0.00085
Pt12 -0.00008 -0.00088 -0.00047
Pt13 -0.00044 0.00310 -0.00302
Pt14 -0.00062 -0.00055 -0.00073
Pt15 -0.00668 0.00155 0.00519
Pt16 -0.00026 0.00123 0.00018
Pt17 -0.00477 0.00141 -0.00318
Pt18 -0.00304 -0.00709 0.00500
Pt19 -0.00066 0.00404 -0.00141
Pt20 -0.03986 0.01081 -0.00848
Pt21 -0.02108 -0.00262 -0.03010
Pt22 -0.00038 0.00233 0.00118
Pt23 0.00077 -0.00150 0.00015
Pt24 -0.00011 -0.00306 -0.00071

Tc6 moved by 0.01459 -0.00349 0.00001; energy -362775.989051
Tc1 -0.00491 -0.00253 -0.00072
Tc2 0.00004 -0.00360 0.00047
Tc3 0.00202 0.00087 0.00137
Tc4 0.06947 -0.00844 -0.04502
Tc5 0.00079 0.00048 0.00338
Tc6 -0.24131 0.04724 0.01419
Tc7 0.00033 0.00114 -0.00341
Tc8 0.01299 -0.01226 -0.00256
Gd1 -0.00041 -0.00180 0.00084
Gd2 0.00021 0.00080 0.00104
Pt1 0.00952 -0.00146 0.00045
Pt2 0.00521 0.00132 -0.00468
Pt3 0.00042 -0.00053 -0.00014
Pt4 0.01043 -0.00164 0.00049
Pt5 0.04325 -0.00159 0.01142
Pt6 0.00037 0.00108 0.00114
Pt7 0.00193 -0.00365 -0.00652
Pt8 0.01153 0.00028 -0.00100
Pt9 0.00122 0.00085 -0.00469
Pt10 0.00120 -0.00096 0.00062
Pt11 -0.00048 0.00329 0.00089
Pt12 -0.00156 -0.00028 -0.00060
Pt13 0.00075 0.00250 0.00354
Pt14 -0.00055 -0.00058 0.00007
Pt15 0.00683 -0.00174 -0.00511
Pt16 -0.00033 0.00169 0.00035
Pt17 0.00504 -0.00039 0.00189
Pt18 0.00376 -0.00820 -0.00651
Pt19 0.00063 0.00428 0.00153
Pt20 0.04164 -0.00874 0.01046
Pt21 0.02079 -0.00494 0.02993
Pt22 -0.00069 0.00166 -0.00062
Pt23 0.00008 -0.00114 -0.00071
Pt24 -0.00024 -0.00299 -0.00181

Tc6 moved by 0.00002 0.00000 -0.01500; energy -362775.989275
Tc1 0.00406 -0.00204 -0.01126
Tc2 0.00010 -0.00312 0.00116
Tc3 -0.00220 0.00065 -0.00896
Tc4 0.05194 -0.00393 -0.01830
Tc5 -0.00116 0.00048 -0.00340
Tc6 -0.01360 0.00232 0.21735
Tc7 0.00375 0.00098 -0.00308
Tc8 -0.00231 0.00183 -0.06635
Gd1 -0.00122 -0.00201 0.00172
Gd2 0.00119 0.00076 0.00163
Pt1 -0.00320 -0.00183 0.00126
Pt2 0.00626 0.00177 -0.00488
Pt3 0.00007 -0.00058 -0.00037
Pt4 0.00269 -0.00120 -0.00574
Pt5 -0.00599 0.00554 -0.00147
Pt6 0.00008 0.00091 0.00096
Pt7 0.00398 -0.00130 -0.01539
Pt8 -0.00426 0.00041 0.00008
Pt9 0.00108 0.00178 -0.00834
Pt10 0.00229 -0.00082 0.00031
Pt11 -0.00037 0.00330 0.00270
Pt12 -0.00396 -0.00066 -0.00155
Pt13 0.00022 0.00301 -0.00771
Pt14 -0.00049 -0.00052 -0.00120
Pt15 0.00446 -0.00008 -0.00740
Pt16 -0.00047 0.00152 0.00145
Pt17 0.00061 0.00035 -0.00135
Pt18 -0.00032 -0.00761 -0.01154
Pt19 -0.00157 0.00427 -0.00207
Pt20 -0.02190 0.00178 -0.00755
Pt21 -0.01715 -0.00364 -0.04004
Pt22 -0.00094 0.00196 -0.00082
Pt23 0.00018 -0.00122 -0.00011
Pt24 -0.00183 -0.00306 0.00028

Tc6 moved by -0.00002 0.00000 0.01500; energy -362775.989331
Tc1 -0.00422 -0.00210 0.01248
Tc2 -0.00048 -0.00306 -0.00107
Tc3 -0.00016 0.00047 0.00908
Tc4 -0.05060 -0.00418 0.01769
Tc5 0.00381 0.00029 0.00329
Tc6 0.01417 0.00281 -0.21394
Tc7 -0.00264 0.00109 0.00231
Tc8 0.00237 0.00152 0.06400
Gd1 0.00094 -0.00203 -0.00156
Gd2 -0.00023 0.00081 0.00042
Pt1 0.00266 -0.00186 -0.00032
Pt2 -0.00459 0.00184 0.00468
Pt3 0.00022 -0.00051 -0.00040
Pt4 -0.00327 -0.00102 0.00542
Pt5 0.00608 0.00596 0.00112
Pt6 -0.00019 0.00101 -0.00019
Pt7 -0.00274 -0.00072 0.01468
Pt8 0.00427 0.00038 0.00011
Pt9 -0.00052 0.00175 0.00870
Pt10 -0.00094 -0.00077 0.00149
Pt11 -0.00089 0.00335 -0.00103
Pt12 0.00215 -0.00052 0.00016
Pt13 0.00007 0.00259 0.00817
Pt14 -0.00075 -0.00061 0.00051
Pt15 -0.00429 -0.00012 0.00705
Pt16 -0.00013 0.00141 -0.00098
Pt17 -0.00009 0.00064 0.00006
Pt18 0.00082 -0.00777 0.01117
Pt19 0.00164 0.00405 0.00225
Pt20 0.02080 0.00167 0.00874
Pt21 0.01474 -0.00399 0.03786
Pt22 -0.00010 0.00203 0.00133
Pt23 0.00071 -0.00142 -0.00044
Pt24 0.00140 -0.00299 -0.00283

Tc7 moved by -0.01459 0.00349 -0.00001; energy -362775.989718
Tc1 -0.03111 0.00495 0.00907
Tc2 -0.02010 0.00068 -0.04505
Tc3 -0.02596 0.00434 -0.00468
Tc4 -0.00062 -0.00380 -0.00239
Tc5 0.02494 0.00011 -0.00938
Tc6 0.00058 0.00248 0.00233
Tc7 0.14311 -0.03710 0.02457
Tc8 0.00113 0.00174 0.00143
Gd1 0.00044 -0.00199 0.00014
Gd2 0.00065 0.00077 -0.00087
Pt1 -0.00215 -0.00078 -0.00345
Pt2 0.00045 0.00189 -0.00119
Pt3 -0.00124 -0.00047 -0.00512
Pt4 0.00028 -0.00164 0.00015
Pt5 0.00321 0.00497 0.00389
Pt6 -0.00039 0.00129 0.00106
Pt7 -0.00054 -0.00125 -0.00209
Pt8 -0.00345 0.00096 0.00106
Pt9 -0.01490 0.00139 -0.00086
Pt10 0.00177 -0.00096 -0.00016
Pt11 -0.01420 0.00362 0.00394
Pt12 -0.00131 -0.00033 0.00008
Pt13 -0.00104 0.00300 0.00103
Pt14 -0.00092 -0.00035 0.00125
Pt15 0.00349 0.00530 0.00784
Pt16 -0.00459 0.00191 0.00473
Pt17 -0.01337 0.00100 -0.00734
Pt18 -0.03121 -0.00664 0.00602
Pt19 -0.00218 0.00378 0.00236
Pt20 -0.00306 0.00233 -0.00086
Pt21 -0.00085 -0.00280 0.00209
Pt22 -0.00310 0.01495 0.01158
Pt23 -0.00366 -0.00055 0.00088
Pt24 -0.00007 -0.00280 -0.00207

Tc7 moved by 0.01459 -0.00349 0.00001; energy -362775.989865
Tc1 0.03458 -0.01092 -0.00771
Tc2 0.02052 -0.00682 0.04706
Tc3 0.02290 -0.00307 0.00438
Tc4 0.00038 -0.00433 0.00241
Tc5 -0.02248 0.00079 0.00917
Tc6 0.00006 0.00257 -0.00390
Tc7 -0.14807 0.04017 -0.02544
Tc8 -0.00177 0.00162 -0.00025
Gd1 -0.00070 -0.00205 0.00001
Gd2 0.00026 0.00081 0.00286
Pt1 0.00156 -0.00286 0.00446
Pt2 0.00123 0.00175 0.00115
Pt3 0.00151 -0.00061 0.00431
Pt4 -0.00091 -0.00057 -0.00054
Pt5 -0.00330 0.00651 -0.00404
Pt6 0.00020 0.00063 -0.00025
Pt7 0.00174 -0.00076 0.00159
Pt8 0.00372 -0.00022 -0.00109
Pt9 0.01478 0.00216 -0.00023
Pt10 -0.00048 -0.00061 0.00216
Pt11 0.01298 0.00298 -0.00202
Pt12 -0.00030 -0.00087 -0.00114
Pt13 0.00141 0.00261 -0.00050
Pt14 -0.00029 -0.00077 -0.00196
Pt15 -0.00234 -0.00607 -0.00768
Pt16 0.00403 0.00095 -0.00422
Pt17 0.01308 0.00071 0.00552
Pt18 0.03454 -0.00856 -0.00902
Pt19 0.00219 0.00455 -0.00205
Pt20 0.00209 0.00116 0.00166
Pt21 0.00071 -0.00483 -0.00128
Pt22 0.00207 -0.01072 -0.01142
Pt23 0.00441 -0.00209 -0.00153
Pt24 -0.00031 -0.00325 -0.00045

Tc7 moved by 0.00002 0.00000 -0.01500; energy -362775.989313
Tc1 -0.00355 -0.00245 0.00019
Tc2 -0.03294 -0.00288 -0.06193
Tc3 -0.00467 0.00064 0.00356
Tc4 -0.00457 -0.00412 -0.00546
Tc5 -0.01047 0.00046 0.00897
Tc6 0.00343 0.00253 -0.00349
Tc7 0.02418 0.00129 0.21726
Tc8 0.00057 0.00164 0.00027
Gd1 0.00019 -0.00195 0.00028
Gd2 0.00068 0.00075 0.00104
Pt1 -0.00657 -0.00148 -0.01156
Pt2 0.00117 0.00197 0.00101
Pt3 -0.00414 -0.00053 -0.00498
Pt4 0.00011 -0.00120 0.00113
Pt5 -0.00075 0.00592 -0.00820
Pt6 0.00033 0.00069 -0.00058
Pt7 0.00015 -0.00098 -0.00049
Pt8 -0.00102 0.00027 -0.00597
Pt9 0.00342 0.00185 -0.00112
Pt10 0.00083 -0.00051 0.00279
Pt11 -0.00207 0.00334 -0.00987
Pt12 -0.00129 -0.00028 0.00028
Pt13 0.00072 0.00273 -0.00075
Pt14 -0.00055 -0.00062 -0.00050
Pt15 0.01400 -0.00013 -0.03545
Pt16 -0.00047 0.00133 -0.00859
Pt17 -0.01035 0.00047 -0.00181
Pt18 0.02398 -0.00804 -0.01618
Pt19 0.00604 0.00405 -0.01008
Pt20 -0.00431 0.00157 -0.00085
Pt21 0.00088 -0.00397 -0.00123
Pt22 0.00227 0.00203 -0.04015
Pt23 0.00588 -0.00144 -0.00644
Pt24 -0.00110 -0.00297 -0.00110

Tc7 moved by -0.00002 0.00000 0.01500; energy -362775.989231
Tc1 0.00440 -0.00170 0.00112
Tc2 0.03547 -0.00331 0.06588
Tc3 0.00198 0.00051 -0.00380
Tc4 0.00417 -0.00399 0.00524
Tc5 0.01287 0.00027 -0.00880
Tc6 -0.00272 0.00258 0.00189
Tc7 -0.02679 0.00077 -0.22201
Tc8 -0.00117 0.00169 0.00092
Gd1 -0.00045 -0.00209 -0.00018
Gd2 0.00027 0.00082 0.00090
Pt1 0.00560 -0.00220 0.01194
Pt2 0.00053 0.00164 -0.00099
Pt3 0.00431 -0.00058 0.00416
Pt4 -0.00064 -0.00101 -0.00148
Pt5 0.00079 0.00559 0.00789
Pt6 -0.00053 0.00122 0.00133
Pt7 0.00099 -0.00104 -0.00002
Pt8 0.00113 0.00051 0.00566
Pt9 -0.00384 0.00171 -0.00008
Pt10 0.00056 -0.00107 -0.00088
Pt11 0.00094 0.00332 0.01141
Pt12 -0.00035 -0.00089 -0.00133
Pt13 -0.00035 0.00288 0.00127
Pt14 -0.00075 -0.00053 -0.00021
Pt15 -0.01264 -0.00007 0.03320
Pt16 0.00001 0.00158 0.00933
Pt17 0.01130 0.00052 0.00081
Pt18 -0.02276 -0.00730 0.01511
Pt19 -0.00616 0.00427 0.01062
Pt20 0.00332 0.00187 0.00183
Pt21 -0.00113 -0.00368 0.00200
Pt22 -0.00396 0.00197 0.04278
Pt23 -0.00513 -0.00118 0.00587
Pt24 0.00069 -0.00307 -0.00142

Tc8 moved by -0.01459 0.00349 -0.00001; energy -362775.989367
Tc1 -0.00050 -0.00139 0.00222
Tc2 0.00079 -0.00345 -0.00038
Tc3 -0.00068 0.00066 0.00057
Tc4 -0.03856 0.00498 -0.01022
Tc5 0.00088 0.00058 -0.00052
Tc6 -0.01307 0.01627 -0.00286
Tc7 0.00212 0.00094 0.00033
Tc8 0.21228 -0.03983 0.02754
Gd1 0.00159 -0.00124 0.00506
Gd2 -0.00225 0.00076 -0.00248
Pt1 -0.00899 -0.00139 -0.00426
Pt2 -0.02212 0.00327 0.01534
Pt3 -0.00004 -0.00033 -0.00069
Pt4 -0.01499 -0.00165 -0.00327
Pt5 -0.05250 0.00814 0.02961
Pt6 -0.00241 0.00148 0.00264
Pt7 0.00454 0.00298 -0.00761
Pt8 -0.01631 0.00246 -0.00102
Pt9 -0.00173 0.00203 -0.00273
Pt10 -0.00001 -0.00103 0.00200
Pt11 -0.00075 0.00328 0.00147
Pt12 -0.00088 -0.00038 -0.00113
Pt13 0.00151 0.00243 -0.00272
Pt14 0.00027 -0.00062 -0.00061
Pt15 -0.00216 0.00032 0.00390
Pt16 -0.00072 0.00130 -0.00038
Pt17 0.00073 -0.00005 -0.00310
Pt18 0.00011 -0.00527 0.00526
Pt19 -0.00026 0.00457 0.00000
Pt20 -0.02637 0.00271 -0.04736
Pt21 -0.01574 -0.00011 -0.00354
Pt22 -0.00102 0.00164 0.00021
Pt23 0.00037 -0.00129 -0.00077
Pt24 -0.00314 -0.00277 -0.00053

Tc8 moved by 0.01459 -0.00349 0.00001; energy -362775.989224
Tc1 0.00037 -0.00279 -0.00121
Tc2 -0.00120 -0.00272 0.00045
Tc3 -0.00174 0.00049 -0.00096
Tc4 0.04099 -0.01487 0.01115
Tc5 0.00173 0.00016 0.00046
Tc6 0.01340 -0.01069 0.00189
Tc7 -0.00071 0.00113 -0.00137
Tc8 -0.21345 0.04399 -0.02985
Gd1 -0.00177 -0.00279 -0.00504
Gd2 0.00317 0.00080 0.00447
Pt1 0.00839 -0.00233 0.00539
Pt2 0.02586 0.00036 -0.01688
Pt3 0.00032 -0.00076 -0.00008
Pt4 0.01475 -0.00061 0.00291
Pt5 0.04931 0.00349 -0.02760
Pt6 0.00229 0.00041 -0.00186
Pt7 -0.00369 -0.00531 0.00757
Pt8 0.01642 -0.00160 0.00106
Pt9 0.00131 0.00147 0.00165
Pt10 0.00134 -0.00055 -0.00014
Pt11 -0.00050 0.00337 0.00023
Pt12 -0.00089 -0.00076 -0.00012
Pt13 -0.00116 0.00319 0.00311
Pt14 -0.00149 -0.00051 -0.00003
Pt15 0.00281 -0.00051 -0.00404
Pt16 0.00015 0.00158 0.00083
Pt17 -0.00027 0.00108 0.00180
Pt18 0.00056 -0.01013 -0.00641
Pt19 0.00026 0.00376 0.00017
Pt20 0.02589 0.00075 0.05011
Pt21 0.01432 -0.00686 0.00384
Pt22 -0.00008 0.00237 0.00031
Pt23 0.00055 -0.00136 0.00020
Pt24 0.00279 -0.00328 -0.00199

Tc8 moved by 0.00002 0.00000 -0.01500; energy -362775.988891
Tc1 -0.00007 -0.00203 0.00073
Tc2 0.00025 -0.00318 0.00027
Tc3 -0.00208 0.00051 0.00134
Tc4 -0.01760 -0.00408 -0.00937
Tc5 0.00100 0.00029 0.00276
Tc6 0.00308 0.00262 -0.06408
Tc7 0.00153 0.00100 -0.00084
Tc8 0.02706 0.00174 0.26428
Gd1 0.00388 -0.00205 -0.01082
Gd2 -0.00259 0.00078 -0.00451
Pt1 -0.00267 -0.00182 -0.00387
Pt2 0.02250 0.00178 -0.01816
Pt3 0.00050 -0.00041 -0.00010
Pt4 -0.00035 -0.00096 0.00243
Pt5 0.02173 0.00587 -0.01260
Pt6 0.00025 0.00095 -0.00219
Pt7 0.00883 -0.00078 -0.03319
Pt8 -0.00448 0.00037 0.00172
Pt9 -0.00123 0.00189 -0.01208
Pt10 0.00048 -0.00082 0.00262
Pt11 -0.00083 0.00337 0.00076
Pt12 0.00241 -0.00072 -0.00281
Pt13 -0.00415 0.00283 -0.00158
Pt14 -0.00066 -0.00051 0.00017
Pt15 0.00568 -0.00020 -0.00358
Pt16 -0.00047 0.00132 0.00012
Pt17 -0.00222 0.00060 -0.00295
Pt18 0.00590 -0.00767 -0.01369
Pt19 -0.00018 0.00413 -0.00007
Pt20 -0.04151 0.00158 -0.07115
Pt21 -0.02350 -0.00412 -0.00448
Pt22 -0.00218 0.00202 -0.00130
Pt23 0.00085 -0.00127 -0.00078
Pt24 0.00083 -0.00303 -0.00301

Tc8 moved by -0.00002 0.00000 0.01500; energy -362775.988938
Tc1 0.00006 -0.00212 0.00018
Tc2 -0.00065 -0.00299 -0.00021
Tc3 -0.00049 0.00063 -0.00175
Tc4 0.01757 -0.00402 0.01004
Tc5 0.00168 0.00046 -0.00288
Tc6 -0.00270 0.00247 0.06627
Tc7 -0.00018 0.00107 -0.00019
Tc8 -0.03120 0.00159 -0.27026
Gd1 -0.00399 -0.00200 0.01067
Gd2 0.00347 0.00079 0.00640
Pt1 0.00203 -0.00187 0.00493
Pt2 -0.02000 0.00182 0.01778
Pt3 -0.00019 -0.00070 -0.00068
Pt4 -0.00010 -0.00127 -0.00267
Pt5 -0.02256 0.00563 0.01300
Pt6 -0.00036 0.00098 0.00293
Pt7 -0.00764 -0.00122 0.03154
Pt8 0.00456 0.00041 -0.00174
Pt9 0.00105 0.00165 0.01148
Pt10 0.00091 -0.00076 -0.00079
Pt11 -0.00048 0.00330 0.00097
Pt12 -0.00434 -0.00046 0.00143
Pt13 0.00416 0.00278 0.00155
Pt14 -0.00055 -0.00063 -0.00087
Pt15 -0.00518 -0.00001 0.00345
Pt16 -0.00008 0.00161 0.00039
Pt17 0.00267 0.00040 0.00172
Pt18 -0.00532 -0.00770 0.01273
Pt19 0.00020 0.00419 0.00025
Pt20 0.04421 0.00187 0.07666
Pt21 0.02357 -0.00351 0.00509
Pt22 0.00106 0.00197 0.00188
Pt23 0.00003 -0.00137 0.00024
Pt24 -0.00125 -0.00301 0.00046

Gd1 moved by -0.01459 0.00349 -0.00001; energy -362775.989383
Tc1 -0.00028 -0.00206 0.00000
Tc2 -0.00221 -0.00319 -0.00250
Tc3 -0.00144 0.00069 0.00010
Tc4 -0.00001 -0.00390 -0.00075
Tc5 0.00219 0.00032 -0.00053
Tc6 0.00057 0.00229 -0.00177
Tc7 0.00122 0.00115 -0.00023
Tc8 0.00139 0.00247 0.00442
Gd1 0.19714 -0.04166 -0.00046
Gd2 -0.02197 0.00059 0.00022
Pt1 -0.00033 -0.00185 0.00057
Pt2 -0.00482 0.00157 -0.01983
Pt3 -0.00427 -0.00026 -0.01354
Pt4 -0.00568 -0.00085 -0.00302
Pt5 0.00001 0.00575 -0.00003
Pt6 -0.04159 0.01025 -0.01741
Pt7 0.00454 0.00546 0.01074
Pt8 -0.00110 0.00026 -0.00167
Pt9 -0.00020 0.00179 0.00018
Pt10 0.00709 0.00665 0.01200
Pt11 -0.00089 0.00333 0.00140
Pt12 -0.01198 0.00097 -0.00082
Pt13 -0.02985 0.00275 0.01993
Pt14 -0.02730 -0.00122 0.02613
Pt15 0.00004 -0.00014 -0.00052
Pt16 -0.00478 0.00169 -0.00077
Pt17 0.00015 0.00046 -0.00048
Pt18 0.00024 -0.00778 -0.00051
Pt19 -0.00147 0.00441 0.00207
Pt20 -0.00079 0.00178 0.00102
Pt21 -0.00097 -0.00353 0.00291
Pt22 -0.00074 0.00188 0.00007
Pt23 0.00173 -0.00028 0.00163
Pt24 -0.05363 0.01024 -0.01856

Gd1 moved by 0.01459 -0.00349 0.00001; energy -362775.989445
Tc1 0.00025 -0.00210 0.00096
Tc2 0.00186 -0.00298 0.00258
Tc3 -0.00109 0.00044 -0.00056
Tc4 -0.00025 -0.00424 0.00067
Tc5 0.00046 0.00045 0.00036
Tc6 0.00004 0.00282 0.00033
Tc7 0.00003 0.00091 -0.00082
Tc8 -0.00197 0.00090 -0.00324
Gd1 -0.19678 0.03737 0.00062
Gd2 0.02283 0.00095 0.00159
Pt1 -0.00023 -0.00184 0.00029
Pt2 0.00644 0.00210 0.02038
Pt3 0.00453 -0.00085 0.01244
Pt4 0.00524 -0.00139 0.00282
Pt5 -0.00008 0.00576 -0.00001
Pt6 0.04307 -0.00923 0.01896
Pt7 -0.00330 -0.00730 -0.01108
Pt8 0.00120 0.00054 0.00165
Pt9 -0.00011 0.00175 -0.00112
Pt10 -0.00590 -0.00837 -0.01028
Pt11 -0.00041 0.00333 0.00033
Pt12 0.01021 -0.00213 -0.00028
Pt13 0.02903 0.00278 -0.01836
Pt14 0.02712 0.00021 -0.02796
Pt15 0.00067 -0.00006 0.00028
Pt16 0.00419 0.00123 0.00125
Pt17 0.00022 0.00055 -0.00090
Pt18 0.00036 -0.00760 -0.00055
Pt19 0.00153 0.00393 -0.00195
Pt20 -0.00009 0.00167 0.00003
Pt21 0.00068 -0.00411 -0.00212
Pt22 -0.00034 0.00211 0.00047
Pt23 -0.00091 -0.00235 -0.00212
Pt24 0.05150 -0.01522 0.01532

Gd1 moved by 0.00002 0.00000 -0.01500; energy -362775.989534
Tc1 0.00044 -0.00211 0.00145
Tc2 -0.00303 -0.00318 -0.00437
Tc3 -0.00167 0.00063 0.00100
Tc4 -0.00245 -0.00404 -0.00837
Tc5 0.00149 0.00039 0.00015
Tc6 -0.00049 0.00249 0.00091
Tc7 0.00073 0.00113 -0.00030
Tc8 0.00484 0.00173 -0.01008
Gd1 -0.00129 -0.00203 0.18272
Gd2 -0.00174 0.00080 0.00394
Pt1 -0.00054 -0.00189 0.00147
Pt2 -0.01552 0.00182 -0.02779
Pt3 -0.01582 -0.00056 -0.02116
Pt4 0.00031 -0.00117 -0.00498
Pt5 -0.00030 0.00579 0.00068
Pt6 -0.01665 0.00091 0.00545
Pt7 0.01109 -0.00099 -0.02978
Pt8 -0.00205 0.00040 -0.00367
Pt9 -0.00041 0.00176 -0.00077
Pt10 0.00894 -0.00079 -0.04130
Pt11 0.00060 0.00338 -0.00410
Pt12 -0.00323 -0.00049 -0.00221
Pt13 0.02046 0.00272 -0.00988
Pt14 0.02632 -0.00063 -0.01592
Pt15 -0.00040 -0.00008 -0.00137
Pt16 -0.00012 0.00146 -0.00192
Pt17 0.00022 0.00040 -0.00012
Pt18 0.00061 -0.00772 -0.00080
Pt19 0.00354 0.00419 -0.00403
Pt20 -0.00020 0.00175 0.00081
Pt21 0.00319 -0.00376 -0.00290
Pt22 -0.00055 0.00203 0.00082
Pt23 0.00334 -0.00133 -0.00835
Pt24 -0.01966 -0.00300 0.00477

Gd1 moved by -0.00002 0.00000 0.01500; energy -362775.989565
Tc1 -0.00045 -0.00204 -0.00048
Tc2 0.00265 -0.00300 0.00439
Tc3 -0.00088 0.00051 -0.00145
Tc4 0.00228 -0.00408 0.00857
Tc5 0.00118 0.00038 -0.00030
Tc6 0.00112 0.00263 -0.00236
Tc7 0.00056 0.00094 -0.00076
Tc8 -0.00559 0.00162 0.01140
Gd1 0.00054 -0.00201 -0.18260
Gd2 0.00276 0.00077 -0.00189
Pt1 -0.00001 -0.00180 -0.00062
Pt2 0.01818 0.00179 0.02918
Pt3 0.01535 -0.00053 0.01940
Pt4 -0.00073 -0.00105 0.00471
Pt5 0.00022 0.00572 -0.00074
Pt6 0.01655 0.00101 -0.00504
Pt7 -0.01042 -0.00102 0.03045
Pt8 0.00217 0.00039 0.00372
Pt9 0.00010 0.00177 -0.00019
Pt10 -0.00721 -0.00079 0.04159
Pt11 -0.00190 0.00329 0.00570
Pt12 0.00155 -0.00069 0.00113
Pt13 -0.02080 0.00289 0.01061
Pt14 -0.02674 -0.00051 0.01509
Pt15 0.00110 -0.00012 0.00113
Pt16 -0.00045 0.00146 0.00237
Pt17 0.00016 0.00060 -0.00121
Pt18 -0.00002 -0.00766 -0.00027
Pt19 -0.00344 0.00413 0.00409
Pt20 -0.00070 0.00170 0.00026
Pt21 -0.00353 -0.00388 0.00373
Pt22 -0.00055 0.00195 -0.00025
Pt23 -0.00242 -0.00131 0.00773
Pt24 0.01938 -0.00305 -0.00707

Gd2 moved by -0.01459 0.00349 -0.00001; energy -362775.989424
Tc1 0.00048 -0.00239 0.00033
Tc2 0.00255 -0.00195 0.00381
Tc3 -0.00188 0.00046 -0.00153
Tc4 -0.00024 -0.00407 -0.00018
Tc5 -0.00112 0.00028 -0.00219
Tc6 0.00057 0.00260 -0.00004
Tc7 0.00083 0.00100 -0.00032
Tc8 -0.00301 0.00175 -0.00234
Gd1 -0.02250 -0.00219 -0.00207
Gd2 0.20146 -0.03631 -0.00072
Pt1 -0.00055 -0.00193 0.00026
Pt2 -0.00049 0.00189 0.00258
Pt3 -0.02639 -0.00069 0.01770
Pt4 0.00079 -0.00016 0.00185
Pt5 0.00010 0.00572 0.00004
Pt6 -0.03510 -0.00038 0.03249
Pt7 -0.00310 -0.00082 -0.00199
Pt8 0.00043 0.00058 0.00013
Pt9 0.00002 0.00194 -0.00066
Pt10 -0.01053 0.00072 0.00225
Pt11 -0.00265 0.00350 0.00302
Pt12 0.00581 0.00558 0.00846
Pt13 -0.00324 0.00296 -0.01094
Pt14 -0.04248 0.00915 -0.02091
Pt15 0.00036 -0.00003 -0.00050
Pt16 0.00446 0.00748 0.00955
Pt17 0.00041 0.00045 -0.00021
Pt18 0.00029 -0.00772 -0.00051
Pt19 -0.00382 0.00411 -0.01990
Pt20 0.00046 0.00171 0.00068
Pt21 -0.00068 -0.00382 0.00025
Pt22 -0.00154 0.00215 0.00046
Pt23 -0.00649 -0.00123 -0.00226
Pt24 -0.05319 0.00967 -0.01659

Gd2 moved by 0.01459 -0.00349 0.00001; energy -362775.989348
Tc1 -0.00048 -0.00177 0.00062
Tc2 -0.00298 -0.00424 -0.00368
Tc3 -0.00068 0.00068 0.00105
Tc4 -0.00004 -0.00405 0.00015
Tc5 0.00380 0.00050 0.00205
Tc6 0.00002 0.00252 -0.00144
Tc7 0.00045 0.00106 -0.00075
Tc8 0.00237 0.00160 0.00357
Gd1 0.02231 -0.00182 0.00236
Gd2 -0.20095 0.03823 0.00254
Pt1 -0.00002 -0.00175 0.00061
Pt2 0.00213 0.00171 -0.00249
Pt3 0.02780 -0.00031 -0.01948
Pt4 -0.00121 -0.00207 -0.00219
Pt5 -0.00015 0.00579 -0.00007
Pt6 0.03363 0.00213 -0.03036
Pt7 0.00424 -0.00120 0.00153
Pt8 -0.00031 0.00020 -0.00019
Pt9 -0.00032 0.00159 -0.00029
Pt10 0.01195 -0.00230 -0.00044
Pt11 0.00144 0.00317 -0.00134
Pt12 -0.00741 -0.00661 -0.00942
Pt13 0.00366 0.00267 0.01180
Pt14 0.03975 -0.00942 0.01947
Pt15 0.00036 -0.00017 0.00028
Pt16 -0.00511 -0.00473 -0.00916
Pt17 -0.00004 0.00055 -0.00112
Pt18 0.00033 -0.00766 -0.00055
Pt19 0.00394 0.00418 0.01954
Pt20 -0.00134 0.00174 0.00038
Pt21 0.00046 -0.00382 0.00051
Pt22 0.00043 0.00183 0.00011
Pt23 0.00732 -0.00140 0.00158
Pt24 0.05466 -0.01681 0.01480

Gd2 moved by 0.00002 0.00000 -0.01500; energy -362775.989595
Tc1 0.00001 -0.00209 0.00252
Tc2 0.00271 -0.00312 -0.00903
Tc3 -0.00087 0.00059 0.00031
Tc4 0.00095 -0.00402 0.00003
Tc5 -0.00288 0.00041 -0.00553
Tc6 0.00024 0.00251 -0.00012
Tc7 -0.00128 0.00107 -0.00047
Tc8 -0.00388 0.00164 -0.00481
Gd1 -0.00085 -0.00200 0.00296
Gd2 -0.00125 0.00080 0.17590
Pt1 -0.00031 -0.00188 0.00024
Pt2 0.00302 0.00181 -0.00201
Pt3 0.02015 -0.00057 -0.00985
Pt4 0.00263 -0.00116 -0.00911
Pt5 0.00030 0.00579 0.00049
Pt6 0.03028 0.00093 -0.01637
Pt7 0.00088 -0.00104 -0.00202
Pt8 -0.00017 0.00042 -0.00065
Pt9 0.00030 0.00177 0.00001
Pt10 -0.00248 -0.00084 0.00031
Pt11 0.00497 0.00342 -0.00290
Pt12 0.00558 -0.00054 -0.03484
Pt13 -0.01452 0.00283 -0.01924
Pt14 -0.01909 -0.00063 0.00196
Pt15 -0.00020 -0.00012 0.00001
Pt16 0.00864 0.00146 -0.03282
Pt17 0.00073 0.00044 -0.00007
Pt18 0.00005 -0.00775 -0.00063
Pt19 -0.01397 0.00418 -0.02772
Pt20 0.00011 0.00178 0.00107
Pt21 -0.00041 -0.00377 -0.00467
Pt22 -0.00197 0.00203 -0.00477
Pt23 0.00026 -0.00135 -0.00393
Pt24 -0.01767 -0.00302 0.00573

Gd2 moved by -0.00002 0.00000 0.01500; energy -362775.989619
Tc1 -0.00003 -0.00207 -0.00155
Tc2 -0.00302 -0.00306 0.00899
Tc3 -0.00163 0.00055 -0.00074
Tc4 -0.00125 -0.00410 -0.00011
Tc5 0.00551 0.00035 0.00530
Tc6 0.00037 0.00261 -0.00133
Tc7 0.00254 0.00099 -0.00060
Tc8 0.00327 0.00170 0.00611
Gd1 0.00049 -0.00204 -0.00287
Gd2 0.00280 0.00077 -0.17388
Pt1 -0.00023 -0.00181 0.00061
Pt2 -0.00143 0.00181 0.00212
Pt3 -0.01918 -0.00053 0.00890
Pt4 -0.00308 -0.00107 0.00894
Pt5 -0.00037 0.00571 -0.00054
Pt6 -0.03132 0.00099 0.01728
Pt7 0.00026 -0.00098 0.00160
Pt8 0.00028 0.00037 0.00062
Pt9 -0.00060 0.00176 -0.00094
Pt10 0.00383 -0.00075 0.00149
Pt11 -0.00614 0.00324 0.00454
Pt12 -0.00766 -0.00063 0.03508
Pt13 0.01570 0.00279 0.02075
Pt14 0.01773 -0.00051 -0.00229
Pt15 0.00094 -0.00007 -0.00024
Pt16 -0.00876 0.00146 0.03212
Pt17 -0.00035 0.00057 -0.00129
Pt18 0.00053 -0.00763 -0.00044
Pt19 0.01313 0.00414 0.02672
Pt20 -0.00102 0.00167 -0.00002
Pt21 0.00020 -0.00387 0.00555
Pt22 0.00081 0.00196 0.00518
Pt23 0.00053 -0.00130 0.00336
Pt24 0.01718 -0.00303 -0.00844

Pt1 moved by -0.01459 0.00349 -0.00001; energy -362775.989766
Tc1 -0.00307 -0.00246 -0.00504
Tc2 -0.00237 -0.00313 -0.00310
Tc3 -0.00335 0.00096 0.00093
Tc4 -0.00505 -0.00279 0.00163
Tc5 0.00127 -0.00005 0.00524
Tc6 -0.00954 0.00206 -0.00364
Tc7 -0.00096 0.00249 -0.00633
Tc8 -0.00902 0.00242 -0.00183
Gd1 -0.00019 -0.00203 -0.00018
Gd2 0.00022 0.00071 0.00092
Pt1 0.15124 -0.04739 -0.00163
Pt2 -0.00064 0.00189 0.00211
Pt3 -0.00010 -0.00051 -0.00062
Pt4 -0.00045 -0.00151 0.00036
Pt5 -0.02878 0.00595 0.01341
Pt6 -0.00016 0.00087 0.00007
Pt7 -0.00058 -0.00097 -0.00396
Pt8 0.00560 0.01606 0.01515
Pt9 -0.01517 0.00179 0.01257
Pt10 0.00042 -0.00072 0.00100
Pt11 0.00078 0.00331 0.00048
Pt12 0.00091 -0.00009 0.00051
Pt13 0.00144 0.00260 0.00120
Pt14 -0.00081 -0.00067 -0.00095
Pt15 -0.04104 0.00865 -0.01308
Pt16 -0.00035 0.00133 -0.00015
Pt17 0.00728 0.00970 0.00861
Pt18 -0.00282 -0.00837 -0.00042
Pt19 0.00005 0.00418 -0.00028
Pt20 -0.04192 0.01177 -0.02351
Pt21 -0.00025 -0.00394 0.00158
Pt22 -0.00332 0.00201 0.00091
Pt23 0.00102 -0.00087 0.00013
Pt24 -0.00028 -0.00324 -0.00211

Pt1 moved by 0.01459 -0.00349 0.00001; energy -362775.989690
Tc1 0.00302 -0.00173 0.00613
Tc2 0.00205 -0.00303 0.00328
Tc3 0.00070 0.00019 -0.00124
Tc4 0.00445 -0.00525 -0.00221
Tc5 0.00145 0.00083 -0.00545
Tc6 0.01011 0.00306 0.00209
Tc7 0.00253 -0.00049 0.00571
Tc8 0.00824 0.00097 0.00278
Gd1 -0.00010 -0.00202 0.00032
Gd2 0.00075 0.00087 0.00098
Pt1 -0.15196 0.04374 0.00286
Pt2 0.00227 0.00172 -0.00211
Pt3 0.00038 -0.00058 -0.00018
Pt4 -0.00008 -0.00072 -0.00060
Pt5 0.03066 0.00562 -0.01463
Pt6 0.00003 0.00105 0.00072
Pt7 0.00174 -0.00104 0.00346
Pt8 -0.00568 -0.01566 -0.01489
Pt9 0.01370 0.00169 -0.01285
Pt10 0.00090 -0.00086 0.00084
Pt11 -0.00207 0.00335 0.00127
Pt12 -0.00260 -0.00109 -0.00155
Pt13 -0.00104 0.00299 -0.00065
Pt14 -0.00036 -0.00046 0.00031
Pt15 0.04411 -0.00997 0.01365
Pt16 -0.00022 0.00159 0.00066
Pt17 -0.00689 -0.00846 -0.01000
Pt18 0.00353 -0.00701 -0.00070
Pt19 -0.00003 0.00414 0.00045
Pt20 0.03829 -0.00715 0.02391
Pt21 0.00012 -0.00370 -0.00091
Pt22 0.00220 0.00198 -0.00034
Pt23 -0.00016 -0.00176 -0.00069
Pt24 -0.00004 -0.00281 -0.00041

Pt1 moved by 0.00002 0.00000 -0.01500; energy -362775.989778
Tc1 -0.00214 -0.00207 -0.00404
Tc2 -0.00404 -0.00305 -0.00394
Tc3 -0.00043 0.00060 -0.00293
Tc4 -0.00774 -0.00410 0.00114
Tc5 0.00292 0.00042 -0.00756
Tc6 0.00037 0.00243 0.00016
Tc7 -0.00300 0.00099 -0.01176
Tc8 -0.00530 0.00170 -0.00391
Gd1 0.00000 -0.00202 0.00112
Gd2 0.00030 0.00076 0.00080
Pt1 -0.00298 -0.00194 0.16205
Pt2 -0.00193 0.00179 -0.00576
Pt3 0.00036 -0.00057 -0.00014
Pt4 0.00247 -0.00115 -0.00113
Pt5 0.01676 0.00582 -0.00497
Pt6 -0.00029 0.00090 0.00081
Pt7 -0.00132 -0.00095 -0.00621
Pt8 0.02015 0.00054 -0.06310
Pt9 0.00981 0.00182 -0.00477
Pt10 0.00057 -0.00080 0.00100
Pt11 -0.00213 0.00341 0.00240
Pt12 -0.00300 -0.00050 -0.00192
Pt13 0.00140 0.00281 0.00102
Pt14 0.00000 -0.00051 0.00046
Pt15 -0.01525 -0.00011 -0.00051
Pt16 -0.00010 0.00149 -0.00031
Pt17 0.01178 0.00047 -0.04245
Pt18 0.00145 -0.00771 0.00181
Pt19 0.00062 0.00412 0.00078
Pt20 -0.01730 0.00163 0.00016
Pt21 0.00076 -0.00384 -0.00119
Pt22 -0.00182 0.00195 -0.00278
Pt23 0.00018 -0.00131 -0.00194
Pt24 -0.00110 -0.00302 -0.00238

Pt1 moved by -0.00002 0.00000 0.01500; energy -362775.989638
Tc1 0.00204 -0.00209 0.00513
Tc2 0.00377 -0.00311 0.00419
Tc3 -0.00211 0.00054 0.00256
Tc4 0.00666 -0.00401 -0.00221
Tc5 -0.00031 0.00034 0.00748
Tc6 0.00019 0.00268 -0.00142
Tc7 0.00517 0.00109 0.01174
Tc8 0.00458 0.00164 0.00489
Gd1 -0.00029 -0.00203 -0.00097
Gd2 0.00067 0.00081 0.00117
Pt1 0.00228 -0.00174 -0.16080
Pt2 0.00357 0.00183 0.00570
Pt3 -0.00007 -0.00052 -0.00066
Pt4 -0.00294 -0.00108 0.00072
Pt5 -0.01615 0.00568 0.00459
Pt6 0.00014 0.00101 0.00000
Pt7 0.00238 -0.00106 0.00566
Pt8 -0.01898 0.00024 0.06029
Pt9 -0.01067 0.00172 0.00385
Pt10 0.00076 -0.00077 0.00084
Pt11 0.00080 0.00325 -0.00061
Pt12 0.00133 -0.00067 0.00083
Pt13 -0.00102 0.00280 -0.00051
Pt14 -0.00121 -0.00062 -0.00112
Pt15 0.01595 -0.00012 0.00005
Pt16 -0.00048 0.00142 0.00075
Pt17 -0.01224 0.00053 0.04338
Pt18 -0.00086 -0.00766 -0.00293
Pt19 -0.00058 0.00421 -0.00061
Pt20 0.01640 0.00180 0.00138
Pt21 -0.00102 -0.00379 0.00187
Pt22 0.00073 0.00203 0.00358
Pt23 0.00074 -0.00133 0.00135
Pt24 0.00076 -0.00302 -0.00017

Pt2 moved by -0.01459 0.00349 -0.00001; energy -362775.989417
Tc1 0.00014 -0.00231 -0.00112
Tc2 -0.00017 -0.00285 0.00046
Tc3 -0.00126 0.00067 -0.00009
Tc4 -0.00482 0.00262 0.01540
Tc5 0.00009 0.00031 -0.00019
Tc6 -0.00415 0.00293 0.00459
Tc7 0.00025 0.00113 -0.00026
Tc8 -0.02543 0.00316 0.02199
Gd1 -0.00580 -0.00224 -0.01654
Gd2 -0.00078 0.00082 0.00310
Pt1 -0.00175 -0.00187 -0.00220
Pt2 0.19375 -0.03867 0.00369
Pt3 -0.00036 -0.00031 -0.00128
Pt4 -0.05360 0.01071 -0.01589
Pt5 -0.00851 0.00566 0.00044
Pt6 0.00217 0.00787 0.01640
Pt7 -0.05427 0.01251 -0.01154
Pt8 -0.01269 0.00011 -0.02953
Pt9 0.00038 0.00205 -0.00054
Pt10 0.00090 -0.00091 0.00150
Pt11 -0.00047 0.00344 -0.00018
Pt12 -0.01299 -0.00093 0.01145
Pt13 -0.00218 0.00180 0.00114
Pt14 -0.00028 -0.00108 -0.00025
Pt15 0.00077 -0.00017 0.00226
Pt16 0.00022 0.00135 0.00056
Pt17 0.00112 0.00053 -0.00044
Pt18 0.00017 -0.00770 -0.00165
Pt19 -0.00059 0.00417 0.00022
Pt20 -0.00106 0.00414 0.00180
Pt21 -0.00848 -0.00454 -0.00011
Pt22 -0.00051 0.00206 0.00029
Pt23 0.00050 -0.00155 0.00002
Pt24 -0.00035 -0.00288 -0.00351

Pt2 moved by 0.01459 -0.00349 0.00001; energy -362775.989480
Tc1 -0.00012 -0.00185 0.00216
Tc2 -0.00023 -0.00333 -0.00039
Tc3 -0.00124 0.00047 -0.00031
Tc4 0.00468 -0.01029 -0.01524
Tc5 0.00256 0.00044 0.00006
Tc6 0.00467 0.00221 -0.00596
Tc7 0.00102 0.00094 -0.00080
Tc8 0.02254 0.00023 -0.01931
Gd1 0.00544 -0.00179 0.01629
Gd2 0.00187 0.00075 -0.00122
Pt1 0.00121 -0.00181 0.00315
Pt2 -0.19020 0.04187 -0.00565
Pt3 0.00065 -0.00078 0.00049
Pt4 0.05575 -0.01429 0.01656
Pt5 0.00841 0.00582 -0.00041
Pt6 -0.00279 -0.00618 -0.01521
Pt7 0.05253 -0.01316 0.01052
Pt8 0.01275 0.00069 0.03033
Pt9 -0.00071 0.00149 -0.00048
Pt10 0.00035 -0.00068 0.00027
Pt11 -0.00081 0.00323 0.00190
Pt12 0.01241 -0.00015 -0.01357
Pt13 0.00241 0.00381 -0.00067
Pt14 -0.00093 -0.00005 -0.00036
Pt15 -0.00011 -0.00003 -0.00257
Pt16 -0.00074 0.00156 -0.00009
Pt17 -0.00073 0.00048 -0.00093
Pt18 0.00044 -0.00767 0.00056
Pt19 0.00058 0.00415 -0.00002
Pt20 0.00021 -0.00066 -0.00088
Pt21 0.00829 -0.00310 0.00097
Pt22 -0.00061 0.00192 0.00033
Pt23 0.00043 -0.00108 -0.00057
Pt24 0.00001 -0.00316 0.00101

Pt2 moved by 0.00002 0.00000 -0.01500; energy -362775.989595
Tc1 -0.00083 -0.00207 -0.00256
Tc2 0.00024 -0.00314 0.00035
Tc3 -0.00151 0.00055 0.00127
Tc4 0.01658 -0.00405 -0.03135
Tc5 0.00084 0.00036 -0.00026
Tc6 0.00490 0.00255 -0.00543
Tc7 -0.00056 0.00109 0.00048
Tc8 0.01560 0.00161 -0.01706
Gd1 -0.02120 -0.00202 -0.02912
Gd2 0.00311 0.00080 -0.00111
Pt1 0.00192 -0.00183 -0.00519
Pt2 0.00527 0.00176 0.16955
Pt3 -0.00035 -0.00054 -0.00242
Pt4 -0.01450 -0.00102 0.00347
Pt5 0.00461 0.00570 -0.00210
Pt6 0.01504 0.00097 -0.02640
Pt7 -0.01489 -0.00112 -0.00059
Pt8 -0.02196 0.00046 -0.03506
Pt9 0.00017 0.00183 -0.00232
Pt10 0.00029 -0.00081 -0.00080
Pt11 -0.00074 0.00336 0.00073
Pt12 0.00657 -0.00061 -0.00849
Pt13 0.00025 0.00280 0.00095
Pt14 0.00005 -0.00064 0.00029
Pt15 0.00096 -0.00016 0.00324
Pt16 -0.00026 0.00137 0.00014
Pt17 0.00192 0.00045 0.00089
Pt18 -0.00072 -0.00765 -0.00046
Pt19 0.00014 0.00427 0.00067
Pt20 0.00142 0.00174 -0.00914
Pt21 0.00014 -0.00373 0.00071
Pt22 -0.00035 0.00198 -0.00059
Pt23 0.00018 -0.00135 0.00018
Pt24 -0.00233 -0.00291 -0.00248

Pt2 moved by -0.00002 0.00000 0.01500; energy -362775.989684
Tc1 0.00088 -0.00209 0.00361
Tc2 -0.00067 -0.00303 -0.00025
Tc3 -0.00101 0.00059 -0.00176
Tc4 -0.01743 -0.00407 0.03328
Tc5 0.00184 0.00039 0.00014
Tc6 -0.00452 0.00256 0.00414
Tc7 0.00182 0.00098 -0.00151
Tc8 -0.01756 0.00173 0.01888
Gd1 0.02009 -0.00202 0.02786
Gd2 -0.00212 0.00077 0.00302
Pt1 -0.00244 -0.00185 0.00626
Pt2 -0.00365 0.00184 -0.17167
Pt3 0.00062 -0.00056 0.00162
Pt4 0.01396 -0.00120 -0.00381
Pt5 -0.00469 0.00580 0.00215
Pt6 -0.01446 0.00095 0.02575
Pt7 0.01616 -0.00090 0.00036
Pt8 0.02356 0.00032 0.03694
Pt9 -0.00054 0.00170 0.00136
Pt10 0.00096 -0.00077 0.00255
Pt11 -0.00053 0.00331 0.00102
Pt12 -0.00764 -0.00057 0.00727
Pt13 0.00001 0.00282 -0.00044
Pt14 -0.00125 -0.00049 -0.00095
Pt15 -0.00019 -0.00004 -0.00353
Pt16 -0.00024 0.00154 0.00032
Pt17 -0.00152 0.00056 -0.00226
Pt18 0.00134 -0.00773 -0.00061
Pt19 -0.00017 0.00405 -0.00047
Pt20 -0.00231 0.00171 0.01028
Pt21 -0.00024 -0.00390 0.00000
Pt22 -0.00073 0.00201 0.00120
Pt23 0.00073 -0.00128 -0.00077
Pt24 0.00191 -0.00314 0.00001

Pt3 moved by -0.01459 0.00349 -0.00001; energy -362775.989613
Tc1 -0.00287 -0.00221 0.00002
Tc2 0.00043 -0.00210 -0.00428
Tc3 -0.00105 0.00029 0.00482
Tc4 -0.00053 -0.00411 0.00041
Tc5 -0.00090 0.00097 0.00293
Tc6 0.00000 0.00246 -0.00080
Tc7 -0.00078 0.00110 -0.00471
Tc8 -0.00049 0.00178 0.00092
Gd1 -0.00449 -0.00175 -0.01494
Gd2 -0.02723 0.00061 0.02058
Pt1 -0.00052 -0.00183 0.00065
Pt2 0.00033 0.00200 -0.00047
Pt3 0.16690 -0.04081 0.00635
Pt4 -0.00021 -0.00109 -0.00093
Pt5 -0.00030 0.00576 0.00027
Pt6 -0.00372 0.00123 0.00085
Pt7 0.00177 -0.00105 -0.00001
Pt8 0.00040 0.00029 -0.00050
Pt9 0.00028 0.00184 -0.00114
Pt10 -0.04676 0.01112 -0.01654
Pt11 0.00384 0.01265 0.01164
Pt12 -0.00067 -0.00047 0.00128
Pt13 0.00027 0.00219 -0.00015
Pt14 -0.00757 -0.00062 -0.00111
Pt15 0.00005 -0.00005 -0.00045
Pt16 -0.05575 0.01637 -0.01951
Pt17 0.00100 0.00037 -0.00049
Pt18 -0.00006 -0.00756 -0.00047
Pt19 -0.00195 0.00342 0.00069
Pt20 0.00013 0.00184 0.00057
Pt21 0.00034 -0.00413 -0.00028
Pt22 -0.00141 0.00221 -0.00316
Pt23 -0.01967 -0.00187 0.01302
Pt24 0.00119 0.00116 0.00492

Pt3 moved by 0.01459 -0.00349 0.00001; energy -362775.989653
Tc1 0.00286 -0.00197 0.00089
Tc2 -0.00085 -0.00413 0.00407
Tc3 -0.00156 0.00084 -0.00530
Tc4 0.00023 -0.00400 -0.00047
Tc5 0.00366 -0.00022 -0.00309
Tc6 0.00059 0.00266 -0.00066
Tc7 0.00197 0.00096 0.00353
Tc8 -0.00007 0.00157 0.00032
Gd1 0.00433 -0.00228 0.01540
Gd2 0.02695 0.00094 -0.01762
Pt1 -0.00003 -0.00186 0.00022
Pt2 0.00135 0.00160 0.00049
Pt3 -0.16661 0.03959 -0.00674
Pt4 -0.00025 -0.00113 0.00062
Pt5 0.00022 0.00574 -0.00032
Pt6 0.00355 0.00067 -0.00002
Pt7 -0.00060 -0.00096 -0.00048
Pt8 -0.00031 0.00051 0.00050
Pt9 -0.00060 0.00169 0.00026
Pt10 0.05047 -0.01410 0.01920
Pt11 -0.00517 -0.00623 -0.01004
Pt12 -0.00106 -0.00070 -0.00229
Pt13 0.00006 0.00343 0.00075
Pt14 0.00642 -0.00056 0.00049
Pt15 0.00067 -0.00015 0.00018
Pt16 0.05258 -0.01188 0.01898
Pt17 -0.00057 0.00065 -0.00085
Pt18 0.00067 -0.00780 -0.00061
Pt19 0.00195 0.00489 -0.00060
Pt20 -0.00102 0.00160 0.00046
Pt21 -0.00058 -0.00349 0.00095
Pt22 0.00022 0.00181 0.00376
Pt23 0.02202 -0.00067 -0.01456
Pt24 -0.00150 -0.00701 -0.00742

Pt3 moved by 0.00002 0.00000 -0.01500; energy -362775.989979
Tc1 -0.00021 -0.00213 -0.00487
Tc2 0.00160 -0.00301 -0.01213
Tc3 0.00191 0.00049 -0.00698
Tc4 0.00044 -0.00414 0.00044
Tc5 0.00327 0.00031 -0.00410
Tc6 0.00005 0.00258 -0.00073
Tc7 -0.00429 0.00098 -0.00520
Tc8 -0.00062 0.00171 0.00089
Gd1 -0.01314 -0.00199 -0.01971
Gd2 0.01936 0.00081 -0.00829
Pt1 -0.00048 -0.00171 0.00070
Pt2 -0.00001 0.00192 -0.00198
Pt3 0.00655 -0.00051 0.13222
Pt4 -0.00036 -0.00117 0.00037
Pt5 0.00015 0.00575 -0.00013
Pt6 -0.00063 0.00085 -0.00182
Pt7 -0.00015 -0.00101 -0.00182
Pt8 0.00093 0.00029 0.00044
Pt9 -0.00032 0.00180 -0.00165
Pt10 -0.01713 -0.00073 0.00407
Pt11 0.00141 0.00339 -0.04470
Pt12 0.00101 -0.00052 -0.00194
Pt13 -0.00027 0.00279 0.00228
Pt14 -0.00032 -0.00053 0.00123
Pt15 0.00052 -0.00007 0.00045
Pt16 -0.01930 0.00131 0.00337
Pt17 -0.00046 0.00050 0.00165
Pt18 0.00095 -0.00763 -0.00028
Pt19 0.00218 0.00413 0.00158
Pt20 -0.00099 0.00167 0.00034
Pt21 -0.00052 -0.00386 0.00143
Pt22 -0.00440 0.00201 -0.00107
Pt23 0.01838 -0.00133 -0.00760
Pt24 0.00490 -0.00294 -0.02649

Pt3 moved by -0.00002 0.00000 0.01500; energy -362775.989882
Tc1 0.00013 -0.00203 0.00553
Tc2 -0.00235 -0.00316 0.01119
Tc3 -0.00435 0.00066 0.00648
Tc4 -0.00070 -0.00397 -0.00046
Tc5 -0.00058 0.00044 0.00395
Tc6 0.00056 0.00254 -0.00076
Tc7 0.00542 0.00108 0.00395
Tc8 -0.00001 0.00164 0.00031
Gd1 0.01352 -0.00205 0.02085
Gd2 -0.01894 0.00076 0.01046
Pt1 -0.00010 -0.00197 0.00019
Pt2 0.00175 0.00169 0.00206
Pt3 -0.00634 -0.00057 -0.13158
Pt4 -0.00012 -0.00106 -0.00074
Pt5 -0.00024 0.00576 0.00005
Pt6 0.00042 0.00107 0.00264
Pt7 0.00128 -0.00100 0.00138
Pt8 -0.00084 0.00050 -0.00046
Pt9 0.00004 0.00173 0.00069
Pt10 0.01815 -0.00086 -0.00265
Pt11 -0.00201 0.00328 0.04373
Pt12 -0.00273 -0.00065 0.00095
Pt13 0.00064 0.00283 -0.00165
Pt14 -0.00081 -0.00061 -0.00187
Pt15 0.00019 -0.00014 -0.00072
Pt16 0.01885 0.00159 -0.00249
Pt17 0.00085 0.00050 -0.00302
Pt18 -0.00038 -0.00774 -0.00075
Pt19 -0.00227 0.00420 -0.00149
Pt20 0.00012 0.00177 0.00070
Pt21 0.00025 -0.00378 -0.00072
Pt22 0.00333 0.00198 0.00175
Pt23 -0.01698 -0.00130 0.00689
Pt24 -0.00574 -0.00311 0.02560

Pt4 moved by -0.01459 0.00349 -0.00001; energy -362775.989588
Tc1 0.00010 -0.00190 -0.00139
Tc2 0.00006 -0.00328 0.00052
Tc3 -0.00296 0.00034 -0.00136
Tc4 -0.02031 -0.00233 0.00658
Tc5 0.00315 0.00094 -0.00038
Tc6 -0.01053 0.00303 0.00230
Tc7 0.00125 0.00045 -0.00016
Tc8 -0.01525 0.00134 0.00049
Gd1 -0.00559 -0.00178 0.00058
Gd2 0.00149 0.00182 0.00382
Pt1 -0.00049 -0.00227 0.00312
Pt2 -0.05530 0.01491 -0.01444
Pt3 0.00015 -0.00058 -0.00050
Pt4 0.16925 -0.04439 0.00452
Pt5 -0.01120 0.00599 -0.01643
Pt6 -0.01067 0.00060 -0.02418
Pt7 -0.00365 -0.00211 0.00145
Pt8 0.00547 0.01625 0.01708
Pt9 0.00046 0.00149 -0.00118
Pt10 0.00107 -0.00095 0.00136
Pt11 -0.00094 0.00338 0.00173
Pt12 0.00106 0.00552 0.01459
Pt13 -0.01635 0.00363 0.01133
Pt14 -0.00062 -0.00042 -0.00056
Pt15 0.00126 -0.00005 -0.00156
Pt16 -0.00047 0.00123 -0.00007
Pt17 -0.00073 0.00074 -0.00002
Pt18 0.00022 -0.00736 0.00092
Pt19 -0.00064 0.00425 -0.00032
Pt20 0.00188 0.00190 0.00190
Pt21 -0.03035 0.00159 -0.00949
Pt22 -0.00072 0.00201 0.00095
Pt23 0.00058 -0.00133 0.00004
Pt24 -0.00070 -0.00268 -0.00122

Pt4 moved by 0.01459 -0.00349 0.00001; energy -362775.989633
Tc1 -0.00013 -0.00225 0.00236
Tc2 -0.00044 -0.00289 -0.00043
Tc3 0.00041 0.00080 0.00086
Tc4 0.01858 -0.00579 -0.00576
Tc5 -0.00048 -0.00018 0.00028
Tc6 0.01104 0.00206 -0.00350
Tc7 0.00008 0.00159 -0.00095
Tc8 0.01442 0.00202 0.00084
Gd1 0.00537 -0.00222 -0.00044
Gd2 -0.00055 -0.00027 -0.00174
Pt1 -0.00009 -0.00137 -0.00215
Pt2 0.05409 -0.00992 0.01342
Pt3 0.00013 -0.00052 -0.00030
Pt4 -0.16914 0.04157 -0.00474
Pt5 0.01175 0.00556 0.01736
Pt6 0.01054 0.00122 0.02426
Pt7 0.00476 0.00009 -0.00196
Pt8 -0.00491 -0.01516 -0.01708
Pt9 -0.00092 0.00204 0.00015
Pt10 0.00024 -0.00063 0.00048
Pt11 -0.00035 0.00329 0.00002
Pt12 -0.00299 -0.00698 -0.01608
Pt13 0.01786 0.00199 -0.01156
Pt14 -0.00062 -0.00072 -0.00013
Pt15 -0.00055 -0.00016 0.00129
Pt16 -0.00009 0.00168 0.00054
Pt17 0.00117 0.00028 -0.00131
Pt18 0.00037 -0.00800 -0.00195
Pt19 0.00062 0.00406 0.00052
Pt20 -0.00280 0.00155 -0.00081
Pt21 0.03220 -0.01003 0.01071
Pt22 -0.00042 0.00197 -0.00034
Pt23 0.00036 -0.00131 -0.00057
Pt24 0.00048 -0.00337 -0.00129

Pt4 moved by 0.00002 0.00000 -0.01500; energy -362775.989603
Tc1 0.00024 -0.00178 0.00051
Tc2 -0.00035 -0.00322 -0.00109
Tc3 -0.00124 0.00064 -0.00065
Tc4 0.01260 -0.00406 -0.00090
Tc5 0.00207 0.00043 -0.00051
Tc6 -0.00037 0.00258 -0.00622
Tc7 0.00094 0.00081 0.00079
Tc8 -0.00348 0.00170 0.00312
Gd1 -0.00314 -0.00198 -0.00481
Gd2 0.00263 0.00085 -0.00812
Pt1 0.00023 -0.00172 -0.00044
Pt2 -0.01584 0.00159 0.00378
Pt3 -0.00065 -0.00053 0.00016
Pt4 0.00443 -0.00106 0.17945
Pt5 -0.01458 0.00579 -0.02217
Pt6 -0.02246 0.00084 -0.04370
Pt7 -0.00047 -0.00093 -0.00084
Pt8 0.01332 0.00027 -0.06314
Pt9 -0.00157 0.00158 -0.00002
Pt10 0.00136 -0.00083 0.00398
Pt11 -0.00020 0.00331 0.00132
Pt12 0.02062 -0.00052 -0.02934
Pt13 0.00986 0.00284 -0.00647
Pt14 0.00060 -0.00051 -0.00192
Pt15 0.00014 -0.00013 -0.00359
Pt16 -0.00063 0.00141 0.00185
Pt17 0.00102 0.00056 -0.00172
Pt18 -0.00003 -0.00765 0.00117
Pt19 -0.00043 0.00418 0.00024
Pt20 0.00409 0.00172 -0.00276
Pt21 -0.00920 -0.00375 0.00416
Pt22 -0.00075 0.00196 0.00028
Pt23 0.00027 -0.00126 -0.00049
Pt24 0.00094 -0.00317 -0.00195

Pt4 moved by -0.00002 0.00000 0.01500; energy -362775.989541
Tc1 -0.00023 -0.00239 0.00045
Tc2 -0.00007 -0.00295 0.00123
Tc3 -0.00125 0.00050 0.00024
Tc4 -0.01345 -0.00404 0.00089
Tc5 0.00056 0.00032 0.00037
Tc6 0.00097 0.00253 0.00495
Tc7 0.00034 0.00127 -0.00182
Tc8 0.00283 0.00165 -0.00197
Gd1 0.00282 -0.00207 0.00488
Gd2 -0.00157 0.00073 0.00994
Pt1 -0.00082 -0.00197 0.00142
Pt2 0.01749 0.00202 -0.00349
Pt3 0.00094 -0.00057 -0.00094
Pt4 -0.00450 -0.00118 -0.17979
Pt5 0.01567 0.00571 0.02362
Pt6 0.02070 0.00108 0.04176
Pt7 0.00161 -0.00110 0.00036
Pt8 -0.01395 0.00052 0.06603
Pt9 0.00126 0.00195 -0.00095
Pt10 -0.00006 -0.00076 -0.00213
Pt11 -0.00110 0.00334 0.00039
Pt12 -0.02160 -0.00066 0.02632
Pt13 -0.00905 0.00278 0.00686
Pt14 -0.00183 -0.00061 0.00131
Pt15 0.00060 -0.00006 0.00335
Pt16 0.00007 0.00150 -0.00140
Pt17 -0.00062 0.00043 0.00033
Pt18 0.00062 -0.00773 -0.00227
Pt19 0.00046 0.00415 -0.00007
Pt20 -0.00499 0.00172 0.00387
Pt21 0.00907 -0.00388 -0.00344
Pt22 -0.00034 0.00202 0.00033
Pt23 0.00065 -0.00138 -0.00005
Pt24 -0.00123 -0.00288 -0.00059

Pt5 moved by -0.01459 0.00349 -0.00001; energy -362775.989394
Tc1 -0.00327 -0.00167 0.00115
Tc2 0.00119 -0.00325 -0.00022
Tc3 -0.00103 0.00097 0.00108
Tc4 -0.01483 -0.00414 -0.00153
Tc5 0.00230 0.00012 -0.00045
Tc6 -0.04278 0.00994 -0.00623
Tc7 0.00394 0.00034 -0.00131
Tc8 -0.04949 0.00396 0.02093
Gd1 -0.00008 -0.00212 -0.00020
Gd2 0.00059 0.00074 0.00131
Pt1 -0.03092 -0.00171 0.01703
Pt2 -0.00760 0.00179 0.00446
Pt3 -0.00011 -0.00052 -0.00021
Pt4 -0.01200 -0.00095 -0.01533
Pt5 0.20643 -0.03558 -0.01190
Pt6 0.00072 0.00101 0.00054
Pt7 0.00226 -0.00111 -0.00150
Pt8 -0.03438 0.00781 -0.00970
Pt9 -0.00046 0.00234 -0.00115
Pt10 0.00105 -0.00081 0.00143
Pt11 -0.00061 0.00327 0.00003
Pt12 -0.00185 -0.00088 -0.00167
Pt13 0.00095 0.00239 0.00327
Pt14 -0.00136 -0.00054 -0.00060
Pt15 0.00195 0.00941 0.01613
Pt16 0.00007 0.00141 -0.00019
Pt17 -0.00146 0.00036 0.00105
Pt18 -0.01202 -0.00829 -0.02324
Pt19 0.00009 0.00434 0.00103
Pt20 -0.01148 0.00305 -0.00013
Pt21 0.00525 0.01029 0.00782
Pt22 -0.00119 0.00235 0.00052
Pt23 0.00020 -0.00129 -0.00124
Pt24 -0.00006 -0.00305 -0.00097

Pt5 moved by 0.01459 -0.00349 0.00001; energy -362775.989264
Tc1 0.00319 -0.00248 -0.00010
Tc2 -0.00157 -0.00294 0.00034
Tc3 -0.00148 0.00018 -0.00151
Tc4 0.01490 -0.00406 0.00118
Tc5 0.00040 0.00065 0.00034
Tc6 0.04595 -0.00604 0.00551
Tc7 -0.00262 0.00173 0.00027
Tc8 0.05234 -0.00059 -0.02200
Gd1 -0.00013 -0.00193 0.00032
Gd2 0.00035 0.00083 0.00068
Pt1 0.02852 -0.00204 -0.01490
Pt2 0.00930 0.00182 -0.00459
Pt3 0.00040 -0.00059 -0.00060
Pt4 0.01098 -0.00132 0.01415
Pt5 -0.20920 0.04774 0.01265
Pt6 -0.00086 0.00090 0.00028
Pt7 -0.00118 -0.00092 0.00118
Pt8 0.03263 -0.00619 0.00925
Pt9 0.00018 0.00117 0.00012
Pt10 0.00030 -0.00077 0.00044
Pt11 -0.00068 0.00339 0.00170
Pt12 0.00020 -0.00029 0.00054
Pt13 -0.00062 0.00320 -0.00283
Pt14 0.00016 -0.00060 -0.00012
Pt15 -0.00094 -0.00938 -0.01624
Pt16 -0.00062 0.00151 0.00069
Pt17 0.00177 0.00065 -0.00243
Pt18 0.01285 -0.00699 0.02304
Pt19 -0.00010 0.00399 -0.00085
Pt20 0.01057 0.00033 0.00132
Pt21 -0.00547 -0.01825 -0.00706
Pt22 0.00010 0.00163 0.00006
Pt23 0.00069 -0.00135 0.00068
Pt24 -0.00029 -0.00300 -0.00153

Pt5 moved by 0.00002 0.00000 -0.01500; energy -362775.989317
Tc1 -0.00226 -0.00235 -0.00415
Tc2 0.00035 -0.00309 0.00215
Tc3 -0.00049 0.00067 -0.00019
Tc4 0.00189 -0.00407 -0.00230
Tc5 0.00106 0.00033 0.00050
Tc6 -0.01177 0.00262 -0.00193
Tc7 0.00467 0.00109 -0.00849
Tc8 0.02964 0.00154 -0.01238
Gd1 -0.00013 -0.00199 0.00077
Gd2 0.00051 0.00073 0.00150
Pt1 0.01381 -0.00191 -0.00420
Pt2 0.00126 0.00187 -0.00211
Pt3 0.00044 -0.00057 -0.00050
Pt4 -0.01813 -0.00106 -0.02374
Pt5 -0.01393 0.00574 0.20594
Pt6 0.00080 0.00092 0.00100
Pt7 0.00449 -0.00096 -0.00220
Pt8 -0.00864 0.00032 0.00825
Pt9 -0.00380 0.00179 -0.00404
Pt10 0.00091 -0.00082 0.00188
Pt11 -0.00032 0.00344 0.00054
Pt12 -0.00004 -0.00055 -0.00393
Pt13 0.00059 0.00286 -0.00006
Pt14 -0.00137 -0.00047 -0.00127
Pt15 0.00837 -0.00005 -0.03993
Pt16 -0.00023 0.00137 -0.00006
Pt17 -0.00019 0.00047 -0.00217
Pt18 -0.02411 -0.00755 -0.04503
Pt19 -0.00035 0.00402 0.00013
Pt20 -0.00275 0.00174 0.00122
Pt21 0.02105 -0.00389 -0.06174
Pt22 -0.00079 0.00207 -0.00123
Pt23 0.00003 -0.00131 -0.00100
Pt24 -0.00057 -0.00292 -0.00125

Pt5 moved by -0.00002 0.00000 0.01500; energy -362775.989417
Tc1 0.00233 -0.00182 0.00533
Tc2 -0.00077 -0.00308 -0.00208
Tc3 -0.00193 0.00048 -0.00016
Tc4 -0.00212 -0.00405 0.00220
Tc5 0.00164 0.00043 -0.00064
Tc6 0.01238 0.00250 0.00068
Tc7 -0.00352 0.00098 0.00760
Tc8 -0.02921 0.00181 0.01320
Gd1 -0.00012 -0.00205 -0.00065
Gd2 0.00042 0.00084 0.00047
Pt1 -0.01503 -0.00178 0.00535
Pt2 0.00033 0.00173 0.00215
Pt3 -0.00015 -0.00053 -0.00031
Pt4 0.01653 -0.00116 0.02205
Pt5 0.01202 0.00577 -0.20780
Pt6 -0.00099 0.00100 -0.00021
Pt7 -0.00335 -0.00104 0.00172
Pt8 0.00913 0.00047 -0.00811
Pt9 0.00359 0.00175 0.00315
Pt10 0.00045 -0.00076 -0.00006
Pt11 -0.00098 0.00323 0.00115
Pt12 -0.00169 -0.00062 0.00280
Pt13 -0.00019 0.00275 0.00054
Pt14 0.00017 -0.00066 0.00057
Pt15 -0.00829 -0.00015 0.04194
Pt16 -0.00031 0.00154 0.00056
Pt17 0.00051 0.00053 0.00076
Pt18 0.02674 -0.00783 0.04709
Pt19 0.00034 0.00430 0.00003
Pt20 0.00164 0.00170 -0.00017
Pt21 -0.02036 -0.00375 0.05980
Pt22 -0.00027 0.00192 0.00181
Pt23 0.00085 -0.00134 0.00050
Pt24 0.00021 -0.00313 -0.00126

Pt6 moved by -0.01459 0.00349 -0.00001; energy -362775.989784
Tc1 -0.00061 -0.00178 0.00075
Tc2 0.00094 -0.00319 0.00001
Tc3 -0.00150 0.00018 -0.00069
Tc4 0.00319 -0.00471 0.00132
Tc5 0.00149 0.00058 0.00044
Tc6 -0.00016 0.00243 -0.00058
Tc7 0.00031 0.00123 -0.00006
Tc8 -0.00265 0.00248 0.00090
Gd1 -0.04337 0.00814 -0.01646
Gd2 -0.03313 -0.00035 0.03021
Pt1 -0.00033 -0.00181 0.00022
Pt2 0.00336 0.00897 0.01458
Pt3 -0.00342 -0.00006 -0.00088
Pt4 -0.01073 -0.00142 -0.02078
Pt5 0.00077 0.00577 0.00089
Pt6 0.15197 -0.02373 -0.00141
Pt7 -0.01434 -0.00120 0.00771
Pt8 -0.00119 0.00060 -0.00113
Pt9 0.00057 0.00169 -0.00097
Pt10 0.00005 -0.00129 0.00084
Pt11 0.00014 0.00328 0.00283
Pt12 -0.03922 0.00747 -0.01397
Pt13 -0.00623 0.00251 -0.00006
Pt14 0.00497 0.00074 0.00079
Pt15 0.00049 -0.00011 -0.00025
Pt16 -0.00136 0.00157 0.00108
Pt17 -0.00027 0.00060 -0.00140
Pt18 -0.00014 -0.00774 -0.00061
Pt19 0.00060 0.00334 0.00023
Pt20 -0.00053 0.00177 0.00061
Pt21 0.00107 -0.00420 -0.00175
Pt22 -0.00019 0.00189 -0.00069
Pt23 0.00057 -0.00122 0.00138
Pt24 -0.01112 -0.00246 -0.00309

Pt6 moved by 0.01459 -0.00349 0.00001; energy -362775.989747
Tc1 0.00062 -0.00237 0.00027
Tc2 -0.00135 -0.00300 0.00006
Tc3 -0.00103 0.00095 0.00018
Tc4 -0.00338 -0.00342 -0.00139
Tc5 0.00115 0.00020 -0.00060
Tc6 0.00075 0.00269 -0.00086
Tc7 0.00097 0.00083 -0.00101
Tc8 0.00192 0.00087 0.00031
Gd1 0.04133 -0.01124 0.01591
Gd2 0.03557 0.00202 -0.02964
Pt1 -0.00020 -0.00189 0.00061
Pt2 -0.00163 -0.00517 -0.01407
Pt3 0.00375 -0.00105 0.00009
Pt4 0.01049 -0.00077 0.02119
Pt5 -0.00078 0.00575 -0.00088
Pt6 -0.15272 0.02576 0.00155
Pt7 0.01454 -0.00090 -0.00739
Pt8 0.00132 0.00021 0.00116
Pt9 -0.00088 0.00184 0.00000
Pt10 0.00127 -0.00030 0.00078
Pt11 -0.00147 0.00338 -0.00108
Pt12 0.03926 -0.00991 0.01386
Pt13 0.00654 0.00308 0.00066
Pt14 -0.00633 -0.00187 -0.00146
Pt15 0.00021 -0.00009 0.00001
Pt16 0.00078 0.00134 -0.00060
Pt17 0.00061 0.00039 0.00005
Pt18 0.00074 -0.00764 -0.00048
Pt19 -0.00056 0.00499 -0.00011
Pt20 -0.00037 0.00170 0.00041
Pt21 -0.00133 -0.00345 0.00259
Pt22 -0.00087 0.00207 0.00127
Pt23 0.00028 -0.00141 -0.00195
Pt24 0.01081 -0.00360 0.00053

Pt6 moved by 0.00002 0.00000 -0.01500; energy -362775.990347
Tc1 -0.00035 -0.00193 0.00165
Tc2 0.00001 -0.00317 -0.00027
Tc3 -0.00265 0.00064 -0.00173
Tc4 0.00105 -0.00404 -0.00935
Tc5 0.00256 0.00027 0.00058
Tc6 -0.00045 0.00256 -0.00014
Tc7 0.00130 0.00107 -0.00151
Tc8 0.00193 0.00163 -0.00192
Gd1 -0.01879 -0.00203 0.00552
Gd2 0.03326 0.00075 -0.01590
Pt1 -0.00059 -0.00178 0.00082
Pt2 0.01675 0.00172 -0.02527
Pt3 0.00059 -0.00054 -0.00261
Pt4 -0.02431 -0.00113 -0.04144
Pt5 0.00012 0.00581 0.00055
Pt6 -0.00217 0.00115 0.07780
Pt7 0.00953 -0.00087 0.00107
Pt8 0.00147 0.00035 0.00014
Pt9 -0.00037 0.00159 -0.00012
Pt10 -0.00300 -0.00094 -0.00095
Pt11 0.00043 0.00333 0.00328
Pt12 -0.01301 -0.00072 0.01547
Pt13 -0.00177 0.00280 0.00233
Pt14 0.00312 -0.00042 -0.00345
Pt15 0.00022 -0.00019 0.00023
Pt16 0.00016 0.00143 0.00043
Pt17 0.00043 0.00055 -0.00019
Pt18 0.00015 -0.00764 -0.00020
Pt19 -0.00020 0.00424 -0.00055
Pt20 0.00086 0.00174 -0.00071
Pt21 -0.00415 -0.00385 -0.00175
Pt22 -0.00101 0.00201 -0.00048
Pt23 0.00069 -0.00135 0.00000
Pt24 -0.00181 -0.00305 -0.00137

Pt6 moved by -0.00002 0.00000 0.01500; energy -362775.990303
Tc1 0.00036 -0.00223 -0.00067
Tc2 -0.00040 -0.00302 0.00031
Tc3 0.00013 0.00050 0.00130
Tc4 -0.00131 -0.00408 0.00943
Tc5 0.00009 0.00049 -0.00072
Tc6 0.00110 0.00256 -0.00129
Tc7 -0.00006 0.00100 0.00040
Tc8 -0.00269 0.00171 0.00320
Gd1 0.01852 -0.00201 -0.00495
Gd2 -0.03144 0.00083 0.01776
Pt1 0.00005 -0.00191 0.00002
Pt2 -0.01575 0.00188 0.02687
Pt3 -0.00033 -0.00055 0.00185
Pt4 0.02546 -0.00109 0.04402
Pt5 -0.00018 0.00570 -0.00066
Pt6 0.00122 0.00077 -0.08061
Pt7 -0.00873 -0.00115 -0.00147
Pt8 -0.00136 0.00044 -0.00009
Pt9 0.00003 0.00194 -0.00086
Pt10 0.00416 -0.00065 0.00261
Pt11 -0.00169 0.00333 -0.00158
Pt12 0.01086 -0.00045 -0.01684
Pt13 0.00206 0.00282 -0.00181
Pt14 -0.00425 -0.00071 0.00174
Pt15 0.00052 0.00000 -0.00045
Pt16 -0.00067 0.00149 0.00008
Pt17 -0.00004 0.00045 -0.00116
Pt18 0.00043 -0.00774 -0.00088
Pt19 0.00026 0.00408 0.00073
Pt20 -0.00180 0.00170 0.00180
Pt21 0.00395 -0.00379 0.00255
Pt22 -0.00009 0.00197 0.00108
Pt23 0.00016 -0.00129 -0.00056
Pt24 0.00143 -0.00300 -0.00115

Pt7 moved by -0.01459 0.00349 -0.00001; energy -362775.989311
Tc1 0.00058 -0.00238 0.00066
Tc2 -0.00069 -0.00300 -0.00002
Tc3 -0.00145 0.00084 -0.00110
Tc4 -0.02027 -0.00324 -0.03398
Tc5 0.00249 0.00021 -0.00012
Tc6 -0.00109 0.00526 0.00267
Tc7 -0.00047 0.00088 -0.00096
Tc8 0.00378 0.00591 0.00840
Gd1 0.00373 0.00426 0.01049
Gd2 -0.00317 0.00099 0.00124
Pt1 -0.00147 -0.00178 -0.00145
Pt2 -0.05117 0.01392 -0.01472
Pt3 0.00130 -0.00067 -0.00109
Pt4 -0.00437 -0.00212 -0.00112
Pt5 0.00169 0.00573 0.00384
Pt6 -0.01417 0.00068 0.00889
Pt7 0.21553 -0.04389 0.00903
Pt8 -0.00080 0.00076 -0.00140
Pt9 0.00022 0.00183 -0.00016
Pt10 0.00047 -0.00023 0.00233
Pt11 -0.00074 0.00338 0.00142
Pt12 -0.00691 -0.00128 -0.00103
Pt13 -0.05944 0.01943 -0.01649
Pt14 -0.00151 -0.00053 -0.00035
Pt15 -0.00004 -0.00009 -0.00054
Pt16 0.00002 0.00157 0.00215
Pt17 -0.00060 0.00042 -0.00089
Pt18 0.00121 -0.00756 -0.00062
Pt19 -0.00012 0.00404 -0.00040
Pt20 -0.00343 0.00230 0.00043
Pt21 -0.05557 -0.00361 0.03476
Pt22 -0.00021 0.00193 0.00015
Pt23 0.00037 -0.00145 -0.00004
Pt24 -0.00372 -0.00250 -0.00998

Pt7 moved by 0.01459 -0.00349 0.00001; energy -362775.989259
Tc1 -0.00063 -0.00179 0.00027
Tc2 0.00032 -0.00316 0.00015
Tc3 -0.00107 0.00030 0.00070
Tc4 0.02032 -0.00495 0.03510
Tc5 0.00017 0.00057 -0.00006
Tc6 0.00166 -0.00011 -0.00396
Tc7 0.00177 0.00118 -0.00013
Tc8 -0.00443 -0.00240 -0.00749
Gd1 -0.00411 -0.00849 -0.01039
Gd2 0.00417 0.00060 0.00063
Pt1 0.00084 -0.00191 0.00218
Pt2 0.05561 -0.01176 0.01555
Pt3 -0.00104 -0.00042 0.00031
Pt4 0.00400 -0.00006 0.00095
Pt5 -0.00178 0.00579 -0.00377
Pt6 0.01479 0.00131 -0.00878
Pt7 -0.21197 0.04177 -0.01158
Pt8 0.00094 0.00000 0.00154
Pt9 -0.00052 0.00170 -0.00079
Pt10 0.00088 -0.00136 -0.00050
Pt11 -0.00053 0.00327 0.00035
Pt12 0.00528 0.00008 -0.00010
Pt13 0.05689 -0.01217 0.01610
Pt14 0.00032 -0.00059 -0.00032
Pt15 0.00076 -0.00010 0.00032
Pt16 -0.00057 0.00134 -0.00170
Pt17 0.00099 0.00059 -0.00040
Pt18 -0.00057 -0.00782 -0.00049
Pt19 0.00012 0.00428 0.00057
Pt20 0.00247 0.00115 0.00059
Pt21 0.05202 -0.00412 -0.03195
Pt22 -0.00092 0.00204 0.00044
Pt23 0.00051 -0.00119 -0.00052
Pt24 0.00331 -0.00356 0.00719

Pt7 moved by 0.00002 0.00000 -0.01500; energy -362775.989693
Tc1 0.00012 -0.00205 0.00219
Tc2 0.00012 -0.00302 -0.00034
Tc3 -0.00095 0.00059 -0.00111
Tc4 -0.01763 -0.00405 -0.05052
Tc5 0.00121 0.00038 -0.00026
Tc6 0.00672 0.00259 -0.01544
Tc7 -0.00126 0.00098 -0.00078
Tc8 -0.00814 0.00163 -0.03077
Gd1 0.01128 -0.00200 -0.03059
Gd2 -0.00136 0.00077 -0.00084
Pt1 -0.00403 -0.00181 -0.00541
Pt2 -0.01045 0.00178 -0.00050
Pt3 0.00039 -0.00057 -0.00203
Pt4 0.00157 -0.00110 -0.00073
Pt5 -0.00145 0.00570 -0.00199
Pt6 0.00791 0.00094 0.00160
Pt7 0.01031 -0.00106 0.16755
Pt8 -0.00276 0.00050 -0.00019
Pt9 -0.00050 0.00159 0.00029
Pt10 0.00062 -0.00083 -0.00505
Pt11 -0.00077 0.00332 0.00092
Pt12 -0.00315 -0.00058 0.00017
Pt13 -0.01936 0.00277 0.00132
Pt14 0.00039 -0.00059 -0.00119
Pt15 0.00095 -0.00008 0.00030
Pt16 0.00084 0.00150 0.00367
Pt17 0.00061 0.00056 -0.00032
Pt18 0.00026 -0.00759 -0.00122
Pt19 -0.00011 0.00413 0.00074
Pt20 -0.00204 0.00171 -0.00138
Pt21 0.03160 -0.00379 -0.01559
Pt22 0.00004 0.00201 0.00018
Pt23 0.00029 -0.00137 0.00065
Pt24 -0.00128 -0.00297 -0.01333

Pt7 moved by -0.00002 0.00000 0.01500; energy -362775.989594
Tc1 -0.00014 -0.00212 -0.00122
Tc2 -0.00050 -0.00316 0.00043
Tc3 -0.00153 0.00055 0.00069
Tc4 0.01938 -0.00407 0.05388
Tc5 0.00142 0.00038 0.00012
Tc6 -0.00630 0.00252 0.01463
Tc7 0.00254 0.00110 -0.00031
Tc8 0.00747 0.00172 0.03402
Gd1 -0.01121 -0.00204 0.02965
Gd2 0.00225 0.00080 0.00279
Pt1 0.00357 -0.00188 0.00645
Pt2 0.01211 0.00183 0.00045
Pt3 -0.00009 -0.00053 0.00116
Pt4 -0.00196 -0.00112 0.00046
Pt5 0.00133 0.00580 0.00194
Pt6 -0.00762 0.00098 -0.00093
Pt7 -0.01020 -0.00095 -0.17262
Pt8 0.00274 0.00028 0.00009
Pt9 0.00024 0.00195 -0.00125
Pt10 0.00072 -0.00075 0.00674
Pt11 -0.00051 0.00334 0.00083
Pt12 0.00146 -0.00060 -0.00128
Pt13 0.01968 0.00284 -0.00046
Pt14 -0.00160 -0.00055 0.00050
Pt15 -0.00024 -0.00013 -0.00061
Pt16 -0.00137 0.00142 -0.00313
Pt17 -0.00023 0.00044 -0.00106
Pt18 0.00034 -0.00778 0.00014
Pt19 0.00012 0.00419 -0.00059
Pt20 0.00115 0.00173 0.00267
Pt21 -0.03296 -0.00385 0.01669
Pt22 -0.00116 0.00197 0.00040
Pt23 0.00059 -0.00127 -0.00118
Pt24 0.00048 -0.00307 0.00989

Pt8 moved by -0.01459 0.00349 -0.00001; energy -362775.989663
Tc1 0.00151 -0.00204 0.00000
Tc2 -0.00089 -0.00294 0.00027
Tc3 -0.00039 0.00052 -0.00009
Tc4 -0.01641 -0.00478 -0.00170
Tc5 0.00100 0.00064 0.00096
Tc6 -0.01131 0.00271 -0.00486
Tc7 -0.00304 0.00142 -0.00154
Tc8 -0.01678 0.00380 -0.00389
Gd1 -0.00129 -0.00212 -0.00200
Gd2 0.00086 0.00101 0.00074
Pt1 0.00540 0.01427 0.01952
Pt2 -0.01191 0.00165 -0.02259
Pt3 0.00050 -0.00063 0.00048
Pt4 0.00474 0.01428 0.01306
Pt5 -0.03256 0.01232 -0.00837
Pt6 -0.00135 0.00115 0.00178
Pt7 -0.00037 -0.00067 -0.00294
Pt8 0.16493 -0.03970 -0.01054
Pt9 -0.00223 0.00221 0.00085
Pt10 0.00053 -0.00085 0.00045
Pt11 -0.00062 0.00329 0.00007
Pt12 0.00111 -0.00124 0.00055
Pt13 -0.00115 0.00262 0.00258
Pt14 -0.00036 -0.00064 -0.00020
Pt15 -0.00648 -0.00006 -0.02036
Pt16 -0.00001 0.00145 0.00001
Pt17 0.00345 -0.00092 -0.00087
Pt18 0.00131 -0.00798 -0.00248
Pt19 -0.00075 0.00398 0.00032
Pt20 -0.04606 0.00268 0.02047
Pt21 -0.03264 -0.00333 0.02010
Pt22 0.00058 0.00201 0.00185
Pt23 0.00034 -0.00117 -0.00084
Pt24 0.00034 -0.00294 -0.00082

Pt8 moved by 0.01459 -0.00349 0.00001; energy -362775.989637
Tc1 -0.00146 -0.00211 0.00104
Tc2 0.00052 -0.00324 -0.00016
Tc3 -0.00218 0.00064 -0.00036
Tc4 0.01467 -0.00299 0.00122
Tc5 0.00177 0.00014 -0.00108
Tc6 0.01153 0.00244 0.00347
Tc7 0.00423 0.00062 0.00052
Tc8 0.01593 -0.00037 0.00492
Gd1 0.00100 -0.00192 0.00211
Gd2 0.00010 0.00056 0.00119
Pt1 -0.00590 -0.01757 -0.01838
Pt2 0.01346 0.00195 0.02176
Pt3 -0.00023 -0.00047 -0.00129
Pt4 -0.00558 -0.01688 -0.01343
Pt5 0.03444 -0.00170 0.00895
Pt6 0.00116 0.00076 -0.00099
Pt7 0.00139 -0.00134 0.00246
Pt8 -0.16402 0.04089 0.01015
Pt9 0.00184 0.00133 -0.00186
Pt10 0.00083 -0.00074 0.00140
Pt11 -0.00065 0.00337 0.00171
Pt12 -0.00266 0.00004 -0.00154
Pt13 0.00150 0.00297 -0.00206
Pt14 -0.00085 -0.00048 -0.00052
Pt15 0.00752 -0.00011 0.02080
Pt16 -0.00053 0.00147 0.00047
Pt17 -0.00309 0.00193 -0.00059
Pt18 -0.00067 -0.00739 0.00138
Pt19 0.00071 0.00435 -0.00017
Pt20 0.04258 0.00071 -0.01764
Pt21 0.03442 -0.00424 -0.02083
Pt22 -0.00164 0.00196 -0.00125
Pt23 0.00054 -0.00148 0.00029
Pt24 -0.00067 -0.00312 -0.00171

Pt8 moved by 0.00002 0.00000 -0.01500; energy -362775.989206
Tc1 -0.00148 -0.00215 0.00058
Tc2 0.00018 -0.00302 0.00078
Tc3 -0.00307 0.00050 0.00046
Tc4 -0.00624 -0.00397 -0.00165
Tc5 0.00213 0.00043 -0.00297
Tc6 0.00134 0.00266 -0.00063
Tc7 0.00175 0.00107 -0.00630
Tc8 -0.00137 0.00156 0.00233
Gd1 -0.00186 -0.00203 -0.00365
Gd2 0.00062 0.00077 0.00035
Pt1 0.01466 -0.00203 -0.05984
Pt2 -0.03086 0.00179 -0.03711
Pt3 -0.00037 -0.00055 0.00005
Pt4 0.01768 -0.00119 -0.06622
Pt5 -0.00995 0.00568 0.00802
Pt6 -0.00124 0.00102 0.00051
Pt7 -0.00098 -0.00103 -0.00041
Pt8 -0.01029 0.00062 0.23178
Pt9 0.00241 0.00182 -0.00162
Pt10 0.00113 -0.00080 0.00095
Pt11 -0.00093 0.00341 -0.00012
Pt12 -0.00063 -0.00063 -0.00318
Pt13 0.00102 0.00285 -0.00329
Pt14 -0.00010 -0.00061 0.00057
Pt15 -0.01605 -0.00008 -0.03057
Pt16 -0.00055 0.00139 0.00007
Pt17 -0.00029 0.00043 -0.00383
Pt18 -0.00248 -0.00771 0.00004
Pt19 -0.00032 0.00426 0.00017
Pt20 0.02698 0.00173 -0.01247
Pt21 0.01955 -0.00379 -0.01166
Pt22 -0.00014 0.00192 0.00094
Pt23 0.00048 -0.00133 -0.00042
Pt24 -0.00078 -0.00299 -0.00167

Pt8 moved by -0.00002 0.00000 0.01500; energy -362775.989162
Tc1 0.00149 -0.00201 0.00041
Tc2 -0.00055 -0.00315 -0.00064
Tc3 0.00054 0.00064 -0.00091
Tc4 0.00606 -0.00416 0.00128
Tc5 0.00057 0.00033 0.00284
Tc6 -0.00074 0.00245 -0.00062
Tc7 -0.00049 0.00101 0.00533
Tc8 0.00078 0.00179 -0.00114
Gd1 0.00156 -0.00202 0.00374
Gd2 0.00031 0.00080 0.00163
Pt1 -0.01623 -0.00165 0.06356
Pt2 0.03065 0.00182 0.03490
Pt3 0.00066 -0.00055 -0.00084
Pt4 -0.01750 -0.00103 0.06294
Pt5 0.00950 0.00583 -0.00834
Pt6 0.00109 0.00090 0.00029
Pt7 0.00205 -0.00099 -0.00014
Pt8 0.01151 0.00017 -0.23102
Pt9 -0.00279 0.00172 0.00061
Pt10 0.00018 -0.00078 0.00091
Pt11 -0.00034 0.00325 0.00190
Pt12 -0.00095 -0.00055 0.00198
Pt13 -0.00063 0.00276 0.00383
Pt14 -0.00111 -0.00052 -0.00122
Pt15 0.01820 -0.00012 0.03232
Pt16 0.00000 0.00152 0.00041
Pt17 0.00065 0.00057 0.00254
Pt18 0.00307 -0.00766 -0.00106
Pt19 0.00029 0.00406 0.00002
Pt20 -0.02887 0.00172 0.01390
Pt21 -0.01895 -0.00385 0.01197
Pt22 -0.00092 0.00206 -0.00038
Pt23 0.00043 -0.00131 -0.00014
Pt24 0.00047 -0.00305 -0.00086

Pt9 moved by -0.01459 0.00349 -0.00001; energy -362775.989522
Tc1 -0.02216 -0.00078 0.01383
Tc2 -0.00542 -0.00303 0.00134
Tc3 0.00210 0.01078 0.00802
Tc4 0.00019 -0.00487 0.00158
Tc5 -0.01910 0.00104 -0.03646
Tc6 -0.00109 0.00320 -0.00014
Tc7 -0.01415 0.00075 0.00307
Tc8 -0.00185 0.00188 -0.00058
Gd1 -0.00016 -0.00192 -0.00017
Gd2 0.00062 0.00086 0.00142
Pt1 -0.01424 -0.00176 0.01013
Pt2 0.00136 0.00203 0.00034
Pt3 0.00056 -0.00058 -0.00057
Pt4 0.00048 -0.00115 -0.00151
Pt5 -0.00036 0.00627 -0.00358
Pt6 0.00062 0.00086 0.00024
Pt7 0.00093 -0.00093 -0.00051
Pt8 -0.00198 0.00073 0.00248
Pt9 0.17911 -0.04596 0.01725
Pt10 0.00081 -0.00072 0.00148
Pt11 -0.00106 0.00624 0.00483
Pt12 -0.00139 -0.00065 -0.00194
Pt13 -0.00035 0.00263 0.00157
Pt14 -0.00061 -0.00064 -0.00119
Pt15 -0.00580 -0.00105 -0.00324
Pt16 0.00009 0.00129 -0.00051
Pt17 -0.02366 0.00710 -0.01695
Pt18 -0.06265 0.00982 -0.01631
Pt19 -0.00161 0.00409 -0.00292
Pt20 0.00699 0.00925 0.01939
Pt21 -0.00365 -0.00384 -0.00096
Pt22 -0.00941 0.00243 0.00262
Pt23 -0.00268 -0.00070 -0.00033
Pt24 -0.00049 -0.00267 -0.00173

Pt9 moved by 0.01459 -0.00349 0.00001; energy -362775.989563
Tc1 0.02019 -0.00352 -0.01153
Tc2 0.00499 -0.00314 -0.00144
Tc3 -0.00470 -0.00918 -0.00847
Tc4 -0.00035 -0.00329 -0.00181
Tc5 0.02201 -0.00031 0.03721
Tc6 0.00118 0.00201 -0.00169
Tc7 0.01551 0.00138 -0.00391
Tc8 0.00121 0.00143 0.00171
Gd1 -0.00011 -0.00212 0.00032
Gd2 0.00033 0.00070 0.00054
Pt1 0.01463 -0.00190 -0.00974
Pt2 0.00031 0.00160 -0.00032
Pt3 -0.00028 -0.00051 -0.00021
Pt4 -0.00102 -0.00108 0.00116
Pt5 0.00032 0.00527 0.00362
Pt6 -0.00082 0.00105 0.00054
Pt7 0.00019 -0.00107 0.00013
Pt8 0.00215 0.00007 -0.00255
Pt9 -0.17640 0.04807 -0.01975
Pt10 0.00055 -0.00088 0.00036
Pt11 -0.00024 0.00044 -0.00315
Pt12 -0.00027 -0.00053 0.00090
Pt13 0.00070 0.00298 -0.00103
Pt14 -0.00055 -0.00049 0.00052
Pt15 0.00619 0.00090 0.00285
Pt16 -0.00066 0.00161 0.00103
Pt17 0.02621 -0.00696 0.01632
Pt18 0.05994 -0.02328 0.01417
Pt19 0.00153 0.00426 0.00302
Pt20 -0.00835 -0.00588 -0.01770
Pt21 0.00361 -0.00382 0.00170
Pt22 0.00824 0.00152 -0.00181
Pt23 0.00362 -0.00195 -0.00022
Pt24 0.00015 -0.00338 -0.00078

Pt9 moved by 0.00002 0.00000 -0.01500; energy -362775.989375
Tc1 0.01049 -0.00217 -0.00865
Tc2 0.00442 -0.00315 -0.00356
Tc3 0.00615 0.00053 -0.04741
Tc4 0.00427 -0.00406 -0.00787
Tc5 -0.02931 0.00045 -0.04847
Tc6 0.00441 0.00261 -0.01005
Tc7 0.00040 0.00122 -0.00094
Tc8 -0.00265 0.00161 -0.01135
Gd1 0.00052 -0.00207 -0.00021
Gd2 0.00028 0.00081 0.00144
Pt1 0.01306 -0.00193 -0.00390
Pt2 0.00085 0.00187 -0.00185
Pt3 -0.00057 -0.00057 -0.00156
Pt4 -0.00095 -0.00106 0.00028
Pt5 -0.00064 0.00576 -0.00360
Pt6 -0.00056 0.00105 0.00077
Pt7 0.00090 -0.00093 0.00055
Pt8 0.00143 0.00033 -0.00115
Pt9 0.01763 0.00188 0.20135
Pt10 0.00067 -0.00080 0.00239
Pt11 0.00173 0.00336 -0.01023
Pt12 -0.00075 -0.00067 -0.00246
Pt13 0.00027 0.00269 0.00197
Pt14 -0.00097 -0.00058 0.00012
Pt15 0.00032 -0.00008 0.00363
Pt16 -0.00136 0.00129 0.00059
Pt17 -0.00457 0.00028 -0.00152
Pt18 -0.02220 -0.00758 0.00171
Pt19 -0.00184 0.00424 -0.00455
Pt20 0.00100 0.00177 -0.03166
Pt21 -0.00504 -0.00382 -0.00515
Pt22 0.00106 0.00188 -0.00153
Pt23 0.00179 -0.00131 -0.00576
Pt24 -0.00022 -0.00284 -0.00139

Pt9 moved by -0.00002 0.00000 0.01500; energy -362775.989411
Tc1 -0.01157 -0.00197 0.01005
Tc2 -0.00483 -0.00302 0.00355
Tc3 -0.00931 0.00058 0.04972
Tc4 -0.00447 -0.00406 0.00766
Tc5 0.03472 0.00031 0.05168
Tc6 -0.00450 0.00251 0.00699
Tc7 0.00092 0.00083 0.00010
Tc8 0.00186 0.00175 0.01221
Gd1 -0.00079 -0.00197 0.00036
Gd2 0.00065 0.00076 0.00050
Pt1 -0.01306 -0.00176 0.00472
Pt2 0.00088 0.00174 0.00183
Pt3 0.00087 -0.00053 0.00078
Pt4 0.00039 -0.00116 -0.00065
Pt5 0.00066 0.00574 0.00358
Pt6 0.00040 0.00087 0.00004
Pt7 0.00021 -0.00109 -0.00098
Pt8 -0.00132 0.00046 0.00109
Pt9 -0.01981 0.00166 -0.20612
Pt10 0.00063 -0.00079 -0.00055
Pt11 -0.00315 0.00330 0.01228
Pt12 -0.00088 -0.00051 0.00137
Pt13 0.00007 0.00293 -0.00141
Pt14 -0.00020 -0.00055 -0.00076
Pt15 0.00025 -0.00012 -0.00400
Pt16 0.00081 0.00164 -0.00011
Pt17 0.00496 0.00072 0.00003
Pt18 0.02324 -0.00778 -0.00222
Pt19 0.00186 0.00409 0.00486
Pt20 -0.00131 0.00168 0.03120
Pt21 0.00480 -0.00381 0.00584
Pt22 -0.00208 0.00210 0.00211
Pt23 -0.00079 -0.00133 0.00541
Pt24 -0.00012 -0.00320 -0.00114

Pt10 moved by -0.01459 0.00349 -0.00001; energy -362775.989717
Tc1 0.00010 -0.00240 -0.00070
Tc2 -0.00500 -0.00248 0.00006
Tc3 -0.00260 0.00066 0.00111
Tc4 0.00065 -0.00399 -0.00057
Tc5 0.00350 0.00052 0.00272
Tc6 -0.00026 0.00258 0.00087
Tc7 0.00178 0.00097 -0.00045
Tc8 -0.00096 0.00156 0.00041
Gd1 0.00641 0.00557 0.00795
Gd2 -0.01072 0.00237 -0.00206
Pt1 -0.00057 -0.00195 0.00036
Pt2 0.00112 0.00177 -0.00033
Pt3 -0.04966 0.01263 -0.01798
Pt4 0.00019 -0.00136 0.00059
Pt5 0.00035 0.00575 0.00020
Pt6 -0.00066 0.00064 -0.00293
Pt7 0.00034 -0.00055 -0.00030
Pt8 -0.00010 0.00033 0.00047
Pt9 -0.00001 0.00194 -0.00046
Pt10 0.15447 -0.03852 -0.00751
Pt11 -0.00707 0.00285 -0.01336
Pt12 0.00106 -0.00044 -0.00324
Pt13 -0.00083 0.00297 0.00279
Pt14 -0.04938 0.00961 -0.00319
Pt15 0.00041 -0.00008 -0.00111
Pt16 -0.00679 0.00086 -0.00250
Pt17 0.00118 0.00078 -0.00107
Pt18 -0.00032 -0.00790 -0.00172
Pt19 -0.01925 0.00411 0.00790
Pt20 -0.00079 0.00188 0.00061
Pt21 -0.00012 -0.00357 -0.00093
Pt22 -0.00180 0.00213 0.00285
Pt23 0.00790 0.00354 0.00891
Pt24 -0.02260 -0.00280 0.02260

Pt10 moved by 0.01459 -0.00349 0.00001; energy -362775.989750
Tc1 -0.00010 -0.00180 0.00173
Tc2 0.00463 -0.00365 -0.00013
Tc3 0.00011 0.00048 -0.00150
Tc4 -0.00090 -0.00414 0.00045
Tc5 -0.00093 0.00022 -0.00299
Tc6 0.00086 0.00253 -0.00228
Tc7 -0.00051 0.00111 -0.00059
Tc8 0.00032 0.00179 0.00081
Gd1 -0.00658 -0.00944 -0.00771
Gd2 0.01171 -0.00081 0.00408
Pt1 0.00000 -0.00174 0.00053
Pt2 0.00053 0.00185 0.00032
Pt3 0.04763 -0.01235 0.01648
Pt4 -0.00060 -0.00088 -0.00081
Pt5 -0.00041 0.00577 -0.00027
Pt6 0.00046 0.00126 0.00397
Pt7 0.00080 -0.00146 -0.00022
Pt8 0.00020 0.00046 -0.00046
Pt9 -0.00031 0.00162 -0.00050
Pt10 -0.15300 0.03717 0.00947
Pt11 0.00554 0.00380 0.01425
Pt12 -0.00276 -0.00073 0.00218
Pt13 0.00113 0.00265 -0.00221
Pt14 0.05047 -0.01229 0.00310
Pt15 0.00034 -0.00012 0.00088
Pt16 0.00627 0.00206 0.00291
Pt17 -0.00078 0.00022 -0.00032
Pt18 0.00091 -0.00747 0.00059
Pt19 0.02080 0.00425 -0.00875
Pt20 -0.00016 0.00157 0.00043
Pt21 -0.00014 -0.00407 0.00164
Pt22 0.00084 0.00186 -0.00235
Pt23 -0.00712 -0.00643 -0.00913
Pt24 0.02075 -0.00329 -0.02362

Pt10 moved by 0.00002 0.00000 -0.01500; energy -362775.990091
Tc1 -0.00014 -0.00212 -0.00191
Tc2 -0.00324 -0.00305 -0.00253
Tc3 0.00015 0.00056 -0.00491
Tc4 -0.00154 -0.00402 0.00066
Tc5 0.00169 0.00025 -0.00844
Tc6 0.00060 0.00254 -0.00133
Tc7 -0.00052 0.00112 0.00126
Tc8 0.00078 0.00161 0.00232
Gd1 0.01114 -0.00199 -0.04056
Gd2 0.00186 0.00083 0.00037
Pt1 -0.00017 -0.00173 0.00052
Pt2 0.00144 0.00172 -0.00162
Pt3 -0.01812 -0.00056 0.00320
Pt4 0.00024 -0.00111 0.00292
Pt5 0.00049 0.00583 0.00095
Pt6 0.00002 0.00105 -0.00122
Pt7 0.00202 -0.00097 -0.00606
Pt8 -0.00042 0.00041 -0.00001
Pt9 0.00045 0.00181 0.00101
Pt10 -0.00755 -0.00082 0.10974
Pt11 -0.01647 0.00338 -0.02005
Pt12 -0.00416 -0.00062 0.00054
Pt13 0.00218 0.00277 -0.00194
Pt14 -0.01127 -0.00055 0.01776
Pt15 -0.00036 -0.00020 -0.00027
Pt16 0.00056 0.00148 0.00103
Pt17 0.00103 0.00055 -0.00201
Pt18 -0.00002 -0.00759 -0.00100
Pt19 0.01404 0.00404 -0.00634
Pt20 -0.00048 0.00170 0.00054
Pt21 -0.00007 -0.00390 -0.00014
Pt22 0.00169 0.00201 -0.00105
Pt23 0.00802 -0.00132 -0.02598
Pt24 0.01614 -0.00313 -0.01546

Pt10 moved by -0.00002 0.00000 0.01500; energy -362775.990122
Tc1 0.00007 -0.00205 0.00288
Tc2 0.00287 -0.00312 0.00252
Tc3 -0.00275 0.00058 0.00439
Tc4 0.00127 -0.00410 -0.00078
Tc5 0.00095 0.00051 0.00821
Tc6 -0.00002 0.00257 -0.00015
Tc7 0.00182 0.00095 -0.00240
Tc8 -0.00140 0.00174 -0.00110
Gd1 -0.01184 -0.00206 0.04233
Gd2 -0.00094 0.00074 0.00154
Pt1 -0.00039 -0.00196 0.00036
Pt2 0.00022 0.00188 0.00173
Pt3 0.01851 -0.00055 -0.00351
Pt4 -0.00067 -0.00112 -0.00319
Pt5 -0.00057 0.00568 -0.00099
Pt6 -0.00008 0.00086 0.00233
Pt7 -0.00092 -0.00105 0.00572
Pt8 0.00055 0.00038 -0.00004
Pt9 -0.00072 0.00172 -0.00194
Pt10 0.01041 -0.00076 -0.10706
Pt11 0.01402 0.00328 0.02006
Pt12 0.00240 -0.00055 -0.00159
Pt13 -0.00184 0.00285 0.00254
Pt14 0.00971 -0.00059 -0.01834
Pt15 0.00105 0.00001 -0.00004
Pt16 -0.00110 0.00143 -0.00055
Pt17 -0.00067 0.00045 0.00068
Pt18 0.00063 -0.00778 -0.00006
Pt19 -0.01338 0.00428 0.00607
Pt20 -0.00042 0.00175 0.00054
Pt21 -0.00018 -0.00373 0.00084
Pt22 -0.00280 0.00197 0.00168
Pt23 -0.00640 -0.00132 0.02396
Pt24 -0.01738 -0.00291 0.01338

Pt11 moved by -0.01459 0.00349 -0.00001; energy -362775.989439
Tc1 -0.02231 -0.00132 -0.02443
Tc2 -0.03197 0.00628 -0.01703
Tc3 -0.00256 0.00891 0.00944
Tc4 0.00002 -0.00427 -0.00063
Tc5 -0.03346 0.00230 0.02508
Tc6 0.00016 0.00276 -0.00048
Tc7 -0.01305 0.00127 -0.00207
Tc8 -0.00040 0.00177 0.00043
Gd1 -0.00033 -0.00195 0.00128
Gd2 -0.00167 0.00078 0.00641
Pt1 0.00116 -0.00185 -0.00100
Pt2 0.00100 0.00189 -0.00010
Pt3 0.00466 0.00895 0.00108
Pt4 -0.00051 -0.00091 0.00025
Pt5 -0.00005 0.00548 0.00028
Pt6 0.00068 0.00080 0.00141
Pt7 0.00043 -0.00104 -0.00034
Pt8 0.00015 0.00055 -0.00032
Pt9 -0.00048 0.00492 0.00194
Pt10 -0.00552 -0.00111 -0.01364
Pt11 0.20031 -0.03774 0.00312
Pt12 -0.00074 -0.00051 -0.00005
Pt13 -0.00019 0.00260 -0.00033
Pt14 0.00120 -0.00029 -0.00360
Pt15 -0.00007 -0.00022 -0.00439
Pt16 -0.04250 0.00166 0.02186
Pt17 -0.00428 0.00090 0.00198
Pt18 -0.00144 -0.00793 -0.00196
Pt19 -0.00432 0.00391 0.00139
Pt20 -0.00116 0.00175 0.00180
Pt21 0.00015 -0.00397 0.00102
Pt22 -0.01078 0.00257 -0.00235
Pt23 -0.03334 0.00765 -0.00679
Pt24 0.00123 -0.00459 0.00073

Pt11 moved by 0.01459 -0.00349 0.00001; energy -362775.989334
Tc1 0.02175 -0.00286 0.02404
Tc2 0.02952 -0.01129 0.01639
Tc3 -0.00044 -0.00821 -0.00994
Tc4 -0.00027 -0.00385 0.00051
Tc5 0.03892 -0.00162 -0.02738
Tc6 0.00042 0.00237 -0.00100
Tc7 0.01417 0.00082 0.00091
Tc8 -0.00022 0.00157 0.00079
Gd1 0.00011 -0.00209 -0.00112
Gd2 0.00251 0.00080 -0.00434
Pt1 -0.00170 -0.00184 0.00188
Pt2 0.00067 0.00172 0.00012
Pt3 -0.00431 -0.00974 -0.00216
Pt4 0.00000 -0.00133 -0.00063
Pt5 -0.00001 0.00602 -0.00032
Pt6 -0.00088 0.00110 -0.00066
Pt7 0.00069 -0.00095 -0.00009
Pt8 0.00003 0.00024 0.00029
Pt9 0.00020 -0.00143 -0.00277
Pt10 0.00704 -0.00039 0.01606
Pt11 -0.20120 0.04447 0.00060
Pt12 -0.00092 -0.00066 -0.00096
Pt13 0.00058 0.00300 0.00085
Pt14 -0.00232 -0.00087 0.00305
Pt15 0.00076 0.00001 0.00407
Pt16 0.03925 0.00119 -0.01990
Pt17 0.00480 0.00006 -0.00344
Pt18 0.00202 -0.00739 0.00099
Pt19 0.00413 0.00442 -0.00115
Pt20 0.00027 0.00170 -0.00073
Pt21 -0.00036 -0.00364 -0.00031
Pt22 0.00994 0.00146 0.00281
Pt23 0.03642 -0.01134 0.00677
Pt24 -0.00156 -0.00145 -0.00324

Pt11 moved by 0.00002 0.00000 -0.01500; energy -362775.989277
Tc1 -0.02844 -0.00204 -0.03788
Tc2 -0.01638 -0.00305 -0.00483
Tc3 0.01263 0.00069 -0.04686
Tc4 -0.00039 -0.00412 0.00008
Tc5 0.02424 0.00053 -0.01066
Tc6 0.00030 0.00250 0.00113
Tc7 0.00355 0.00127 -0.01120
Tc8 0.00030 0.00166 0.00052
Gd1 0.00043 -0.00210 -0.00476
Gd2 0.00267 0.00083 -0.00272
Pt1 -0.00071 -0.00200 0.00197
Pt2 -0.00020 0.00182 -0.00014
Pt3 0.01096 -0.00041 -0.04349
Pt4 0.00060 -0.00128 0.00028
Pt5 -0.00088 0.00579 -0.00033
Pt6 0.00189 0.00099 0.00280
Pt7 0.00112 -0.00090 -0.00017
Pt8 -0.00072 0.00060 -0.00103
Pt9 0.00398 0.00174 -0.01185
Pt10 -0.01295 -0.00064 -0.01826
Pt11 0.00111 0.00325 0.22426
Pt12 -0.00154 -0.00061 -0.00194
Pt13 -0.00089 0.00283 0.00125
Pt14 -0.00250 -0.00069 -0.00186
Pt15 -0.00333 -0.00013 -0.00461
Pt16 0.02827 0.00143 -0.01712
Pt17 0.00336 0.00036 -0.00522
Pt18 -0.00130 -0.00787 -0.00354
Pt19 0.00082 0.00411 0.00363
Pt20 -0.00062 0.00182 -0.00024
Pt21 0.00086 -0.00377 -0.00058
Pt22 -0.00594 0.00190 -0.00041
Pt23 -0.02178 -0.00145 -0.00042
Pt24 0.00147 -0.00307 -0.00581

Pt11 moved by -0.00002 0.00000 0.01500; energy -362775.989231
Tc1 0.02633 -0.00210 0.03618
Tc2 0.01620 -0.00312 0.00468
Tc3 -0.01478 0.00045 0.04398
Tc4 0.00013 -0.00400 -0.00016
Tc5 -0.01994 0.00021 0.00998
Tc6 0.00037 0.00262 -0.00260
Tc7 -0.00275 0.00079 0.01007
Tc8 -0.00097 0.00168 0.00073
Gd1 -0.00064 -0.00194 0.00504
Gd2 -0.00184 0.00075 0.00473
Pt1 0.00018 -0.00170 -0.00104
Pt2 0.00193 0.00177 0.00015
Pt3 -0.01147 -0.00069 0.04492
Pt4 -0.00109 -0.00095 -0.00064
Pt5 0.00081 0.00570 0.00027
Pt6 -0.00213 0.00094 -0.00207
Pt7 -0.00002 -0.00110 -0.00026
Pt8 0.00086 0.00020 0.00099
Pt9 -0.00424 0.00177 0.01065
Pt10 0.01533 -0.00096 0.02185
Pt11 -0.00072 0.00341 -0.21977
Pt12 -0.00017 -0.00056 0.00086
Pt13 0.00129 0.00277 -0.00072
Pt14 0.00146 -0.00045 0.00130
Pt15 0.00398 -0.00007 0.00432
Pt16 -0.02998 0.00148 0.01780
Pt17 -0.00273 0.00064 0.00366
Pt18 0.00182 -0.00747 0.00232
Pt19 -0.00094 0.00421 -0.00347
Pt20 -0.00030 0.00163 0.00133
Pt21 -0.00108 -0.00383 0.00130
Pt22 0.00484 0.00209 0.00101
Pt23 0.02207 -0.00118 -0.00072
Pt24 -0.00182 -0.00297 0.00332

Pt12 moved by -0.01459 0.00349 -0.00001; energy -362775.989848
Tc1 0.00003 -0.00216 0.00039
Tc2 -0.00083 -0.00323 0.00012
Tc3 -0.00088 0.00064 0.00025
Tc4 -0.00296 -0.00376 0.00336
Tc5 0.00029 0.00015 0.00007
Tc6 0.00099 0.00214 -0.00369
Tc7 0.00017 0.00148 -0.00106
Tc8 -0.00039 0.00154 0.00403
Gd1 -0.01121 -0.00034 -0.00232
Gd2 0.00708 0.00665 0.00738
Pt1 0.00150 -0.00131 -0.00171
Pt2 -0.01258 0.00137 0.00729
Pt3 0.00036 -0.00046 0.00138
Pt4 0.00202 0.00525 0.02029
Pt5 -0.00105 0.00550 0.00075
Pt6 -0.04024 0.01024 -0.01156
Pt7 -0.00550 -0.00164 -0.00251
Pt8 0.00198 -0.00021 0.00016
Pt9 -0.00066 0.00200 -0.00041
Pt10 0.00259 -0.00058 -0.00229
Pt11 -0.00052 0.00348 0.00022
Pt12 0.14207 -0.03502 0.00341
Pt13 -0.05094 0.01508 -0.01549
Pt14 -0.00196 -0.00072 -0.00160
Pt15 -0.00003 -0.00027 0.00084
Pt16 -0.00087 0.00185 0.00080
Pt17 -0.00029 0.00030 -0.00028
Pt18 0.00077 -0.00781 -0.00089
Pt19 0.00081 0.00428 -0.00050
Pt20 -0.00195 0.00201 0.00015
Pt21 -0.01147 -0.00362 -0.02368
Pt22 0.00056 0.00215 -0.00028
Pt23 0.00031 -0.00153 0.00014
Pt24 -0.01718 -0.00347 0.01723

Pt12 moved by 0.01459 -0.00349 0.00001; energy -362775.989776
Tc1 -0.00007 -0.00202 0.00057
Tc2 0.00045 -0.00291 -0.00005
Tc3 -0.00163 0.00051 -0.00068
Tc4 0.00270 -0.00431 -0.00332
Tc5 0.00238 0.00061 -0.00023
Tc6 -0.00045 0.00295 0.00223
Tc7 0.00110 0.00058 0.00000
Tc8 -0.00026 0.00177 -0.00260
Gd1 0.01092 -0.00369 0.00241
Gd2 -0.00608 -0.00529 -0.00545
Pt1 -0.00203 -0.00238 0.00254
Pt2 0.01282 0.00218 -0.00651
Pt3 -0.00002 -0.00065 -0.00222
Pt4 -0.00199 -0.00710 -0.02070
Pt5 0.00099 0.00601 -0.00083
Pt6 0.03826 -0.00706 0.01167
Pt7 0.00666 -0.00036 0.00200
Pt8 -0.00180 0.00100 -0.00017
Pt9 0.00033 0.00153 -0.00057
Pt10 -0.00127 -0.00100 0.00407
Pt11 -0.00074 0.00316 0.00155
Pt12 -0.14535 0.03388 -0.00514
Pt13 0.05401 -0.01097 0.01694
Pt14 0.00076 -0.00039 0.00087
Pt15 0.00076 0.00007 -0.00106
Pt16 0.00029 0.00106 -0.00024
Pt17 0.00063 0.00069 -0.00108
Pt18 -0.00017 -0.00755 -0.00020
Pt19 -0.00075 0.00404 0.00068
Pt20 0.00103 0.00144 0.00089
Pt21 0.01164 -0.00403 0.02547
Pt22 -0.00166 0.00183 0.00095
Pt23 0.00053 -0.00110 -0.00077
Pt24 0.01802 -0.00250 -0.02100

Pt12 moved by 0.00002 0.00000 -0.01500; energy -362775.990043
Tc1 -0.00105 -0.00224 -0.00017
Tc2 0.00061 -0.00315 0.00113
Tc3 -0.00089 0.00057 0.00103
Tc4 0.00130 -0.00411 -0.00079
Tc5 0.00002 0.00037 0.00091
Tc6 0.00039 0.00256 -0.00153
Tc7 0.00127 0.00096 0.00028
Tc8 -0.00077 0.00172 -0.00149
Gd1 -0.00038 -0.00202 -0.00159
Gd2 0.00988 0.00077 -0.03464
Pt1 0.00080 -0.00186 -0.00090
Pt2 0.01343 0.00194 -0.00773
Pt3 0.00202 -0.00051 -0.00186
Pt4 0.01518 -0.00109 -0.02715
Pt5 -0.00119 0.00574 -0.00340
Pt6 -0.01431 0.00089 0.01675
Pt7 0.00010 -0.00107 0.00051
Pt8 0.00108 0.00021 -0.00256
Pt9 -0.00160 0.00176 -0.00239
Pt10 -0.00210 -0.00079 0.00194
Pt11 -0.00015 0.00340 -0.00050
Pt12 0.00239 -0.00062 0.11330
Pt13 -0.01179 0.00289 0.00744
Pt14 -0.00134 -0.00058 -0.00090
Pt15 0.00076 -0.00005 -0.00020
Pt16 0.00213 0.00141 -0.00628
Pt17 0.00133 0.00054 -0.00160
Pt18 0.00015 -0.00756 0.00014
Pt19 -0.00084 0.00413 -0.00015
Pt20 -0.00149 0.00173 0.00063
Pt21 -0.02911 -0.00383 -0.03836
Pt22 -0.00146 0.00205 -0.00052
Pt23 0.00212 -0.00129 0.00303
Pt24 0.01349 -0.00289 -0.01242

Pt12 moved by -0.00002 0.00000 0.01500; energy -362775.990066
Tc1 0.00105 -0.00192 0.00109
Tc2 -0.00101 -0.00303 -0.00100
Tc3 -0.00162 0.00057 -0.00153
Tc4 -0.00164 -0.00401 0.00069
Tc5 0.00262 0.00039 -0.00104
Tc6 0.00026 0.00256 0.00018
Tc7 0.00005 0.00110 -0.00134
Tc8 0.00024 0.00163 0.00276
Gd1 0.00014 -0.00202 0.00174
Gd2 -0.00854 0.00080 0.03529
Pt1 -0.00132 -0.00183 0.00184
Pt2 -0.01238 0.00167 0.00802
Pt3 -0.00168 -0.00059 0.00103
Pt4 -0.01642 -0.00114 0.02852
Pt5 0.00108 0.00577 0.00333
Pt6 0.01425 0.00103 -0.01556
Pt7 0.00108 -0.00095 -0.00094
Pt8 -0.00097 0.00058 0.00260
Pt9 0.00131 0.00176 0.00144
Pt10 0.00348 -0.00080 -0.00019
Pt11 -0.00112 0.00326 0.00229
Pt12 -0.00590 -0.00055 -0.11725
Pt13 0.01192 0.00273 -0.00719
Pt14 0.00013 -0.00055 0.00018
Pt15 -0.00004 -0.00014 -0.00005
Pt16 -0.00264 0.00150 0.00664
Pt17 -0.00098 0.00046 0.00024
Pt18 0.00044 -0.00782 -0.00123
Pt19 0.00082 0.00420 0.00019
Pt20 0.00057 0.00171 0.00050
Pt21 0.03083 -0.00381 0.04161
Pt22 0.00030 0.00193 0.00116
Pt23 -0.00124 -0.00134 -0.00356
Pt24 -0.01307 -0.00316 0.00955

Pt13 moved by -0.01459 0.00349 -0.00001; energy -362775.989501
Tc1 0.00023 -0.00241 0.00110
Tc2 -0.00023 -0.00306 -0.00055
Tc3 -0.00168 0.00075 -0.00046
Tc4 -0.00353 -0.00352 -0.00410
Tc5 0.00190 0.00018 -0.00023
Tc6 -0.00025 0.00302 -0.00075
Tc7 -0.00050 0.00151 0.00000
Tc8 0.00100 0.00113 -0.00324
Gd1 -0.02895 -0.00204 0.01961
Gd2 -0.00301 0.00096 -0.01384
Pt1 0.00093 -0.00211 0.00162
Pt2 -0.00150 0.00061 0.00016
Pt3 0.00024 -0.00118 -0.00089
Pt4 -0.01783 -0.00011 0.00938
Pt5 0.00072 0.00521 0.00038
Pt6 -0.00645 0.00079 -0.00147
Pt7 -0.05624 0.01397 -0.01874
Pt8 -0.00126 0.00026 0.00078
Pt9 -0.00070 0.00156 -0.00034
Pt10 -0.00031 -0.00066 0.00285
Pt11 -0.00100 0.00323 -0.00016
Pt12 -0.05462 0.01314 -0.01257
Pt13 0.17419 -0.04135 0.00649
Pt14 -0.00274 -0.00027 -0.00027
Pt15 -0.00023 0.00002 -0.00028
Pt16 0.00036 0.00154 0.00066
Pt17 0.00092 0.00070 -0.00056
Pt18 0.00094 -0.00769 -0.00044
Pt19 0.00005 0.00414 0.00029
Pt20 -0.00310 0.00162 -0.00173
Pt21 0.00039 0.00794 0.01443
Pt22 -0.00073 0.00207 0.00006
Pt23 0.00084 -0.00137 -0.00109
Pt24 0.00216 0.00141 0.00389

Pt13 moved by 0.01459 -0.00349 0.00001; energy -362775.989642
Tc1 -0.00028 -0.00176 -0.00014
Tc2 -0.00016 -0.00310 0.00060
Tc3 -0.00081 0.00040 0.00001
Tc4 0.00334 -0.00464 0.00417
Tc5 0.00075 0.00057 0.00004
Tc6 0.00086 0.00209 -0.00079
Tc7 0.00181 0.00055 -0.00107
Tc8 -0.00160 0.00226 0.00485
Gd1 0.02994 -0.00198 -0.02049
Gd2 0.00388 0.00062 0.01558
Pt1 -0.00152 -0.00158 -0.00073
Pt2 0.00317 0.00299 -0.00007
Pt3 0.00003 0.00007 -0.00001
Pt4 0.01629 -0.00208 -0.00896
Pt5 -0.00078 0.00630 -0.00035
Pt6 0.00628 0.00116 0.00225
Pt7 0.06008 -0.01766 0.01936
Pt8 0.00136 0.00052 -0.00080
Pt9 0.00037 0.00196 -0.00059
Pt10 0.00166 -0.00093 -0.00108
Pt11 -0.00028 0.00340 0.00198
Pt12 0.05033 -0.01288 0.01065
Pt13 -0.17442 0.04699 -0.00611
Pt14 0.00149 -0.00084 -0.00043
Pt15 0.00097 -0.00020 0.00002
Pt16 -0.00088 0.00137 -0.00012
Pt17 -0.00052 0.00032 -0.00077
Pt18 -0.00035 -0.00769 -0.00062
Pt19 -0.00003 0.00418 -0.00016
Pt20 0.00223 0.00182 0.00284
Pt21 -0.00042 -0.01532 -0.01370
Pt22 -0.00039 0.00191 0.00058
Pt23 0.00005 -0.00126 0.00050
Pt24 -0.00246 -0.00757 -0.00645

Pt13 moved by 0.00002 0.00000 -0.01500; energy -362775.989986
Tc1 0.00067 -0.00193 -0.00049
Tc2 -0.00109 -0.00308 0.00163
Tc3 -0.00134 0.00055 -0.00077
Tc4 -0.00720 -0.00398 -0.00426
Tc5 0.00165 0.00045 0.00022
Tc6 -0.00298 0.00259 -0.00866
Tc7 0.00141 0.00091 -0.00153
Tc8 -0.00306 0.00162 -0.00048
Gd1 0.01987 -0.00204 -0.01025
Gd2 -0.01145 0.00089 -0.01946
Pt1 0.00066 -0.00184 0.00123
Pt2 0.00181 0.00173 0.00067
Pt3 -0.00034 -0.00065 0.00153
Pt4 0.01130 -0.00109 -0.00674
Pt5 0.00304 0.00573 -0.00028
Pt6 -0.00042 0.00106 0.00244
Pt7 -0.01623 -0.00108 0.00048
Pt8 0.00242 0.00033 -0.00354
Pt9 0.00121 0.00184 0.00121
Pt10 0.00329 -0.00067 -0.00138
Pt11 -0.00126 0.00326 0.00189
Pt12 -0.01729 -0.00059 0.00690
Pt13 0.00627 0.00283 0.12429
Pt14 -0.00148 -0.00070 -0.00237
Pt15 0.00046 -0.00013 -0.00016
Pt16 -0.00073 0.00149 -0.00164
Pt17 -0.00194 0.00060 -0.00152
Pt18 -0.00038 -0.00777 -0.00055
Pt19 -0.00102 0.00417 -0.00197
Pt20 -0.00408 0.00172 -0.00443
Pt21 0.01277 -0.00373 -0.04813
Pt22 0.00017 0.00194 0.00168
Pt23 -0.00009 -0.00132 0.00075
Pt24 0.00537 -0.00313 -0.02629

Pt13 moved by -0.00002 0.00000 0.01500; energy -362775.989986
Tc1 -0.00072 -0.00222 0.00144
Tc2 0.00070 -0.00309 -0.00156
Tc3 -0.00117 0.00058 0.00038
Tc4 0.00695 -0.00413 0.00436
Tc5 0.00102 0.00030 -0.00040
Tc6 0.00374 0.00254 0.00724
Tc7 -0.00011 0.00116 0.00048
Tc8 0.00297 0.00171 0.00264
Gd1 -0.01957 -0.00201 0.01024
Gd2 0.01185 0.00069 0.02052
Pt1 -0.00124 -0.00185 -0.00029
Pt2 -0.00002 0.00186 -0.00072
Pt3 0.00065 -0.00044 -0.00240
Pt4 -0.01227 -0.00114 0.00659
Pt5 -0.00322 0.00576 0.00032
Pt6 0.00026 0.00086 -0.00171
Pt7 0.01717 -0.00092 -0.00132
Pt8 -0.00233 0.00046 0.00358
Pt9 -0.00150 0.00169 -0.00218
Pt10 -0.00192 -0.00092 0.00310
Pt11 -0.00001 0.00340 -0.00009
Pt12 0.01592 -0.00059 -0.00773
Pt13 -0.00609 0.00278 -0.12471
Pt14 0.00023 -0.00042 0.00169
Pt15 0.00032 -0.00007 -0.00018
Pt16 0.00018 0.00142 0.00210
Pt17 0.00229 0.00040 0.00014
Pt18 0.00097 -0.00761 -0.00052
Pt19 0.00098 0.00415 0.00208
Pt20 0.00335 0.00173 0.00571
Pt21 -0.01380 -0.00390 0.05129
Pt22 -0.00125 0.00204 -0.00105
Pt23 0.00096 -0.00132 -0.00128
Pt24 -0.00530 -0.00291 0.02222

Pt14 moved by -0.01459 0.00349 -0.00001; energy -362775.989653
Tc1 0.00032 -0.00197 0.00083
Tc2 -0.00039 -0.00292 0.00029
Tc3 -0.00108 0.00030 -0.00058
Tc4 -0.00020 -0.00373 -0.00093
Tc5 -0.00081 0.00106 -0.00209
Tc6 0.00029 0.00263 -0.00062
Tc7 0.00023 0.00113 -0.00039
Tc8 0.00054 0.00152 0.00055
Gd1 -0.02793 -0.00276 0.02645
Gd2 -0.03979 0.00967 -0.01660
Pt1 -0.00050 -0.00192 0.00101
Pt2 0.00118 0.00130 0.00069
Pt3 -0.00680 -0.00053 -0.00019
Pt4 -0.00021 -0.00093 0.00103
Pt5 -0.00080 0.00576 -0.00079
Pt6 0.00560 0.00224 0.00401
Pt7 -0.00034 -0.00091 0.00072
Pt8 0.00028 0.00023 0.00048
Pt9 -0.00019 0.00163 -0.00084
Pt10 -0.05027 0.01107 -0.00979
Pt11 0.00108 0.00348 -0.00102
Pt12 -0.00221 -0.00076 -0.00123
Pt13 -0.00196 0.00296 -0.00052
Pt14 0.16450 -0.03318 -0.00900
Pt15 0.00020 0.00017 -0.00038
Pt16 -0.02344 0.00161 0.01050
Pt17 0.00004 0.00050 -0.00055
Pt18 -0.00011 -0.00769 -0.00050
Pt19 -0.00002 0.01544 0.02053
Pt20 -0.00051 0.00184 0.00038
Pt21 0.00069 -0.00395 0.00168
Pt22 0.00157 0.00066 0.00137
Pt23 -0.00807 -0.00155 -0.02118
Pt24 -0.01092 -0.00242 -0.00331

Pt14 moved by 0.01459 -0.00349 0.00001; energy -362775.989669
Tc1 -0.00033 -0.00220 0.00018
Tc2 0.00013 -0.00328 -0.00025
Tc3 -0.00149 0.00083 0.00008
Tc4 -0.00008 -0.00436 0.00086
Tc5 0.00356 -0.00029 0.00183
Tc6 0.00033 0.00249 -0.00085
Tc7 0.00091 0.00092 -0.00059
Tc8 -0.00117 0.00183 0.00068
Gd1 0.02649 -0.00132 -0.02512
Gd2 0.04241 -0.00900 0.01929
Pt1 -0.00007 -0.00178 -0.00014
Pt2 0.00052 0.00231 -0.00062
Pt3 0.00718 -0.00055 -0.00063
Pt4 -0.00023 -0.00130 -0.00131
Pt5 0.00074 0.00575 0.00075
Pt6 -0.00568 -0.00030 -0.00310
Pt7 0.00147 -0.00110 -0.00121
Pt8 -0.00017 0.00054 -0.00053
Pt9 -0.00011 0.00190 -0.00011
Pt10 0.04948 -0.01113 0.01073
Pt11 -0.00238 0.00320 0.00278
Pt12 0.00051 -0.00039 0.00019
Pt13 0.00233 0.00266 0.00109
Pt14 -0.16556 0.03159 0.00961
Pt15 0.00052 -0.00036 0.00012
Pt16 0.02437 0.00140 -0.01123
Pt17 0.00032 0.00050 -0.00078
Pt18 0.00075 -0.00769 -0.00057
Pt19 0.00005 -0.00737 -0.02076
Pt20 -0.00039 0.00160 0.00068
Pt21 -0.00096 -0.00370 -0.00092
Pt22 -0.00263 0.00337 -0.00095
Pt23 0.00860 -0.00116 0.01996
Pt24 0.01055 -0.00360 0.00086

Pt14 moved by 0.00002 0.00000 -0.01500; energy -362775.990148
Tc1 -0.00036 -0.00190 -0.00052
Tc2 -0.00018 -0.00319 -0.00254
Tc3 -0.00296 0.00056 -0.00007
Tc4 0.00003 -0.00398 -0.00102
Tc5 0.00214 0.00049 -0.00429
Tc6 -0.00009 0.00259 -0.00153
Tc7 0.00223 0.00090 -0.00072
Tc8 -0.00058 0.00166 0.00111
Gd1 0.02739 -0.00203 -0.01540
Gd2 -0.02027 0.00077 0.00284
Pt1 -0.00094 -0.00188 0.00121
Pt2 0.00090 0.00183 0.00063
Pt3 -0.00066 -0.00052 0.00119
Pt4 -0.00042 -0.00109 -0.00175
Pt5 -0.00031 0.00568 -0.00095
Pt6 0.00099 0.00097 -0.00169
Pt7 0.00052 -0.00100 -0.00108
Pt8 0.00021 0.00034 0.00088
Pt9 -0.00105 0.00171 -0.00004
Pt10 -0.00217 -0.00083 0.01887
Pt11 -0.00404 0.00332 -0.00073
Pt12 -0.00216 -0.00077 -0.00111
Pt13 0.00028 0.00280 -0.00176
Pt14 -0.01015 -0.00048 0.10421
Pt15 0.00072 -0.00001 -0.00025
Pt16 0.01393 0.00154 -0.00080
Pt17 0.00013 0.00059 -0.00167
Pt18 0.00037 -0.00782 -0.00075
Pt19 0.01792 0.00427 -0.04566
Pt20 -0.00006 0.00175 0.00045
Pt21 0.00114 -0.00374 0.00331
Pt22 0.00033 0.00184 -0.00484
Pt23 -0.02245 -0.00136 -0.04528
Pt24 -0.00035 -0.00300 -0.00028

Pt14 moved by -0.00002 0.00000 0.01500; energy -362775.990165
Tc1 0.00030 -0.00225 0.00152
Tc2 -0.00008 -0.00299 0.00262
Tc3 0.00045 0.00058 -0.00039
Tc4 -0.00032 -0.00413 0.00096
Tc5 0.00047 0.00027 0.00388
Tc6 0.00071 0.00254 0.00018
Tc7 -0.00101 0.00116 -0.00043
Tc8 0.00002 0.00168 0.00007
Gd1 -0.02830 -0.00201 0.01562
Gd2 0.02115 0.00080 -0.00140
Pt1 0.00037 -0.00181 -0.00036
Pt2 0.00078 0.00178 -0.00061
Pt3 0.00096 -0.00058 -0.00191
Pt4 0.00001 -0.00114 0.00148
Pt5 0.00022 0.00582 0.00088
Pt6 -0.00132 0.00095 0.00351
Pt7 0.00054 -0.00102 0.00061
Pt8 -0.00009 0.00046 -0.00092
Pt9 0.00073 0.00182 -0.00092
Pt10 0.00422 -0.00077 -0.01725
Pt11 0.00281 0.00335 0.00243
Pt12 0.00046 -0.00040 -0.00004
Pt13 0.00011 0.00282 0.00230
Pt14 0.00943 -0.00065 -0.09962
Pt15 0.00004 -0.00019 0.00002
Pt16 -0.01398 0.00137 0.00109
Pt17 0.00028 0.00041 0.00039
Pt18 0.00023 -0.00755 -0.00036
Pt19 -0.01693 0.00406 0.04351
Pt20 -0.00086 0.00169 0.00063
Pt21 -0.00143 -0.00389 -0.00259
Pt22 -0.00148 0.00215 0.00532
Pt23 0.02154 -0.00127 0.04204
Pt24 -0.00005 -0.00305 -0.00226

Pt15 moved by -0.01459 0.00349 -0.00001; energy -362775.989522
Tc1 -0.01122 -0.00011 -0.02615
Tc2 -0.00604 -0.00246 -0.00354
Tc3 -0.00165 0.00057 -0.00335
Tc4 -0.00968 -0.00444 -0.00112
Tc5 -0.00184 0.00127 0.00449
Tc6 -0.00599 0.00407 0.00326
Tc7 0.00344 0.00648 0.01249
Tc8 -0.00272 0.00201 0.00584
Gd1 -0.00044 -0.00202 -0.00067
Gd2 0.00045 0.00080 0.00041
Pt1 -0.04407 0.00808 -0.01513
Pt2 0.00126 0.00160 0.00059
Pt3 -0.00017 -0.00043 -0.00023
Pt4 0.00063 -0.00116 -0.00039
Pt5 0.00136 0.01516 0.00813
Pt6 0.00006 0.00086 0.00026
Pt7 0.00023 -0.00094 0.00037
Pt8 -0.00705 0.00039 -0.01693
Pt9 -0.00614 0.00070 -0.00047
Pt10 0.00068 -0.00093 0.00025
Pt11 -0.00111 0.00310 -0.00269
Pt12 -0.00123 -0.00059 -0.00018
Pt13 -0.00044 0.00298 0.00039
Pt14 -0.00075 -0.00026 -0.00002
Pt15 0.17933 -0.04285 0.02236
Pt16 -0.00029 0.00145 0.00103
Pt17 -0.03039 0.00104 0.02514
Pt18 -0.05395 0.00624 -0.01807
Pt19 0.00052 0.00430 0.00006
Pt20 -0.00372 0.00069 0.00057
Pt21 0.00093 -0.00499 0.00195
Pt22 -0.00138 0.00381 0.00255
Pt23 0.00114 -0.00153 -0.00019
Pt24 0.00025 -0.00290 -0.00102

Pt15 moved by 0.01459 -0.00349 0.00001; energy -362775.989553
Tc1 0.01159 -0.00406 0.02834
Tc2 0.00561 -0.00375 0.00342
Tc3 -0.00077 0.00056 0.00309
Tc4 0.00940 -0.00367 0.00077
Tc5 0.00440 -0.00048 -0.00455
Tc6 0.00758 0.00102 -0.00523
Tc7 -0.00226 -0.00437 -0.01338
Tc8 0.00229 0.00132 -0.00476
Gd1 0.00017 -0.00203 0.00080
Gd2 0.00047 0.00077 0.00151
Pt1 0.04106 -0.01067 0.01534
Pt2 0.00043 0.00201 -0.00057
Pt3 0.00042 -0.00067 -0.00054
Pt4 -0.00112 -0.00104 0.00003
Pt5 -0.00162 -0.00398 -0.00798
Pt6 -0.00018 0.00105 0.00051
Pt7 0.00100 -0.00109 -0.00077
Pt8 0.00697 0.00038 0.01643
Pt9 0.00587 0.00279 -0.00052
Pt10 0.00069 -0.00066 0.00157
Pt11 -0.00022 0.00357 0.00442
Pt12 -0.00052 -0.00059 -0.00093
Pt13 0.00073 0.00262 0.00024
Pt14 -0.00045 -0.00087 -0.00063
Pt15 -0.17825 0.04352 -0.02431
Pt16 -0.00029 0.00147 -0.00051
Pt17 0.02884 -0.00010 -0.02525
Pt18 0.05773 -0.02313 0.01807
Pt19 -0.00051 0.00403 0.00012
Pt20 0.00267 0.00270 0.00055
Pt21 -0.00123 -0.00264 -0.00117
Pt22 0.00034 0.00020 -0.00215
Pt23 -0.00027 -0.00112 -0.00045
Pt24 -0.00057 -0.00314 -0.00150

Pt15 moved by 0.00002 0.00000 -0.01500; energy -362775.989276
Tc1 -0.02058 -0.00218 -0.05431
Tc2 -0.00248 -0.00322 -0.01276
Tc3 -0.00367 0.00058 -0.00168
Tc4 0.00225 -0.00394 -0.00209
Tc5 0.00512 0.00033 -0.00395
Tc6 0.00598 0.00259 -0.00803
Tc7 0.00809 0.00093 -0.03356
Tc8 0.00387 0.00169 -0.00298
Gd1 -0.00055 -0.00207 -0.00119
Gd2 0.00006 0.00078 0.00111
Pt1 -0.01396 -0.00183 0.00032
Pt2 0.00337 0.00186 0.00347
Pt3 -0.00018 -0.00061 0.00019
Pt4 -0.00171 -0.00112 -0.00367
Pt5 0.01704 0.00570 -0.04197
Pt6 -0.00024 0.00096 0.00075
Pt7 0.00010 -0.00109 0.00024
Pt8 -0.02182 0.00034 -0.03230
Pt9 -0.00335 0.00174 0.00335
Pt10 -0.00034 -0.00079 0.00080
Pt11 -0.00493 0.00344 -0.00354
Pt12 0.00011 -0.00073 -0.00063
Pt13 0.00002 0.00286 0.00033
Pt14 -0.00091 -0.00069 -0.00049
Pt15 0.02343 -0.00010 0.21219
Pt16 -0.00036 0.00148 0.00163
Pt17 0.01356 0.00065 -0.00707
Pt18 -0.00937 -0.00758 -0.00186
Pt19 0.00024 0.00430 0.00036
Pt20 -0.00028 0.00178 0.00335
Pt21 0.00057 -0.00381 -0.00240
Pt22 0.00122 0.00210 -0.01168
Pt23 -0.00096 -0.00136 -0.00091
Pt24 0.00068 -0.00298 -0.00104

Pt15 moved by -0.00002 0.00000 0.01500; energy -362775.989354
Tc1 0.02304 -0.00199 0.05925
Tc2 0.00221 -0.00295 0.01310
Tc3 0.00125 0.00057 0.00132
Tc4 -0.00259 -0.00417 0.00189
Tc5 -0.00246 0.00042 0.00370
Tc6 -0.00465 0.00252 0.00642
Tc7 -0.00785 0.00114 0.03510
Tc8 -0.00432 0.00166 0.00405
Gd1 0.00029 -0.00197 0.00130
Gd2 0.00087 0.00080 0.00086
Pt1 0.01339 -0.00186 0.00087
Pt2 -0.00162 0.00175 -0.00330
Pt3 0.00049 -0.00049 -0.00098
Pt4 0.00123 -0.00110 0.00327
Pt5 -0.01629 0.00581 0.03989
Pt6 0.00003 0.00095 0.00007
Pt7 0.00102 -0.00092 -0.00067
Pt8 0.02047 0.00044 0.03059
Pt9 0.00292 0.00180 -0.00427
Pt10 0.00170 -0.00080 0.00104
Pt11 0.00371 0.00324 0.00539
Pt12 -0.00177 -0.00045 -0.00049
Pt13 0.00030 0.00276 0.00031
Pt14 -0.00034 -0.00044 -0.00022
Pt15 -0.02388 -0.00011 -0.21562
Pt16 -0.00019 0.00143 -0.00115
Pt17 -0.01364 0.00033 0.00592
Pt18 0.00995 -0.00778 0.00056
Pt19 -0.00026 0.00403 -0.00018
Pt20 -0.00073 0.00167 -0.00236
Pt21 -0.00082 -0.00382 0.00316
Pt22 -0.00228 0.00188 0.01230
Pt23 0.00184 -0.00129 0.00035
Pt24 -0.00101 -0.00307 -0.00148

Pt16 moved by -0.01459 0.00349 -0.00001; energy -362775.989401
Tc1 0.00385 0.00041 0.00479
Tc2 -0.00251 -0.00270 0.00534
Tc3 -0.00440 0.00094 0.00310
Tc4 -0.00001 -0.00383 -0.00020
Tc5 -0.00137 0.00076 0.00160
Tc6 0.00035 0.00246 -0.00092
Tc7 -0.00368 0.00149 -0.00073
Tc8 -0.00074 0.00155 0.00046
Gd1 -0.00463 -0.00183 0.00028
Gd2 0.00527 0.00694 0.00943
Pt1 -0.00035 -0.00200 0.00060
Pt2 0.00133 0.00172 0.00002
Pt3 -0.05266 0.01297 -0.01852
Pt4 -0.00041 -0.00129 -0.00049
Pt5 0.00030 0.00566 0.00003
Pt6 -0.00114 0.00125 0.00082
Pt7 0.00087 -0.00091 0.00085
Pt8 0.00030 0.00031 -0.00026
Pt9 0.00017 0.00132 -0.00145
Pt10 -0.00596 -0.00162 0.00173
Pt11 -0.04011 0.00355 0.02821
Pt12 -0.00142 -0.00025 0.00177
Pt13 0.00082 0.00290 -0.00019
Pt14 -0.02529 -0.00046 0.01381
Pt15 0.00036 -0.00003 -0.00021
Pt16 0.19866 -0.03252 0.00272
Pt17 -0.00004 0.00024 -0.00025
Pt18 0.00252 -0.00731 -0.00098
Pt19 -0.04660 0.01464 -0.01356
Pt20 -0.00048 0.00173 0.00002
Pt21 -0.00104 -0.00358 0.00045
Pt22 -0.01395 0.00242 -0.02733
Pt23 -0.00686 -0.00237 -0.00176
Pt24 -0.00114 -0.00257 -0.00917

Pt16 moved by 0.01459 -0.00349 0.00001; energy -362775.989407
Tc1 -0.00396 -0.00457 -0.00400
Tc2 0.00229 -0.00362 -0.00504
Tc3 0.00193 0.00018 -0.00365
Tc4 -0.00026 -0.00428 0.00013
Tc5 0.00407 0.00001 -0.00189
Tc6 0.00022 0.00266 -0.00057
Tc7 0.00495 0.00058 -0.00030
Tc8 0.00012 0.00179 0.00077
Gd1 0.00437 -0.00223 -0.00002
Gd2 -0.00428 -0.00522 -0.00745
Pt1 -0.00021 -0.00169 0.00024
Pt2 0.00036 0.00189 0.00000
Pt3 0.05560 -0.01557 0.01866
Pt4 -0.00005 -0.00093 0.00017
Pt5 -0.00037 0.00585 -0.00009
Pt6 0.00091 0.00066 0.00001
Pt7 0.00028 -0.00111 -0.00128
Pt8 -0.00020 0.00047 0.00024
Pt9 -0.00044 0.00221 0.00058
Pt10 0.00721 0.00004 0.00014
Pt11 0.04166 0.00315 -0.02838
Pt12 -0.00023 -0.00092 -0.00288
Pt13 -0.00043 0.00272 0.00072
Pt14 0.02250 -0.00075 -0.01328
Pt15 0.00032 -0.00018 -0.00003
Pt16 -0.20037 0.03580 -0.00074
Pt17 0.00042 0.00076 -0.00117
Pt18 -0.00196 -0.00807 -0.00006
Pt19 0.04424 -0.00513 0.01308
Pt20 -0.00041 0.00172 0.00105
Pt21 0.00078 -0.00405 0.00027
Pt22 0.01235 0.00160 0.02665
Pt23 0.00765 -0.00028 0.00111
Pt24 0.00092 -0.00348 0.00699

Pt16 moved by 0.00002 0.00000 -0.01500; energy -362775.989791
Tc1 0.00187 -0.00214 -0.01541
Tc2 0.00924 -0.00313 -0.02160
Tc3 0.00069 0.00059 -0.00302
Tc4 0.00049 -0.00401 0.00005
Tc5 -0.00294 0.00014 -0.00454
Tc6 0.00025 0.00271 0.00051
Tc7 0.00521 0.00104 -0.00967
Tc8 -0.00098 0.00163 0.00047
Gd1 -0.00110 -0.00193 -0.00204
Gd2 0.00992 0.00078 -0.03088
Pt1 -0.00068 -0.00178 -0.00008
Pt2 0.00118 0.00177 -0.00008
Pt3 -0.01953 -0.00060 0.00242
Pt4 -0.00053 -0.00113 0.00145
Pt5 -0.00048 0.00577 -0.00035
Pt6 0.00073 0.00087 0.00058
Pt7 0.00254 -0.00095 0.00314
Pt8 -0.00020 0.00041 -0.00018
Pt9 -0.00096 0.00192 -0.00009
Pt10 -0.00216 -0.00077 0.00172
Pt11 0.02140 0.00325 -0.01678
Pt12 -0.00023 -0.00036 -0.00696
Pt13 0.00057 0.00267 -0.00155
Pt14 0.01028 -0.00069 -0.00126
Pt15 0.00113 -0.00020 0.00130
Pt16 0.00144 0.00163 0.14930
Pt17 0.00123 0.00052 0.00365
Pt18 -0.00031 -0.00763 -0.00072
Pt19 -0.01447 0.00412 0.00261
Pt20 -0.00036 0.00156 0.00092
Pt21 -0.00046 -0.00389 -0.00015
Pt22 -0.02319 0.00209 -0.03989
Pt23 0.00195 -0.00121 0.00032
Pt24 -0.00154 -0.00305 -0.01322

Pt16 moved by -0.00002 0.00000 0.01500; energy -362775.989841
Tc1 -0.00184 -0.00202 0.01591
Tc2 -0.00918 -0.00305 0.02020
Tc3 -0.00301 0.00055 0.00242
Tc4 -0.00074 -0.00410 -0.00007
Tc5 0.00563 0.00061 0.00417
Tc6 0.00036 0.00241 -0.00191
Tc7 -0.00402 0.00102 0.00825
Tc8 0.00029 0.00171 0.00074
Gd1 0.00091 -0.00211 0.00226
Gd2 -0.00935 0.00079 0.03407
Pt1 0.00013 -0.00191 0.00099
Pt2 0.00053 0.00184 0.00010
Pt3 0.01993 -0.00049 -0.00343
Pt4 0.00010 -0.00110 -0.00179
Pt5 0.00041 0.00574 0.00028
Pt6 -0.00095 0.00105 0.00023
Pt7 -0.00143 -0.00105 -0.00366
Pt8 0.00026 0.00038 0.00016
Pt9 0.00056 0.00161 -0.00079
Pt10 0.00337 -0.00083 0.00015
Pt11 -0.02159 0.00341 0.01816
Pt12 -0.00143 -0.00081 0.00596
Pt13 -0.00017 0.00294 0.00218
Pt14 -0.01204 -0.00045 0.00063
Pt15 -0.00040 0.00000 -0.00148
Pt16 -0.00159 0.00129 -0.14612
Pt17 -0.00082 0.00048 -0.00505
Pt18 0.00087 -0.00775 -0.00036
Pt19 0.01454 0.00420 -0.00218
Pt20 -0.00050 0.00189 0.00004
Pt21 0.00019 -0.00374 0.00091
Pt22 0.02037 0.00190 0.03801
Pt23 -0.00111 -0.00142 -0.00081
Pt24 0.00173 -0.00300 0.01182

Pt17 moved by -0.01459 0.00349 -0.00001; energy -362775.989605
Tc1 -0.02184 -0.00032 0.00056
Tc2 -0.01177 -0.00193 0.00126
Tc3 -0.03967 0.00145 0.03458
Tc4 -0.00169 -0.00321 -0.00231
Tc5 -0.00273 0.01122 0.00744
Tc6 -0.00461 0.00335 -0.00038
Tc7 -0.01188 0.00129 -0.01089
Tc8 0.00023 0.00113 -0.00183
Gd1 -0.00018 -0.00220 0.00013
Gd2 0.00071 0.00079 0.00151
Pt1 0.00667 0.00707 0.01240
Pt2 0.00176 0.00190 0.00167
Pt3 0.00091 -0.00074 -0.00104
Pt4 -0.00123 -0.00097 0.00064
Pt5 -0.00163 0.00550 -0.00038
Pt6 -0.00050 0.00116 0.00059
Pt7 -0.00026 -0.00118 0.00017
Pt8 0.00332 -0.00102 -0.00040
Pt9 -0.02623 0.00938 -0.00533
Pt10 0.00169 -0.00036 0.00173
Pt11 -0.00521 0.00386 0.00388
Pt12 -0.00126 -0.00055 0.00057
Pt13 0.00088 0.00300 -0.00177
Pt14 -0.00080 -0.00075 -0.00041
Pt15 -0.02833 0.00044 0.01252
Pt16 -0.00051 0.00127 0.00128
Pt17 0.17834 -0.03246 -0.00957
Pt18 -0.00506 -0.00883 -0.00141
Pt19 -0.00138 0.00399 -0.00393
Pt20 -0.01334 0.00105 -0.01883
Pt21 0.00206 -0.00404 0.00114
Pt22 -0.01764 0.00258 -0.02341
Pt23 0.00133 0.00120 0.00091
Pt24 -0.00015 -0.00307 -0.00110

Pt17 moved by 0.01459 -0.00349 0.00001; energy -362775.989533
Tc1 0.02195 -0.00395 0.00068
Tc2 0.01151 -0.00428 -0.00112
Tc3 0.03428 -0.00024 -0.03282
Tc4 0.00149 -0.00489 0.00212
Tc5 0.00554 -0.01002 -0.00740
Tc6 0.00527 0.00181 -0.00111
Tc7 0.01440 0.00033 0.01020
Tc8 -0.00079 0.00217 0.00298
Gd1 -0.00004 -0.00185 0.00002
Gd2 0.00022 0.00077 0.00044
Pt1 -0.00748 -0.01104 -0.01091
Pt2 -0.00011 0.00173 -0.00170
Pt3 -0.00063 -0.00035 0.00023
Pt4 0.00070 -0.00128 -0.00092
Pt5 0.00165 0.00600 0.00030
Pt6 0.00033 0.00077 0.00015
Pt7 0.00137 -0.00085 -0.00062
Pt8 -0.00324 0.00182 0.00048
Pt9 0.02362 -0.00488 0.00390
Pt10 -0.00034 -0.00121 0.00010
Pt11 0.00382 0.00282 -0.00209
Pt12 -0.00045 -0.00064 -0.00165
Pt13 -0.00056 0.00261 0.00238
Pt14 -0.00044 -0.00039 -0.00022
Pt15 0.03092 -0.00060 -0.01380
Pt16 -0.00008 0.00165 -0.00072
Pt17 -0.17603 0.03274 0.00612
Pt18 0.00587 -0.00659 0.00021
Pt19 0.00138 0.00433 0.00411
Pt20 0.01175 0.00242 0.01897
Pt21 -0.00218 -0.00357 -0.00040
Pt22 0.01685 0.00146 0.02521
Pt23 -0.00032 -0.00382 -0.00166
Pt24 -0.00026 -0.00298 -0.00143

Pt17 moved by 0.00002 0.00000 -0.01500; energy -362775.989246
Tc1 -0.00750 -0.00219 0.00039
Tc2 -0.00246 -0.00309 -0.00684
Tc3 0.02677 0.00073 -0.01917
Tc4 0.00193 -0.00390 -0.00870
Tc5 0.02105 0.00021 -0.04138
Tc6 -0.00233 0.00262 -0.00148
Tc7 -0.00589 0.00112 -0.00167
Tc8 -0.00291 0.00161 -0.00180
Gd1 0.00010 -0.00202 0.00064
Gd2 0.00093 0.00078 0.00160
Pt1 0.00976 -0.00177 -0.04337
Pt2 0.00105 0.00168 0.00158
Pt3 0.00037 -0.00041 0.00194
Pt4 0.00043 -0.00107 -0.00114
Pt5 0.00180 0.00578 -0.00155
Pt6 -0.00083 0.00102 0.00090
Pt7 0.00033 -0.00102 0.00014
Pt8 -0.00014 0.00020 -0.00319
Pt9 -0.01699 0.00165 -0.00108
Pt10 0.00034 -0.00070 -0.00044
Pt11 0.00198 0.00321 -0.00344
Pt12 -0.00042 -0.00058 -0.00148
Pt13 0.00030 0.00286 -0.00055
Pt14 -0.00052 -0.00065 -0.00136
Pt15 0.02666 0.00002 -0.00665
Pt16 0.00021 0.00155 0.00461
Pt17 -0.00848 0.00052 0.21734
Pt18 -0.00355 -0.00772 0.00043
Pt19 -0.00107 0.00417 -0.00294
Pt20 -0.01906 0.00169 -0.03005
Pt21 0.00086 -0.00390 0.00060
Pt22 -0.02819 0.00202 -0.04033
Pt23 0.00486 -0.00134 -0.01074
Pt24 0.00064 -0.00308 -0.00081

Pt17 moved by -0.00002 0.00000 0.01500; energy -362775.989310
Tc1 0.00736 -0.00197 0.00075
Tc2 0.00249 -0.00307 0.00699
Tc3 -0.03103 0.00040 0.01929
Tc4 -0.00213 -0.00422 0.00843
Tc5 -0.01885 0.00054 0.04348
Tc6 0.00284 0.00250 -0.00006
Tc7 0.00724 0.00094 0.00095
Tc8 0.00216 0.00173 0.00288
Gd1 -0.00033 -0.00202 -0.00046
Gd2 -0.00001 0.00079 0.00038
Pt1 -0.00948 -0.00192 0.04247
Pt2 0.00062 0.00193 -0.00156
Pt3 -0.00007 -0.00069 -0.00274
Pt4 -0.00092 -0.00114 0.00090
Pt5 -0.00179 0.00572 0.00138
Pt6 0.00063 0.00090 -0.00007
Pt7 0.00083 -0.00100 -0.00060
Pt8 0.00023 0.00058 0.00317
Pt9 0.01719 0.00188 0.00050
Pt10 0.00107 -0.00087 0.00225
Pt11 -0.00355 0.00346 0.00544
Pt12 -0.00126 -0.00059 0.00035
Pt13 0.00005 0.00275 0.00110
Pt14 -0.00071 -0.00049 0.00071
Pt15 -0.02526 -0.00021 0.00632
Pt16 -0.00077 0.00136 -0.00409
Pt17 0.00828 0.00049 -0.22125
Pt18 0.00414 -0.00764 -0.00149
Pt19 0.00114 0.00416 0.00317
Pt20 0.01659 0.00176 0.02880
Pt21 -0.00102 -0.00373 0.00014
Pt22 0.02944 0.00196 0.04390
Pt23 -0.00409 -0.00131 0.01025
Pt24 -0.00103 -0.00296 -0.00168

Pt18 moved by -0.01459 0.00349 -0.00001; energy -362775.989212
Tc1 -0.00444 0.00210 0.00608
Tc2 0.00106 -0.00076 0.00636
Tc3 -0.01196 0.00290 -0.00864
Tc4 -0.00076 -0.00378 0.00507
Tc5 -0.01558 0.00114 -0.00202
Tc6 -0.00313 0.00309 -0.00113
Tc7 -0.03348 0.00188 0.02315
Tc8 -0.00050 0.00410 0.00599
Gd1 -0.00018 -0.00205 0.00038
Gd2 0.00045 0.00076 0.00077
Pt1 -0.00357 -0.00244 0.00152
Pt2 0.00065 0.00170 -0.00101
Pt3 -0.00021 -0.00042 0.00023
Pt4 -0.00033 -0.00079 -0.00049
Pt5 -0.01258 0.00498 -0.02511
Pt6 -0.00050 0.00093 0.00027
Pt7 0.00149 -0.00081 -0.00028
Pt8 0.00109 0.00012 -0.00269
Pt9 -0.05995 0.01735 -0.02215
Pt10 0.00013 -0.00075 0.00059
Pt11 -0.00237 0.00315 -0.00059
Pt12 -0.00035 -0.00072 -0.00073
Pt13 0.00085 0.00292 -0.00035
Pt14 -0.00108 -0.00073 -0.00025
Pt15 -0.05709 0.01557 -0.00999
Pt16 0.00194 0.00174 -0.00034
Pt17 -0.00523 -0.00052 -0.00436
Pt18 0.22997 -0.05110 0.01599
Pt19 0.00071 0.00427 0.00032
Pt20 -0.02259 0.00183 0.01696
Pt21 0.00184 -0.00377 -0.00072
Pt22 -0.00264 0.00247 0.00257
Pt23 -0.00164 -0.00142 -0.00398
Pt24 0.00001 -0.00296 -0.00143

Pt18 moved by 0.01459 -0.00349 0.00001; energy -362775.989133
Tc1 0.00434 -0.00586 -0.00534
Tc2 -0.00134 -0.00541 -0.00618
Tc3 0.00984 -0.00179 0.00898
Tc4 0.00049 -0.00437 -0.00542
Tc5 0.01836 -0.00043 0.00204
Tc6 0.00363 0.00185 0.00004
Tc7 0.03232 0.00020 -0.02239
Tc8 -0.00007 -0.00079 -0.00490
Gd1 -0.00009 -0.00200 -0.00024
Gd2 0.00049 0.00081 0.00120
Pt1 0.00275 -0.00122 -0.00073
Pt2 0.00097 0.00190 0.00101
Pt3 0.00051 -0.00070 -0.00104
Pt4 -0.00018 -0.00142 0.00016
Pt5 0.01235 0.00652 0.02446
Pt6 0.00036 0.00098 0.00056
Pt7 -0.00033 -0.00123 -0.00016
Pt8 -0.00091 0.00066 0.00269
Pt9 0.06266 -0.01561 0.02224
Pt10 0.00123 -0.00083 0.00127
Pt11 0.00105 0.00352 0.00235
Pt12 -0.00129 -0.00048 -0.00039
Pt13 -0.00049 0.00270 0.00092
Pt14 -0.00013 -0.00039 -0.00045
Pt15 0.05452 -0.01415 0.00898
Pt16 -0.00249 0.00117 0.00083
Pt17 0.00566 0.00157 0.00312
Pt18 -0.22832 0.03565 -0.01841
Pt19 -0.00075 0.00406 -0.00014
Pt20 0.02330 0.00167 -0.01687
Pt21 -0.00204 -0.00383 0.00142
Pt22 0.00144 0.00153 -0.00196
Pt23 0.00251 -0.00122 0.00340
Pt24 -0.00034 -0.00308 -0.00108

Pt18 moved by 0.00002 0.00000 -0.01500; energy -362775.989515
Tc1 0.02029 -0.00199 -0.02592
Tc2 0.00186 -0.00308 -0.02068
Tc3 -0.00696 0.00061 -0.01411
Tc4 -0.00101 -0.00414 -0.00518
Tc5 0.00053 0.00047 -0.01310
Tc6 0.00640 0.00273 -0.01259
Tc7 0.00777 0.00099 -0.01593
Tc8 0.00577 0.00174 -0.01277
Gd1 -0.00012 -0.00205 -0.00019
Gd2 0.00049 0.00076 0.00088
Pt1 -0.00020 -0.00191 0.00280
Pt2 -0.00032 0.00184 0.00007
Pt3 0.00021 -0.00051 -0.00016
Pt4 0.00128 -0.00103 0.00158
Pt5 -0.02473 0.00579 -0.04757
Pt6 -0.00014 0.00101 0.00076
Pt7 0.00052 -0.00099 -0.00093
Pt8 -0.00190 0.00048 0.00053
Pt9 -0.01587 0.00164 0.00139
Pt10 -0.00054 -0.00083 0.00045
Pt11 -0.00211 0.00337 -0.00200
Pt12 -0.00121 -0.00069 0.00011
Pt13 0.00025 0.00271 0.00027
Pt14 -0.00056 -0.00049 -0.00053
Pt15 -0.01808 -0.00009 -0.00116
Pt16 -0.00072 0.00164 0.00004
Pt17 -0.00056 0.00046 0.00030
Pt18 0.01826 -0.00784 0.17986
Pt19 0.00103 0.00404 0.00021
Pt20 0.01172 0.00177 -0.00947
Pt21 0.00092 -0.00393 -0.00321
Pt22 0.00095 0.00188 0.00216
Pt23 -0.00261 -0.00130 -0.00442
Pt24 -0.00060 -0.00304 -0.00152

Pt18 moved by -0.00002 0.00000 0.01500; energy -362775.989621
Tc1 -0.02126 -0.00217 0.02865
Tc2 -0.00238 -0.00309 0.02133
Tc3 0.00609 0.00055 0.01583
Tc4 0.00071 -0.00398 0.00503
Tc5 0.00214 0.00030 0.01291
Tc6 -0.00554 0.00239 0.01011
Tc7 -0.00774 0.00108 0.01540
Tc8 -0.00629 0.00160 0.01365
Gd1 -0.00015 -0.00200 0.00034
Gd2 0.00046 0.00082 0.00107
Pt1 -0.00046 -0.00178 -0.00193
Pt2 0.00193 0.00177 -0.00008
Pt3 0.00005 -0.00058 -0.00063
Pt4 -0.00172 -0.00119 -0.00187
Pt5 0.02278 0.00572 0.04455
Pt6 -0.00003 0.00091 0.00008
Pt7 0.00064 -0.00103 0.00043
Pt8 0.00202 0.00031 -0.00057
Pt9 0.01539 0.00189 -0.00256
Pt10 0.00186 -0.00076 0.00139
Pt11 0.00089 0.00329 0.00386
Pt12 -0.00044 -0.00049 -0.00127
Pt13 0.00011 0.00291 0.00030
Pt14 -0.00068 -0.00065 -0.00014
Pt15 0.01892 -0.00012 0.00127
Pt16 0.00015 0.00128 0.00040
Pt17 0.00111 0.00053 -0.00163
Pt18 -0.01631 -0.00753 -0.18140
Pt19 -0.00101 0.00429 0.00001
Pt20 -0.01183 0.00167 0.01019
Pt21 -0.00120 -0.00370 0.00373
Pt22 -0.00207 0.00210 -0.00140
Pt23 0.00355 -0.00134 0.00392
Pt24 0.00029 -0.00300 -0.00102

Pt19 moved by -0.01459 0.00349 -0.00001; energy -362775.989802
Tc1 -0.00379 -0.00111 0.00275
Tc2 -0.00523 -0.00147 0.00376
Tc3 -0.01103 0.00105 -0.00209
Tc4 0.00042 -0.00402 0.00083
Tc5 -0.00289 0.00094 -0.01119
Tc6 -0.00035 0.00248 -0.00231
Tc7 -0.00164 0.00061 0.00544
Tc8 -0.00064 0.00183 0.00041
Gd1 -0.00166 -0.00173 0.00349
Gd2 -0.00341 0.00073 -0.01211
Pt1 -0.00022 -0.00170 0.00104
Pt2 0.00026 0.00180 0.00013
Pt3 -0.00176 -0.00138 0.00183
Pt4 -0.00085 -0.00094 -0.00060
Pt5 0.00006 0.00594 -0.00033
Pt6 0.00047 0.00009 0.00016
Pt7 0.00042 -0.00118 -0.00032
Pt8 -0.00063 0.00036 -0.00033
Pt9 -0.00176 0.00175 -0.00232
Pt10 -0.02004 -0.00095 0.01475
Pt11 -0.00489 0.00300 0.00170
Pt12 -0.00003 -0.00049 -0.00133
Pt13 0.00023 0.00281 -0.00069
Pt14 -0.00054 0.01090 0.01651
Pt15 0.00083 -0.00012 0.00010
Pt16 -0.04447 0.01079 -0.01356
Pt17 -0.00120 0.00024 -0.00175
Pt18 0.00108 -0.00757 0.00047
Pt19 0.14532 -0.04290 0.00149
Pt20 0.00018 0.00166 0.00004
Pt21 0.00037 -0.00382 0.00077
Pt22 0.00622 0.01394 0.01693
Pt23 -0.04944 0.01131 -0.01993
Pt24 0.00060 -0.00284 -0.00375

Pt19 moved by 0.01459 -0.00349 0.00001; energy -362775.989762
Tc1 0.00395 -0.00307 -0.00174
Tc2 0.00598 -0.00468 -0.00438
Tc3 0.00853 0.00016 0.00139
Tc4 -0.00071 -0.00410 -0.00095
Tc5 0.00533 -0.00018 0.01073
Tc6 0.00093 0.00263 0.00086
Tc7 0.00276 0.00149 -0.00646
Tc8 0.00000 0.00151 0.00078
Gd1 0.00132 -0.00230 -0.00327
Gd2 0.00437 0.00084 0.01430
Pt1 -0.00036 -0.00199 -0.00015
Pt2 0.00144 0.00181 -0.00011
Pt3 0.00218 0.00027 -0.00252
Pt4 0.00037 -0.00128 0.00028
Pt5 -0.00014 0.00557 0.00027
Pt6 -0.00067 0.00183 0.00064
Pt7 0.00068 -0.00083 -0.00011
Pt8 0.00075 0.00042 0.00031
Pt9 0.00134 0.00177 0.00133
Pt10 0.02003 -0.00073 -0.01193
Pt11 0.00358 0.00362 -0.00003
Pt12 -0.00158 -0.00067 0.00027
Pt13 0.00013 0.00279 0.00126
Pt14 -0.00045 -0.01178 -0.01727
Pt15 -0.00012 -0.00008 -0.00032
Pt16 0.04636 -0.00902 0.01476
Pt17 0.00160 0.00072 0.00041
Pt18 -0.00039 -0.00780 -0.00158
Pt19 -0.14486 0.05136 -0.00106
Pt20 -0.00108 0.00179 0.00102
Pt21 -0.00062 -0.00381 -0.00002
Pt22 -0.00757 -0.01041 -0.01634
Pt23 0.04779 -0.01265 0.01839
Pt24 -0.00087 -0.00320 0.00125

Pt19 moved by 0.00002 0.00000 -0.01500; energy -362775.989667
Tc1 0.00211 -0.00219 -0.00347
Tc2 0.00177 -0.00300 -0.00619
Tc3 -0.00036 0.00070 -0.00549
Tc4 0.00035 -0.00411 -0.00043
Tc5 -0.00103 0.00046 -0.00774
Tc6 -0.00122 0.00254 -0.00289
Tc7 0.00293 0.00098 -0.01103
Tc8 -0.00042 0.00170 0.00042
Gd1 0.00193 -0.00201 -0.00396
Gd2 -0.01940 0.00072 -0.02568
Pt1 -0.00065 -0.00178 0.00116
Pt2 0.00101 0.00195 0.00058
Pt3 0.00086 -0.00054 0.00117
Pt4 -0.00067 -0.00114 0.00000
Pt5 0.00093 0.00576 0.00002
Pt6 0.00003 0.00086 -0.00018
Pt7 0.00007 -0.00096 0.00044
Pt8 0.00031 0.00039 0.00006
Pt9 -0.00324 0.00176 -0.00527
Pt10 0.00896 -0.00082 -0.00521
Pt11 0.00062 0.00332 0.00442
Pt12 -0.00143 -0.00062 -0.00069
Pt13 0.00045 0.00286 -0.00174
Pt14 0.02009 -0.00037 -0.04381
Pt15 0.00036 0.00008 0.00017
Pt16 -0.01399 0.00130 0.00241
Pt17 -0.00401 0.00041 -0.00378
Pt18 0.00048 -0.00789 -0.00046
Pt19 0.00109 0.00413 0.16947
Pt20 -0.00068 0.00186 0.00131
Pt21 0.00008 -0.00395 0.00122
Pt22 0.02119 0.00195 -0.04891
Pt23 -0.01460 -0.00136 -0.00341
Pt24 -0.00394 -0.00301 -0.00252

Pt19 moved by -0.00002 0.00000 0.01500; energy -362775.989649
Tc1 -0.00205 -0.00197 0.00433
Tc2 -0.00150 -0.00317 0.00592
Tc3 -0.00223 0.00044 0.00509
Tc4 -0.00061 -0.00401 0.00035
Tc5 0.00295 0.00028 0.00645
Tc6 0.00181 0.00257 0.00144
Tc7 -0.00159 0.00109 0.00969
Tc8 -0.00026 0.00165 0.00074
Gd1 -0.00221 -0.00203 0.00416
Gd2 0.02114 0.00085 0.02878
Pt1 0.00007 -0.00191 -0.00023
Pt2 0.00069 0.00166 -0.00056
Pt3 -0.00047 -0.00056 -0.00189
Pt4 0.00022 -0.00109 -0.00031
Pt5 -0.00101 0.00574 -0.00008
Pt6 -0.00027 0.00105 0.00110
Pt7 0.00105 -0.00106 -0.00089
Pt8 -0.00019 0.00039 -0.00009
Pt9 0.00286 0.00177 0.00414
Pt10 -0.00817 -0.00077 0.00721
Pt11 -0.00198 0.00334 -0.00269
Pt12 -0.00020 -0.00055 -0.00036
Pt13 -0.00005 0.00275 0.00230
Pt14 -0.02254 -0.00075 0.04534
Pt15 0.00034 -0.00027 -0.00037
Pt16 0.01336 0.00162 -0.00238
Pt17 0.00429 0.00059 0.00234
Pt18 0.00011 -0.00748 -0.00065
Pt19 -0.00092 0.00419 -0.16827
Pt20 -0.00022 0.00159 -0.00024
Pt21 -0.00031 -0.00369 -0.00046
Pt22 -0.02132 0.00204 0.04700
Pt23 0.01559 -0.00128 0.00309
Pt24 0.00365 -0.00303 -0.00001

Pt20 moved by -0.01459 0.00349 -0.00001; energy -362775.989330
Tc1 -0.00163 -0.00203 0.00255
Tc2 -0.00010 -0.00301 0.00027
Tc3 0.00153 0.00003 0.00599
Tc4 0.00306 0.00439 0.00502
Tc5 -0.00287 0.00080 0.00188
Tc6 -0.04146 0.01315 -0.02194
Tc7 -0.00207 0.00157 -0.00414
Tc8 -0.02676 0.00245 -0.04207
Gd1 -0.00050 -0.00200 0.00029
Gd2 0.00139 0.00084 0.00151
Pt1 -0.03914 0.00712 -0.01567
Pt2 0.00018 0.00413 0.00183
Pt3 0.00070 -0.00050 -0.00092
Pt4 0.00210 -0.00097 0.00422
Pt5 -0.01100 0.00733 -0.00223
Pt6 -0.00015 0.00109 0.00170
Pt7 -0.00238 -0.00041 -0.00177
Pt8 -0.04288 0.00147 0.02619
Pt9 0.00754 0.00951 0.00033
Pt10 0.00033 -0.00073 0.00090
Pt11 -0.00132 0.00352 0.00068
Pt12 -0.00231 -0.00039 -0.00154
Pt13 -0.00251 0.00266 -0.00333
Pt14 -0.00068 -0.00046 0.00006
Pt15 -0.00297 -0.00143 0.00009
Pt16 -0.00028 0.00162 0.00034
Pt17 -0.01212 -0.00031 -0.01760
Pt18 -0.02339 -0.00753 0.01131
Pt19 0.00061 0.00400 -0.00017
Pt20 0.19645 -0.03989 0.04807
Pt21 0.00132 -0.00335 -0.00157
Pt22 0.00059 0.00177 0.00117
Pt23 0.00120 -0.00132 -0.00002
Pt24 -0.00051 -0.00312 -0.00142

Pt20 moved by 0.01459 -0.00349 0.00001; energy -362775.989481
Tc1 0.00153 -0.00214 -0.00139
Tc2 -0.00025 -0.00315 -0.00017
Tc3 -0.00400 0.00116 -0.00635
Tc4 -0.00320 -0.01269 -0.00503
Tc5 0.00554 -0.00005 -0.00193
Tc6 0.03991 -0.00686 0.01973
Tc7 0.00310 0.00050 0.00322
Tc8 0.02562 0.00096 0.04136
Gd1 0.00022 -0.00204 -0.00019
Gd2 -0.00044 0.00073 0.00043
Pt1 0.04105 -0.01196 0.01717
Pt2 0.00147 -0.00057 -0.00176
Pt3 -0.00042 -0.00059 0.00013
Pt4 -0.00256 -0.00127 -0.00462
Pt5 0.01096 0.00429 0.00206
Pt6 -0.00004 0.00082 -0.00088
Pt7 0.00350 -0.00159 0.00133
Pt8 0.04574 -0.00066 -0.02804
Pt9 -0.00785 -0.00576 -0.00186
Pt10 0.00100 -0.00085 0.00094
Pt11 0.00004 0.00315 0.00103
Pt12 0.00071 -0.00078 0.00048
Pt13 0.00285 0.00295 0.00390
Pt14 -0.00055 -0.00067 -0.00070
Pt15 0.00356 0.00122 -0.00032
Pt16 -0.00029 0.00129 0.00013
Pt17 0.01304 0.00131 0.01711
Pt18 0.02245 -0.00786 -0.01152
Pt19 -0.00060 0.00432 0.00034
Pt20 -0.19858 0.04312 -0.04449
Pt21 -0.00171 -0.00425 0.00216
Pt22 -0.00170 0.00221 -0.00062
Pt23 -0.00029 -0.00133 -0.00059
Pt24 0.00017 -0.00293 -0.00110

Pt20 moved by 0.00002 0.00000 -0.01500; energy -362775.989132
Tc1 0.00034 -0.00209 -0.00240
Tc2 -0.00052 -0.00315 0.00099
Tc3 -0.00055 0.00076 -0.00771
Tc4 0.00060 -0.00413 -0.04439
Tc5 0.00073 0.00028 -0.00641
Tc6 -0.00940 0.00263 -0.00892
Tc7 -0.00070 0.00098 -0.00179
Tc8 -0.05224 0.00159 -0.07567
Gd1 0.00038 -0.00203 0.00034
Gd2 0.00062 0.00082 0.00152
Pt1 -0.02483 -0.00172 -0.00045
Pt2 0.00229 0.00178 -0.00971
Pt3 0.00022 -0.00044 -0.00056
Pt4 0.00121 -0.00111 -0.00351
Pt5 -0.00064 0.00572 0.00069
Pt6 0.00001 0.00104 -0.00084
Pt7 0.00044 -0.00096 -0.00237
Pt8 0.02009 0.00038 -0.01343
Pt9 0.01840 0.00168 -0.03125
Pt10 0.00076 -0.00076 0.00091
Pt11 0.00063 0.00325 0.00010
Pt12 -0.00117 -0.00050 -0.00046
Pt13 -0.00218 0.00272 -0.00482
Pt14 -0.00075 -0.00055 -0.00043
Pt15 0.00029 -0.00009 0.00269
Pt16 -0.00081 0.00144 0.00068
Pt17 -0.01847 0.00039 -0.02901
Pt18 0.01735 -0.00759 -0.01019
Pt19 -0.00051 0.00411 0.00086
Pt20 0.04829 0.00166 0.24198
Pt21 -0.00100 -0.00374 0.00143
Pt22 0.00082 0.00225 0.00195
Pt23 0.00038 -0.00149 0.00177
Pt24 -0.00009 -0.00314 -0.00157

Pt20 moved by -0.00002 0.00000 0.01500; energy -362775.989128
Tc1 -0.00041 -0.00207 0.00346
Tc2 0.00020 -0.00303 -0.00090
Tc3 -0.00185 0.00037 0.00740
Tc4 -0.00050 -0.00397 0.04152
Tc5 0.00200 0.00048 0.00643
Tc6 0.00992 0.00247 0.00736
Tc7 0.00191 0.00110 0.00089
Tc8 0.04792 0.00175 0.07216
Gd1 -0.00063 -0.00201 -0.00021
Gd2 0.00030 0.00075 0.00044
Pt1 0.02374 -0.00197 0.00078
Pt2 -0.00047 0.00182 0.00970
Pt3 0.00006 -0.00065 -0.00020
Pt4 -0.00157 -0.00111 0.00312
Pt5 0.00083 0.00579 -0.00070
Pt6 -0.00023 0.00087 0.00168
Pt7 0.00057 -0.00104 0.00167
Pt8 -0.01919 0.00039 0.01295
Pt9 -0.01975 0.00186 0.03157
Pt10 0.00056 -0.00082 0.00091
Pt11 -0.00194 0.00341 0.00166
Pt12 -0.00046 -0.00068 -0.00060
Pt13 0.00254 0.00288 0.00531
Pt14 -0.00045 -0.00058 -0.00025
Pt15 0.00026 -0.00011 -0.00302
Pt16 0.00026 0.00149 -0.00020
Pt17 0.02041 0.00061 0.02985
Pt18 -0.01752 -0.00777 0.00946
Pt19 0.00052 0.00421 -0.00068
Pt20 -0.04614 0.00178 -0.23601
Pt21 0.00078 -0.00389 -0.00087
Pt22 -0.00197 0.00172 -0.00135
Pt23 0.00054 -0.00115 -0.00240
Pt24 -0.00024 -0.00290 -0.00093

Pt21 moved by -0.01459 0.00349 -0.00001; energy -362775.989581
Tc1 -0.00037 -0.00185 0.00023
Tc2 -0.00007 -0.00333 0.00014
Tc3 -0.00066 0.00079 -0.00057
Tc4 -0.01459 -0.00212 -0.00232
Tc5 -0.00049 0.00034 -0.00186
Tc6 -0.02035 0.00377 -0.01572
Tc7 -0.00020 0.00176 0.00047
Tc8 -0.01448 0.00484 -0.02191
Gd1 -0.00094 -0.00177 0.00330
Gd2 -0.00008 0.00086 0.00067
Pt1 -0.00045 -0.00179 0.00133
Pt2 -0.00748 0.00104 0.00019
Pt3 0.00058 -0.00095 -0.00079
Pt4 -0.03240 0.00511 -0.00936
Pt5 0.00553 0.02022 0.02003
Pt6 0.00111 0.00078 -0.00356
Pt7 -0.05169 -0.00058 0.03015
Pt8 -0.03454 0.00078 0.01934
Pt9 -0.00376 0.00167 -0.00530
Pt10 0.00066 -0.00061 0.00099
Pt11 -0.00038 0.00319 0.00182
Pt12 -0.01251 -0.00059 -0.03019
Pt13 0.00064 0.01424 0.01304
Pt14 0.00023 -0.00067 0.00092
Pt15 0.00143 -0.00128 0.00059
Pt16 -0.00117 0.00181 -0.00006
Pt17 0.00230 0.00031 0.00027
Pt18 0.00229 -0.00752 0.00051
Pt19 0.00047 0.00408 0.00029
Pt20 0.00115 0.00213 -0.00032
Pt21 0.17852 -0.04083 -0.00231
Pt22 -0.00019 0.00205 -0.00054
Pt23 0.00065 -0.00124 0.00031
Pt24 0.00119 -0.00461 0.00023

Pt21 moved by 0.01459 -0.00349 0.00001; energy -362775.989509
Tc1 0.00030 -0.00231 0.00081
Tc2 -0.00031 -0.00285 -0.00005
Tc3 -0.00180 0.00035 0.00018
Tc4 0.01458 -0.00609 0.00235
Tc5 0.00311 0.00044 0.00166
Tc6 0.02152 0.00134 0.01545
Tc7 0.00151 0.00034 -0.00155
Tc8 0.01550 -0.00212 0.02380
Gd1 0.00073 -0.00228 -0.00321
Gd2 0.00103 0.00072 0.00129
Pt1 -0.00017 -0.00189 -0.00041
Pt2 0.00932 0.00256 -0.00014
Pt3 -0.00030 -0.00014 -0.00006
Pt4 0.03015 -0.00654 0.00851
Pt5 -0.00521 -0.00848 -0.02019
Pt6 -0.00137 0.00115 0.00431
Pt7 0.05585 -0.00130 -0.03252
Pt8 0.03255 -0.00005 -0.01801
Pt9 0.00353 0.00187 0.00429
Pt10 0.00067 -0.00098 0.00084
Pt11 -0.00090 0.00346 -0.00005
Pt12 0.01067 -0.00069 0.02815
Pt13 -0.00017 -0.00899 -0.01268
Pt14 -0.00142 -0.00045 -0.00155
Pt15 -0.00073 0.00105 -0.00076
Pt16 0.00060 0.00110 0.00054
Pt17 -0.00196 0.00069 -0.00159
Pt18 -0.00165 -0.00783 -0.00161
Pt19 -0.00048 0.00425 -0.00015
Pt20 -0.00187 0.00127 0.00145
Pt21 -0.18104 0.03333 0.00335
Pt22 -0.00093 0.00192 0.00114
Pt23 0.00027 -0.00139 -0.00083
Pt24 -0.00154 -0.00144 -0.00275

Pt21 moved by 0.00002 0.00000 -0.01500; energy -362775.989107
Tc1 -0.00070 -0.00215 0.00213
Tc2 0.00026 -0.00294 0.00000
Tc3 -0.00228 0.00040 -0.00009
Tc4 -0.00448 -0.00404 -0.00098
Tc5 -0.00079 0.00032 -0.00103
Tc6 -0.02950 0.00254 -0.03838
Tc7 0.00241 0.00117 -0.00216
Tc8 -0.00408 0.00161 -0.00416
Gd1 0.00249 -0.00208 -0.00323
Gd2 0.00031 0.00081 -0.00419
Pt1 0.00096 -0.00192 -0.00107
Pt2 0.00032 0.00192 0.00033
Pt3 -0.00049 -0.00052 0.00068
Pt4 -0.01042 -0.00120 0.00376
Pt5 0.00735 0.00574 -0.05934
Pt6 -0.00233 0.00100 -0.00179
Pt7 0.03558 -0.00095 -0.01656
Pt8 0.02071 0.00053 -0.01156
Pt9 -0.00151 0.00177 -0.00595
Pt10 -0.00065 -0.00073 0.00042
Pt11 0.00004 0.00330 -0.00005
Pt12 -0.02691 -0.00046 -0.04187
Pt13 0.01512 0.00267 -0.05060
Pt14 0.00071 -0.00067 0.00264
Pt15 0.00195 -0.00004 -0.00285
Pt16 -0.00016 0.00157 -0.00029
Pt17 0.00097 0.00051 -0.00049
Pt18 -0.00076 -0.00778 -0.00399
Pt19 0.00040 0.00414 0.00092
Pt20 -0.00238 0.00179 0.00174
Pt21 -0.00413 -0.00380 0.24263
Pt22 -0.00107 0.00203 0.00057
Pt23 0.00133 -0.00141 0.00023
Pt24 0.00173 -0.00313 -0.00543

Pt21 moved by -0.00002 0.00000 0.01500; energy -362775.989090
Tc1 0.00062 -0.00201 -0.00116
Tc2 -0.00063 -0.00323 0.00007
Tc3 -0.00019 0.00073 -0.00035
Tc4 0.00434 -0.00408 0.00081
Tc5 0.00344 0.00044 0.00090
Tc6 0.03214 0.00257 0.03955
Tc7 -0.00113 0.00090 0.00107
Tc8 0.00350 0.00174 0.00537
Gd1 -0.00266 -0.00196 0.00340
Gd2 0.00056 0.00076 0.00603
Pt1 -0.00157 -0.00177 0.00199
Pt2 0.00135 0.00170 -0.00037
Pt3 0.00077 -0.00058 -0.00146
Pt4 0.01031 -0.00103 -0.00384
Pt5 -0.00803 0.00576 0.06224
Pt6 0.00211 0.00092 0.00250
Pt7 -0.03314 -0.00106 0.01571
Pt8 -0.02152 0.00025 0.01207
Pt9 0.00121 0.00175 0.00504
Pt10 0.00197 -0.00086 0.00140
Pt11 -0.00132 0.00336 0.00184
Pt12 0.02350 -0.00072 0.03810
Pt13 -0.01383 0.00293 0.04883
Pt14 -0.00190 -0.00045 -0.00327
Pt15 -0.00130 -0.00015 0.00271
Pt16 -0.00039 0.00135 0.00077
Pt17 -0.00061 0.00048 -0.00094
Pt18 0.00149 -0.00759 0.00295
Pt19 -0.00040 0.00418 -0.00076
Pt20 0.00144 0.00166 -0.00056
Pt21 0.00238 -0.00382 -0.24280
Pt22 -0.00004 0.00197 0.00001
Pt23 -0.00042 -0.00122 -0.00078
Pt24 -0.00206 -0.00291 0.00292

Pt22 moved by -0.01459 0.00349 -0.00001; energy -362775.989396
Tc1 -0.05415 -0.00119 0.04186
Tc2 -0.02435 0.00207 0.00223
Tc3 -0.01758 0.00366 -0.00342
Tc4 -0.00081 -0.00391 0.00080
Tc5 -0.00607 -0.00180 -0.00202
Tc6 0.00038 0.00251 -0.00113
Tc7 -0.00188 0.01336 0.00249
Tc8 -0.00081 0.00135 -0.00102
Gd1 -0.00032 -0.00202 0.00006
Gd2 -0.00052 0.00082 -0.00036
Pt1 -0.00311 -0.00193 -0.00082
Pt2 0.00091 0.00194 0.00020
Pt3 -0.00065 -0.00034 -0.00409
Pt4 -0.00042 -0.00116 -0.00037
Pt5 -0.00067 0.00617 -0.00032
Pt6 0.00024 0.00092 -0.00009
Pt7 0.00091 -0.00103 0.00038
Pt8 0.00117 0.00039 0.00041
Pt9 -0.00906 0.00205 0.00103
Pt10 -0.00072 -0.00093 0.00312
Pt11 -0.01100 0.00414 -0.00439
Pt12 0.00029 -0.00051 -0.00140
Pt13 0.00007 0.00298 0.00098
Pt14 0.00155 -0.00163 0.00056
Pt15 -0.00049 0.00167 0.00161
Pt16 -0.01323 0.00174 -0.02058
Pt17 -0.01725 0.00132 -0.02947
Pt18 -0.00165 -0.00713 0.00090
Pt19 0.00712 0.01653 0.02054
Pt20 0.00069 0.00163 0.00179
Pt21 0.00029 -0.00359 -0.00011
Pt22 0.19277 -0.03366 -0.03161
Pt23 -0.04324 -0.00141 0.02153
Pt24 0.00157 -0.00301 0.00069

Pt22 moved by 0.01459 -0.00349 0.00001; energy -362775.989470
Tc1 0.05850 -0.00310 -0.04386
Tc2 0.02620 -0.00943 -0.00220
Tc3 0.01502 -0.00241 0.00285
Tc4 0.00061 -0.00420 -0.00087
Tc5 0.00784 0.00293 0.00178
Tc6 0.00024 0.00259 -0.00033
Tc7 0.00340 -0.01181 -0.00350
Tc8 0.00011 0.00198 0.00215
Gd1 0.00002 -0.00201 0.00008
Gd2 0.00151 0.00077 0.00237
Pt1 0.00245 -0.00175 0.00165
Pt2 0.00078 0.00167 -0.00018
Pt3 0.00097 -0.00077 0.00343
Pt4 -0.00009 -0.00108 0.00002
Pt5 0.00059 0.00534 0.00023
Pt6 -0.00047 0.00098 0.00082
Pt7 0.00019 -0.00100 -0.00079
Pt8 -0.00103 0.00041 -0.00040
Pt9 0.00866 0.00150 -0.00205
Pt10 0.00204 -0.00067 -0.00123
Pt11 0.00957 0.00245 0.00607
Pt12 -0.00188 -0.00064 0.00034
Pt13 0.00035 0.00263 -0.00043
Pt14 -0.00279 0.00050 -0.00127
Pt15 0.00123 -0.00189 -0.00172
Pt16 0.01314 0.00119 0.02187
Pt17 0.01710 -0.00036 0.02665
Pt18 0.00239 -0.00828 -0.00208
Pt19 -0.00665 -0.00785 -0.02076
Pt20 -0.00167 0.00182 -0.00081
Pt21 -0.00052 -0.00402 0.00090
Pt22 -0.19761 0.03883 0.03487
Pt23 0.04169 -0.00129 -0.02050
Pt24 -0.00190 -0.00303 -0.00313

Pt22 moved by 0.00002 0.00000 -0.01500; energy -362775.989236
Tc1 0.04337 -0.00201 -0.02853
Tc2 -0.00924 -0.00327 0.01123
Tc3 -0.00939 0.00043 -0.00504
Tc4 -0.00240 -0.00401 0.00068
Tc5 0.00151 0.00046 0.00040
Tc6 0.00119 0.00243 -0.00181
Tc7 0.01266 0.00143 -0.04293
Tc8 -0.00033 0.00182 -0.00101
Gd1 -0.00035 -0.00213 0.00060
Gd2 0.00071 0.00086 -0.00390
Pt1 0.00027 -0.00201 -0.00281
Pt2 0.00083 0.00176 -0.00088
Pt3 -0.00336 -0.00056 -0.00174
Pt4 0.00039 -0.00124 -0.00020
Pt5 0.00020 0.00569 -0.00158
Pt6 -0.00107 0.00115 -0.00043
Pt7 0.00042 -0.00097 -0.00033
Pt8 0.00167 0.00046 0.00068
Pt9 0.00198 0.00169 -0.00232
Pt10 0.00330 -0.00079 -0.00042
Pt11 -0.00330 0.00325 0.00015
Pt12 -0.00146 -0.00066 -0.00137
Pt13 -0.00009 0.00282 0.00166
Pt14 0.00054 -0.00092 -0.00537
Pt15 0.00284 -0.00012 -0.01220
Pt16 -0.02701 0.00153 -0.03736
Pt17 -0.02586 0.00047 -0.04426
Pt18 0.00281 -0.00751 0.00117
Pt19 0.01662 0.00429 -0.04670
Pt20 0.00040 0.00167 0.00214
Pt21 -0.00097 -0.00370 0.00067
Pt22 -0.03510 0.00179 0.23042
Pt23 0.02540 -0.00116 -0.00981
Pt24 0.00284 -0.00296 0.00120

Pt22 moved by -0.00002 0.00000 0.01500; energy -362775.989159
Tc1 -0.04115 -0.00215 0.02919
Tc2 0.00805 -0.00291 -0.01134
Tc3 0.00674 0.00072 0.00438
Tc4 0.00211 -0.00410 -0.00074
Tc5 0.00172 0.00032 -0.00052
Tc6 -0.00059 0.00269 0.00034
Tc7 -0.01122 0.00068 0.04000
Tc8 -0.00030 0.00152 0.00217
Gd1 0.00011 -0.00191 -0.00047
Gd2 0.00030 0.00071 0.00605
Pt1 -0.00096 -0.00171 0.00355
Pt2 0.00089 0.00185 0.00090
Pt3 0.00376 -0.00054 0.00108
Pt4 -0.00089 -0.00099 -0.00016
Pt5 -0.00025 0.00580 0.00146
Pt6 0.00085 0.00077 0.00113
Pt7 0.00070 -0.00105 -0.00011
Pt8 -0.00155 0.00033 -0.00064
Pt9 -0.00256 0.00183 0.00132
Pt10 -0.00206 -0.00080 0.00230
Pt11 0.00202 0.00339 0.00156
Pt12 -0.00015 -0.00051 0.00030
Pt13 0.00044 0.00279 -0.00107
Pt14 -0.00168 -0.00021 0.00478
Pt15 -0.00200 -0.00009 0.01177
Pt16 0.02840 0.00139 0.04054
Pt17 0.02408 0.00054 0.03997
Pt18 -0.00194 -0.00786 -0.00239
Pt19 -0.01772 0.00403 0.04922
Pt20 -0.00140 0.00178 -0.00116
Pt21 0.00071 -0.00390 0.00011
Pt22 0.03397 0.00215 -0.22945
Pt23 -0.02530 -0.00147 0.00960
Pt24 -0.00313 -0.00308 -0.00372

Pt23 moved by -0.01459 0.00349 -0.00001; energy -362775.989358
Tc1 -0.00374 -0.00162 0.00062
Tc2 -0.01162 -0.00388 -0.00204
Tc3 -0.02243 0.00108 -0.03530
Tc4 -0.00071 -0.00409 -0.00041
Tc5 0.00122 0.00953 0.00702
Tc6 0.00063 0.00236 -0.00100
Tc7 -0.00340 0.00163 0.00480
Tc8 -0.00037 0.00190 0.00099
Gd1 0.00118 -0.00102 0.00288
Gd2 -0.00644 0.00087 0.00089
Pt1 0.00031 -0.00133 0.00015
Pt2 0.00087 0.00158 -0.00027
Pt3 -0.02142 -0.00105 0.01733
Pt4 -0.00014 -0.00122 -0.00033
Pt5 -0.00025 0.00588 -0.00043
Pt6 0.00007 0.00105 0.00070
Pt7 0.00051 -0.00104 -0.00036
Pt8 -0.00005 0.00050 0.00003
Pt9 -0.00335 0.00220 0.00075
Pt10 0.00826 0.00435 0.00785
Pt11 -0.03668 0.01319 -0.02093
Pt12 -0.00093 -0.00069 0.00107
Pt13 0.00060 0.00281 -0.00022
Pt14 -0.00884 -0.00071 -0.02145
Pt15 0.00111 -0.00017 -0.00144
Pt16 -0.00754 0.00028 0.00173
Pt17 0.00103 0.00307 0.00373
Pt18 -0.00175 -0.00778 -0.00351
Pt19 -0.04733 0.01545 -0.01430
Pt20 0.00025 0.00163 0.00049
Pt21 0.00005 -0.00379 0.00124
Pt22 -0.04165 0.00210 0.02396
Pt23 0.20281 -0.04033 0.02827
Pt24 -0.00027 -0.00271 -0.00252

Pt23 moved by 0.01459 -0.00349 0.00001; energy -362775.989379
Tc1 0.00370 -0.00250 0.00021
Tc2 0.01126 -0.00229 0.00200
Tc3 0.01957 0.00007 0.03374
Tc4 0.00046 -0.00404 0.00032
Tc5 0.00153 -0.00897 -0.00718
Tc6 -0.00005 0.00276 -0.00044
Tc7 0.00475 0.00040 -0.00595
Tc8 -0.00028 0.00145 0.00021
Gd1 -0.00145 -0.00302 -0.00271
Gd2 0.00737 0.00068 0.00117
Pt1 -0.00090 -0.00236 0.00070
Pt2 0.00080 0.00203 0.00026
Pt3 0.02022 -0.00010 -0.01703
Pt4 -0.00031 -0.00101 0.00006
Pt5 0.00020 0.00562 0.00038
Pt6 -0.00022 0.00086 0.00017
Pt7 0.00061 -0.00097 -0.00009
Pt8 0.00017 0.00027 -0.00003
Pt9 0.00305 0.00134 -0.00174
Pt10 -0.00679 -0.00574 -0.00615
Pt11 0.03312 -0.00547 0.02176
Pt12 -0.00075 -0.00048 -0.00219
Pt13 -0.00022 0.00279 0.00080
Pt14 0.00782 -0.00040 0.02137
Pt15 -0.00036 -0.00002 0.00126
Pt16 0.00705 0.00267 -0.00119
Pt17 -0.00065 -0.00209 -0.00497
Pt18 0.00240 -0.00757 0.00250
Pt19 0.04991 -0.00847 0.01517
Pt20 -0.00119 0.00181 0.00057
Pt21 -0.00031 -0.00384 -0.00052
Pt22 0.04324 0.00203 -0.02519
Pt23 -0.20364 0.03787 -0.02727
Pt24 -0.00011 -0.00334 0.00001

Pt23 moved by 0.00002 0.00000 -0.01500; energy -362775.989170
Tc1 -0.00144 -0.00204 0.00006
Tc2 0.00283 -0.00305 0.00310
Tc3 -0.03620 0.00062 -0.05854
Tc4 -0.00097 -0.00407 -0.00046
Tc5 0.00927 0.00031 -0.04977
Tc6 0.00070 0.00244 -0.00060
Tc7 0.00181 0.00109 -0.00664
Tc8 -0.00080 0.00172 0.00010
Gd1 0.00174 -0.00206 -0.00790
Gd2 -0.00145 0.00068 -0.00262
Pt1 0.00013 -0.00188 -0.00118
Pt2 0.00117 0.00186 0.00047
Pt3 0.01395 -0.00062 -0.00748
Pt4 0.00011 -0.00103 -0.00035
Pt5 -0.00104 0.00570 -0.00079
Pt6 0.00155 0.00077 0.00066
Pt7 0.00075 -0.00117 0.00069
Pt8 -0.00051 0.00038 -0.00016
Pt9 -0.00022 0.00191 -0.00619
Pt10 0.00969 -0.00066 -0.02330
Pt11 -0.00761 0.00333 0.00103
Pt12 -0.00038 -0.00059 0.00272
Pt13 -0.00062 0.00288 0.00128
Pt14 -0.02084 -0.00037 -0.04270
Pt15 0.00050 -0.00016 -0.00075
Pt16 -0.00178 0.00153 0.00087
Pt17 0.00153 0.00048 -0.01130
Pt18 -0.00353 -0.00785 -0.00477
Pt19 -0.01965 0.00413 -0.00344
Pt20 -0.00017 0.00173 0.00262
Pt21 0.00047 -0.00372 0.00089
Pt22 0.02170 0.00203 -0.00963
Pt23 0.02912 -0.00132 0.22624
Pt24 0.00019 -0.00301 -0.00217

Pt23 moved by -0.00002 0.00000 0.01500; energy -362775.989295
Tc1 0.00158 -0.00212 0.00092
Tc2 -0.00312 -0.00313 -0.00310
Tc3 0.03077 0.00051 0.05461
Tc4 0.00070 -0.00404 0.00036
Tc5 -0.00589 0.00044 0.04728
Tc6 -0.00012 0.00268 -0.00094
Tc7 -0.00071 0.00099 0.00568
Tc8 0.00018 0.00164 0.00112
Gd1 -0.00210 -0.00198 0.00818
Gd2 0.00253 0.00090 0.00467
Pt1 -0.00070 -0.00182 0.00210
Pt2 0.00053 0.00173 -0.00047
Pt3 -0.01442 -0.00048 0.00702
Pt4 -0.00056 -0.00120 0.00008
Pt5 0.00096 0.00579 0.00071
Pt6 -0.00177 0.00114 0.00010
Pt7 0.00035 -0.00085 -0.00114
Pt8 0.00066 0.00042 0.00013
Pt9 -0.00018 0.00163 0.00499
Pt10 -0.00895 -0.00093 0.02663
Pt11 0.00624 0.00333 0.00070
Pt12 -0.00131 -0.00059 -0.00388
Pt13 0.00099 0.00274 -0.00075
Pt14 0.02131 -0.00076 0.04462
Pt15 0.00026 -0.00004 0.00050
Pt16 0.00112 0.00138 -0.00025
Pt17 -0.00112 0.00052 0.00970
Pt18 0.00413 -0.00752 0.00357
Pt19 0.01962 0.00420 0.00306
Pt20 -0.00075 0.00171 -0.00155
Pt21 -0.00074 -0.00391 -0.00013
Pt22 -0.02162 0.00196 0.00978
Pt23 -0.02728 -0.00131 -0.22405
Pt24 -0.00058 -0.00303 -0.00026

Pt24 moved by -0.01459 0.00349 -0.00001; energy -362775.989639
Tc1 0.00057 -0.00216 0.00055
Tc2 -0.00256 -0.00326 0.00025
Tc3 -0.00145 0.00120 -0.00078
Tc4 0.00199 -0.00423 0.00175
Tc5 0.00206 0.00014 0.00078
Tc6 0.00037 0.00259 -0.00230
Tc7 0.00073 0.00121 -0.00143
Tc8 -0.00329 0.00189 0.00161
Gd1 -0.05180 0.01021 -0.01860
Gd2 -0.05437 0.01449 -0.01638
Pt1 -0.00041 -0.00208 -0.00047
Pt2 0.00063 0.00192 -0.00205
Pt3 0.00151 0.00337 0.00461
Pt4 -0.00081 -0.00078 0.00095
Pt5 0.00008 0.00570 -0.00042
Pt6 -0.01104 0.00163 -0.00119
Pt7 -0.00292 -0.00053 -0.00096
Pt8 0.00053 0.00041 -0.00061
Pt9 -0.00054 0.00187 -0.00056
Pt10 -0.02022 -0.00046 0.01653
Pt11 0.00073 0.00158 0.00244
Pt12 -0.01904 -0.00107 0.01290
Pt13 0.00244 0.00737 0.00556
Pt14 -0.01130 0.00005 -0.00049
Pt15 0.00077 0.00009 0.00070
Pt16 -0.00136 0.00190 -0.00148
Pt17 0.00027 0.00054 0.00016
Pt18 0.00050 -0.00759 -0.00097
Pt19 0.00072 0.00429 -0.00363
Pt20 -0.00079 0.00164 0.00063
Pt21 0.00126 -0.00531 0.00228
Pt22 0.00117 0.00198 0.00318
Pt23 0.00038 -0.00097 0.00008
Pt24 0.16518 -0.03762 -0.00266

Pt24 moved by 0.01459 -0.00349 0.00001; energy -362775.989668
Tc1 -0.00061 -0.00201 0.00043
Tc2 0.00218 -0.00290 -0.00018
Tc3 -0.00106 -0.00005 0.00039
Tc4 -0.00218 -0.00389 -0.00180
Tc5 0.00063 0.00060 -0.00097
Tc6 0.00021 0.00252 0.00082
Tc7 0.00053 0.00088 0.00033
Tc8 0.00265 0.00147 -0.00040
Gd1 0.05333 -0.01525 0.01950
Gd2 0.05351 -0.01190 0.01765
Pt1 -0.00016 -0.00161 0.00135
Pt2 0.00100 0.00168 0.00213
Pt3 -0.00113 -0.00459 -0.00565
Pt4 0.00038 -0.00143 -0.00123
Pt5 -0.00014 0.00581 0.00038
Pt6 0.01083 0.00029 0.00197
Pt7 0.00415 -0.00150 0.00078
Pt8 -0.00044 0.00038 0.00061
Pt9 0.00022 0.00166 -0.00037
Pt10 0.02308 -0.00110 -0.01607
Pt11 -0.00197 0.00510 -0.00078
Pt12 0.01615 -0.00012 -0.01283
Pt13 -0.00219 -0.00165 -0.00484
Pt14 0.01016 -0.00120 -0.00017
Pt15 -0.00007 -0.00029 -0.00093
Pt16 0.00071 0.00100 0.00169
Pt17 0.00012 0.00045 -0.00149
Pt18 0.00013 -0.00780 -0.00012
Pt19 -0.00073 0.00405 0.00375
Pt20 -0.00012 0.00181 0.00043
Pt21 -0.00152 -0.00234 -0.00145
Pt22 -0.00229 0.00200 -0.00260
Pt23 0.00053 -0.00168 -0.00066
Pt24 -0.16589 0.03159 0.00031

Pt24 moved by 0.00002 0.00000 -0.01500; energy -362775.990208
Tc1 0.00005 -0.00207 0.00077
Tc2 0.00094 -0.00303 -0.00109
Tc3 -0.00160 0.00055 -0.00073
Tc4 0.00082 -0.00407 0.00127
Tc5 0.00135 0.00042 -0.00008
Tc6 0.00084 0.00254 0.00082
Tc7 -0.00020 0.00096 -0.00038
Tc8 0.00050 0.00174 -0.00112
Gd1 -0.01759 -0.00200 0.00591
Gd2 -0.01551 0.00073 0.00816
Pt1 -0.00115 -0.00184 -0.00067
Pt2 -0.00148 0.00175 -0.00119
Pt3 0.00668 -0.00062 -0.02723
Pt4 -0.00016 -0.00101 -0.00083
Pt5 0.00024 0.00577 -0.00002
Pt6 -0.00192 0.00102 0.00028
Pt7 -0.00798 -0.00105 -0.01134
Pt8 0.00051 0.00046 -0.00042
Pt9 -0.00065 0.00173 -0.00060
Pt10 0.02492 -0.00088 -0.01374
Pt11 0.00143 0.00332 -0.00373
Pt12 0.01837 -0.00062 -0.01129
Pt13 0.00531 0.00274 -0.02318
Pt14 -0.00271 -0.00050 0.00067
Pt15 0.00059 -0.00016 0.00010
Pt16 -0.00889 0.00143 -0.01283
Pt17 0.00036 0.00051 -0.00023
Pt18 0.00016 -0.00758 -0.00078
Pt19 -0.00257 0.00419 -0.00120
Pt20 -0.00060 0.00170 0.00022
Pt21 0.00138 -0.00386 -0.00377
Pt22 0.00138 0.00196 0.00277
Pt23 -0.00081 -0.00126 -0.00125
Pt24 -0.00200 -0.00297 0.09673

Pt24 moved by -0.00002 0.00000 0.01500; energy -362775.990165
Tc1 -0.00010 -0.00209 0.00019
Tc2 -0.00134 -0.00314 0.00111
Tc3 -0.00094 0.00058 0.00028
Tc4 -0.00106 -0.00405 -0.00131
Tc5 0.00130 0.00034 -0.00006
Tc6 -0.00028 0.00258 -0.00230
Tc7 0.00150 0.00111 -0.00071
Tc8 -0.00105 0.00161 0.00236
Gd1 0.01711 -0.00204 -0.00594
Gd2 0.01667 0.00084 -0.00602
Pt1 0.00059 -0.00185 0.00154
Pt2 0.00318 0.00186 0.00129
Pt3 -0.00602 -0.00048 0.02485
Pt4 -0.00027 -0.00121 0.00054
Pt5 -0.00034 0.00574 -0.00004
Pt6 0.00175 0.00089 0.00050
Pt7 0.00968 -0.00097 0.01190
Pt8 -0.00044 0.00033 0.00039
Pt9 0.00035 0.00180 -0.00035
Pt10 -0.02262 -0.00071 0.01508
Pt11 -0.00265 0.00335 0.00540
Pt12 -0.02095 -0.00056 0.01066
Pt13 -0.00533 0.00287 0.02533
Pt14 0.00152 -0.00063 -0.00130
Pt15 0.00013 -0.00004 -0.00035
Pt16 0.00773 0.00148 0.01222
Pt17 0.00002 0.00049 -0.00110
Pt18 0.00046 -0.00780 -0.00029
Pt19 0.00256 0.00414 0.00130
Pt20 -0.00027 0.00174 0.00086
Pt21 -0.00167 -0.00378 0.00458
Pt22 -0.00252 0.00203 -0.00214
Pt23 0.00176 -0.00138 0.00067
Pt24 0.00152 -0.00307 -0.09912
```

The force constants are Φ(iα, jβ) = −ΔF(jβ)/Δu(iα), with the forces at rest taken off. In the first cell the force on Tc1 changes by -0.21895 eV/Å along its shift, so its spring that way is 0.21895/0.015 = 14.596 eV/Å² from this one sense. The two senses are averaged, and symmetry supplies the other atoms.

An exact Φ is symmetric, and each row sums to zero over the atoms, since moving the whole crystal costs nothing. The raw one is asymmetric by 0.012 eV/Å² in root mean square and 0.15 at most, and its sums miss zero by up to 0.00079. Both faults were taken out. That repair, weighted by the masses and applied to a mode's eigenvector, measures the mode's noise, which is taken as no less than the root-mean-square asymmetry divided by the mode's mean mass, weighted by the squared displacements. For the lowest mode its size is 7e-05 eV/Å²/amu, which is worth 521.47 × √7e-05 = 4.4 cm⁻¹. A mode whose frequency is under its own noise can't be told from zero.

Each site's own block of Φ gives the springs that hold it when all other atoms stand still, and the frequencies at which it would rattle alone:

| Site | Atoms | Principal springs (eV/Å²) | Lone frequencies (cm⁻¹) |
| --- | --- | --- | --- |
| Tc1 | 1 | 9.87 13.83 17.85 | 166 196 223 |
| Tc2 | 1 | 11.90 11.96 15.29 | 182 182 206 |
| Tc3 | 1 | 10.54 10.57 16.35 | 171 171 213 |
| Tc4 | 1 | 10.19 12.32 16.00 | 168 185 211 |
| Tc5 | 1 | 10.77 11.08 14.66 | 173 175 202 |
| Tc6 | 1 | 12.70 14.03 16.76 | 188 197 216 |
| Tc7 | 1 | 9.42 11.08 15.20 | 162 175 205 |
| Tc8 | 1 | 12.02 13.67 18.74 | 183 195 228 |
| Gd1 | 1 | 11.33 12.18 13.50 | 140 145 153 |
| Gd2 | 1 | 10.69 11.65 13.80 | 136 142 154 |
| Pt1 | 1 | 10.33 10.82 13.07 | 120 123 135 |
| Pt2 | 1 | 11.32 11.55 13.21 | 126 127 136 |
| Pt3 | 1 | 8.72 11.50 11.53 | 110 127 127 |
| Pt4 | 1 | 11.42 12.15 12.32 | 126 130 131 |
| Pt5 | 1 | 11.95 13.14 14.90 | 129 135 144 |
| Pt6 | 1 | 5.28 7.10 10.44 | 86 99 121 |
| Pt7 | 1 | 11.20 12.28 14.79 | 125 131 144 |
| Pt8 | 1 | 11.15 11.56 15.55 | 125 127 147 |
| Pt9 | 1 | 11.44 13.48 14.32 | 126 137 141 |
| Pt10 | 1 | 7.13 10.64 10.85 | 100 122 123 |
| Pt11 | 1 | 11.79 13.76 14.81 | 128 138 144 |
| Pt12 | 1 | 7.65 9.88 9.89 | 103 117 117 |
| Pt13 | 1 | 8.25 12.00 12.67 | 107 129 133 |
| Pt14 | 1 | 6.70 9.29 11.40 | 97 114 126 |
| Pt15 | 1 | 11.38 12.39 15.14 | 126 131 145 |
| Pt16 | 1 | 9.80 9.84 13.68 | 117 117 138 |
| Pt17 | 1 | 9.35 12.03 14.73 | 114 129 143 |
| Pt18 | 1 | 11.70 12.44 16.05 | 128 132 150 |
| Pt19 | 1 | 9.94 11.26 13.52 | 118 125 137 |
| Pt20 | 1 | 11.35 11.90 18.12 | 126 129 159 |
| Pt21 | 1 | 10.63 12.31 16.19 | 122 131 150 |
| Pt22 | 1 | 10.39 11.87 16.84 | 120 129 153 |
| Pt23 | 1 | 11.21 12.50 16.44 | 125 132 151 |
| Pt24 | 1 | 6.53 9.92 11.35 | 95 118 126 |

#### The modes

Where an element has no stable isotope, one isotope's mass is used: Tc-98. Dividing Φ by the square roots of the two masses gives the dynamical matrix, whose eigenvalues are the squared frequencies. Three are the crystal's rigid translations, which leaves 99 optical modes. The matrix was first split by the point group's representations, so that each mode has a label however close two frequencies lie. By symmetry the optical modes are 66A′ + 33A″, allowed in both Raman and infrared spectra.

For the highest mode the eigenvalue is 0.2563 eV/Å²/amu, and 521.47 × √0.2563 = 264.0 cm⁻¹. The number of atoms that take part is the inverse of the sum of the squares of their shares of the kinetic energy.

| Mode | cm⁻¹ | THz | Symmetry | Allowed in | Atoms taking part | Kinetic energy and motion |
| --- | --- | --- | --- | --- | --- | --- |
| 1 | 41.0 | 1.23 | A′ | Raman and infrared | 22.2 | Pt 85% |
| 2 | 48.0 | 1.44 | A″ | Raman and infrared | 23.1 | Pt 87% |
| 3 | 48.2 | 1.45 | A′ | Raman and infrared | 18.6 | Pt 82% |
| 4 | 53.4 | 1.60 | A″ | Raman and infrared | 18.6 | Pt 81% |
| 5 | 56.7 | 1.70 | A′ | Raman and infrared | 4.9 | Pt 90% |
| 6 | 67.7 | 2.03 | A′ | Raman and infrared | 6.2 | Pt 98% |
| 7 | 74.2 | 2.22 | A′ | Raman and infrared | 7.0 | Pt 92% |
| 8 | 77.9 | 2.34 | A′ | Raman and infrared | 15.3 | Pt 86% |
| 9 | 80.7 | 2.42 | A′ | Raman and infrared | 8.6 | Pt 90% |
| 10 | 81.6 | 2.45 | A′ | Raman and infrared | 16.5 | Pt 92% |
| 11 | 82.4 | 2.47 | A″ | Raman and infrared | 8.5 | Pt 90% |
| 12 | 85.3 | 2.56 | A′ | Raman and infrared | 20.4 | Pt 89% |
| 13 | 87.7 | 2.63 | A′ | Raman and infrared | 13.4 | Pt 94% |
| 14 | 88.4 | 2.65 | A′ | Raman and infrared | 14.1 | Pt 87% |
| 15 | 89.6 | 2.69 | A″ | Raman and infrared | 10.4 | Pt 90% |
| 16 | 90.2 | 2.71 | A′ | Raman and infrared | 15.7 | Pt 89% |
| 17 | 93.5 | 2.80 | A′ | Raman and infrared | 16.6 | Pt 92% |
| 18 | 93.6 | 2.81 | A″ | Raman and infrared | 9.5 | Pt 91% |
| 19 | 94.3 | 2.83 | A″ | Raman and infrared | 13.4 | Pt 91% |
| 20 | 95.7 | 2.87 | A′ | Raman and infrared | 13.8 | Pt 85% |
| 21 | 97.2 | 2.92 | A″ | Raman and infrared | 9.9 | Pt 91% |
| 22 | 100.0 | 3.00 | A″ | Raman and infrared | 13.3 | Pt 90% |
| 23 | 100.3 | 3.01 | A′ | Raman and infrared | 17.2 | Pt 89% |
| 24 | 102.0 | 3.06 | A′ | Raman and infrared | 14.4 | Pt 94% |
| 25 | 102.5 | 3.07 | A″ | Raman and infrared | 11.1 | Pt 95% |
| 26 | 103.7 | 3.11 | A′ | Raman and infrared | 15.5 | Pt 93% |
| 27 | 105.2 | 3.16 | A′ | Raman and infrared | 17.9 | Pt 93% |
| 28 | 106.3 | 3.19 | A′ | Raman and infrared | 13.7 | Pt 85% |
| 29 | 108.1 | 3.24 | A″ | Raman and infrared | 10.4 | Pt 86% |
| 30 | 109.3 | 3.28 | A′ | Raman and infrared | 10.9 | Pt 93% |
| 31 | 109.8 | 3.29 | A″ | Raman and infrared | 11.8 | Pt 93% |
| 32 | 111.7 | 3.35 | A′ | Raman and infrared | 9.5 | Pt 96% |
| 33 | 113.9 | 3.42 | A′ | Raman and infrared | 14.7 | Pt 84% |
| 34 | 114.5 | 3.43 | A″ | Raman and infrared | 13.2 | Pt 89% |
| 35 | 116.7 | 3.50 | A″ | Raman and infrared | 13.9 | Pt 95% |
| 36 | 117.1 | 3.51 | A′ | Raman and infrared | 8.0 | Pt 95% |
| 37 | 120.6 | 3.61 | A′ | Raman and infrared | 11.0 | Pt 91% |
| 38 | 121.0 | 3.63 | A″ | Raman and infrared | 10.5 | Pt 95% |
| 39 | 123.3 | 3.70 | A′ | Raman and infrared | 9.1 | Pt 92% |
| 40 | 124.7 | 3.74 | A′ | Raman and infrared | 11.4 | Pt 93% |
| 41 | 127.0 | 3.81 | A″ | Raman and infrared | 12.3 | Pt 77% |
| 42 | 128.1 | 3.84 | A′ | Raman and infrared | 14.0 | Pt 92% |
| 43 | 129.4 | 3.88 | A″ | Raman and infrared | 14.6 | Pt 92% |
| 44 | 130.5 | 3.91 | A′ | Raman and infrared | 19.6 | Pt 91% |
| 45 | 132.8 | 3.98 | A′ | Raman and infrared | 15.2 | Pt 93% |
| 46 | 135.7 | 4.07 | A′ | Raman and infrared | 15.0 | Pt 93% |
| 47 | 136.5 | 4.09 | A′ | Raman and infrared | 15.3 | Pt 79%, Tc 20% |
| 48 | 137.6 | 4.13 | A″ | Raman and infrared | 6.4 | Tc 52%, Pt 46% |
| 49 | 138.8 | 4.16 | A′ | Raman and infrared | 10.4 | Pt 79%, Tc 18% |
| 50 | 140.9 | 4.22 | A′ | Raman and infrared | 17.9 | Pt 89% |
| 51 | 141.7 | 4.25 | A′ | Raman and infrared | 13.0 | Pt 89% |
| 52 | 142.5 | 4.27 | A″ | Raman and infrared | 10.8 | Pt 84% |
| 53 | 143.6 | 4.31 | A′ | Raman and infrared | 15.0 | Pt 82%, Tc 16% |
| 54 | 146.5 | 4.39 | A′ | Raman and infrared | 20.7 | Pt 75%, Tc 19% |
| 55 | 147.7 | 4.43 | A′ | Raman and infrared | 13.6 | Pt 73%, Tc 21% |
| 56 | 148.0 | 4.44 | A″ | Raman and infrared | 9.3 | Pt 59%, Gd 33% |
| 57 | 150.1 | 4.50 | A′ | Raman and infrared | 10.7 | Pt 91% |
| 58 | 150.1 | 4.50 | A″ | Raman and infrared | 8.1 | Pt 64%, Gd 27% |
| 59 | 151.3 | 4.53 | A″ | Raman and infrared | 10.8 | Pt 51%, Tc 42% |
| 60 | 154.8 | 4.64 | A′ | Raman and infrared | 16.5 | Pt 90% |
| 61 | 155.8 | 4.67 | A″ | Raman and infrared | 13.1 | Pt 88% |
| 62 | 157.3 | 4.72 | A′ | Raman and infrared | 15.6 | Pt 81%, Tc 16% |
| 63 | 159.0 | 4.77 | A′ | Raman and infrared | 18.9 | Pt 78% |
| 64 | 159.4 | 4.78 | A″ | Raman and infrared | 14.2 | Pt 54%, Tc 31% |
| 65 | 159.8 | 4.79 | A′ | Raman and infrared | 17.1 | Pt 84% |
| 66 | 161.3 | 4.83 | A′ | Raman and infrared | 14.4 | Pt 81% |
| 67 | 161.6 | 4.84 | A″ | Raman and infrared | 12.9 | Pt 80% |
| 68 | 163.8 | 4.91 | A′ | Raman and infrared | 12.6 | Pt 72%, Gd 18% |
| 69 | 164.7 | 4.94 | A′ | Raman and infrared | 12.6 | Pt 60%, Gd 29% |
| 70 | 165.5 | 4.96 | A′ | Raman and infrared | 6.2 | Pt 54%, Gd 42% |
| 71 | 166.6 | 5.00 | A″ | Raman and infrared | 12.3 | Pt 83% |
| 72 | 168.7 | 5.06 | A″ | Raman and infrared | 9.1 | Pt 71%, Tc 28% |
| 73 | 168.7 | 5.06 | A′ | Raman and infrared | 15.2 | Pt 60%, Tc 37% |
| 74 | 170.7 | 5.12 | A′ | Raman and infrared | 4.5 | Gd 65%, Pt 29% |
| 75 | 170.9 | 5.12 | A″ | Raman and infrared | 12.0 | Pt 75%, Gd 22% |
| 76 | 172.2 | 5.16 | A″ | Raman and infrared | 13.3 | Pt 86% |
| 77 | 172.9 | 5.18 | A′ | Raman and infrared | 16.2 | Pt 53%, Tc 31%, Gd 16% |
| 78 | 174.4 | 5.23 | A′ | Raman and infrared | 13.8 | Pt 76% |
| 79 | 177.4 | 5.32 | A′ | Raman and infrared | 18.2 | Pt 66%, Tc 25% |
| 80 | 180.2 | 5.40 | A′ | Raman and infrared | 14.4 | Pt 65%, Gd 25% |
| 81 | 181.9 | 5.45 | A′ | Raman and infrared | 11.5 | Pt 84% |
| 82 | 185.3 | 5.56 | A′ | Raman and infrared | 6.4 | Tc 61%, Pt 38% |
| 83 | 186.8 | 5.60 | A″ | Raman and infrared | 5.7 | Tc 84%, Pt 15% |
| 84 | 188.4 | 5.65 | A″ | Raman and infrared | 4.8 | Tc 89% |
| 85 | 188.7 | 5.66 | A′ | Raman and infrared | 5.0 | Tc 75%, Pt 25% |
| 86 | 196.0 | 5.87 | A′ | Raman and infrared | 6.2 | Tc 80%, Pt 20% |
| 87 | 196.4 | 5.89 | A″ | Raman and infrared | 3.8 | Tc 88% |
| 88 | 197.5 | 5.92 | A′ | Raman and infrared | 8.0 | Tc 70%, Pt 30% |
| 89 | 206.5 | 6.19 | A′ | Raman and infrared | 4.8 | Tc 70%, Pt 29% |
| 90 | 211.0 | 6.33 | A″ | Raman and infrared | 4.6 | Tc 97% |
| 91 | 214.4 | 6.43 | A′ | Raman and infrared | 4.2 | Tc 82%, Pt 18% |
| 92 | 216.1 | 6.48 | A″ | Raman and infrared | 2.4 | Tc 96% |
| 93 | 216.3 | 6.49 | A′ | Raman and infrared | 4.4 | Tc 87% |
| 94 | 221.3 | 6.63 | A′ | Raman and infrared | 4.0 | Tc 87% |
| 95 | 224.8 | 6.74 | A′ | Raman and infrared | 4.0 | Tc 86% |
| 96 | 231.1 | 6.93 | A′ | Raman and infrared | 5.7 | Tc 89% |
| 97 | 239.5 | 7.18 | A′ | Raman and infrared | 3.4 | Tc 95% |
| 98 | 256.8 | 7.70 | A′ | Raman and infrared | 3.9 | Tc 95% |
| 99 | 264.0 | 7.91 | A′ | Raman and infrared | 3.8 | Tc 95% |

The eigenvectors of the lowest and highest modes follow, weighted by mass and of unit length, with one partner of any degenerate set:

| Atom | 41 cm⁻¹ (A′) | 48 cm⁻¹ (A″) | 48 cm⁻¹ (A′) | 257 cm⁻¹ (A′) | 264 cm⁻¹ (A′) |
| --- | --- | --- | --- | --- | --- |
| Tc1 | 0.138 0.000 0.000 | 0.000 0.120 0.000 | -0.076 0.000 -0.008 | 0.334 0.000 -0.488 | 0.072 0.000 -0.153 |
| Tc2 | 0.143 0.000 0.002 | 0.000 0.143 0.000 | -0.037 0.000 -0.003 | 0.085 0.000 0.534 | 0.017 0.000 0.135 |
| Tc3 | 0.138 0.000 0.017 | 0.000 0.121 0.000 | -0.044 0.000 0.010 | 0.099 0.000 -0.115 | 0.033 0.000 -0.066 |
| Tc4 | -0.113 0.000 -0.041 | 0.000 -0.131 0.000 | -0.115 0.000 0.025 | -0.137 0.000 0.101 | 0.457 0.000 -0.213 |
| Tc5 | 0.139 0.000 0.010 | 0.000 0.133 0.000 | -0.051 0.000 -0.015 | -0.045 0.000 -0.043 | -0.015 0.000 -0.029 |
| Tc6 | -0.085 0.000 -0.002 | 0.000 -0.113 0.000 | -0.141 0.000 -0.013 | 0.154 0.000 -0.062 | -0.387 0.000 0.408 |
| Tc7 | 0.118 0.000 0.013 | 0.000 0.107 0.000 | -0.081 0.000 0.016 | -0.253 0.000 -0.375 | -0.056 0.000 -0.107 |
| Tc8 | -0.114 0.000 -0.006 | 0.000 -0.125 0.000 | -0.115 0.000 -0.012 | 0.051 0.000 0.113 | -0.228 0.000 -0.508 |
| Gd1 | -0.139 0.000 0.012 | 0.000 -0.070 0.000 | 0.241 0.000 0.004 | -0.004 0.000 -0.016 | -0.013 0.000 0.012 |
| Gd2 | 0.038 0.000 -0.005 | 0.000 0.054 0.000 | 0.242 0.000 -0.004 | 0.010 0.000 -0.020 | 0.011 0.000 0.009 |
| Pt1 | -0.026 0.000 0.001 | 0.000 -0.073 0.000 | -0.246 0.000 0.024 | 0.007 0.000 0.013 | -0.006 0.000 0.001 |
| Pt2 | -0.218 0.000 -0.074 | 0.000 -0.254 0.000 | -0.051 0.000 0.055 | 0.010 0.000 -0.011 | -0.015 0.000 0.039 |
| Pt3 | 0.155 0.000 -0.014 | 0.000 0.211 0.000 | 0.239 0.000 0.004 | -0.005 0.000 0.000 | -0.002 0.000 0.000 |
| Pt4 | -0.258 0.000 -0.069 | 0.000 -0.243 0.000 | -0.050 0.000 0.022 | 0.005 0.000 -0.006 | -0.004 0.000 0.006 |
| Pt5 | -0.133 0.000 0.035 | 0.000 -0.177 0.000 | -0.213 0.000 -0.020 | -0.020 0.000 -0.001 | 0.022 0.000 0.017 |
| Pt6 | -0.169 0.000 -0.225 | 0.000 -0.213 0.000 | 0.231 0.000 0.048 | -0.004 0.000 -0.002 | 0.007 0.000 0.006 |
| Pt7 | -0.247 0.000 0.001 | 0.000 -0.230 0.000 | 0.015 0.000 -0.029 | 0.000 0.000 -0.013 | -0.017 0.000 0.030 |
| Pt8 | -0.158 0.000 -0.025 | 0.000 -0.192 0.000 | -0.198 0.000 0.041 | 0.005 0.000 0.002 | -0.002 0.000 -0.010 |
| Pt9 | 0.162 0.000 0.013 | 0.000 0.102 0.000 | -0.181 0.000 0.015 | -0.023 0.000 0.044 | 0.009 0.000 0.021 |
| Pt10 | 0.119 0.000 0.085 | 0.000 0.158 0.000 | 0.281 0.000 -0.016 | -0.002 0.000 0.001 | 0.003 0.000 -0.007 |
| Pt11 | 0.220 0.000 0.025 | 0.000 0.238 0.000 | -0.008 0.000 -0.026 | -0.012 0.000 0.040 | 0.000 0.000 0.020 |
| Pt12 | -0.227 0.000 -0.032 | 0.000 -0.200 0.000 | 0.153 0.000 -0.054 | 0.005 0.000 0.003 | -0.012 0.000 0.001 |
| Pt13 | -0.245 0.000 0.042 | 0.000 -0.236 0.000 | 0.111 0.000 -0.032 | -0.003 0.000 0.007 | 0.004 0.000 -0.006 |
| Pt14 | 0.080 0.000 0.092 | 0.000 0.179 0.000 | 0.281 0.000 -0.015 | -0.002 0.000 -0.006 | 0.000 0.000 -0.004 |
| Pt15 | 0.062 0.000 0.024 | 0.000 0.026 0.000 | -0.211 0.000 0.009 | 0.008 0.000 0.065 | 0.001 0.000 0.016 |
| Pt16 | 0.178 0.000 0.030 | 0.000 0.213 0.000 | 0.159 0.000 0.002 | 0.006 0.000 -0.003 | 0.002 0.000 0.003 |
| Pt17 | 0.165 0.000 0.011 | 0.000 0.136 0.000 | -0.143 0.000 -0.004 | -0.022 0.000 -0.002 | -0.010 0.000 0.005 |
| Pt18 | 0.125 0.000 -0.005 | 0.000 0.092 0.000 | -0.196 0.000 -0.013 | 0.004 0.000 0.041 | -0.012 0.000 0.007 |
| Pt19 | 0.190 0.000 0.033 | 0.000 0.240 0.000 | 0.117 0.000 0.005 | -0.005 0.000 -0.008 | -0.002 0.000 0.000 |
| Pt20 | -0.061 0.000 -0.045 | 0.000 -0.129 0.000 | -0.241 0.000 0.023 | -0.034 0.000 -0.043 | 0.108 0.000 0.175 |
| Pt21 | -0.252 0.000 0.021 | 0.000 -0.249 0.000 | -0.097 0.000 -0.034 | -0.012 0.000 -0.012 | 0.032 0.000 -0.011 |
| Pt22 | 0.220 0.000 0.027 | 0.000 0.211 0.000 | -0.066 0.000 0.012 | -0.129 0.000 0.145 | -0.030 0.000 0.033 |
| Pt23 | 0.222 0.000 0.035 | 0.000 0.231 0.000 | 0.038 0.000 -0.003 | 0.012 0.000 0.017 | 0.003 0.000 0.012 |
| Pt24 | -0.070 0.000 0.013 | 0.000 -0.009 0.000 | 0.312 0.000 -0.014 | 0.002 0.000 -0.002 | 0.000 0.000 0.002 |

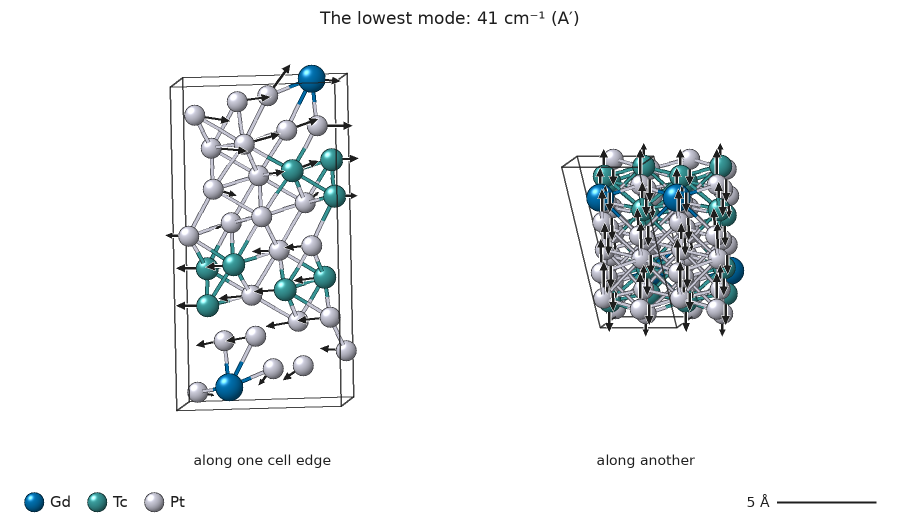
The lowest mode of ordering F1-1 (Cm), at 41 cm⁻¹ (A′). Its kinetic energy and motion: Pt 85%. The arrows give the atoms' displacements, much enlarged and seen along two edges of the cell. Those under 15% of the largest are left out.

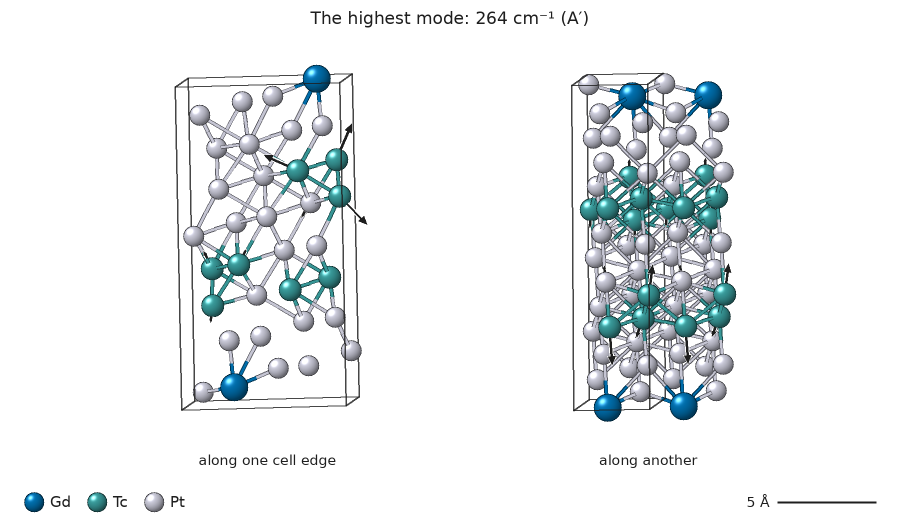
The highest mode of ordering F1-1 (Cm), at 264 cm⁻¹ (A′). Its kinetic energy and motion: Tc 95%. The arrows give the atoms' displacements, much enlarged and seen along two edges of the cell. Those under 15% of the largest are left out.

#### Convergence and error bars

To test the settings, a mode was frozen in, by 0.03 Å for the atom that moves most, in both senses. The table has its normal coordinate Q in Å √amu, and the returned forces projected on it, in eV/(Å √amu). The frequency is 521.47 times the root of (F₋ − F₊)/2Q.

| Mode | k-mesh | Cutoff (eV) | Q | F₊ | F₋ | cm⁻¹ |
| --- | --- | --- | --- | --- | --- | --- |
| 41 cm⁻¹ (A′) | 9×5×2 | 500 | 1.48785 | -0.009228 | 0.009202 | 41.04 |
| 41 cm⁻¹ (A′) | 14×7×3 | 500 | 1.48785 | -0.009187 | 0.009384 | 41.20 |
| 41 cm⁻¹ (A′) | 9×5×2 | 650 | 1.48785 | -0.009212 | 0.009221 | 41.04 |
| 264 cm⁻¹ (A′) | 9×5×2 | 500 | 0.52788 | -0.145457 | 0.125539 | 264.20 |
| 264 cm⁻¹ (A′) | 14×7×3 | 500 | 0.52788 | -0.144494 | 0.126570 | 264.23 |
| 264 cm⁻¹ (A′) | 9×5×2 | 650 | 0.52788 | -0.145798 | 0.125267 | 264.23 |

So the mode at 41 cm⁻¹ (A′) moves by 0.16 for the finer mesh, 0.00 for the higher cutoff, 0.02 for freezing the mode in place of single atoms and 0.23 for the noise in the force constants, which add in quadrature to ±0.3 cm⁻¹.

So the mode at 264 cm⁻¹ (A′) moves by 0.03 for the finer mesh, 0.03 for the higher cutoff, 0.19 for freezing the mode in place of single atoms and 0.06 for the noise in the force constants, which add in quadrature to ±0.3 cm⁻¹.

The error bars are numerical, and rounded up. They leave out the functional's own error, which is usually the larger, and all effects of temperature.

#### Against the learned potential

The search for structures calculated the same modes in its learned interatomic potential, which is neither PET-MAD nor PET-OMat, and returned the frequencies in the last column.

| Place | DFT (cm⁻¹) | Potential (cm⁻¹) |
| --- | --- | --- |
| 1 | 41 | 44 |
| 2 | 48 | 49 |
| 3 | 48 | 50 |
| 4 | 53 | 54 |
| 5 | 57 | 62 |
| 6 | 68 | 71 |
| 7 | 74 | 75 |
| 8 | 78 | 81 |
| 9 | 81 | 83 |
| 10 | 82 | 84 |
| 11 | 82 | 86 |
| 12 | 85 | 87 |
| 13 | 88 | 90 |
| 14 | 88 | 91 |
| 15 | 90 | 92 |
| 16 | 90 | 92 |
| 17 | 93 | 95 |
| 18 | 94 | 95 |
| 19 | 94 | 97 |
| 20 | 96 | 99 |
| 21 | 97 | 100 |
| 22 | 100 | 101 |
| 23 | 100 | 102 |
| 24 | 102 | 104 |
| 25 | 103 | 104 |
| 26 | 104 | 105 |
| 27 | 105 | 107 |
| 28 | 106 | 108 |
| 29 | 108 | 109 |
| 30 | 109 | 110 |
| 31 | 110 | 111 |
| 32 | 112 | 113 |
| 33 | 114 | 114 |
| 34 | 114 | 115 |
| 35 | 117 | 118 |
| 36 | 117 | 120 |
| 37 | 121 | 120 |
| 38 | 121 | 122 |
| 39 | 123 | 123 |
| 40 | 125 | 127 |
| 41 | 127 | 128 |
| 42 | 128 | 128 |
| 43 | 129 | 130 |
| 44 | 131 | 131 |
| 45 | 133 | 133 |
| 46 | 136 | 135 |
| 47 | 137 | 137 |
| 48 | 138 | 139 |
| 49 | 139 | 139 |
| 50 | 141 | 140 |
| 51 | 142 | 141 |
| 52 | 143 | 141 |
| 53 | 144 | 144 |
| 54 | 147 | 146 |
| 55 | 148 | 147 |
| 56 | 148 | 150 |
| 57 | 150 | 150 |
| 58 | 150 | 151 |
| 59 | 151 | 153 |
| 60 | 155 | 154 |
| 61 | 156 | 155 |
| 62 | 157 | 157 |
| 63 | 159 | 157 |
| 64 | 159 | 159 |
| 65 | 160 | 159 |
| 66 | 161 | 159 |
| 67 | 162 | 163 |
| 68 | 164 | 164 |
| 69 | 165 | 166 |
| 70 | 166 | 167 |
| 71 | 167 | 167 |
| 72 | 169 | 168 |
| 73 | 169 | 170 |
| 74 | 171 | 172 |
| 75 | 171 | 172 |
| 76 | 172 | 173 |
| 77 | 173 | 175 |
| 78 | 174 | 175 |
| 79 | 177 | 178 |
| 80 | 180 | 180 |
| 81 | 182 | 182 |
| 82 | 185 | 184 |
| 83 | 187 | 184 |
| 84 | 188 | 188 |
| 85 | 189 | 188 |
| 86 | 196 | 195 |
| 87 | 196 | 197 |
| 88 | 197 | 198 |
| 89 | 206 | 204 |
| 90 | 211 | 209 |
| 91 | 214 | 210 |
| 92 | 216 | 211 |
| 93 | 216 | 212 |
| 94 | 221 | 216 |
| 95 | 225 | 220 |
| 96 | 231 | 227 |
| 97 | 239 | 228 |
| 98 | 257 | 244 |
| 99 | 264 | 249 |

Paired in order of frequency, the learned potential's 99 optical modes differ from DFT's by 3 cm⁻¹ in root mean square, and by 15 at most. Above 100 cm⁻¹ the potential is 0.3% higher at the median. Its lowest is 44 cm⁻¹ and its highest 249. Each method is on its own relaxed cell.

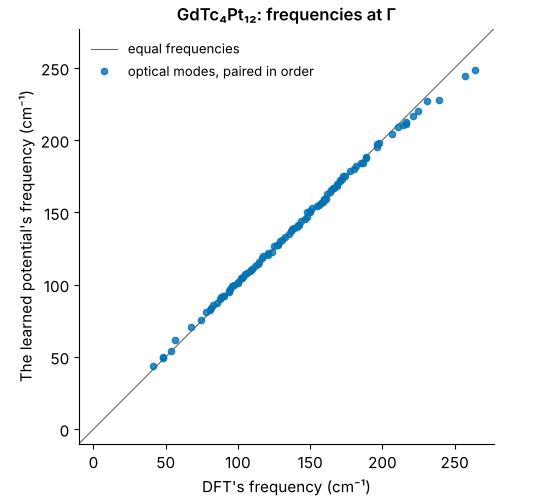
The optical frequencies at Γ of ordering F1-1 (Cm), in the learned potential against DFT, paired in order of frequency and not by symmetry. An imaginary frequency is drawn as negative.

### Ordering F1-45 (Cm)

#### The relaxed cell

A calculation with spin can converge on a state that isn't the lowest. With a U, here 4 eV on Gd, several fillings of a partly filled shell can each be self-consistent too. So a single point in r²SCAN+rVV10+U came before the relaxation, on a coarse k-mesh and with scf.lower_state_search set to standard. At that setting our DFT code can try other magnetic orders of the same cell and keep a lower one. It doesn't always try any, and no setting proves that a state is the lowest.

That run ended at an energy of -362775.8231 eV, with a net moment of -14.18 μB in its cell. The relaxed cell has a net moment of -14.24 μB, with parallel moments on 2 Gd.

Frequencies are curvatures of the energy at its minimum, and a low one moves a lot with a small error in the structure. So the cell and the atoms were relaxed again with the settings that give the forces: r²SCAN+rVV10 with a Hubbard U of 4 eV on Gd in our DFT code, with projector-augmented waves up to 500 eV and a mesh of 9×5×2 k-points through Γ. All the runs here are without spin–orbit coupling. Our DFT code's steps follow, between which the energy can also shift slightly as the basis follows the cell. The aim was forces under 0.004 eV/Å and stresses under 0.01 GPa.

| Step | Energy above the lowest (meV/atom) | Largest force component (eV/Å) | Pressure (GPa) |
| --- | --- | --- | --- |
| 1 | 0.100 | 0.0853 | -0.332 |
| 2 | 0.005 | 0.0174 | 0.007 |
| 3 | 0.001 | 0.0065 | -0.005 |
| 4 | 0.000 | 0.0021 | -0.001 |

The volume went from 15.409 to 15.396 Å³ per atom. The total energy at rest is -10669.8743 eV per atom, which compares only with runs of the same build and settings and the same U. The space group is Cm and the point group m. The primitive cell that it returned, averaged over that symmetry, has these vectors, as rows in Å. They fix the Cartesian axes x, y and z of every tensor below:

```
  0.0000   -3.9013    0.0000
 -8.1199    1.9507   -0.0020
  0.0216    0.0000  -16.5247
```

The conventional cell, to whose axes a, b and c the modes' labels refer, is:

```
-16.2398    0.0000   -0.0040
  0.0000    3.9013    0.0000
  0.0216    0.0000  -16.5247
```

| Atom | Fractional coordinates in the primitive cell | Moment (μB) |
| --- | --- | --- |
| Pt1 | 0.05071 0.10142 0.41399 | 0.00 |
| Pt2 | 0.76225 0.52450 0.58663 | 0.00 |
| Pt3 | 0.31907 0.63814 0.83855 | 0.01 |
| Pt4 | 0.49566 0.99132 0.15824 | 0.02 |
| Pt5 | 0.70412 0.40823 0.80633 | 0.01 |
| Pt6 | 0.61223 0.22445 0.66919 | 0.00 |
| Pt7 | 0.78575 0.57149 0.95456 | 0.03 |
| Pt8 | 0.93874 0.87749 0.86961 | 0.02 |
| Pt9 | 0.57905 0.15809 0.30343 | 0.00 |
| Pt10 | 0.88213 0.76425 0.12906 | 0.01 |
| Pt11 | 0.17012 0.34024 0.93083 | 0.02 |
| Pt12 | 0.55535 0.11070 0.89866 | 0.02 |
| Pt13 | 0.26617 0.53234 0.10126 | 0.02 |
| Pt14 | 0.14370 0.28741 0.55940 | -0.01 |
| Pt15 | 0.11011 0.22023 0.18753 | 0.02 |
| Pt16 | 0.29504 0.59008 0.46803 | 0.00 |
| Pt17 | 0.52067 0.04134 0.52880 | 0.00 |
| Pt18 | 0.67490 0.34980 0.44281 | -0.01 |
| Pt19 | 0.73177 0.46355 0.21625 | 0.02 |
| Pt20 | 0.46536 0.93073 0.75033 | 0.00 |
| Pt21 | 0.08535 0.17070 0.78183 | 0.01 |
| Pt22 | 0.20296 0.40592 0.32958 | 0.00 |
| Pt23 | 0.34907 0.69814 0.24903 | 0.00 |
| Pt24 | 0.02591 0.05181 0.02805 | 0.02 |
| Tc1 | 0.24203 0.48405 0.69710 | -0.03 |
| Tc2 | 0.90742 0.81484 0.49881 | -0.01 |
| Tc3 | 0.43574 0.87148 0.38463 | -0.01 |
| Tc4 | 0.96196 0.92392 0.27576 | -0.01 |
| Tc5 | 0.84625 0.69250 0.72345 | 0.01 |
| Tc6 | 0.83102 0.66203 0.36017 | 0.00 |
| Tc7 | 0.98396 0.96792 0.63949 | -0.01 |
| Tc8 | 0.38109 0.76217 0.61265 | -0.01 |
| Gd1 | 0.40589 0.81178 0.99828 | -7.03 |
| Gd2 | 0.64607 0.29214 0.05873 | -7.03 |

The spins are collinear and parallel, with 14.2 μB in the cell: parallel moments on 2 Gd; the magnetic calculations found this polymorph's lowest order in another arrangement of its atoms, so it isn't used here.

The U is a setting shared with the magnetic calculations, and not calculated for this polymorph. A U belongs to its program's projectors, so this one is our DFT code's alone.

On the 9×5×2 k-mesh, r²SCAN+rVV10+U gives this structure no gap. The levels are filled as a metal's, with a Gaussian smearing of 0.05 eV, and the frequencies can depend on both that width and the mesh. The response to an electric field wasn't calculated, as that is done here only for gaps above 0.3 eV.

#### Displaced cells and force constants

Each atom that symmetry doesn't relate to an earlier one was moved by 0.015 Å, in as many directions as its site's symmetry needs, and in both senses unless symmetry turns one into the other. That takes 136 cells, where there would be 204 without symmetry. Our DFT code returned these energies in eV (at zero smearing) and forces along x, y and z in eV/Å, with the shifts in Å:

```
at rest; energy -362775.725350
Pt1 -0.00026 -0.00236 -0.00047
Pt2 0.00124 0.00030 -0.00006
Pt3 0.00008 0.00172 -0.00015
Pt4 0.00099 -0.00342 -0.00019
Pt5 0.00022 0.00055 0.00000
Pt6 -0.00013 -0.00038 -0.00038
Pt7 -0.00048 -0.00375 -0.00020
Pt8 0.00035 -0.00258 0.00006
Pt9 0.00016 0.00126 0.00053
Pt10 -0.00070 0.00167 0.00039
Pt11 0.00051 0.00082 -0.00016
Pt12 0.00004 0.00182 0.00006
Pt13 0.00087 0.00126 -0.00048
Pt14 0.00021 0.00242 0.00025
Pt15 0.00002 0.00268 -0.00001
Pt16 -0.00027 0.00393 -0.00024
Pt17 0.00034 -0.00535 0.00046
Pt18 -0.00027 -0.00054 0.00028
Pt19 -0.00025 0.00057 0.00043
Pt20 -0.00080 -0.00279 -0.00016
Pt21 -0.00055 -0.00027 0.00109
Pt22 0.00021 -0.00019 -0.00006
Pt23 0.00005 -0.00351 -0.00042
Pt24 0.00012 0.00064 0.00073
Tc1 0.00112 0.00359 0.00015
Tc2 -0.00053 -0.00674 -0.00026
Tc3 -0.00034 -0.00190 0.00048
Tc4 0.00007 0.00209 -0.00038
Tc5 -0.00206 0.00014 0.00058
Tc6 -0.00041 0.00658 0.00044
Tc7 0.00055 0.00003 -0.00120
Tc8 0.00030 0.00037 -0.00051
Gd1 -0.00066 0.00120 -0.00052
Gd2 0.00027 0.00012 -0.00007

Pt1 moved by -0.01459 0.00350 0.00000; energy -362775.723984
Pt1 0.17633 -0.04661 -0.00474
Pt2 -0.00733 0.00079 0.00086
Pt3 -0.00112 0.00172 -0.00179
Pt4 0.00165 -0.00387 -0.00003
Pt5 -0.00023 0.00064 -0.00071
Pt6 -0.00277 0.00025 -0.00117
Pt7 -0.00027 -0.00386 -0.00047
Pt8 0.00074 -0.00260 0.00000
Pt9 0.00347 0.01649 0.02535
Pt10 -0.00021 0.00148 -0.00299
Pt11 0.00044 0.00071 -0.00033
Pt12 0.00063 0.00195 0.00031
Pt13 0.00217 0.00139 -0.00109
Pt14 -0.00686 0.00055 -0.01904
Pt15 0.00048 0.00176 -0.00019
Pt16 -0.00714 0.00323 0.00072
Pt17 0.00101 0.00734 0.01166
Pt18 -0.03167 0.00632 -0.00802
Pt19 -0.00052 0.00051 0.00225
Pt20 -0.00090 -0.00222 -0.00038
Pt21 -0.00058 -0.00054 0.00153
Pt22 -0.02589 -0.00010 0.01400
Pt23 -0.00383 -0.00252 0.00019
Pt24 -0.00111 0.00059 0.00059
Tc1 0.00146 0.00377 -0.00030
Tc2 -0.02736 -0.00405 0.00919
Tc3 -0.02201 0.00215 -0.00993
Tc4 -0.01502 0.00373 -0.01473
Tc5 -0.00284 0.00038 0.00237
Tc6 -0.02912 0.00946 -0.00989
Tc7 0.00320 -0.00076 0.00256
Tc8 -0.00392 0.00052 0.00318
Gd1 -0.00160 0.00110 0.00039
Gd2 0.00073 0.00032 0.00065

Pt1 moved by 0.01459 -0.00350 0.00000; energy -362775.723971
Pt1 -0.17980 0.04270 0.00403
Pt2 0.00980 -0.00019 -0.00104
Pt3 0.00125 0.00171 0.00140
Pt4 0.00031 -0.00298 -0.00031
Pt5 0.00063 0.00044 0.00070
Pt6 0.00254 -0.00099 0.00037
Pt7 -0.00070 -0.00363 0.00004
Pt8 0.00001 -0.00255 0.00019
Pt9 -0.00273 -0.01365 -0.02454
Pt10 -0.00111 0.00188 0.00374
Pt11 0.00058 0.00093 0.00000
Pt12 -0.00054 0.00171 -0.00019
Pt13 -0.00050 0.00113 0.00017
Pt14 0.00706 0.00421 0.01879
Pt15 -0.00044 0.00357 0.00011
Pt16 0.00676 0.00457 -0.00132
Pt17 -0.00039 -0.01849 -0.01098
Pt18 0.02934 -0.00657 0.00809
Pt19 0.00001 0.00065 -0.00136
Pt20 -0.00073 -0.00337 0.00007
Pt21 -0.00054 0.00000 0.00067
Pt22 0.02463 -0.00034 -0.01304
Pt23 0.00408 -0.00450 -0.00092
Pt24 0.00135 0.00069 0.00090
Tc1 0.00086 0.00343 0.00073
Tc2 0.02870 -0.00941 -0.01127
Tc3 0.02372 -0.00707 0.01181
Tc4 0.01554 0.00043 0.01475
Tc5 -0.00128 -0.00011 -0.00120
Tc6 0.02894 0.00355 0.01097
Tc7 -0.00222 0.00083 -0.00498
Tc8 0.00475 0.00021 -0.00421
Gd1 0.00029 0.00129 -0.00141
Gd2 -0.00018 -0.00007 -0.00076

Pt1 moved by 0.00002 0.00000 -0.01500; energy -362775.723795
Pt1 -0.00581 -0.00234 0.21178
Pt2 0.00131 0.00032 -0.00499
Pt3 -0.00164 0.00163 -0.00289
Pt4 -0.00068 -0.00347 -0.00509
Pt5 0.00045 0.00055 -0.00124
Pt6 -0.00048 -0.00043 -0.00327
Pt7 -0.00116 -0.00380 -0.00040
Pt8 0.00050 -0.00252 0.00073
Pt9 0.01820 0.00126 -0.05850
Pt10 -0.00225 0.00174 -0.00534
Pt11 0.00050 0.00084 0.00012
Pt12 -0.00003 0.00178 0.00037
Pt13 0.00186 0.00125 -0.00042
Pt14 -0.01844 0.00237 -0.02405
Pt15 0.00000 0.00248 -0.00095
Pt16 -0.00004 0.00388 -0.00001
Pt17 0.03076 -0.00542 -0.04400
Pt18 -0.01009 -0.00053 0.00379
Pt19 0.00138 0.00060 -0.00159
Pt20 -0.00008 -0.00277 -0.00185
Pt21 -0.00032 -0.00015 0.00078
Pt22 0.01358 -0.00012 -0.00713
Pt23 -0.00374 -0.00360 -0.00194
Pt24 -0.00056 0.00066 0.00141
Tc1 0.00007 0.00342 0.00209
Tc2 0.01218 -0.00686 -0.01316
Tc3 -0.00362 -0.00172 -0.00331
Tc4 -0.03077 0.00209 -0.02521
Tc5 -0.00159 0.00001 0.00323
Tc6 -0.00677 0.00660 -0.00425
Tc7 0.00108 0.00003 -0.00676
Tc8 0.00601 0.00081 -0.00671
Gd1 -0.00063 0.00123 0.00058
Gd2 0.00083 0.00018 -0.00181

Pt1 moved by -0.00002 0.00000 0.01500; energy -362775.723718
Pt1 0.00374 -0.00239 -0.21433
Pt2 0.00107 0.00030 0.00498
Pt3 0.00184 0.00180 0.00254
Pt4 0.00274 -0.00336 0.00478
Pt5 0.00000 0.00055 0.00122
Pt6 0.00019 -0.00035 0.00250
Pt7 0.00019 -0.00368 -0.00004
Pt8 0.00019 -0.00263 -0.00057
Pt9 -0.01879 0.00127 0.06249
Pt10 0.00084 0.00159 0.00626
Pt11 0.00053 0.00080 -0.00045
Pt12 0.00012 0.00187 -0.00022
Pt13 -0.00011 0.00126 -0.00051
Pt14 0.01770 0.00245 0.02299
Pt15 0.00001 0.00287 0.00111
Pt16 -0.00068 0.00397 -0.00060
Pt17 -0.02909 -0.00528 0.04239
Pt18 0.01003 -0.00053 -0.00302
Pt19 -0.00193 0.00054 0.00245
Pt20 -0.00150 -0.00281 0.00151
Pt21 -0.00084 -0.00039 0.00145
Pt22 -0.01375 -0.00026 0.00733
Pt23 0.00383 -0.00340 0.00116
Pt24 0.00082 0.00062 0.00005
Tc1 0.00216 0.00374 -0.00174
Tc2 -0.01246 -0.00659 0.01236
Tc3 0.00291 -0.00207 0.00425
Tc4 0.03271 0.00207 0.02699
Tc5 -0.00268 0.00030 -0.00203
Tc6 0.00616 0.00655 0.00502
Tc7 0.00009 0.00003 0.00418
Tc8 -0.00508 -0.00007 0.00550
Gd1 -0.00067 0.00116 -0.00163
Gd2 -0.00031 0.00005 0.00165

Pt2 moved by -0.01459 0.00350 0.00000; energy -362775.723862
Pt1 -0.00886 -0.00196 -0.00032
Pt2 0.18448 -0.04087 0.03370
Pt3 -0.00141 0.00238 -0.00124
Pt4 0.00067 -0.00327 -0.00140
Pt5 -0.00070 0.00278 0.00171
Pt6 -0.03373 0.00039 0.01606
Pt7 -0.00068 -0.00360 0.00045
Pt8 -0.00095 -0.00300 -0.00284
Pt9 0.00147 0.00108 0.00068
Pt10 -0.00055 0.00161 0.00125
Pt11 0.00066 0.00103 0.00198
Pt12 0.00040 0.00206 -0.00065
Pt13 0.00135 0.00121 -0.00107
Pt14 -0.03987 0.01102 -0.00850
Pt15 0.00066 0.00261 0.00061
Pt16 0.00883 0.01232 0.00086
Pt17 -0.00471 -0.00602 0.00129
Pt18 -0.01156 -0.00130 -0.02154
Pt19 -0.00067 0.00075 0.00047
Pt20 -0.00269 -0.00231 -0.00276
Pt21 -0.00033 -0.00023 0.00532
Pt22 -0.00106 -0.00010 0.00097
Pt23 -0.00019 -0.00290 -0.00005
Pt24 -0.00037 0.00074 0.00031
Tc1 0.00528 0.01477 0.00482
Tc2 -0.01905 -0.00345 0.00062
Tc3 -0.00380 -0.00258 0.00479
Tc4 0.00071 0.00204 0.00089
Tc5 -0.02106 0.00026 -0.02480
Tc6 -0.00290 0.00588 0.00372
Tc7 -0.02750 0.00293 -0.00698
Tc8 -0.02116 0.00454 -0.00789
Gd1 -0.00086 0.00110 -0.00022
Gd2 0.00013 0.00003 -0.00023

Pt2 moved by 0.01459 -0.00350 0.00000; energy -362775.724022
Pt1 0.00832 -0.00274 -0.00053
Pt2 -0.18230 0.04119 -0.03289
Pt3 0.00156 0.00106 0.00085
Pt4 0.00131 -0.00357 0.00100
Pt5 0.00112 -0.00173 -0.00177
Pt6 0.03566 -0.00115 -0.01825
Pt7 -0.00030 -0.00387 -0.00090
Pt8 0.00166 -0.00216 0.00304
Pt9 -0.00125 0.00143 0.00037
Pt10 -0.00088 0.00174 -0.00046
Pt11 0.00038 0.00060 -0.00227
Pt12 -0.00027 0.00156 0.00076
Pt13 0.00039 0.00131 0.00007
Pt14 0.04284 -0.00738 0.00950
Pt15 -0.00064 0.00274 -0.00064
Pt16 -0.00945 -0.00410 -0.00209
Pt17 0.00526 -0.00462 -0.00025
Pt18 0.01161 0.00023 0.02289
Pt19 0.00023 0.00039 0.00038
Pt20 0.00096 -0.00322 0.00239
Pt21 -0.00069 -0.00033 -0.00317
Pt22 0.00143 -0.00028 -0.00099
Pt23 0.00025 -0.00409 -0.00079
Pt24 0.00062 0.00053 0.00118
Tc1 -0.00305 -0.00779 -0.00399
Tc2 0.01623 -0.00993 -0.00023
Tc3 0.00291 -0.00128 -0.00369
Tc4 -0.00050 0.00216 -0.00166
Tc5 0.01684 0.00007 0.02524
Tc6 0.00221 0.00725 -0.00293
Tc7 0.02780 -0.00275 0.00444
Tc8 0.01977 -0.00278 0.00612
Gd1 -0.00046 0.00129 -0.00081
Gd2 0.00042 0.00020 0.00010

Pt2 moved by 0.00002 0.00000 -0.01500; energy -362775.723546
Pt1 0.00083 -0.00228 -0.00545
Pt2 0.03626 0.00031 0.23754
Pt3 0.00047 0.00186 -0.00408
Pt4 0.00021 -0.00350 -0.00091
Pt5 0.00168 0.00051 -0.01135
Pt6 0.01329 -0.00037 -0.00717
Pt7 -0.00065 -0.00369 0.00139
Pt8 -0.00374 -0.00262 -0.00460
Pt9 0.00109 0.00134 0.00104
Pt10 -0.00175 0.00180 0.00132
Pt11 0.00256 0.00089 -0.00159
Pt12 0.00097 0.00181 0.00003
Pt13 0.00099 0.00132 -0.00068
Pt14 -0.01755 0.00239 -0.00032
Pt15 0.00019 0.00262 0.00020
Pt16 0.02612 0.00378 -0.03299
Pt17 -0.00036 -0.00536 0.00124
Pt18 -0.02489 -0.00052 -0.03387
Pt19 -0.00019 0.00051 -0.00001
Pt20 -0.00603 -0.00287 -0.00101
Pt21 0.00034 -0.00021 -0.00146
Pt22 0.00122 -0.00026 -0.00254
Pt23 0.00011 -0.00348 -0.00080
Pt24 -0.00060 0.00064 0.00034
Tc1 0.00702 0.00358 -0.05079
Tc2 0.00774 -0.00679 -0.01028
Tc3 0.00467 -0.00225 -0.00317
Tc4 0.00113 0.00214 0.00136
Tc5 -0.04017 -0.00013 -0.05849
Tc6 -0.00010 0.00675 -0.00588
Tc7 -0.00326 0.00000 -0.00384
Tc8 -0.00683 0.00085 -0.00312
Gd1 -0.00108 0.00116 -0.00026
Gd2 0.00032 0.00006 0.00022

Pt2 moved by -0.00002 0.00000 0.01500; energy -362775.723618
Pt1 -0.00119 -0.00242 0.00452
Pt2 -0.03169 0.00030 -0.23431
Pt3 -0.00047 0.00158 0.00352
Pt4 0.00181 -0.00333 0.00054
Pt5 -0.00117 0.00058 0.01111
Pt6 -0.01269 -0.00038 0.00603
Pt7 -0.00032 -0.00380 -0.00183
Pt8 0.00448 -0.00252 0.00463
Pt9 -0.00080 0.00119 0.00002
Pt10 0.00035 0.00153 -0.00054
Pt11 -0.00155 0.00076 0.00134
Pt12 -0.00091 0.00184 0.00008
Pt13 0.00074 0.00119 -0.00032
Pt14 0.01745 0.00245 0.00042
Pt15 -0.00015 0.00274 -0.00022
Pt16 -0.02767 0.00408 0.03391
Pt17 0.00118 -0.00533 -0.00027
Pt18 0.02612 -0.00056 0.03682
Pt19 -0.00031 0.00064 0.00088
Pt20 0.00457 -0.00271 0.00071
Pt21 -0.00147 -0.00034 0.00361
Pt22 -0.00072 -0.00013 0.00248
Pt23 -0.00003 -0.00354 -0.00005
Pt24 0.00082 0.00063 0.00109
Tc1 -0.00421 0.00359 0.04885
Tc2 -0.00963 -0.00668 0.01025
Tc3 -0.00559 -0.00157 0.00422
Tc4 -0.00101 0.00204 -0.00213
Tc5 0.03275 0.00044 0.05564
Tc6 -0.00060 0.00641 0.00691
Tc7 0.00442 0.00006 0.00139
Tc8 0.00749 -0.00014 0.00181
Gd1 -0.00020 0.00123 -0.00075
Gd2 0.00021 0.00017 -0.00036

Pt3 moved by -0.01459 0.00350 0.00000; energy -362775.724111
Pt1 -0.00139 -0.00218 -0.00216
Pt2 -0.00020 0.00102 0.00037
Pt3 0.16425 -0.04102 0.02293
Pt4 0.00042 -0.00329 -0.00073
Pt5 -0.05144 0.01318 -0.01771
Pt6 -0.00016 -0.00065 -0.00390
Pt7 0.00110 0.00549 0.01185
Pt8 -0.04205 0.00842 -0.01284
Pt9 0.00059 0.00114 0.00137
Pt10 0.00049 0.00152 -0.00017
Pt11 -0.01809 0.00114 0.01157
Pt12 -0.00368 0.00121 -0.00024
Pt13 0.00145 0.00049 -0.00046
Pt14 -0.00126 0.00221 -0.00314
Pt15 0.00010 0.00266 0.00025
Pt16 0.00034 0.00410 -0.00021
Pt17 0.00024 -0.00540 0.00023
Pt18 -0.00081 -0.00053 0.00139
Pt19 -0.00005 0.00079 0.00048
Pt20 -0.03109 -0.00151 0.02007
Pt21 -0.00246 -0.00093 -0.00071
Pt22 -0.00025 -0.00021 -0.00066
Pt23 -0.00050 -0.00361 -0.00115
Pt24 0.00173 0.00070 -0.00117
Tc1 -0.00553 0.00393 -0.03153
Tc2 -0.00269 -0.00749 -0.00140
Tc3 0.00042 -0.00196 -0.00013
Tc4 0.00016 0.00226 -0.00009
Tc5 -0.00248 0.00707 0.01117
Tc6 -0.00110 0.00679 0.00090
Tc7 0.00069 0.00100 0.00638
Tc8 -0.00148 0.00242 0.00213
Gd1 -0.00347 0.00101 -0.01672
Gd2 -0.00179 0.00023 0.00399

Pt3 moved by 0.01459 -0.00350 0.00000; energy -362775.724049
Pt1 0.00091 -0.00252 0.00120
Pt2 0.00274 -0.00041 -0.00048
Pt3 -0.16423 0.04487 -0.02479
Pt4 0.00151 -0.00353 0.00034
Pt5 0.05472 -0.01351 0.01884
Pt6 -0.00002 -0.00014 0.00328
Pt7 -0.00214 -0.01325 -0.01201
Pt8 0.04041 -0.01244 0.01242
Pt9 -0.00029 0.00139 -0.00032
Pt10 -0.00185 0.00183 0.00093
Pt11 0.02059 0.00056 -0.01284
Pt12 0.00368 0.00242 0.00021
Pt13 0.00025 0.00201 -0.00049
Pt14 0.00175 0.00261 0.00368
Pt15 -0.00006 0.00269 -0.00028
Pt16 -0.00085 0.00376 -0.00023
Pt17 0.00046 -0.00531 0.00062
Pt18 0.00023 -0.00055 -0.00086
Pt19 -0.00043 0.00034 0.00040
Pt20 0.02737 -0.00413 -0.01915
Pt21 0.00141 0.00037 0.00296
Pt22 0.00066 -0.00018 0.00057
Pt23 0.00062 -0.00340 0.00031
Pt24 -0.00155 0.00059 0.00259
Tc1 0.00795 0.00317 0.03241
Tc2 0.00155 -0.00599 0.00082
Tc3 -0.00104 -0.00183 0.00107
Tc4 -0.00008 0.00191 -0.00067
Tc5 -0.00154 -0.00650 -0.00998
Tc6 0.00028 0.00636 0.00003
Tc7 0.00031 -0.00092 -0.00871
Tc8 0.00201 -0.00166 -0.00322
Gd1 0.00224 0.00138 0.01555
Gd2 0.00242 0.00000 -0.00420

Pt3 moved by 0.00002 0.00000 -0.01500; energy -362775.723805
Pt1 -0.00188 -0.00239 -0.00318
Pt2 0.00022 0.00016 -0.00374
Pt3 0.02344 0.00172 0.20322
Pt4 0.00035 -0.00345 -0.00217
Pt5 -0.01347 0.00066 -0.00690
Pt6 -0.00217 -0.00049 -0.00010
Pt7 0.01660 -0.00374 -0.03854
Pt8 -0.01468 -0.00231 0.00099
Pt9 -0.00013 0.00129 0.00111
Pt10 -0.00186 0.00165 -0.00001
Pt11 0.00939 0.00079 -0.00874
Pt12 0.00105 0.00170 0.00303
Pt13 0.00206 0.00126 -0.00136
Pt14 -0.00329 0.00242 -0.00469
Pt15 -0.00037 0.00262 -0.00044
Pt16 -0.00086 0.00392 0.00130
Pt17 0.00028 -0.00533 0.00154
Pt18 0.00045 -0.00044 0.00059
Pt19 0.00089 0.00061 0.00055
Pt20 0.01669 -0.00288 -0.01410
Pt21 0.00124 -0.00023 0.00272
Pt22 -0.00027 -0.00026 0.00033
Pt23 -0.00084 -0.00358 -0.00051
Pt24 -0.00365 0.00066 -0.00095
Tc1 -0.02111 0.00365 -0.05293
Tc2 -0.00056 -0.00672 0.00015
Tc3 0.00041 -0.00183 -0.00085
Tc4 0.00059 0.00212 0.00143
Tc5 0.00287 -0.00012 -0.02994
Tc6 0.00065 0.00661 0.00035
Tc7 0.00347 0.00010 -0.00673
Tc8 0.00108 0.00050 -0.01248
Gd1 -0.01976 0.00112 -0.02563
Gd2 0.00318 0.00020 -0.00334

Pt3 moved by -0.00002 0.00000 0.01500; energy -362775.723817
Pt1 0.00141 -0.00231 0.00224
Pt2 0.00243 0.00045 0.00387
Pt3 -0.02513 0.00172 -0.20754
Pt4 0.00155 -0.00337 0.00177
Pt5 0.01393 0.00044 0.00686
Pt6 0.00181 -0.00029 -0.00067
Pt7 -0.01659 -0.00374 0.03634
Pt8 0.01551 -0.00284 -0.00045
Pt9 0.00046 0.00124 -0.00007
Pt10 0.00043 0.00168 0.00077
Pt11 -0.00756 0.00085 0.00805
Pt12 -0.00108 0.00196 -0.00297
Pt13 -0.00030 0.00126 0.00033
Pt14 0.00391 0.00240 0.00550
Pt15 0.00042 0.00273 0.00041
Pt16 0.00034 0.00395 -0.00178
Pt17 0.00034 -0.00536 -0.00067
Pt18 -0.00100 -0.00064 -0.00003
Pt19 -0.00140 0.00054 0.00031
Pt20 -0.01921 -0.00271 0.01425
Pt21 -0.00221 -0.00032 -0.00052
Pt22 0.00067 -0.00012 -0.00047
Pt23 0.00091 -0.00343 -0.00038
Pt24 0.00389 0.00062 0.00242
Tc1 0.02559 0.00351 0.05683
Tc2 -0.00045 -0.00677 -0.00071
Tc3 -0.00108 -0.00197 0.00187
Tc4 -0.00047 0.00204 -0.00225
Tc5 -0.00772 0.00041 0.03340
Tc6 -0.00144 0.00655 0.00053
Tc7 -0.00251 -0.00002 0.00434
Tc8 -0.00059 0.00024 0.01170
Gd1 0.01774 0.00128 0.02361
Gd2 -0.00260 0.00003 0.00312

Pt4 moved by -0.01459 0.00350 0.00000; energy -362775.723907
Pt1 0.00036 -0.00290 -0.00217
Pt2 0.00098 0.00074 -0.00085
Pt3 -0.00045 0.00192 -0.00072
Pt4 0.18427 -0.03850 0.01903
Pt5 0.00087 0.00070 -0.00020
Pt6 0.00043 -0.00028 -0.00073
Pt7 -0.00289 -0.00360 0.00097
Pt8 0.00117 -0.00260 0.00005
Pt9 -0.01384 0.00128 -0.01928
Pt10 -0.05930 0.01605 -0.01734
Pt11 0.00040 0.00083 0.00115
Pt12 0.00100 0.00098 -0.00057
Pt13 -0.00581 0.00091 0.00066
Pt14 -0.00001 0.00238 0.00098
Pt15 -0.05257 0.01750 -0.02055
Pt16 0.00121 0.00389 -0.00089
Pt17 -0.00072 -0.00562 -0.00214
Pt18 0.00077 -0.00050 0.00063
Pt19 -0.00422 0.00008 0.00012
Pt20 -0.00169 -0.00284 -0.00006
Pt21 -0.00102 -0.00077 0.00113
Pt22 0.00290 0.00008 -0.00362
Pt23 -0.01938 -0.00337 0.01430
Pt24 0.00451 0.00337 0.00796
Tc1 0.00222 0.00322 -0.00035
Tc2 -0.00067 -0.00717 -0.00230
Tc3 -0.00217 0.00101 0.00821
Tc4 -0.00262 0.00413 0.00363
Tc5 -0.00287 0.00029 -0.00023
Tc6 -0.00035 0.00705 0.00825
Tc7 0.00033 0.00052 -0.00098
Tc8 -0.00003 0.00011 0.00307
Gd1 -0.00447 0.00118 -0.01648
Gd2 -0.02632 -0.00008 0.01931

Pt4 moved by 0.01459 -0.00350 0.00000; energy -362775.723999
Pt1 -0.00094 -0.00183 0.00113
Pt2 0.00148 -0.00013 0.00066
Pt3 0.00060 0.00149 0.00043
Pt4 -0.18268 0.03182 -0.01823
Pt5 -0.00046 0.00040 0.00024
Pt6 -0.00063 -0.00048 -0.00007
Pt7 0.00193 -0.00389 -0.00135
Pt8 -0.00043 -0.00254 0.00008
Pt9 0.01402 0.00123 0.01996
Pt10 0.06062 -0.01435 0.01914
Pt11 0.00058 0.00083 -0.00146
Pt12 -0.00088 0.00266 0.00061
Pt13 0.00766 0.00161 -0.00156
Pt14 0.00044 0.00247 -0.00046
Pt15 0.04994 -0.01054 0.01937
Pt16 -0.00174 0.00396 0.00043
Pt17 0.00139 -0.00509 0.00307
Pt18 -0.00129 -0.00058 -0.00008
Pt19 0.00368 0.00105 0.00067
Pt20 0.00006 -0.00274 -0.00028
Pt21 -0.00010 0.00024 0.00102
Pt22 -0.00266 -0.00046 0.00340
Pt23 0.02084 -0.00356 -0.01613
Pt24 -0.00420 -0.00200 -0.00658
Tc1 0.00002 0.00395 0.00070
Tc2 -0.00036 -0.00630 0.00174
Tc3 0.00153 -0.00490 -0.00705
Tc4 0.00265 -0.00010 -0.00493
Tc5 -0.00126 -0.00002 0.00137
Tc6 -0.00025 0.00611 -0.00764
Tc7 0.00077 -0.00045 -0.00132
Tc8 0.00068 0.00064 -0.00409
Gd1 0.00328 0.00120 0.01570
Gd2 0.02573 0.00030 -0.01850

Pt4 moved by 0.00002 0.00000 -0.01500; energy -362775.724382
Pt1 -0.00021 -0.00245 -0.00553
Pt2 0.00002 0.00036 -0.00081
Pt3 -0.00045 0.00176 -0.00211
Pt4 0.02037 -0.00341 0.13214
Pt5 0.00008 0.00060 0.00066
Pt6 -0.00066 -0.00024 -0.00161
Pt7 -0.00173 -0.00364 -0.00303
Pt8 0.00028 -0.00260 -0.00108
Pt9 -0.02112 0.00138 -0.04408
Pt10 -0.01922 0.00143 0.00790
Pt11 0.00231 0.00076 -0.00147
Pt12 0.00011 0.00187 0.00217
Pt13 0.00118 0.00120 -0.00122
Pt14 -0.00021 0.00225 0.00098
Pt15 -0.01902 0.00283 0.00873
Pt16 -0.00135 0.00380 -0.00022
Pt17 0.00145 -0.00542 0.00270
Pt18 0.00242 -0.00048 0.00372
Pt19 0.00045 0.00043 0.00051
Pt20 -0.00127 -0.00280 -0.00012
Pt21 -0.00099 -0.00036 0.00252
Pt22 -0.00339 -0.00029 0.00037
Pt23 0.01429 -0.00319 -0.01023
Pt24 0.00602 0.00066 -0.02110
Tc1 0.00111 0.00363 0.00228
Tc2 -0.00208 -0.00646 0.00284
Tc3 0.00191 -0.00202 -0.02070
Tc4 0.01123 0.00229 -0.01634
Tc5 -0.00229 0.00002 -0.00067
Tc6 0.00235 0.00650 -0.00677
Tc7 0.00118 0.00002 -0.00118
Tc8 0.00310 0.00024 -0.00218
Gd1 -0.01287 0.00123 -0.01931
Gd2 0.01702 0.00007 -0.00775

Pt4 moved by -0.00002 0.00000 0.01500; energy -362775.724356
Pt1 -0.00044 -0.00226 0.00434
Pt2 0.00246 0.00025 0.00064
Pt3 0.00062 0.00168 0.00183
Pt4 -0.01742 -0.00342 -0.13020
Pt5 0.00037 0.00050 -0.00065
Pt6 0.00040 -0.00052 0.00082
Pt7 0.00077 -0.00384 0.00264
Pt8 0.00043 -0.00255 0.00126
Pt9 0.01988 0.00114 0.04266
Pt10 0.01737 0.00190 -0.00726
Pt11 -0.00133 0.00087 0.00124
Pt12 -0.00003 0.00177 -0.00200
Pt13 0.00063 0.00131 0.00022
Pt14 0.00066 0.00258 -0.00044
Pt15 0.01926 0.00253 -0.00838
Pt16 0.00080 0.00406 -0.00029
Pt17 -0.00078 -0.00529 -0.00180
Pt18 -0.00297 -0.00059 -0.00312
Pt19 -0.00094 0.00071 0.00029
Pt20 -0.00030 -0.00279 -0.00020
Pt21 -0.00016 -0.00018 -0.00037
Pt22 0.00375 -0.00009 -0.00048
Pt23 -0.01373 -0.00380 0.00915
Pt24 -0.00620 0.00061 0.02387
Tc1 0.00110 0.00355 -0.00198
Tc2 0.00103 -0.00700 -0.00333
Tc3 -0.00252 -0.00177 0.02142
Tc4 -0.01061 0.00187 0.01374
Tc5 -0.00184 0.00026 0.00183
Tc6 -0.00293 0.00664 0.00740
Tc7 -0.00007 0.00005 -0.00116
Tc8 -0.00249 0.00050 0.00115
Gd1 0.01217 0.00117 0.01934
Gd2 -0.01695 0.00016 0.00785

Pt5 moved by -0.01459 0.00350 0.00000; energy -362775.723627
Pt1 -0.00074 -0.00249 -0.00024
Pt2 0.00031 0.00247 0.00131
Pt3 -0.05453 0.01564 -0.01387
Pt4 0.00163 -0.00331 -0.00034
Pt5 0.22791 -0.03935 -0.00045
Pt6 -0.01897 -0.00064 -0.03668
Pt7 -0.00829 -0.00356 -0.02028
Pt8 -0.00490 -0.00371 0.00217
Pt9 -0.00014 0.00111 0.00082
Pt10 -0.00030 0.00165 0.00120
Pt11 0.00326 0.00538 0.01272
Pt12 -0.01770 0.00156 0.01407
Pt13 0.00152 0.00143 -0.00050
Pt14 -0.00033 0.00283 -0.00364
Pt15 0.00004 0.00274 -0.00070
Pt16 0.00033 0.00434 0.00000
Pt17 0.00078 -0.00537 0.00170
Pt18 -0.00012 -0.00070 0.00070
Pt19 -0.00004 0.00050 0.00032
Pt20 -0.00764 -0.00343 0.00011
Pt21 -0.04502 0.00949 -0.00991
Pt22 -0.00020 0.00012 0.00074
Pt23 0.00047 -0.00376 0.00004
Pt24 -0.00101 0.00088 0.00023
Tc1 -0.00449 0.01169 0.01433
Tc2 -0.00170 -0.00687 0.00090
Tc3 0.00025 -0.00147 -0.00188
Tc4 0.00093 0.00201 -0.00025
Tc5 -0.05072 0.00110 0.03399
Tc6 -0.00092 0.00642 0.00018
Tc7 -0.00974 -0.00012 0.00211
Tc8 -0.00371 0.00119 0.00117
Gd1 -0.00788 0.00142 -0.00016
Gd2 0.00166 0.00080 0.00008

Pt5 moved by 0.01459 -0.00350 0.00000; energy -362775.723632
Pt1 0.00024 -0.00221 -0.00067
Pt2 0.00217 -0.00185 -0.00147
Pt3 0.05170 -0.01081 0.01298
Pt4 0.00032 -0.00352 -0.00004
Pt5 -0.22568 0.03983 -0.00175
Pt6 0.01921 -0.00008 0.03732
Pt7 0.00714 -0.00390 0.01919
Pt8 0.00556 -0.00148 -0.00212
Pt9 0.00045 0.00142 0.00022
Pt10 -0.00109 0.00169 -0.00038
Pt11 -0.00214 -0.00394 -0.01280
Pt12 0.01906 0.00216 -0.01514
Pt13 0.00017 0.00108 -0.00057
Pt14 0.00078 0.00201 0.00413
Pt15 -0.00003 0.00262 0.00066
Pt16 -0.00092 0.00354 -0.00051
Pt17 -0.00012 -0.00533 -0.00081
Pt18 -0.00040 -0.00038 -0.00014
Pt19 -0.00043 0.00064 0.00053
Pt20 0.00600 -0.00213 -0.00039
Pt21 0.04648 -0.01121 0.01293
Pt22 0.00061 -0.00051 -0.00087
Pt23 -0.00034 -0.00326 -0.00087
Pt24 0.00129 0.00041 0.00125
Tc1 0.00677 -0.00410 -0.01365
Tc2 0.00057 -0.00661 -0.00139
Tc3 -0.00094 -0.00233 0.00282
Tc4 -0.00080 0.00215 -0.00056
Tc5 0.04388 -0.00084 -0.03082
Tc6 0.00018 0.00675 0.00073
Tc7 0.01082 0.00020 -0.00435
Tc8 0.00418 -0.00041 -0.00223
Gd1 0.00657 0.00099 -0.00099
Gd2 -0.00121 -0.00058 -0.00023

Pt5 moved by 0.00002 0.00000 -0.01500; energy -362775.723902
Pt1 -0.00100 -0.00237 -0.00169
Pt2 0.00296 0.00002 -0.01117
Pt3 -0.01865 0.00183 -0.00688
Pt4 0.00075 -0.00335 0.00049
Pt5 0.00065 0.00051 0.19858
Pt6 -0.03071 -0.00037 -0.04438
Pt7 -0.01881 -0.00371 -0.03786
Pt8 -0.00237 -0.00249 0.00000
Pt9 0.00056 0.00142 -0.00055
Pt10 -0.00068 0.00176 0.00288
Pt11 0.01034 0.00083 -0.02185
Pt12 0.01567 0.00176 -0.00874
Pt13 0.00207 0.00129 -0.00139
Pt14 0.00134 0.00244 -0.00441
Pt15 0.00005 0.00271 0.00110
Pt16 0.00008 0.00394 -0.00085
Pt17 0.00170 -0.00520 0.00092
Pt18 0.00021 -0.00060 0.00069
Pt19 -0.00078 0.00057 0.00151
Pt20 -0.00425 -0.00283 0.00252
Pt21 -0.00825 -0.00042 0.00200
Pt22 0.00022 -0.00021 0.00042
Pt23 -0.00033 -0.00368 -0.00086
Pt24 0.00032 0.00053 0.00047
Tc1 0.02085 0.00364 -0.04102
Tc2 -0.00170 -0.00681 0.00528
Tc3 -0.00100 -0.00202 -0.00265
Tc4 0.00039 0.00189 0.00016
Tc5 0.02601 0.00018 -0.00995
Tc6 -0.00030 0.00686 -0.00013
Tc7 0.00325 -0.00011 -0.00733
Tc8 0.00175 0.00066 -0.00351
Gd1 -0.00227 0.00116 -0.00348
Gd2 0.00193 0.00016 -0.00831

Pt5 moved by -0.00002 0.00000 0.01500; energy -362775.723809
Pt1 0.00047 -0.00233 0.00077
Pt2 -0.00050 0.00058 0.01129
Pt3 0.01872 0.00161 0.00688
Pt4 0.00117 -0.00348 -0.00083
Pt5 -0.00002 0.00058 -0.20015
Pt6 0.03271 -0.00040 0.04628
Pt7 0.01639 -0.00377 0.03498
Pt8 0.00312 -0.00266 0.00012
Pt9 -0.00026 0.00111 0.00160
Pt10 -0.00070 0.00158 -0.00202
Pt11 -0.00881 0.00081 0.02028
Pt12 -0.01492 0.00188 0.00865
Pt13 -0.00033 0.00123 0.00041
Pt14 -0.00086 0.00240 0.00497
Pt15 -0.00001 0.00264 -0.00113
Pt16 -0.00066 0.00393 0.00036
Pt17 -0.00105 -0.00551 -0.00002
Pt18 -0.00074 -0.00047 -0.00011
Pt19 0.00035 0.00057 -0.00068
Pt20 0.00280 -0.00275 -0.00278
Pt21 0.00706 -0.00012 0.00029
Pt22 0.00016 -0.00017 -0.00053
Pt23 0.00041 -0.00334 -0.00003
Pt24 -0.00003 0.00075 0.00091
Tc1 -0.01942 0.00352 0.04325
Tc2 0.00066 -0.00665 -0.00591
Tc3 0.00041 -0.00177 0.00382
Tc4 -0.00027 0.00228 -0.00099
Tc5 -0.03152 0.00010 0.01136
Tc6 -0.00050 0.00629 0.00103
Tc7 -0.00205 0.00017 0.00502
Tc8 -0.00129 0.00010 0.00260
Gd1 0.00083 0.00124 0.00229
Gd2 -0.00131 0.00007 0.00801

Pt6 moved by -0.01459 0.00350 0.00000; energy -362775.724184
Pt1 -0.00295 -0.00188 -0.00079
Pt2 -0.03471 0.00094 0.01321
Pt3 -0.00003 0.00139 -0.00209
Pt4 0.00151 -0.00336 -0.00071
Pt5 -0.01906 0.00038 -0.03145
Pt6 0.15818 -0.03642 -0.00865
Pt7 0.00109 -0.00353 0.00084
Pt8 -0.00022 -0.00264 0.00157
Pt9 0.00019 0.00118 0.00060
Pt10 -0.00061 0.00176 0.00115
Pt11 -0.00099 0.00079 -0.00108
Pt12 0.00218 0.00096 0.00131
Pt13 0.00104 0.00154 -0.00104
Pt14 0.00806 0.02026 0.02237
Pt15 -0.00005 0.00242 0.00107
Pt16 -0.00171 0.00383 0.00225
Pt17 -0.01658 -0.00497 -0.01849
Pt18 0.00245 -0.00165 0.00107
Pt19 -0.00025 0.00087 0.00123
Pt20 -0.04429 -0.00229 0.01853
Pt21 0.00690 0.01429 0.01728
Pt22 -0.00032 -0.00013 0.00092
Pt23 -0.00099 -0.00359 -0.00264
Pt24 -0.00088 0.00084 0.00063
Tc1 -0.00967 0.00286 0.00156
Tc2 -0.00007 -0.00709 -0.00448
Tc3 -0.00184 -0.00170 0.00098
Tc4 0.00055 0.00190 -0.00009
Tc5 -0.01973 0.00249 -0.00692
Tc6 0.00140 0.00667 -0.00027
Tc7 -0.01017 -0.00116 -0.00104
Tc8 -0.01832 0.00373 -0.00555
Gd1 -0.00068 0.00122 -0.00062
Gd2 0.00057 0.00008 -0.00065

Pt6 moved by 0.01459 -0.00350 0.00000; energy -362775.724084
Pt1 0.00243 -0.00282 -0.00016
Pt2 0.03475 -0.00032 -0.01198
Pt3 0.00016 0.00206 0.00173
Pt4 0.00047 -0.00348 0.00039
Pt5 0.01905 0.00063 0.03025
Pt6 -0.15914 0.03556 0.00821
Pt7 -0.00207 -0.00397 -0.00129
Pt8 0.00095 -0.00251 -0.00142
Pt9 0.00016 0.00133 0.00045
Pt10 -0.00079 0.00158 -0.00037
Pt11 0.00206 0.00085 0.00078
Pt12 -0.00216 0.00268 -0.00125
Pt13 0.00072 0.00098 0.00007
Pt14 -0.00742 -0.01492 -0.02185
Pt15 0.00010 0.00294 -0.00112
Pt16 0.00110 0.00403 -0.00281
Pt17 0.01778 -0.00571 0.02053
Pt18 -0.00297 0.00056 -0.00053
Pt19 -0.00022 0.00028 -0.00041
Pt20 0.04552 -0.00322 -0.02048
Pt21 -0.00823 -0.01520 -0.01500
Pt22 0.00075 -0.00023 -0.00104
Pt23 0.00108 -0.00343 0.00179
Pt24 0.00112 0.00043 0.00087
Tc1 0.01050 0.00459 -0.00142
Tc2 -0.00111 -0.00646 0.00400
Tc3 0.00113 -0.00209 -0.00009
Tc4 -0.00040 0.00227 -0.00064
Tc5 0.01554 -0.00206 0.00801
Tc6 -0.00219 0.00653 0.00127
Tc7 0.01288 0.00092 -0.00111
Tc8 0.01913 -0.00313 0.00456
Gd1 -0.00064 0.00117 -0.00043
Gd2 -0.00004 0.00015 0.00052

Pt6 moved by 0.00002 0.00000 -0.01500; energy -362775.723448
Pt1 -0.00107 -0.00247 -0.00338
Pt2 0.01853 0.00046 -0.00647
Pt3 -0.00364 0.00162 0.00011
Pt4 0.00059 -0.00350 -0.00140
Pt5 -0.03887 0.00073 -0.04670
Pt6 -0.00891 -0.00039 0.24515
Pt7 0.00156 -0.00382 0.00208
Pt8 0.00130 -0.00244 -0.00131
Pt9 0.00117 0.00114 0.00056
Pt10 -0.00131 0.00171 0.00079
Pt11 0.00168 0.00084 -0.00188
Pt12 -0.00012 0.00178 -0.00314
Pt13 0.00073 0.00122 -0.00129
Pt14 0.02266 0.00233 -0.06205
Pt15 0.00032 0.00261 0.00094
Pt16 0.00117 0.00395 -0.00066
Pt17 -0.02869 -0.00540 -0.03305
Pt18 0.00071 -0.00051 -0.00234
Pt19 0.00001 0.00048 -0.00013
Pt20 0.02659 -0.00277 -0.01116
Pt21 0.01799 -0.00026 -0.06267
Pt22 0.00117 -0.00006 -0.00215
Pt23 -0.00166 -0.00359 -0.00105
Pt24 0.00069 0.00059 -0.00031
Tc1 -0.00008 0.00358 -0.00412
Tc2 -0.00276 -0.00666 -0.00415
Tc3 0.00048 -0.00173 -0.00021
Tc4 0.00123 0.00260 0.00054
Tc5 -0.00339 0.00005 -0.00034
Tc6 -0.00201 0.00614 0.00100
Tc7 -0.00179 0.00024 -0.00112
Tc8 -0.00326 0.00015 0.00023
Gd1 -0.00148 0.00124 -0.00039
Gd2 0.00045 0.00013 0.00010

Pt6 moved by -0.00002 0.00000 0.01500; energy -362775.723574
Pt1 0.00057 -0.00223 0.00240
Pt2 -0.01690 0.00015 0.00671
Pt3 0.00380 0.00183 -0.00047
Pt4 0.00132 -0.00332 0.00103
Pt5 0.03711 0.00037 0.04397
Pt6 0.00889 -0.00037 -0.24545
Pt7 -0.00261 -0.00367 -0.00251
Pt8 -0.00055 -0.00272 0.00146
Pt9 -0.00087 0.00138 0.00053
Pt10 -0.00008 0.00163 0.00002
Pt11 -0.00068 0.00080 0.00159
Pt12 0.00025 0.00186 0.00315
Pt13 0.00100 0.00129 0.00032
Pt14 -0.02337 0.00250 0.06540
Pt15 -0.00024 0.00275 -0.00096
Pt16 -0.00171 0.00391 0.00010
Pt17 0.03130 -0.00531 0.03642
Pt18 -0.00136 -0.00056 0.00294
Pt19 -0.00049 0.00066 0.00096
Pt20 -0.02708 -0.00281 0.01050
Pt21 -0.01826 -0.00028 0.06196
Pt22 -0.00077 -0.00032 0.00200
Pt23 0.00181 -0.00342 0.00022
Pt24 -0.00046 0.00068 0.00179
Tc1 0.00259 0.00358 0.00436
Tc2 0.00173 -0.00681 0.00369
Tc3 -0.00107 -0.00207 0.00126
Tc4 -0.00108 0.00158 -0.00133
Tc5 -0.00092 0.00023 0.00146
Tc6 0.00117 0.00700 -0.00008
Tc7 0.00273 -0.00018 -0.00132
Tc8 0.00396 0.00061 -0.00118
Gd1 0.00015 0.00116 -0.00068
Gd2 0.00009 0.00011 -0.00025

Pt7 moved by -0.01459 0.00350 0.00000; energy -362775.724053
Pt1 -0.00004 -0.00248 -0.00110
Pt2 0.00109 0.00057 -0.00025
Pt3 0.00166 0.01127 0.01619
Pt4 -0.00143 -0.00328 -0.00144
Pt5 -0.00729 0.00087 -0.01683
Pt6 0.00142 -0.00032 0.00171
Pt7 0.16390 -0.03253 -0.01204
Pt8 -0.02569 -0.00317 0.01457
Pt9 0.00015 0.00144 0.00007
Pt10 -0.00260 0.00161 0.00057
Pt11 -0.05039 0.01131 -0.01238
Pt12 -0.00502 0.00175 0.00002
Pt13 0.00371 0.00219 0.00212
Pt14 0.00005 0.00255 0.00034
Pt15 0.00018 0.00243 0.00076
Pt16 -0.00055 0.00407 -0.00098
Pt17 0.00112 -0.00517 0.00068
Pt18 -0.00008 -0.00046 -0.00007
Pt19 0.00011 -0.00048 0.00059
Pt20 -0.00098 -0.00262 0.00055
Pt21 -0.00113 -0.00036 -0.00199
Pt22 0.00036 -0.00047 -0.00081
Pt23 0.00119 -0.00316 0.00083
Pt24 -0.01073 0.00131 -0.00030
Tc1 -0.00010 0.00400 -0.00001
Tc2 -0.00128 -0.00685 -0.00015
Tc3 -0.00205 -0.00224 -0.00090
Tc4 0.00119 0.00217 0.00187
Tc5 -0.00083 -0.00067 0.00203
Tc6 0.00032 0.00669 0.00164
Tc7 -0.00027 -0.00029 -0.00199
Tc8 0.00113 0.00059 -0.00028
Gd1 -0.03917 0.01043 -0.01901
Gd2 -0.02798 -0.00070 0.02599

Pt7 moved by 0.01459 -0.00350 0.00000; energy -362775.724144
Pt1 -0.00046 -0.00223 0.00018
Pt2 0.00141 0.00005 0.00011
Pt3 -0.00163 -0.00765 -0.01604
Pt4 0.00339 -0.00357 0.00105
Pt5 0.00809 0.00027 0.01742
Pt6 -0.00165 -0.00044 -0.00239
Pt7 -0.16530 0.02566 0.01039
Pt8 0.02489 -0.00211 -0.01324
Pt9 0.00017 0.00107 0.00100
Pt10 0.00118 0.00172 0.00007
Pt11 0.05359 -0.01128 0.01307
Pt12 0.00504 0.00186 0.00013
Pt13 -0.00206 0.00036 -0.00312
Pt14 0.00036 0.00228 0.00016
Pt15 -0.00018 0.00293 -0.00075
Pt16 0.00000 0.00381 0.00049
Pt17 -0.00043 -0.00553 0.00023
Pt18 -0.00046 -0.00062 0.00063
Pt19 -0.00058 0.00164 0.00021
Pt20 -0.00068 -0.00294 -0.00085
Pt21 0.00001 -0.00019 0.00425
Pt22 0.00007 0.00008 0.00068
Pt23 -0.00110 -0.00386 -0.00166
Pt24 0.01097 -0.00006 0.00173
Tc1 0.00237 0.00320 0.00040
Tc2 0.00018 -0.00667 -0.00030
Tc3 0.00136 -0.00155 0.00183
Tc4 -0.00107 0.00199 -0.00268
Tc5 -0.00329 0.00090 -0.00086
Tc6 -0.00114 0.00647 -0.00073
Tc7 0.00135 0.00037 -0.00041
Tc8 -0.00049 0.00020 -0.00083
Gd1 0.03631 -0.00716 0.01724
Gd2 0.02978 0.00098 -0.02741

Pt7 moved by 0.00002 0.00000 -0.01500; energy -362775.724666
Pt1 -0.00054 -0.00240 -0.00067
Pt2 0.00196 0.00035 0.00154
Pt3 0.01186 0.00180 -0.03653
Pt4 0.00217 -0.00341 -0.00303
Pt5 -0.01931 0.00044 -0.03510
Pt6 0.00100 -0.00034 0.00188
Pt7 -0.01240 -0.00365 0.08528
Pt8 0.01654 -0.00274 0.00047
Pt9 0.00015 0.00125 0.00025
Pt10 -0.00410 0.00173 -0.00138
Pt11 -0.00752 0.00077 0.01724
Pt12 0.00000 0.00187 -0.00030
Pt13 0.00278 0.00115 0.00058
Pt14 -0.00102 0.00238 -0.00089
Pt15 -0.00053 0.00277 -0.00120
Pt16 -0.00082 0.00397 -0.00015
Pt17 0.00122 -0.00539 -0.00004
Pt18 -0.00020 -0.00054 -0.00015
Pt19 -0.00097 0.00050 0.00080
Pt20 0.00086 -0.00277 -0.00193
Pt21 -0.00318 -0.00021 0.00149
Pt22 0.00065 -0.00033 0.00027
Pt23 0.00115 -0.00348 -0.00034
Pt24 0.00022 0.00061 0.00114
Tc1 0.00145 0.00341 -0.00590
Tc2 -0.00057 -0.00634 0.00148
Tc3 -0.00162 -0.00216 -0.00107
Tc4 0.00040 0.00217 0.00302
Tc5 -0.00087 0.00042 -0.00804
Tc6 0.00038 0.00659 0.00070
Tc7 0.00065 0.00004 -0.00218
Tc8 0.00110 0.00014 -0.00125
Gd1 -0.02161 0.00122 0.00094
Gd2 0.03075 0.00017 -0.01693

Pt7 moved by -0.00002 0.00000 0.01500; energy -362775.724717
Pt1 -0.00001 -0.00232 -0.00032
Pt2 0.00055 0.00025 -0.00169
Pt3 -0.01274 0.00164 0.03836
Pt4 -0.00023 -0.00342 0.00264
Pt5 0.02133 0.00066 0.03775
Pt6 -0.00121 -0.00042 -0.00270
Pt7 0.01108 -0.00382 -0.09079
Pt8 -0.01633 -0.00241 -0.00015
Pt9 0.00018 0.00126 0.00082
Pt10 0.00263 0.00160 0.00216
Pt11 0.00785 0.00085 -0.01733
Pt12 0.00010 0.00177 0.00036
Pt13 -0.00102 0.00137 -0.00227
Pt14 0.00145 0.00244 0.00139
Pt15 0.00062 0.00258 0.00118
Pt16 0.00029 0.00389 -0.00031
Pt17 -0.00054 -0.00530 0.00095
Pt18 -0.00035 -0.00053 0.00069
Pt19 0.00049 0.00065 0.00007
Pt20 -0.00251 -0.00281 0.00160
Pt21 0.00209 -0.00033 0.00073
Pt22 -0.00024 -0.00005 -0.00041
Pt23 -0.00105 -0.00355 -0.00054
Pt24 0.00003 0.00067 0.00034
Tc1 0.00086 0.00376 0.00651
Tc2 -0.00052 -0.00714 -0.00205
Tc3 0.00098 -0.00165 0.00213
Tc4 -0.00028 0.00202 -0.00387
Tc5 -0.00319 -0.00013 0.00920
Tc6 -0.00120 0.00656 0.00023
Tc7 0.00043 0.00003 -0.00013
Tc8 -0.00046 0.00062 0.00024
Gd1 0.02038 0.00117 -0.00147
Gd2 -0.02944 0.00006 0.01668

Pt8 moved by -0.01459 0.00350 0.00000; energy -362775.724031
Pt1 0.00008 -0.00251 -0.00034
Pt2 -0.00011 -0.00022 -0.00410
Pt3 -0.03987 0.01171 -0.01464
Pt4 0.00180 -0.00339 -0.00023
Pt5 -0.00504 -0.00074 -0.00263
Pt6 -0.00077 -0.00059 0.00052
Pt7 -0.02497 -0.00420 0.01520
Pt8 0.16895 -0.03992 -0.00912
Pt9 0.00002 0.00144 0.00015
Pt10 -0.00141 0.00216 0.00218
Pt11 -0.00343 0.00045 0.00128
Pt12 -0.05175 0.01511 -0.01438
Pt13 -0.00055 0.00129 -0.00006
Pt14 0.00101 0.00244 0.00048
Pt15 0.00063 0.00263 0.00157
Pt16 -0.00120 0.00373 -0.00044
Pt17 0.00053 -0.00488 0.00039
Pt18 -0.00082 -0.00042 -0.00065
Pt19 0.00005 0.00042 0.00079
Pt20 0.00835 0.00504 0.00946
Pt21 -0.03619 -0.00076 0.02429
Pt22 0.00117 -0.00021 0.00001
Pt23 0.00014 -0.00347 -0.00027
Pt24 -0.00238 0.00082 -0.01101
Tc1 -0.00467 0.00394 -0.00216
Tc2 0.00015 -0.00651 0.00001
Tc3 0.00004 -0.00159 0.00010
Tc4 0.00105 0.00187 -0.00008
Tc5 -0.00675 0.00114 -0.00676
Tc6 -0.00112 0.00638 0.00048
Tc7 -0.00092 0.00033 0.00235
Tc8 -0.00116 0.00061 -0.00127
Gd1 0.00265 0.00752 0.00837
Gd2 -0.00347 0.00037 0.00049

Pt8 moved by 0.01459 -0.00350 0.00000; energy -362775.724082
Pt1 -0.00060 -0.00220 -0.00061
Pt2 0.00255 0.00081 0.00388
Pt3 0.04253 -0.00942 0.01496
Pt4 0.00017 -0.00343 -0.00009
Pt5 0.00550 0.00188 0.00276
Pt6 0.00047 -0.00018 -0.00121
Pt7 0.02559 -0.00318 -0.01679
Pt8 -0.16818 0.03451 0.00906
Pt9 0.00029 0.00108 0.00089
Pt10 0.00002 0.00118 -0.00136
Pt11 0.00450 0.00118 -0.00159
Pt12 0.04942 -0.01011 0.01354
Pt13 0.00229 0.00122 -0.00094
Pt14 -0.00059 0.00240 -0.00002
Pt15 -0.00060 0.00273 -0.00159
Pt16 0.00065 0.00415 -0.00005
Pt17 0.00020 -0.00580 0.00056
Pt18 0.00024 -0.00065 0.00119
Pt19 -0.00054 0.00072 0.00006
Pt20 -0.00965 -0.01043 -0.01028
Pt21 0.03289 0.00014 -0.02049
Pt22 -0.00075 -0.00018 -0.00014
Pt23 -0.00002 -0.00355 -0.00060
Pt24 0.00258 0.00043 0.01214
Tc1 0.00699 0.00318 0.00257
Tc2 -0.00120 -0.00700 -0.00049
Tc3 -0.00073 -0.00221 0.00088
Tc4 -0.00090 0.00230 -0.00070
Tc5 0.00283 -0.00084 0.00886
Tc6 0.00033 0.00677 0.00040
Tc7 0.00198 -0.00023 -0.00469
Tc8 0.00173 0.00015 0.00024
Gd1 -0.00404 -0.00530 -0.00958
Gd2 0.00404 -0.00013 -0.00075

Pt8 moved by 0.00002 0.00000 -0.01500; energy -362775.724407
Pt1 -0.00036 -0.00238 0.00018
Pt2 -0.00175 0.00033 -0.00462
Pt3 -0.01284 0.00168 0.00042
Pt4 0.00094 -0.00357 -0.00138
Pt5 0.00243 0.00042 -0.00006
Pt6 0.00147 -0.00024 -0.00175
Pt7 0.01414 -0.00369 0.00005
Pt8 -0.00922 -0.00269 0.13141
Pt9 0.00029 0.00111 -0.00006
Pt10 0.00043 0.00175 -0.00619
Pt11 -0.00299 0.00084 0.00094
Pt12 -0.01664 0.00186 0.00210
Pt13 0.00169 0.00124 -0.00147
Pt14 0.00094 0.00234 0.00108
Pt15 0.00157 0.00266 0.00396
Pt16 0.00040 0.00391 -0.00004
Pt17 -0.00011 -0.00534 -0.00085
Pt18 -0.00123 -0.00058 -0.00051
Pt19 -0.00052 0.00064 0.00053
Pt20 -0.00095 -0.00281 -0.04078
Pt21 0.02226 -0.00025 -0.00886
Pt22 0.00019 -0.00001 0.00005
Pt23 -0.00065 -0.00368 0.00037
Pt24 -0.00241 0.00065 -0.01392
Tc1 -0.00435 0.00357 -0.00548
Tc2 -0.00096 -0.00668 0.00043
Tc3 -0.00110 -0.00192 0.00143
Tc4 -0.00014 0.00244 -0.00034
Tc5 -0.00495 0.00030 -0.00576
Tc6 0.00020 0.00650 -0.00042
Tc7 0.00375 0.00006 -0.00646
Tc8 0.00063 0.00026 -0.00676
Gd1 0.01126 0.00124 -0.03544
Gd2 -0.00143 0.00007 -0.00178

Pt8 moved by -0.00002 0.00000 0.01500; energy -362775.724321
Pt1 -0.00014 -0.00233 -0.00111
Pt2 0.00427 0.00027 0.00461
Pt3 0.01304 0.00176 -0.00103
Pt4 0.00105 -0.00327 0.00095
Pt5 -0.00193 0.00068 0.00005
Pt6 -0.00168 -0.00052 0.00103
Pt7 -0.01453 -0.00380 -0.00057
Pt8 0.01001 -0.00246 -0.13231
Pt9 0.00003 0.00141 0.00109
Pt10 -0.00183 0.00158 0.00685
Pt11 0.00400 0.00080 -0.00126
Pt12 0.01667 0.00178 -0.00195
Pt13 0.00007 0.00128 0.00046
Pt14 -0.00046 0.00249 -0.00057
Pt15 -0.00151 0.00269 -0.00392
Pt16 -0.00103 0.00396 -0.00051
Pt17 0.00076 -0.00536 0.00181
Pt18 0.00069 -0.00049 0.00107
Pt19 0.00004 0.00051 0.00030
Pt20 -0.00107 -0.00277 0.04228
Pt21 -0.02434 -0.00029 0.01139
Pt22 0.00022 -0.00037 -0.00016
Pt23 0.00073 -0.00334 -0.00119
Pt24 0.00207 0.00063 0.01429
Tc1 0.00649 0.00360 0.00571
Tc2 -0.00001 -0.00681 -0.00107
Tc3 0.00041 -0.00189 -0.00044
Tc4 0.00029 0.00174 -0.00045
Tc5 0.00170 0.00000 0.00833
Tc6 -0.00101 0.00666 0.00137
Tc7 -0.00274 -0.00001 0.00425
Tc8 0.00003 0.00051 0.00604
Gd1 -0.01220 0.00116 0.03301
Gd2 0.00190 0.00016 0.00164

Pt9 moved by -0.01459 0.00350 0.00000; energy -362775.723912
Pt1 0.00267 0.01228 0.01748
Pt2 0.00262 0.00026 0.00087
Pt3 0.00050 0.00147 -0.00043
Pt4 -0.01279 -0.00325 -0.01981
Pt5 -0.00007 0.00042 0.00037
Pt6 -0.00013 -0.00058 0.00065
Pt7 -0.00052 -0.00364 -0.00021
Pt8 0.00020 -0.00249 0.00023
Pt9 0.18493 -0.04095 -0.01212
Pt10 -0.00423 0.00190 -0.00185
Pt11 0.00008 0.00097 0.00033
Pt12 -0.00027 0.00179 0.00039
Pt13 -0.00054 0.00120 0.00156
Pt14 -0.00066 0.00292 -0.00036
Pt15 0.00793 0.01269 0.01790
Pt16 -0.00839 0.00436 0.00249
Pt17 0.00340 -0.00693 0.00159
Pt18 -0.01613 -0.00066 -0.02073
Pt19 -0.02241 0.00092 0.01345
Pt20 0.00041 -0.00281 -0.00085
Pt21 -0.00083 -0.00024 0.00142
Pt22 -0.03420 0.00678 -0.01138
Pt23 -0.01032 -0.00095 -0.00299
Pt24 -0.00065 0.00068 0.00086
Tc1 0.00053 0.00357 -0.00175
Tc2 -0.00249 -0.00606 0.00157
Tc3 -0.04582 0.00001 0.02062
Tc4 -0.02559 0.00662 -0.00951
Tc5 -0.00222 0.00029 -0.00087
Tc6 -0.01388 0.00668 0.00421
Tc7 -0.00026 0.00012 -0.00132
Tc8 -0.00146 0.00040 0.00053
Gd1 -0.00116 0.00113 -0.00284
Gd2 0.00177 0.00108 0.00053

Pt9 moved by 0.01459 -0.00350 0.00000; energy -362775.723929
Pt1 -0.00344 -0.01745 -0.01846
Pt2 -0.00017 0.00035 -0.00093
Pt3 -0.00033 0.00197 0.00015
Pt4 0.01501 -0.00356 0.02014
Pt5 0.00051 0.00067 -0.00036
Pt6 -0.00009 -0.00017 -0.00138
Pt7 -0.00046 -0.00386 -0.00019
Pt8 0.00052 -0.00266 -0.00009
Pt9 -0.18696 0.04383 0.01464
Pt10 0.00293 0.00145 0.00265
Pt11 0.00095 0.00067 -0.00062
Pt12 0.00033 0.00185 -0.00026
Pt13 0.00226 0.00130 -0.00252
Pt14 0.00109 0.00191 0.00089
Pt15 -0.00763 -0.00702 -0.01772
Pt16 0.00782 0.00352 -0.00311
Pt17 -0.00276 -0.00377 -0.00092
Pt18 0.01516 -0.00046 0.02027
Pt19 0.02039 0.00019 -0.01155
Pt20 -0.00201 -0.00276 0.00050
Pt21 -0.00030 -0.00030 0.00073
Pt22 0.03286 -0.00630 0.01061
Pt23 0.01054 -0.00619 0.00221
Pt24 0.00092 0.00062 0.00068
Tc1 0.00168 0.00358 0.00203
Tc2 0.00155 -0.00749 -0.00195
Tc3 0.04836 -0.00364 -0.02200
Tc4 0.02784 -0.00342 0.00970
Tc5 -0.00193 -0.00002 0.00205
Tc6 0.01325 0.00641 -0.00359
Tc7 0.00142 -0.00007 -0.00109
Tc8 0.00204 0.00038 -0.00161
Gd1 -0.00017 0.00127 0.00178
Gd2 -0.00120 -0.00083 -0.00070

Pt9 moved by 0.00002 0.00000 -0.01500; energy -362775.723699
Pt1 0.02593 -0.00231 -0.06233
Pt2 0.00136 0.00045 0.00041
Pt3 0.00098 0.00187 0.00043
Pt4 -0.01833 -0.00342 -0.04221
Pt5 0.00055 0.00052 -0.00106
Pt6 -0.00006 -0.00046 -0.00037
Pt7 -0.00098 -0.00380 -0.00048
Pt8 -0.00002 -0.00267 -0.00049
Pt9 -0.01463 0.00105 0.21233
Pt10 -0.00307 0.00163 -0.00387
Pt11 0.00104 0.00084 0.00068
Pt12 0.00011 0.00184 0.00051
Pt13 0.00071 0.00123 -0.00304
Pt14 0.00048 0.00252 -0.00186
Pt15 0.01070 0.00271 -0.03544
Pt16 -0.00072 0.00413 -0.00458
Pt17 0.00140 -0.00544 -0.00105
Pt18 -0.02433 -0.00066 -0.03114
Pt19 0.00684 0.00070 -0.00557
Pt20 -0.00037 -0.00274 -0.00004
Pt21 -0.00071 -0.00036 0.00181
Pt22 -0.00224 -0.00015 0.00993
Pt23 -0.00746 -0.00355 0.00233
Pt24 -0.00121 0.00062 -0.00024
Tc1 0.00059 0.00360 0.00031
Tc2 0.00539 -0.00694 -0.00335
Tc3 0.02365 -0.00212 -0.01091
Tc4 -0.00646 0.00223 -0.00065
Tc5 -0.00417 0.00048 0.00005
Tc6 0.00252 0.00666 -0.00436
Tc7 0.00277 0.00014 -0.00456
Tc8 -0.00010 -0.00001 0.00081
Gd1 -0.00336 0.00122 -0.00354
Gd2 0.00320 0.00018 -0.00844

Pt9 moved by -0.00002 0.00000 0.01500; energy -362775.723836
Pt1 -0.02544 -0.00240 0.05864
Pt2 0.00098 0.00015 -0.00061
Pt3 -0.00083 0.00156 -0.00075
Pt4 0.02200 -0.00339 0.04453
Pt5 -0.00005 0.00058 0.00109
Pt6 -0.00018 -0.00031 -0.00041
Pt7 0.00001 -0.00367 0.00008
Pt8 0.00078 -0.00249 0.00066
Pt9 0.01354 0.00148 -0.21144
Pt10 0.00187 0.00170 0.00475
Pt11 -0.00003 0.00079 -0.00105
Pt12 -0.00004 0.00181 -0.00042
Pt13 0.00103 0.00129 0.00211
Pt14 -0.00004 0.00230 0.00241
Pt15 -0.01124 0.00263 0.03765
Pt16 0.00011 0.00373 0.00395
Pt17 -0.00072 -0.00526 0.00183
Pt18 0.02235 -0.00041 0.02990
Pt19 -0.00779 0.00044 0.00672
Pt20 -0.00124 -0.00284 -0.00033
Pt21 -0.00046 -0.00018 0.00039
Pt22 0.00301 -0.00021 -0.01005
Pt23 0.00744 -0.00345 -0.00320
Pt24 0.00152 0.00065 0.00176
Tc1 0.00156 0.00358 -0.00007
Tc2 -0.00637 -0.00653 0.00269
Tc3 -0.02316 -0.00166 0.01173
Tc4 0.00628 0.00192 -0.00032
Tc5 -0.00001 -0.00020 0.00108
Tc6 -0.00335 0.00647 0.00522
Tc7 -0.00158 -0.00008 0.00217
Tc8 0.00074 0.00077 -0.00176
Gd1 0.00211 0.00117 0.00261
Gd2 -0.00276 0.00006 0.00844

Pt10 moved by -0.01459 0.00350 0.00000; energy -362775.724134
Pt1 0.00033 -0.00227 -0.00193
Pt2 0.00143 0.00041 -0.00112
Pt3 0.00124 0.00160 -0.00126
Pt4 -0.06039 0.01259 -0.01841
Pt5 0.00061 0.00044 0.00001
Pt6 -0.00006 -0.00041 -0.00100
Pt7 -0.00237 -0.00376 -0.00341
Pt8 -0.00043 -0.00232 0.00112
Pt9 -0.00332 0.00177 -0.00193
Pt10 0.16032 -0.04172 -0.00208
Pt11 0.00252 0.00107 -0.00264
Pt12 -0.00097 0.00200 0.00224
Pt13 -0.04321 0.01140 -0.00696
Pt14 -0.00040 0.00242 0.00063
Pt15 -0.00513 0.00229 -0.00350
Pt16 0.00100 0.00421 -0.00104
Pt17 -0.00050 -0.00540 0.00091
Pt18 -0.00143 -0.00037 0.00008
Pt19 -0.02208 0.00034 0.00981
Pt20 -0.00138 -0.00291 0.00085
Pt21 -0.00059 -0.00009 0.00048
Pt22 0.00115 -0.00036 0.00100
Pt23 0.00934 0.00322 0.01357
Pt24 -0.01748 0.00055 0.02118
Tc1 0.00076 0.00369 0.00064
Tc2 0.00117 -0.00670 -0.00046
Tc3 -0.00671 -0.00218 0.00243
Tc4 -0.00575 0.00359 -0.01527
Tc5 -0.00193 -0.00009 0.00056
Tc6 -0.00025 0.00666 0.00331
Tc7 -0.00010 0.00015 -0.00225
Tc8 0.00146 0.00025 0.00019
Gd1 0.00336 0.00841 0.00775
Gd2 -0.01019 0.00151 -0.00350

Pt10 moved by 0.01459 -0.00350 0.00000; energy -362775.724071
Pt1 -0.00070 -0.00243 0.00111
Pt2 0.00102 0.00021 0.00098
Pt3 -0.00112 0.00184 0.00096
Pt4 0.05955 -0.01777 0.01723
Pt5 -0.00014 0.00065 0.00004
Pt6 -0.00020 -0.00038 0.00021
Pt7 0.00138 -0.00374 0.00316
Pt8 0.00110 -0.00285 -0.00103
Pt9 0.00371 0.00077 0.00288
Pt10 -0.16186 0.04494 0.00333
Pt11 -0.00148 0.00058 0.00235
Pt12 0.00103 0.00166 -0.00213
Pt13 0.04715 -0.01037 0.00666
Pt14 0.00085 0.00242 -0.00005
Pt15 0.00512 0.00307 0.00344
Pt16 -0.00159 0.00367 0.00048
Pt17 0.00122 -0.00531 -0.00004
Pt18 0.00090 -0.00073 0.00053
Pt19 0.02356 0.00086 -0.01022
Pt20 -0.00022 -0.00267 -0.00120
Pt21 -0.00053 -0.00045 0.00169
Pt22 -0.00073 -0.00003 -0.00124
Pt23 -0.00928 -0.01053 -0.01420
Pt24 0.01663 0.00069 -0.01839
Tc1 0.00148 0.00349 -0.00035
Tc2 -0.00222 -0.00677 -0.00005
Tc3 0.00589 -0.00164 -0.00128
Tc4 0.00549 0.00059 0.01363
Tc5 -0.00218 0.00037 0.00058
Tc6 -0.00037 0.00654 -0.00246
Tc7 0.00119 -0.00008 -0.00014
Tc8 -0.00090 0.00049 -0.00120
Gd1 -0.00454 -0.00580 -0.00869
Gd2 0.01078 -0.00130 0.00341

Pt10 moved by 0.00002 0.00000 -0.01500; energy -362775.724510
Pt1 -0.00375 -0.00232 -0.00632
Pt2 0.00212 0.00036 0.00087
Pt3 -0.00052 0.00158 -0.00050
Pt4 -0.01758 -0.00332 0.00753
Pt5 0.00106 0.00066 0.00245
Pt6 0.00065 -0.00040 0.00000
Pt7 -0.00017 -0.00358 -0.00191
Pt8 0.00217 -0.00256 -0.00640
Pt9 -0.00207 0.00134 -0.00375
Pt10 -0.00298 0.00162 0.11561
Pt11 -0.00260 0.00079 0.00096
Pt12 0.00096 0.00167 -0.00173
Pt13 -0.01123 0.00138 0.01872
Pt14 -0.00083 0.00236 -0.00042
Pt15 0.00159 0.00265 0.00129
Pt16 -0.00085 0.00406 -0.00210
Pt17 -0.00007 -0.00535 0.00002
Pt18 -0.00035 -0.00065 0.00028
Pt19 0.01658 0.00054 -0.00795
Pt20 -0.00075 -0.00282 0.00003
Pt21 -0.00073 -0.00017 0.00070
Pt22 0.00333 -0.00024 -0.00159
Pt23 0.00131 -0.00362 -0.03313
Pt24 0.01281 0.00062 -0.01096
Tc1 0.00131 0.00364 0.00049
Tc2 0.00096 -0.00680 -0.00106
Tc3 -0.00169 -0.00180 -0.00409
Tc4 -0.00730 0.00193 -0.02873
Tc5 -0.00147 0.00011 0.00058
Tc6 0.00064 0.00673 -0.00412
Tc7 0.00071 -0.00004 -0.00105
Tc8 -0.00251 0.00034 0.00058
Gd1 0.00893 0.00116 -0.03350
Gd2 0.00234 0.00010 -0.00081

Pt10 moved by -0.00002 0.00000 0.01500; energy -362775.724484
Pt1 0.00315 -0.00239 0.00529
Pt2 0.00034 0.00025 -0.00100
Pt3 0.00067 0.00186 0.00028
Pt4 0.01971 -0.00349 -0.00762
Pt5 -0.00061 0.00043 -0.00245
Pt6 -0.00090 -0.00037 -0.00078
Pt7 -0.00077 -0.00390 0.00162
Pt8 -0.00149 -0.00260 0.00663
Pt9 0.00250 0.00118 0.00487
Pt10 0.00308 0.00171 -0.11222
Pt11 0.00356 0.00085 -0.00126
Pt12 -0.00091 0.00197 0.00186
Pt13 0.01272 0.00114 -0.01985
Pt14 0.00128 0.00247 0.00090
Pt15 -0.00165 0.00270 -0.00124
Pt16 0.00029 0.00380 0.00161
Pt17 0.00075 -0.00536 0.00089
Pt18 -0.00019 -0.00042 0.00031
Pt19 -0.01633 0.00061 0.00841
Pt20 -0.00083 -0.00277 -0.00034
Pt21 -0.00042 -0.00037 0.00149
Pt22 -0.00290 -0.00013 0.00144
Pt23 -0.00074 -0.00340 0.03059
Pt24 -0.01340 0.00065 0.01290
Tc1 0.00094 0.00353 -0.00022
Tc2 -0.00207 -0.00668 0.00056
Tc3 0.00094 -0.00198 0.00480
Tc4 0.00623 0.00224 0.02549
Tc5 -0.00265 0.00018 0.00056
Tc6 -0.00144 0.00641 0.00489
Tc7 0.00041 0.00011 -0.00132
Tc8 0.00311 0.00042 -0.00162
Gd1 -0.01056 0.00123 0.03386
Gd2 -0.00183 0.00013 0.00066

Pt11 moved by -0.01459 0.00350 0.00000; energy -362775.724144
Pt1 -0.00034 -0.00245 -0.00049
Pt2 0.00133 0.00038 0.00193
Pt3 -0.02007 0.00220 0.00858
Pt4 0.00093 -0.00329 0.00157
Pt5 0.00300 0.00536 0.00917
Pt6 -0.00164 -0.00032 0.00076
Pt7 -0.05361 0.00841 -0.00813
Pt8 -0.00364 -0.00301 -0.00327
Pt9 -0.00031 0.00129 0.00104
Pt10 0.00131 0.00183 -0.00261
Pt11 0.16188 -0.03759 -0.00260
Pt12 -0.04927 0.01376 -0.01752
Pt13 0.00043 0.00119 -0.00307
Pt14 0.00009 0.00237 0.00062
Pt15 -0.00046 0.00300 0.00057
Pt16 -0.00005 0.00405 0.00006
Pt17 0.00032 -0.00533 0.00024
Pt18 -0.00033 -0.00066 0.00026
Pt19 -0.00011 0.00061 -0.00071
Pt20 -0.00233 -0.00268 0.00058
Pt21 -0.00853 -0.00025 -0.01541
Pt22 0.00026 -0.00022 -0.00074
Pt23 0.00007 -0.00373 -0.00028
Pt24 -0.02218 0.00071 0.02179
Tc1 0.00321 0.00377 0.00200
Tc2 -0.00059 -0.00667 -0.00073
Tc3 0.00021 -0.00190 0.00066
Tc4 -0.00015 0.00197 -0.00098
Tc5 -0.00230 -0.00038 0.00286
Tc6 -0.00055 0.00677 0.00052
Tc7 0.00010 -0.00003 -0.00406
Tc8 0.00034 0.00045 0.00010
Gd1 -0.01187 0.00265 -0.00233
Gd2 0.00487 0.00774 0.00963

Pt11 moved by 0.01459 -0.00350 0.00000; energy -362775.724070
Pt1 -0.00020 -0.00225 -0.00044
Pt2 0.00112 0.00023 -0.00204
Pt3 0.01852 0.00126 -0.00787
Pt4 0.00105 -0.00356 -0.00198
Pt5 -0.00242 -0.00401 -0.00944
Pt6 0.00136 -0.00044 -0.00152
Pt7 0.05034 -0.01430 0.00693
Pt8 0.00432 -0.00216 0.00354
Pt9 0.00062 0.00123 0.00001
Pt10 -0.00265 0.00151 0.00336
Pt11 -0.16117 0.03895 0.00209
Pt12 0.05183 -0.01156 0.01846
Pt13 0.00134 0.00134 0.00195
Pt14 0.00036 0.00247 -0.00013
Pt15 0.00052 0.00235 -0.00051
Pt16 -0.00051 0.00382 -0.00056
Pt17 0.00037 -0.00536 0.00073
Pt18 -0.00023 -0.00041 0.00030
Pt19 -0.00035 0.00054 0.00154
Pt20 0.00070 -0.00293 -0.00079
Pt21 0.00775 -0.00031 0.01841
Pt22 0.00015 -0.00016 0.00063
Pt23 0.00002 -0.00329 -0.00064
Pt24 0.02382 0.00063 -0.02175
Tc1 -0.00094 0.00336 -0.00158
Tc2 -0.00051 -0.00681 0.00019
Tc3 -0.00088 -0.00190 0.00028
Tc4 0.00033 0.00220 0.00024
Tc5 -0.00185 0.00069 -0.00171
Tc6 -0.00027 0.00638 0.00041
Tc7 0.00107 0.00010 0.00169
Tc8 0.00025 0.00029 -0.00111
Gd1 0.01058 -0.00024 0.00122
Gd2 -0.00444 -0.00767 -0.00990

Pt11 moved by 0.00002 0.00000 -0.01500; energy -362775.724521
Pt1 -0.00046 -0.00243 -0.00018
Pt2 0.00342 0.00039 -0.00153
Pt3 0.01224 0.00154 -0.00830
Pt4 0.00230 -0.00356 -0.00155
Pt5 0.01312 0.00069 -0.02041
Pt6 -0.00105 -0.00029 -0.00207
Pt7 -0.01331 -0.00364 0.01705
Pt8 0.00181 -0.00260 0.00120
Pt9 0.00067 0.00131 0.00140
Pt10 -0.00322 0.00167 0.00146
Pt11 -0.00301 0.00074 0.10822
Pt12 -0.02013 0.00192 0.00369
Pt13 0.00106 0.00123 -0.00044
Pt14 0.00056 0.00254 0.00064
Pt15 0.00361 0.00270 -0.00617
Pt16 0.00005 0.00383 0.00024
Pt17 -0.00058 -0.00545 0.00130
Pt18 -0.00083 -0.00041 0.00061
Pt19 -0.00098 0.00061 -0.00153
Pt20 -0.00410 -0.00271 -0.00165
Pt21 -0.01940 -0.00028 -0.02966
Pt22 -0.00031 -0.00020 -0.00001
Pt23 0.00112 -0.00342 0.00222
Pt24 0.01603 0.00060 -0.01281
Tc1 0.00044 0.00350 -0.00526
Tc2 -0.00116 -0.00677 -0.00413
Tc3 -0.00034 -0.00189 0.00070
Tc4 -0.00032 0.00221 -0.00079
Tc5 -0.00116 0.00007 -0.00367
Tc6 -0.00056 0.00653 0.00222
Tc7 0.00159 -0.00007 0.00015
Tc8 0.00086 0.00030 0.00126
Gd1 0.00109 0.00125 -0.00131
Gd2 0.01093 0.00008 -0.04087

Pt11 moved by -0.00002 0.00000 0.01500; energy -362775.724547
Pt1 -0.00009 -0.00228 -0.00075
Pt2 -0.00099 0.00022 0.00141
Pt3 -0.01282 0.00190 0.00849
Pt4 -0.00033 -0.00328 0.00116
Pt5 -0.01320 0.00041 0.02170
Pt6 0.00081 -0.00048 0.00140
Pt7 0.01265 -0.00385 -0.01751
Pt8 -0.00113 -0.00256 -0.00101
Pt9 -0.00033 0.00121 -0.00033
Pt10 0.00192 0.00168 -0.00075
Pt11 0.00232 0.00089 -0.10969
Pt12 0.02015 0.00173 -0.00404
Pt13 0.00062 0.00129 -0.00070
Pt14 -0.00012 0.00229 -0.00014
Pt15 -0.00353 0.00266 0.00602
Pt16 -0.00062 0.00404 -0.00076
Pt17 0.00127 -0.00525 -0.00039
Pt18 0.00029 -0.00067 -0.00003
Pt19 0.00048 0.00052 0.00229
Pt20 0.00246 -0.00287 0.00141
Pt21 0.01977 -0.00026 0.03396
Pt22 0.00070 -0.00018 -0.00013
Pt23 -0.00105 -0.00360 -0.00306
Pt24 -0.01491 0.00069 0.01381
Tc1 0.00181 0.00367 0.00564
Tc2 0.00009 -0.00671 0.00366
Tc3 -0.00030 -0.00192 0.00022
Tc4 0.00049 0.00196 0.00000
Tc5 -0.00300 0.00023 0.00484
Tc6 -0.00029 0.00664 -0.00130
Tc7 -0.00053 0.00014 -0.00260
Tc8 -0.00022 0.00044 -0.00220
Gd1 -0.00236 0.00115 0.00027
Gd2 -0.00997 0.00015 0.03910

Pt12 moved by -0.01459 0.00350 0.00000; energy -362775.724118
Pt1 0.00036 -0.00205 -0.00052
Pt2 0.00157 0.00064 0.00083
Pt3 -0.00364 0.00102 0.00095
Pt4 0.00191 -0.00426 -0.00014
Pt5 -0.01874 0.00020 0.01535
Pt6 0.00206 -0.00109 -0.00050
Pt7 -0.00549 -0.00369 -0.00029
Pt8 -0.04900 0.00933 -0.01573
Pt9 -0.00018 0.00108 0.00058
Pt10 -0.00171 0.00170 0.00130
Pt11 -0.05122 0.01420 -0.02030
Pt12 0.16584 -0.03581 0.00859
Pt13 -0.00111 0.00152 -0.00006
Pt14 0.00130 0.00257 0.00111
Pt15 0.00139 0.00269 0.00077
Pt16 0.00001 0.00411 -0.00095
Pt17 -0.00012 -0.00526 0.00015
Pt18 -0.00056 -0.00059 0.00032
Pt19 -0.00091 0.00085 0.00058
Pt20 -0.00389 -0.00364 -0.01385
Pt21 0.00021 0.00992 0.01375
Pt22 0.00012 -0.00022 -0.00037
Pt23 -0.00025 -0.00360 -0.00145
Pt24 0.00161 0.00456 0.00698
Tc1 -0.00037 0.00373 0.00232
Tc2 -0.00011 -0.00699 -0.00078
Tc3 -0.00118 -0.00170 0.00108
Tc4 0.00053 0.00214 -0.00095
Tc5 -0.00552 0.00048 -0.00167
Tc6 -0.00042 0.00652 0.00082
Tc7 0.00020 0.00000 -0.00033
Tc8 -0.00172 0.00025 -0.00150
Gd1 -0.02679 0.00108 0.01868
Gd2 -0.00417 0.00029 -0.01476

Pt12 moved by 0.01459 -0.00350 0.00000; energy -362775.724033
Pt1 -0.00091 -0.00266 -0.00040
Pt2 0.00086 -0.00003 -0.00100
Pt3 0.00377 0.00243 -0.00118
Pt4 0.00004 -0.00259 -0.00025
Pt5 0.01803 0.00083 -0.01439
Pt6 -0.00235 0.00030 -0.00016
Pt7 0.00452 -0.00377 -0.00016
Pt8 0.05216 -0.01593 0.01682
Pt9 0.00050 0.00145 0.00045
Pt10 0.00035 0.00164 -0.00058
Pt11 0.04987 -0.01111 0.01906
Pt12 -0.16585 0.03927 -0.00876
Pt13 0.00282 0.00101 -0.00092
Pt14 -0.00085 0.00227 -0.00063
Pt15 -0.00136 0.00267 -0.00081
Pt16 -0.00057 0.00376 0.00046
Pt17 0.00085 -0.00543 0.00079
Pt18 -0.00001 -0.00048 0.00022
Pt19 0.00043 0.00030 0.00027
Pt20 0.00238 -0.00192 0.01398
Pt21 -0.00117 -0.01018 -0.01147
Pt22 0.00030 -0.00016 0.00022
Pt23 0.00037 -0.00342 0.00056
Pt24 -0.00138 -0.00339 -0.00564
Tc1 0.00259 0.00344 -0.00195
Tc2 -0.00097 -0.00650 0.00024
Tc3 0.00051 -0.00211 -0.00011
Tc4 -0.00039 0.00203 0.00023
Tc5 0.00137 -0.00022 0.00290
Tc6 -0.00040 0.00663 0.00011
Tc7 0.00083 0.00007 -0.00208
Tc8 0.00240 0.00052 0.00056
Gd1 0.02660 0.00133 -0.02072
Gd2 0.00463 -0.00005 0.01433

Pt12 moved by 0.00002 0.00000 -0.01500; energy -362775.724347
Pt1 0.00003 -0.00223 -0.00017
Pt2 0.00052 0.00041 -0.00009
Pt3 -0.00013 0.00173 0.00286
Pt4 0.00039 -0.00337 0.00186
Pt5 0.01494 0.00051 -0.00861
Pt6 0.00114 -0.00049 -0.00346
Pt7 -0.00051 -0.00374 -0.00055
Pt8 -0.01405 -0.00258 0.00197
Pt9 0.00051 0.00129 0.00099
Pt10 0.00159 0.00169 -0.00146
Pt11 -0.01776 0.00087 0.00387
Pt12 0.00867 0.00198 0.13239
Pt13 -0.00038 0.00130 -0.00230
Pt14 0.00015 0.00228 -0.00042
Pt15 -0.00073 0.00269 -0.00216
Pt16 -0.00116 0.00399 -0.00188
Pt17 0.00079 -0.00547 0.00100
Pt18 0.00001 -0.00056 -0.00056
Pt19 -0.00079 0.00051 -0.00025
Pt20 -0.01402 -0.00279 -0.02222
Pt21 0.01176 -0.00033 -0.04067
Pt22 0.00003 -0.00019 0.00005
Pt23 0.00024 -0.00355 0.00004
Pt24 0.00608 0.00061 -0.02274
Tc1 0.00347 0.00350 -0.00281
Tc2 -0.00002 -0.00673 0.00188
Tc3 0.00047 -0.00197 -0.00062
Tc4 -0.00186 0.00201 0.00123
Tc5 -0.00391 0.00011 -0.00100
Tc6 -0.00026 0.00654 -0.00010
Tc7 0.00168 0.00017 -0.00605
Tc8 -0.00269 0.00045 0.00006
Gd1 0.01797 0.00118 -0.00947
Gd2 -0.01216 0.00015 -0.02061

Pt12 moved by -0.00002 0.00000 0.01500; energy -362775.724359
Pt1 -0.00054 -0.00248 -0.00076
Pt2 0.00192 0.00020 -0.00004
Pt3 0.00031 0.00171 -0.00314
Pt4 0.00158 -0.00347 -0.00232
Pt5 -0.01511 0.00060 0.00878
Pt6 -0.00144 -0.00029 0.00283
Pt7 -0.00041 -0.00375 0.00011
Pt8 0.01451 -0.00258 -0.00208
Pt9 -0.00018 0.00124 0.00006
Pt10 -0.00292 0.00166 0.00213
Pt11 0.01907 0.00076 -0.00386
Pt12 -0.00873 0.00165 -0.13403
Pt13 0.00211 0.00122 0.00128
Pt14 0.00026 0.00254 0.00091
Pt15 0.00076 0.00265 0.00205
Pt16 0.00062 0.00388 0.00140
Pt17 -0.00009 -0.00523 -0.00012
Pt18 -0.00057 -0.00051 0.00112
Pt19 0.00029 0.00063 0.00108
Pt20 0.01350 -0.00280 0.02345
Pt21 -0.01359 -0.00021 0.04532
Pt22 0.00037 -0.00019 -0.00016
Pt23 -0.00015 -0.00347 -0.00090
Pt24 -0.00544 0.00067 0.02269
Tc1 -0.00122 0.00368 0.00314
Tc2 -0.00105 -0.00675 -0.00238
Tc3 -0.00115 -0.00184 0.00156
Tc4 0.00199 0.00216 -0.00192
Tc5 -0.00020 0.00019 0.00224
Tc6 -0.00053 0.00662 0.00101
Tc7 -0.00067 -0.00011 0.00368
Tc8 0.00344 0.00029 -0.00091
Gd1 -0.01882 0.00122 0.00826
Gd2 0.01209 0.00009 0.01951

Pt13 moved by -0.01459 0.00350 0.00000; energy -362775.724140
Pt1 0.00103 -0.00251 0.00052
Pt2 0.00173 0.00029 0.00005
Pt3 0.00070 0.00108 0.00103
Pt4 -0.00569 -0.00373 0.00004
Pt5 0.00092 0.00076 0.00118
Pt6 0.00004 -0.00010 -0.00049
Pt7 0.00240 -0.00298 0.00172
Pt8 -0.00106 -0.00255 0.00083
Pt9 -0.00123 0.00112 0.00039
Pt10 -0.04679 0.01334 -0.01180
Pt11 0.00006 0.00081 0.00013
Pt12 -0.00190 0.00212 -0.00117
Pt13 0.16200 -0.02948 -0.00657
Pt14 -0.00017 0.00265 0.00075
Pt15 -0.01579 0.00315 0.00872
Pt16 -0.00053 0.00406 -0.00017
Pt17 0.00110 -0.00551 -0.00110
Pt18 0.00011 -0.00024 0.00007
Pt19 -0.00120 0.01205 0.01796
Pt20 -0.00049 -0.00285 -0.00061
Pt21 0.00002 -0.00035 0.00317
Pt22 0.00298 -0.00155 0.00088
Pt23 -0.00688 -0.00446 -0.01725
Pt24 -0.01008 0.00121 -0.00053
Tc1 0.00154 0.00345 -0.00048
Tc2 -0.00062 -0.00680 -0.00117
Tc3 -0.00228 -0.00200 0.00123
Tc4 -0.00305 0.00245 -0.00654
Tc5 -0.00225 0.00028 0.00022
Tc6 -0.00203 0.00718 -0.00108
Tc7 0.00056 0.00006 -0.00181
Tc8 -0.00040 0.00022 0.00067
Gd1 -0.03266 0.00035 0.02794
Gd2 -0.04006 0.00847 -0.01674

Pt13 moved by 0.01459 -0.00350 0.00000; energy -362775.724109
Pt1 -0.00151 -0.00221 -0.00140
Pt2 0.00075 0.00031 -0.00017
Pt3 -0.00056 0.00235 -0.00126
Pt4 0.00776 -0.00309 -0.00050
Pt5 -0.00045 0.00034 -0.00114
Pt6 -0.00029 -0.00068 -0.00023
Pt7 -0.00331 -0.00453 -0.00204
Pt8 0.00178 -0.00260 -0.00075
Pt9 0.00161 0.00140 0.00070
Pt10 0.04356 -0.00847 0.01167
Pt11 0.00094 0.00084 -0.00031
Pt12 0.00202 0.00153 0.00128
Pt13 -0.15982 0.03158 0.00649
Pt14 0.00056 0.00217 -0.00020
Pt15 0.01691 0.00228 -0.00964
Pt16 -0.00005 0.00380 -0.00032
Pt17 -0.00036 -0.00520 0.00203
Pt18 -0.00065 -0.00084 0.00047
Pt19 0.00081 -0.01113 -0.01765
Pt20 -0.00108 -0.00274 0.00027
Pt21 -0.00111 -0.00020 -0.00096
Pt22 -0.00261 0.00121 -0.00112
Pt23 0.00669 -0.00261 0.01573
Pt24 0.01031 0.00008 0.00206
Tc1 0.00073 0.00373 0.00075
Tc2 -0.00047 -0.00667 0.00061
Tc3 0.00159 -0.00179 -0.00028
Tc4 0.00322 0.00172 0.00560
Tc5 -0.00188 0.00003 0.00092
Tc6 0.00117 0.00597 0.00201
Tc7 0.00053 0.00000 -0.00060
Tc8 0.00098 0.00053 -0.00173
Gd1 0.03005 0.00198 -0.02763
Gd2 0.04218 -0.00912 0.01732

Pt13 moved by 0.00002 0.00000 -0.01500; energy -362775.724750
Pt1 -0.00091 -0.00242 -0.00043
Pt2 0.00062 0.00022 -0.00024
Pt3 0.00011 0.00185 -0.00098
Pt4 0.00209 -0.00360 -0.00090
Pt5 0.00022 0.00040 -0.00091
Pt6 -0.00069 -0.00039 -0.00117
Pt7 0.00213 -0.00382 0.00164
Pt8 0.00077 -0.00258 -0.00089
Pt9 0.00231 0.00137 -0.00203
Pt10 -0.00722 0.00172 0.01969
Pt11 -0.00203 0.00083 0.00001
Pt12 0.00050 0.00186 -0.00174
Pt13 -0.00582 0.00131 0.08451
Pt14 0.00048 0.00249 -0.00096
Pt15 0.00909 0.00280 0.00211
Pt16 0.00007 0.00384 -0.00051
Pt17 -0.00065 -0.00543 0.00044
Pt18 0.00013 -0.00050 -0.00072
Pt19 0.01644 0.00039 -0.03979
Pt20 -0.00047 -0.00280 -0.00030
Pt21 0.00102 -0.00030 0.00358
Pt22 0.00078 -0.00009 -0.00378
Pt23 -0.02277 -0.00338 -0.03624
Pt24 -0.00059 0.00067 0.00155
Tc1 0.00113 0.00355 0.00185
Tc2 -0.00103 -0.00679 -0.00076
Tc3 -0.00410 -0.00186 -0.00169
Tc4 -0.00394 0.00199 -0.00168
Tc5 -0.00157 0.00019 0.00011
Tc6 0.00312 0.00641 -0.00511
Tc7 -0.00036 0.00003 -0.00193
Tc8 0.00177 0.00064 0.00188
Gd1 0.03029 0.00122 -0.01808
Gd2 -0.02094 0.00015 0.00346

Pt13 moved by -0.00002 0.00000 0.01500; energy -362775.724709
Pt1 0.00042 -0.00230 -0.00052
Pt2 0.00184 0.00039 0.00013
Pt3 0.00002 0.00158 0.00071
Pt4 -0.00013 -0.00322 0.00053
Pt5 0.00022 0.00069 0.00090
Pt6 0.00045 -0.00038 0.00044
Pt7 -0.00321 -0.00366 -0.00120
Pt8 -0.00014 -0.00258 0.00104
Pt9 -0.00195 0.00115 0.00311
Pt10 0.00664 0.00161 -0.01888
Pt11 0.00313 0.00081 -0.00024
Pt12 -0.00040 0.00179 0.00184
Pt13 0.00804 0.00121 -0.08109
Pt14 -0.00006 0.00235 0.00149
Pt15 -0.00879 0.00255 -0.00220
Pt16 -0.00065 0.00402 0.00005
Pt17 0.00137 -0.00528 0.00044
Pt18 -0.00071 -0.00057 0.00125
Pt19 -0.01590 0.00076 0.03841
Pt20 -0.00109 -0.00279 -0.00001
Pt21 -0.00212 -0.00024 -0.00138
Pt22 -0.00028 -0.00028 0.00362
Pt23 0.02129 -0.00364 0.03300
Pt24 0.00081 0.00060 -0.00009
Tc1 0.00113 0.00363 -0.00159
Tc2 -0.00003 -0.00668 0.00026
Tc3 0.00343 -0.00194 0.00262
Tc4 0.00405 0.00219 0.00073
Tc5 -0.00257 0.00009 0.00106
Tc6 -0.00406 0.00674 0.00582
Tc7 0.00146 0.00003 -0.00043
Tc8 -0.00121 0.00011 -0.00292
Gd1 -0.03238 0.00118 0.01718
Gd2 0.02136 0.00008 -0.00405

Pt14 moved by -0.01459 0.00350 0.00000; energy -362775.724242
Pt1 -0.00707 -0.00419 -0.01768
Pt2 -0.04139 0.01012 -0.01743
Pt3 -0.00140 0.00172 -0.00365
Pt4 0.00079 -0.00336 -0.00057
Pt5 -0.00040 0.00077 0.00108
Pt6 0.00754 0.01706 0.02195
Pt7 -0.00063 -0.00362 -0.00141
Pt8 0.00112 -0.00267 0.00076
Pt9 -0.00079 0.00155 0.00074
Pt10 -0.00132 0.00168 -0.00060
Pt11 0.00037 0.00073 0.00013
Pt12 0.00114 0.00210 0.00007
Pt13 0.00046 0.00137 -0.00024
Pt14 0.14496 -0.04340 -0.00024
Pt15 -0.00026 0.00288 0.00118
Pt16 -0.01986 0.00388 0.01142
Pt17 -0.02801 0.00101 -0.00369
Pt18 0.00197 0.01011 0.01540
Pt19 -0.00023 0.00078 -0.00016
Pt20 -0.00044 -0.00278 0.00119
Pt21 -0.00146 -0.00066 0.00136
Pt22 0.00324 -0.00132 -0.00033
Pt23 0.00082 -0.00356 0.00082
Pt24 0.00024 0.00089 0.00098
Tc1 -0.00599 0.00467 -0.00505
Tc2 -0.01053 -0.00629 -0.00068
Tc3 -0.00350 -0.00138 0.00150
Tc4 -0.00027 0.00182 -0.00255
Tc5 -0.01805 0.00140 0.00262
Tc6 -0.00220 0.00653 0.00279
Tc7 -0.00805 0.00163 -0.00865
Tc8 -0.01024 -0.00086 -0.00007
Gd1 -0.00054 0.00125 -0.00049
Gd2 -0.00005 0.00013 -0.00050

Pt14 moved by 0.01459 -0.00350 0.00000; energy -362775.724196
Pt1 0.00686 -0.00047 0.01745
Pt2 0.04130 -0.00832 0.01672
Pt3 0.00152 0.00174 0.00336
Pt4 0.00119 -0.00348 0.00020
Pt5 0.00081 0.00033 -0.00104
Pt6 -0.00799 -0.01832 -0.02283
Pt7 -0.00030 -0.00387 0.00098
Pt8 -0.00042 -0.00248 -0.00064
Pt9 0.00105 0.00094 0.00029
Pt10 -0.00008 0.00166 0.00143
Pt11 0.00067 0.00091 -0.00047
Pt12 -0.00107 0.00153 0.00011
Pt13 0.00126 0.00115 -0.00073
Pt14 -0.14366 0.04811 0.00073
Pt15 0.00032 0.00248 -0.00118
Pt16 0.01795 0.00393 -0.01105
Pt17 0.03083 -0.01255 0.00515
Pt18 -0.00243 -0.01090 -0.01496
Pt19 -0.00026 0.00038 0.00098
Pt20 -0.00114 -0.00280 -0.00148
Pt21 0.00031 0.00013 0.00081
Pt22 -0.00278 0.00094 0.00024
Pt23 -0.00076 -0.00345 -0.00168
Pt24 0.00000 0.00038 0.00049
Tc1 0.00775 0.00255 0.00471
Tc2 0.00956 -0.00721 0.00015
Tc3 0.00276 -0.00246 -0.00043
Tc4 0.00040 0.00237 0.00167
Tc5 0.01394 -0.00106 -0.00174
Tc6 0.00135 0.00665 -0.00183
Tc7 0.01025 -0.00154 0.00590
Tc8 0.01099 0.00148 -0.00111
Gd1 -0.00077 0.00115 -0.00058
Gd2 0.00060 0.00010 0.00035

Pt14 moved by 0.00002 0.00000 -0.01500; energy -362775.724017
Pt1 -0.01899 -0.00230 -0.02322
Pt2 -0.00792 0.00030 -0.00027
Pt3 -0.00348 0.00159 -0.00527
Pt4 0.00173 -0.00343 0.00051
Pt5 -0.00379 0.00056 -0.00473
Pt6 0.02328 -0.00041 -0.06556
Pt7 -0.00040 -0.00371 -0.00136
Pt8 0.00058 -0.00262 0.00090
Pt9 -0.00049 0.00135 -0.00160
Pt10 -0.00035 0.00168 -0.00025
Pt11 0.00094 0.00090 0.00023
Pt12 0.00094 0.00182 -0.00062
Pt13 0.00135 0.00121 -0.00171
Pt14 -0.00059 0.00253 0.17615
Pt15 -0.00052 0.00262 0.00092
Pt16 0.00950 0.00407 -0.00447
Pt17 -0.00771 -0.00531 0.00215
Pt18 0.01792 -0.00059 -0.04148
Pt19 0.00053 0.00069 -0.00073
Pt20 0.00360 -0.00279 -0.00315
Pt21 -0.00152 -0.00033 -0.00089
Pt22 -0.00054 -0.00032 -0.00298
Pt23 -0.00007 -0.00336 -0.00005
Pt24 -0.00052 0.00069 0.00027
Tc1 -0.00888 0.00364 -0.01031
Tc2 -0.00167 -0.00687 0.00170
Tc3 -0.00163 -0.00200 -0.00084
Tc4 -0.00204 0.00200 -0.00287
Tc5 -0.00413 0.00016 -0.00740
Tc6 0.00160 0.00659 -0.00423
Tc7 0.00449 0.00012 0.00090
Tc8 -0.00093 0.00021 0.00019
Gd1 -0.00056 0.00124 -0.00021
Gd2 0.00024 0.00007 0.00029

Pt14 moved by -0.00002 0.00000 0.01500; energy -362775.724046
Pt1 0.01988 -0.00241 0.02382
Pt2 0.01048 0.00031 0.00045
Pt3 0.00359 0.00185 0.00492
Pt4 0.00026 -0.00341 -0.00091
Pt5 0.00419 0.00054 0.00466
Pt6 -0.02221 -0.00036 0.06189
Pt7 -0.00059 -0.00377 0.00091
Pt8 0.00009 -0.00254 -0.00075
Pt9 0.00076 0.00118 0.00267
Pt10 -0.00106 0.00166 0.00107
Pt11 0.00012 0.00073 -0.00055
Pt12 -0.00084 0.00183 0.00071
Pt13 0.00040 0.00131 0.00073
Pt14 0.00083 0.00230 -0.17532
Pt15 0.00058 0.00273 -0.00091
Pt16 -0.01070 0.00380 0.00409
Pt17 0.00827 -0.00539 -0.00130
Pt18 -0.01935 -0.00049 0.04444
Pt19 -0.00100 0.00045 0.00156
Pt20 -0.00515 -0.00280 0.00278
Pt21 0.00044 -0.00021 0.00291
Pt22 0.00092 -0.00006 0.00294
Pt23 0.00014 -0.00366 -0.00076
Pt24 0.00074 0.00059 0.00119
Tc1 0.00995 0.00353 0.00930
Tc2 0.00066 -0.00661 -0.00222
Tc3 0.00100 -0.00179 0.00192
Tc4 0.00221 0.00217 0.00211
Tc5 -0.00004 0.00012 0.00845
Tc6 -0.00244 0.00656 0.00513
Tc7 -0.00314 -0.00005 -0.00338
Tc8 0.00148 0.00054 -0.00130
Gd1 -0.00074 0.00116 -0.00081
Gd2 0.00029 0.00016 -0.00043

Pt15 moved by -0.01459 0.00350 0.00000; energy -362775.724227
Pt1 0.00007 -0.00338 -0.00040
Pt2 0.00183 -0.00004 0.00009
Pt3 0.00018 0.00179 -0.00052
Pt4 -0.04896 0.00984 -0.01837
Pt5 0.00025 0.00056 0.00004
Pt6 -0.00020 -0.00070 -0.00010
Pt7 -0.00034 -0.00403 -0.00080
Pt8 0.00102 -0.00244 0.00160
Pt9 0.00782 0.01123 0.01147
Pt10 -0.00582 0.00130 0.00204
Pt11 0.00005 0.00128 0.00330
Pt12 0.00139 0.00169 -0.00070
Pt13 -0.01603 0.00157 0.00859
Pt14 -0.00008 0.00253 -0.00024
Pt15 0.14829 -0.03363 0.00139
Pt16 -0.00054 0.00402 0.00011
Pt17 0.00139 -0.00568 0.00163
Pt18 0.00126 -0.00055 0.00081
Pt19 -0.03319 0.00865 -0.01088
Pt20 -0.00144 -0.00282 0.00041
Pt21 -0.00036 -0.00024 0.00031
Pt22 -0.01148 -0.00073 -0.01936
Pt23 -0.01292 -0.00444 -0.00003
Pt24 -0.00115 0.00095 -0.00766
Tc1 0.00085 0.00377 0.00176
Tc2 0.00024 -0.00677 0.00039
Tc3 -0.00129 -0.00102 0.00196
Tc4 -0.01980 0.00294 0.01287
Tc5 -0.00204 0.00003 -0.00028
Tc6 -0.00860 0.00620 0.00491
Tc7 -0.00002 0.00052 -0.00208
Tc8 -0.00006 0.00040 -0.00293
Gd1 -0.00536 0.00142 0.00021
Gd2 0.00504 0.00576 0.01046

Pt15 moved by 0.01459 -0.00350 0.00000; energy -362775.724184
Pt1 -0.00079 -0.00135 -0.00049
Pt2 0.00066 0.00065 -0.00027
Pt3 -0.00003 0.00163 0.00022
Pt4 0.05356 -0.01823 0.01907
Pt5 0.00020 0.00053 0.00000
Pt6 -0.00003 -0.00007 -0.00067
Pt7 -0.00068 -0.00345 0.00037
Pt8 -0.00030 -0.00271 -0.00141
Pt9 -0.00788 -0.00907 -0.00985
Pt10 0.00442 0.00201 -0.00111
Pt11 0.00098 0.00039 -0.00363
Pt12 -0.00129 0.00194 0.00076
Pt13 0.01673 0.00094 -0.00871
Pt14 0.00054 0.00231 0.00081
Pt15 -0.14847 0.03982 -0.00119
Pt16 -0.00006 0.00387 -0.00067
Pt17 -0.00075 -0.00502 -0.00083
Pt18 -0.00179 -0.00053 -0.00033
Pt19 0.03045 -0.00651 0.01111
Pt20 -0.00018 -0.00276 -0.00079
Pt21 -0.00070 -0.00031 0.00186
Pt22 0.01138 0.00036 0.01815
Pt23 0.01317 -0.00264 -0.00099
Pt24 0.00138 0.00036 0.00948
Tc1 0.00138 0.00339 -0.00145
Tc2 -0.00133 -0.00672 -0.00096
Tc3 0.00081 -0.00284 -0.00106
Tc4 0.02156 0.00134 -0.01490
Tc5 -0.00208 0.00027 0.00149
Tc6 0.00771 0.00695 -0.00393
Tc7 0.00118 -0.00044 -0.00036
Tc8 0.00068 0.00032 0.00206
Gd1 0.00401 0.00096 -0.00119
Gd2 -0.00441 -0.00538 -0.01058

Pt15 moved by 0.00002 0.00000 -0.01500; energy -362775.724376
Pt1 -0.00046 -0.00233 -0.00147
Pt2 0.00185 0.00017 0.00016
Pt3 0.00030 0.00154 -0.00057
Pt4 -0.01938 -0.00326 0.00831
Pt5 -0.00047 0.00055 0.00112
Pt6 0.00096 -0.00049 0.00058
Pt7 0.00031 -0.00371 -0.00138
Pt8 0.00199 -0.00239 0.00398
Pt9 0.01890 0.00144 -0.03694
Pt10 -0.00427 0.00166 0.00170
Pt11 0.00111 0.00088 -0.00624
Pt12 0.00080 0.00165 -0.00202
Pt13 0.01018 0.00124 0.00162
Pt14 0.00147 0.00255 0.00116
Pt15 0.00113 0.00249 0.12847
Pt16 0.00206 0.00382 0.00206
Pt17 -0.00141 -0.00520 -0.00026
Pt18 -0.00139 -0.00039 -0.00340
Pt19 -0.00886 0.00060 0.00463
Pt20 -0.00073 -0.00281 0.00038
Pt21 -0.00104 -0.00018 0.00086
Pt22 -0.02601 -0.00033 -0.03526
Pt23 -0.00049 -0.00362 -0.00361
Pt24 -0.00076 0.00061 -0.01284
Tc1 0.00060 0.00374 -0.00092
Tc2 -0.00051 -0.00662 0.00176
Tc3 0.00360 -0.00185 -0.00318
Tc4 0.01514 0.00173 -0.00701
Tc5 -0.00258 0.00020 0.00140
Tc6 -0.00013 0.00683 -0.00310
Tc7 0.00050 -0.00009 -0.00234
Tc8 -0.00108 0.00032 -0.00386
Gd1 -0.00215 0.00109 -0.00258
Gd2 0.01079 0.00016 -0.03118

Pt15 moved by -0.00002 0.00000 0.01500; energy -362775.724418
Pt1 -0.00016 -0.00238 0.00059
Pt2 0.00064 0.00044 -0.00026
Pt3 -0.00017 0.00189 0.00028
Pt4 0.02144 -0.00357 -0.00880
Pt5 0.00094 0.00055 -0.00111
Pt6 -0.00124 -0.00027 -0.00133
Pt7 -0.00126 -0.00377 0.00099
Pt8 -0.00134 -0.00277 -0.00390
Pt9 -0.01782 0.00109 0.03613
Pt10 0.00286 0.00168 -0.00082
Pt11 -0.00003 0.00076 0.00597
Pt12 -0.00073 0.00199 0.00219
Pt13 -0.00871 0.00127 -0.00270
Pt14 -0.00102 0.00229 -0.00067
Pt15 -0.00100 0.00285 -0.12692
Pt16 -0.00263 0.00405 -0.00257
Pt17 0.00201 -0.00549 0.00109
Pt18 0.00084 -0.00069 0.00385
Pt19 0.00854 0.00054 -0.00340
Pt20 -0.00083 -0.00277 -0.00072
Pt21 -0.00005 -0.00036 0.00138
Pt22 0.02485 -0.00005 0.03319
Pt23 0.00056 -0.00338 0.00260
Pt24 0.00145 0.00066 0.01552
Tc1 0.00162 0.00342 0.00119
Tc2 -0.00062 -0.00684 -0.00222
Tc3 -0.00410 -0.00197 0.00404
Tc4 -0.01421 0.00244 0.00591
Tc5 -0.00155 0.00010 -0.00018
Tc6 -0.00075 0.00632 0.00403
Tc7 0.00064 0.00014 -0.00004
Tc8 0.00166 0.00043 0.00273
Gd1 0.00088 0.00131 0.00158
Gd2 -0.01071 0.00008 0.03237

Pt16 moved by -0.01459 0.00350 0.00000; energy -362775.723649
Pt1 -0.00726 -0.00303 -0.00004
Pt2 0.01006 0.00849 0.02640
Pt3 0.00065 0.00177 -0.00073
Pt4 0.00242 -0.00357 -0.00117
Pt5 0.00084 0.00102 0.00033
Pt6 -0.00147 -0.00040 0.00095
Pt7 -0.00074 -0.00357 -0.00076
Pt8 -0.00054 -0.00260 0.00077
Pt9 -0.00796 0.00172 0.00010
Pt10 0.00056 0.00173 -0.00020
Pt11 0.00069 0.00075 0.00018
Pt12 0.00033 0.00192 -0.00083
Pt13 0.00067 0.00151 -0.00010
Pt14 -0.01794 0.00239 0.00964
Pt15 -0.00020 0.00280 0.00226
Pt16 0.22239 -0.04248 -0.01672
Pt17 -0.01208 -0.00289 -0.00113
Pt18 -0.04381 0.00667 -0.00980
Pt19 -0.00213 0.00047 0.00059
Pt20 -0.00169 -0.00270 -0.00329
Pt21 -0.00030 -0.00048 0.00121
Pt22 -0.01890 -0.00003 -0.03153
Pt23 0.00178 -0.00187 0.00078
Pt24 0.00012 0.00079 0.00067
Tc1 0.00162 0.00282 0.00060
Tc2 -0.04790 0.00504 -0.01179
Tc3 -0.05528 -0.00098 0.02745
Tc4 -0.00346 0.00242 0.00342
Tc5 -0.00544 -0.00007 -0.00196
Tc6 -0.00536 0.01845 0.01954
Tc7 -0.00329 0.00107 -0.00341
Tc8 -0.00610 0.00164 -0.01104
Gd1 -0.00104 0.00113 -0.00034
Gd2 0.00076 0.00007 -0.00007

Pt16 moved by 0.01459 -0.00350 0.00000; energy -362775.723669
Pt1 0.00665 -0.00164 -0.00066
Pt2 -0.00824 -0.00802 -0.02594
Pt3 -0.00049 0.00166 0.00042
Pt4 -0.00048 -0.00328 0.00086
Pt5 -0.00045 0.00006 -0.00039
Pt6 0.00130 -0.00038 -0.00183
Pt7 -0.00021 -0.00391 0.00034
Pt8 0.00122 -0.00255 -0.00063
Pt9 0.00823 0.00081 0.00103
Pt10 -0.00192 0.00161 0.00097
Pt11 0.00033 0.00087 -0.00051
Pt12 -0.00022 0.00172 0.00093
Pt13 0.00108 0.00100 -0.00085
Pt14 0.01988 0.00247 -0.00990
Pt15 0.00027 0.00256 -0.00236
Pt16 -0.21949 0.04912 0.01307
Pt17 0.01262 -0.00769 0.00202
Pt18 0.04558 -0.00880 0.01096
Pt19 0.00170 0.00065 0.00031
Pt20 0.00015 -0.00289 0.00306
Pt21 -0.00086 -0.00006 0.00100
Pt22 0.01958 -0.00028 0.03261
Pt23 -0.00159 -0.00511 -0.00181
Pt24 0.00011 0.00048 0.00079
Tc1 0.00062 0.00437 -0.00030
Tc2 0.04428 -0.01703 0.01087
Tc3 0.05102 -0.00289 -0.02389
Tc4 0.00351 0.00181 -0.00426
Tc5 0.00137 0.00038 0.00333
Tc6 0.00433 -0.00467 -0.01817
Tc7 0.00435 -0.00094 0.00101
Tc8 0.00628 -0.00088 0.00870
Gd1 -0.00028 0.00127 -0.00072
Gd2 -0.00023 0.00016 -0.00007

Pt16 moved by 0.00002 0.00000 -0.01500; energy -362775.723739
Pt1 0.00084 -0.00250 -0.00014
Pt2 0.00292 0.00020 -0.03436
Pt3 0.00010 0.00181 0.00141
Pt4 0.00034 -0.00318 -0.00014
Pt5 0.00046 0.00050 -0.00063
Pt6 0.00251 -0.00032 -0.00079
Pt7 -0.00125 -0.00376 -0.00015
Pt8 0.00014 -0.00264 0.00033
Pt9 0.00307 0.00128 -0.00368
Pt10 -0.00147 0.00168 -0.00147
Pt11 0.00086 0.00088 0.00036
Pt12 -0.00070 0.00174 -0.00161
Pt13 0.00094 0.00122 -0.00078
Pt14 0.01211 0.00243 -0.00413
Pt15 0.00050 0.00278 0.00230
Pt16 -0.01524 0.00383 0.20661
Pt17 -0.00200 -0.00535 -0.00117
Pt18 -0.00589 -0.00040 0.00409
Pt19 0.00072 0.00052 -0.00309
Pt20 -0.00420 -0.00291 -0.00659
Pt21 -0.00014 -0.00027 0.00106
Pt22 -0.02374 -0.00016 -0.03841
Pt23 0.00339 -0.00364 -0.01048
Pt24 0.00046 0.00060 0.00070
Tc1 0.00177 0.00356 -0.00689
Tc2 -0.01201 -0.00669 -0.00289
Tc3 0.02844 -0.00175 -0.01898
Tc4 0.00371 0.00184 -0.00421
Tc5 -0.00254 0.00027 -0.01001
Tc6 0.02167 0.00661 -0.04152
Tc7 -0.00581 0.00007 -0.00718
Tc8 -0.01000 0.00043 -0.01805
Gd1 -0.00061 0.00119 0.00019
Gd2 0.00066 0.00012 0.00032

Pt16 moved by -0.00002 0.00000 0.01500; energy -362775.723845
Pt1 -0.00121 -0.00222 -0.00073
Pt2 -0.00006 0.00040 0.03261
Pt3 0.00005 0.00163 -0.00167
Pt4 0.00159 -0.00366 -0.00022
Pt5 -0.00004 0.00060 0.00059
Pt6 -0.00273 -0.00044 -0.00004
Pt7 0.00026 -0.00373 -0.00031
Pt8 0.00056 -0.00251 -0.00015
Pt9 -0.00272 0.00125 0.00484
Pt10 0.00008 0.00166 0.00223
Pt11 0.00020 0.00076 -0.00064
Pt12 0.00079 0.00190 0.00167
Pt13 0.00081 0.00130 -0.00022
Pt14 -0.01104 0.00241 0.00443
Pt15 -0.00035 0.00258 -0.00233
Pt16 0.01605 0.00403 -0.20884
Pt17 0.00289 -0.00534 0.00205
Pt18 0.00481 -0.00067 -0.00359
Pt19 -0.00106 0.00063 0.00410
Pt20 0.00253 -0.00267 0.00611
Pt21 -0.00092 -0.00028 0.00116
Pt22 0.02603 -0.00021 0.04089
Pt23 -0.00340 -0.00339 0.00980
Pt24 -0.00020 0.00067 0.00078
Tc1 0.00043 0.00362 0.00711
Tc2 0.01097 -0.00677 0.00314
Tc3 -0.03081 -0.00206 0.02036
Tc4 -0.00383 0.00234 0.00374
Tc5 -0.00174 0.00001 0.01097
Tc6 -0.02320 0.00654 0.04442
Tc7 0.00681 -0.00003 0.00454
Tc8 0.00927 0.00033 0.01485
Gd1 -0.00071 0.00121 -0.00123
Gd2 -0.00013 0.00011 -0.00042

Pt17 moved by -0.01459 0.00350 0.00000; energy -362775.723733
Pt1 0.00085 0.01087 0.02843
Pt2 -0.00370 -0.00039 -0.00086
Pt3 -0.00006 0.00153 -0.00020
Pt4 -0.00009 -0.00358 0.00098
Pt5 0.00074 0.00067 0.00136
Pt6 -0.01746 -0.00022 -0.03009
Pt7 0.00029 -0.00358 0.00067
Pt8 0.00050 -0.00211 -0.00036
Pt9 0.00319 -0.00041 0.00149
Pt10 -0.00158 0.00166 -0.00001
Pt11 0.00049 0.00084 -0.00104
Pt12 -0.00048 0.00174 0.00051
Pt13 0.00163 0.00117 -0.00146
Pt14 -0.03003 0.00957 -0.00787
Pt15 0.00116 0.00259 -0.00176
Pt16 -0.01258 0.00625 -0.00261
Pt17 0.20782 -0.04758 -0.01799
Pt18 -0.01953 -0.00049 0.01177
Pt19 0.00006 0.00056 0.00061
Pt20 -0.00056 -0.00086 0.00192
Pt21 0.00047 -0.00048 -0.00088
Pt22 -0.00173 0.00001 0.00163
Pt23 -0.00093 -0.00372 -0.00566
Pt24 0.00038 0.00066 0.00111
Tc1 -0.00966 0.00359 0.00252
Tc2 -0.03830 0.00161 -0.01171
Tc3 -0.00913 -0.00172 -0.01214
Tc4 -0.00258 0.00254 -0.00070
Tc5 -0.00418 0.00035 0.00580
Tc6 -0.00576 0.00778 0.00131
Tc7 -0.00470 0.00922 0.00945
Tc8 -0.05416 0.00062 0.02613
Gd1 -0.00074 0.00115 -0.00049
Gd2 0.00037 0.00012 0.00017

Pt17 moved by 0.01459 -0.00350 0.00000; energy -362775.723753
Pt1 -0.00065 -0.01540 -0.02975
Pt2 0.00624 0.00093 0.00063
Pt3 0.00023 0.00190 -0.00012
Pt4 0.00197 -0.00327 -0.00122
Pt5 -0.00022 0.00042 -0.00125
Pt6 0.01698 -0.00061 0.02825
Pt7 -0.00125 -0.00388 -0.00106
Pt8 0.00016 -0.00305 0.00049
Pt9 -0.00294 0.00286 -0.00062
Pt10 0.00012 0.00166 0.00078
Pt11 0.00054 0.00079 0.00070
Pt12 0.00057 0.00188 -0.00040
Pt13 0.00013 0.00134 0.00047
Pt14 0.02883 -0.00389 0.00778
Pt15 -0.00110 0.00277 0.00163
Pt16 0.01213 0.00153 0.00217
Pt17 -0.21247 0.03818 0.02140
Pt18 0.01752 -0.00060 -0.01043
Pt19 -0.00046 0.00059 0.00026
Pt20 -0.00110 -0.00471 -0.00214
Pt21 -0.00162 -0.00006 0.00302
Pt22 0.00201 -0.00034 -0.00169
Pt23 0.00098 -0.00330 0.00459
Pt24 -0.00013 0.00062 0.00040
Tc1 0.01181 0.00358 -0.00232
Tc2 0.04019 -0.01649 0.01122
Tc3 0.00915 -0.00211 0.01490
Tc4 0.00285 0.00169 -0.00020
Tc5 0.00022 -0.00011 -0.00458
Tc6 0.00489 0.00529 -0.00034
Tc7 0.00639 -0.00971 -0.01190
Tc8 0.05845 0.00012 -0.02984
Gd1 -0.00060 0.00124 -0.00056
Gd2 0.00017 0.00011 -0.00027

Pt17 moved by 0.00002 0.00000 -0.01500; energy -362775.723798
Pt1 0.01097 -0.00262 -0.04255
Pt2 0.00193 0.00032 0.00070
Pt3 -0.00014 0.00172 0.00096
Pt4 -0.00169 -0.00341 0.00206
Pt5 0.00149 0.00049 0.00045
Pt6 -0.02096 -0.00027 -0.03632
Pt7 -0.00024 -0.00366 -0.00074
Pt8 0.00024 -0.00265 -0.00128
Pt9 0.00146 0.00142 -0.00092
Pt10 -0.00019 0.00167 -0.00004
Pt11 0.00023 0.00076 0.00068
Pt12 -0.00024 0.00200 0.00066
Pt13 -0.00074 0.00125 -0.00047
Pt14 -0.00397 0.00235 0.00204
Pt15 0.00131 0.00277 -0.00066
Pt16 -0.00202 0.00386 -0.00187
Pt17 -0.02108 -0.00508 0.20686
Pt18 0.01219 -0.00054 -0.00453
Pt19 -0.00002 0.00044 -0.00019
Pt20 0.00216 -0.00282 -0.01071
Pt21 -0.00108 -0.00036 -0.00200
Pt22 0.00402 -0.00024 -0.00115
Pt23 -0.00305 -0.00367 -0.00771
Pt24 0.00066 0.00050 0.00084
Tc1 0.00225 0.00375 -0.00870
Tc2 -0.00830 -0.00695 -0.00115
Tc3 -0.01903 -0.00200 -0.01601
Tc4 -0.00200 0.00231 -0.01267
Tc5 0.00007 0.00014 -0.00009
Tc6 -0.00584 0.00690 -0.00372
Tc7 0.01914 -0.00018 -0.04455
Tc8 0.03301 0.00049 -0.01633
Gd1 -0.00111 0.00120 -0.00068
Gd2 0.00057 0.00011 -0.00020

Pt17 moved by -0.00002 0.00000 0.01500; energy -362775.723815
Pt1 -0.01222 -0.00209 0.04390
Pt2 0.00032 0.00030 -0.00081
Pt3 0.00027 0.00172 -0.00126
Pt4 0.00366 -0.00341 -0.00243
Pt5 -0.00106 0.00061 -0.00049
Pt6 0.01909 -0.00049 0.03313
Pt7 -0.00074 -0.00383 0.00026
Pt8 0.00044 -0.00250 0.00139
Pt9 -0.00119 0.00111 0.00197
Pt10 -0.00118 0.00167 0.00082
Pt11 0.00076 0.00087 -0.00101
Pt12 0.00033 0.00164 -0.00046
Pt13 0.00249 0.00127 -0.00047
Pt14 0.00506 0.00247 -0.00142
Pt15 -0.00126 0.00259 0.00069
Pt16 0.00122 0.00401 0.00135
Pt17 0.01989 -0.00562 -0.20553
Pt18 -0.01323 -0.00053 0.00519
Pt19 -0.00049 0.00070 0.00106
Pt20 -0.00372 -0.00276 0.01027
Pt21 -0.00008 -0.00017 0.00402
Pt22 -0.00365 -0.00015 0.00108
Pt23 0.00327 -0.00334 0.00700
Pt24 -0.00042 0.00078 0.00062
Tc1 -0.00025 0.00341 0.00882
Tc2 0.00739 -0.00651 -0.00015
Tc3 0.02003 -0.00182 0.01961
Tc4 0.00237 0.00185 0.01196
Tc5 -0.00393 0.00015 0.00120
Tc6 0.00500 0.00627 0.00486
Tc7 -0.01735 0.00022 0.04019
Tc8 -0.03054 0.00023 0.01499
Gd1 -0.00021 0.00120 -0.00036
Gd2 -0.00005 0.00012 0.00004

Pt18 moved by -0.01459 0.00350 0.00000; energy -362775.724116
Pt1 -0.02969 0.00370 -0.01002
Pt2 -0.01061 -0.00056 -0.02540
Pt3 -0.00042 0.00179 0.00051
Pt4 0.00200 -0.00332 0.00242
Pt5 0.00033 0.00025 0.00047
Pt6 0.00253 -0.00175 0.00063
Pt7 -0.00028 -0.00363 -0.00013
Pt8 -0.00022 -0.00268 -0.00085
Pt9 -0.01522 0.00132 -0.02162
Pt10 -0.00182 0.00203 0.00034
Pt11 0.00052 0.00086 -0.00074
Pt12 -0.00022 0.00186 0.00036
Pt13 0.00123 0.00143 -0.00011
Pt14 0.00232 0.01284 0.01834
Pt15 0.00151 0.00255 -0.00111
Pt16 -0.04630 0.01230 -0.00592
Pt17 -0.01756 -0.00536 0.01232
Pt18 0.16026 -0.04118 0.01108
Pt19 0.00125 -0.00006 0.00137
Pt20 -0.00040 -0.00292 -0.00016
Pt21 -0.00009 0.00000 0.00076
Pt22 0.00420 0.01447 0.01655
Pt23 -0.00078 -0.00319 0.00111
Pt24 -0.00058 0.00063 0.00100
Tc1 -0.00056 0.00453 -0.00013
Tc2 -0.01184 -0.00631 -0.00129
Tc3 -0.01272 -0.00222 0.00169
Tc4 -0.00725 0.00176 0.00334
Tc5 -0.00210 0.00003 -0.00292
Tc6 -0.01242 0.00840 -0.00299
Tc7 0.00022 0.00056 0.00121
Tc8 -0.00456 0.00048 0.00129
Gd1 -0.00073 0.00126 -0.00130
Gd2 -0.00001 0.00013 -0.00010

Pt18 moved by 0.01459 -0.00350 0.00000; energy -362775.724106
Pt1 0.03131 -0.00925 0.00964
Pt2 0.01260 0.00116 0.02423
Pt3 0.00059 0.00165 -0.00085
Pt4 -0.00009 -0.00351 -0.00281
Pt5 0.00011 0.00083 -0.00049
Pt6 -0.00275 0.00100 -0.00138
Pt7 -0.00069 -0.00386 -0.00028
Pt8 0.00094 -0.00248 0.00099
Pt9 0.01601 0.00125 0.02375
Pt10 0.00043 0.00133 0.00045
Pt11 0.00054 0.00079 0.00041
Pt12 0.00028 0.00179 -0.00023
Pt13 0.00054 0.00110 -0.00090
Pt14 -0.00211 -0.00829 -0.01790
Pt15 -0.00147 0.00282 0.00113
Pt16 0.04306 -0.00332 0.00468
Pt17 0.01954 -0.00527 -0.01237
Pt18 -0.16018 0.03949 -0.01040
Pt19 -0.00166 0.00121 -0.00047
Pt20 -0.00118 -0.00266 -0.00014
Pt21 -0.00106 -0.00055 0.00148
Pt22 -0.00362 -0.01444 -0.01666
Pt23 0.00083 -0.00383 -0.00201
Pt24 0.00082 0.00063 0.00044
Tc1 0.00277 0.00266 0.00063
Tc2 0.01076 -0.00714 0.00067
Tc3 0.01177 -0.00150 -0.00063
Tc4 0.00733 0.00238 -0.00389
Tc5 -0.00203 0.00028 0.00397
Tc6 0.01043 0.00478 0.00456
Tc7 0.00089 -0.00054 -0.00364
Tc8 0.00534 0.00029 -0.00221
Gd1 -0.00059 0.00114 0.00026
Gd2 0.00055 0.00010 -0.00002

Pt18 moved by 0.00002 0.00000 -0.01500; energy -362775.723919
Pt1 -0.00854 -0.00219 0.00290
Pt2 -0.02256 0.00025 -0.03663
Pt3 0.00123 0.00167 0.00015
Pt4 0.00136 -0.00346 0.00321
Pt5 0.00066 0.00065 0.00039
Pt6 0.00070 -0.00040 -0.00307
Pt7 -0.00083 -0.00372 -0.00063
Pt8 -0.00060 -0.00256 -0.00073
Pt9 -0.02019 0.00116 -0.02900
Pt10 -0.00092 0.00163 0.00039
Pt11 0.00047 0.00076 0.00017
Pt12 0.00010 0.00183 -0.00077
Pt13 0.00069 0.00128 -0.00148
Pt14 0.01628 0.00243 -0.04396
Pt15 0.00065 0.00277 -0.00360
Pt16 -0.01078 0.00407 0.00362
Pt17 0.01206 -0.00529 -0.00446
Pt18 0.01059 -0.00063 0.19297
Pt19 0.00250 0.00055 -0.00120
Pt20 -0.00140 -0.00275 0.00022
Pt21 0.00032 -0.00029 0.00089
Pt22 0.01503 -0.00023 -0.05736
Pt23 0.00305 -0.00353 -0.00368
Pt24 -0.00018 0.00071 0.00071
Tc1 -0.00109 0.00353 -0.00753
Tc2 -0.00374 -0.00665 0.00060
Tc3 -0.00456 -0.00176 -0.00006
Tc4 -0.00129 0.00196 -0.00453
Tc5 -0.00399 -0.00005 -0.00134
Tc6 0.01213 0.00642 0.00217
Tc7 0.00253 0.00009 -0.00481
Tc8 0.00098 0.00045 -0.00274
Gd1 -0.00114 0.00121 -0.00111
Gd2 0.00050 0.00011 0.00033

Pt18 moved by -0.00002 0.00000 0.01500; energy -362775.723894
Pt1 0.00786 -0.00253 -0.00391
Pt2 0.02314 0.00036 0.03406
Pt3 -0.00107 0.00177 -0.00047
Pt4 0.00066 -0.00337 -0.00363
Pt5 -0.00025 0.00045 -0.00041
Pt6 -0.00092 -0.00036 0.00221
Pt7 -0.00012 -0.00377 0.00020
Pt8 0.00128 -0.00259 0.00085
Pt9 0.02199 0.00137 0.03203
Pt10 -0.00045 0.00171 0.00041
Pt11 0.00054 0.00087 -0.00048
Pt12 0.00000 0.00182 0.00090
Pt13 0.00109 0.00124 0.00049
Pt14 -0.01498 0.00240 0.04196
Pt15 -0.00056 0.00258 0.00364
Pt16 0.01038 0.00380 -0.00405
Pt17 -0.01083 -0.00541 0.00526
Pt18 -0.01096 -0.00045 -0.19208
Pt19 -0.00300 0.00059 0.00216
Pt20 -0.00017 -0.00284 -0.00056
Pt21 -0.00145 -0.00025 0.00136
Pt22 -0.01546 -0.00014 0.06002
Pt23 -0.00306 -0.00349 0.00292
Pt24 0.00041 0.00056 0.00076
Tc1 0.00325 0.00365 0.00775
Tc2 0.00264 -0.00683 -0.00108
Tc3 0.00390 -0.00205 0.00101
Tc4 0.00157 0.00222 0.00387
Tc5 -0.00012 0.00035 0.00235
Tc6 -0.01342 0.00675 -0.00132
Tc7 -0.00143 -0.00005 0.00247
Tc8 -0.00028 0.00030 0.00168
Gd1 -0.00017 0.00119 0.00009
Gd2 0.00001 0.00012 -0.00045

Pt19 moved by -0.01459 0.00350 0.00000; energy -362775.724210
Pt1 -0.00047 -0.00231 0.00111
Pt2 0.00078 0.00049 0.00001
Pt3 0.00024 0.00180 0.00097
Pt4 -0.00292 -0.00385 0.00051
Pt5 0.00042 0.00052 -0.00054
Pt6 -0.00013 -0.00005 -0.00009
Pt7 -0.00009 -0.00458 -0.00089
Pt8 0.00066 -0.00263 -0.00023
Pt9 -0.02047 0.00162 0.00716
Pt10 -0.02433 0.00132 0.01692
Pt11 0.00060 0.00074 -0.00085
Pt12 -0.00062 0.00209 -0.00048
Pt13 -0.00011 0.01292 0.01533
Pt14 0.00021 0.00264 0.00100
Pt15 -0.03082 0.00968 -0.00823
Pt16 -0.00217 0.00381 0.00060
Pt17 0.00067 -0.00526 0.00073
Pt18 0.00118 -0.00113 0.00293
Pt19 0.14580 -0.04260 0.00119
Pt20 -0.00059 -0.00280 -0.00059
Pt21 -0.00042 -0.00033 0.00139
Pt22 0.00150 0.01369 0.01368
Pt23 -0.03905 0.00773 -0.02442
Pt24 0.00022 0.00064 -0.00146
Tc1 0.00103 0.00358 -0.00002
Tc2 -0.00233 -0.00688 -0.00450
Tc3 -0.00462 -0.00091 -0.00100
Tc4 -0.01016 0.00133 -0.00318
Tc5 -0.00324 0.00030 0.00079
Tc6 -0.00608 0.00677 -0.00254
Tc7 0.00159 -0.00001 -0.00104
Tc8 0.00029 0.00022 -0.00091
Gd1 -0.00253 0.00138 0.00244
Gd2 -0.00405 0.00008 -0.01575

Pt19 moved by 0.01459 -0.00350 0.00000; energy -362775.724213
Pt1 0.00000 -0.00244 -0.00208
Pt2 0.00167 0.00012 -0.00014
Pt3 -0.00007 0.00164 -0.00125
Pt4 0.00495 -0.00300 -0.00090
Pt5 0.00001 0.00058 0.00055
Pt6 -0.00012 -0.00072 -0.00062
Pt7 -0.00089 -0.00292 0.00050
Pt8 0.00003 -0.00254 0.00035
Pt9 0.02235 0.00097 -0.00696
Pt10 0.02131 0.00189 -0.01505
Pt11 0.00042 0.00091 0.00059
Pt12 0.00073 0.00156 0.00054
Pt13 0.00194 -0.01013 -0.01616
Pt14 0.00018 0.00220 -0.00043
Pt15 0.03285 -0.00534 0.00879
Pt16 0.00168 0.00406 -0.00116
Pt17 0.00009 -0.00544 0.00021
Pt18 -0.00175 0.00006 -0.00242
Pt19 -0.14578 0.04371 -0.00024
Pt20 -0.00098 -0.00278 0.00025
Pt21 -0.00067 -0.00022 0.00082
Pt22 -0.00117 -0.01449 -0.01376
Pt23 0.03691 -0.01356 0.02267
Pt24 0.00004 0.00063 0.00301
Tc1 0.00122 0.00360 0.00029
Tc2 0.00109 -0.00662 0.00391
Tc3 0.00386 -0.00279 0.00164
Tc4 0.01015 0.00284 0.00241
Tc5 -0.00091 -0.00002 0.00041
Tc6 0.00518 0.00641 0.00327
Tc7 -0.00048 0.00008 -0.00144
Tc8 0.00032 0.00055 -0.00009
Gd1 0.00115 0.00104 -0.00341
Gd2 0.00466 0.00015 0.01592

Pt19 moved by 0.00002 0.00000 -0.01500; energy -362775.724105
Pt1 0.00162 -0.00220 -0.00251
Pt2 0.00130 0.00042 -0.00051
Pt3 0.00014 0.00183 -0.00003
Pt4 0.00076 -0.00337 -0.00005
Pt5 0.00012 0.00062 0.00110
Pt6 0.00074 -0.00032 -0.00092
Pt7 -0.00032 -0.00381 0.00018
Pt8 0.00072 -0.00260 0.00018
Pt9 0.01337 0.00113 -0.00575
Pt10 0.00932 0.00171 -0.00771
Pt11 -0.00068 0.00070 -0.00204
Pt12 0.00019 0.00175 -0.00060
Pt13 0.01863 0.00122 -0.03846
Pt14 -0.00039 0.00231 -0.00088
Pt15 -0.01131 0.00272 0.00382
Pt16 -0.00012 0.00393 -0.00387
Pt17 0.00055 -0.00537 -0.00017
Pt18 0.00067 -0.00054 -0.00149
Pt19 0.00043 0.00072 0.16640
Pt20 -0.00131 -0.00280 0.00011
Pt21 -0.00130 -0.00032 0.00122
Pt22 0.01613 -0.00029 -0.05903
Pt23 -0.01401 -0.00347 -0.00432
Pt24 -0.00233 0.00069 -0.00066
Tc1 0.00133 0.00354 0.00049
Tc2 -0.00646 -0.00670 -0.00686
Tc3 -0.00367 -0.00200 -0.00219
Tc4 0.00145 0.00205 0.00133
Tc5 -0.00091 0.00022 -0.00055
Tc6 -0.00797 0.00662 -0.00312
Tc7 0.00093 0.00004 0.00136
Tc8 0.00077 0.00026 -0.00036
Gd1 0.00177 0.00126 -0.00428
Gd2 -0.02015 0.00003 -0.02983

Pt19 moved by -0.00002 0.00000 0.01500; energy -362775.724112
Pt1 -0.00216 -0.00250 0.00154
Pt2 0.00115 0.00018 0.00038
Pt3 0.00001 0.00160 -0.00026
Pt4 0.00129 -0.00346 -0.00026
Pt5 0.00031 0.00048 -0.00110
Pt6 -0.00099 -0.00046 0.00017
Pt7 -0.00067 -0.00368 -0.00055
Pt8 -0.00002 -0.00256 -0.00005
Pt9 -0.01233 0.00139 0.00651
Pt10 -0.01134 0.00163 0.00866
Pt11 0.00169 0.00093 0.00178
Pt12 -0.00010 0.00189 0.00072
Pt13 -0.01802 0.00129 0.03974
Pt14 0.00083 0.00253 0.00140
Pt15 0.01119 0.00263 -0.00420
Pt16 -0.00040 0.00394 0.00333
Pt17 0.00020 -0.00534 0.00108
Pt18 -0.00122 -0.00053 0.00188
Pt19 -0.00064 0.00042 -0.16515
Pt20 -0.00028 -0.00279 -0.00045
Pt21 0.00019 -0.00022 0.00098
Pt22 -0.01471 -0.00009 0.05619
Pt23 0.01406 -0.00353 0.00379
Pt24 0.00255 0.00059 0.00211
Tc1 0.00092 0.00363 -0.00021
Tc2 0.00515 -0.00676 0.00616
Tc3 0.00286 -0.00181 0.00302
Tc4 -0.00128 0.00211 -0.00202
Tc5 -0.00322 0.00007 0.00177
Tc6 0.00641 0.00653 0.00321
Tc7 0.00027 0.00002 -0.00371
Tc8 -0.00020 0.00051 -0.00070
Gd1 -0.00307 0.00114 0.00328
Gd2 0.02155 0.00020 0.03097

Pt20 moved by -0.01459 0.00350 0.00000; energy -362775.723977
Pt1 -0.00032 -0.00172 0.00023
Pt2 -0.00053 0.00085 -0.00514
Pt3 -0.02806 0.00295 0.01664
Pt4 0.00011 -0.00347 -0.00065
Pt5 -0.00651 0.00003 -0.00347
Pt6 -0.04651 -0.00008 0.02660
Pt7 -0.00060 -0.00350 0.00140
Pt8 0.00924 0.00526 0.00038
Pt9 0.00135 0.00122 0.00093
Pt10 -0.00124 0.00167 0.00042
Pt11 -0.00100 0.00093 -0.00339
Pt12 -0.00316 0.00088 -0.01367
Pt13 0.00115 0.00123 -0.00018
Pt14 0.00054 0.00241 0.00452
Pt15 -0.00057 0.00274 0.00004
Pt16 -0.00117 0.00415 -0.00352
Pt17 0.00057 -0.00363 0.00329
Pt18 0.00008 -0.00069 -0.00031
Pt19 -0.00006 0.00053 -0.00006
Pt20 0.18298 -0.04451 0.02141
Pt21 -0.03681 0.00875 -0.00747
Pt22 -0.00037 -0.00013 -0.00063
Pt23 0.00030 -0.00347 -0.00048
Pt24 -0.00089 0.00079 0.00171
Tc1 -0.02209 0.00566 -0.00552
Tc2 -0.00338 -0.00618 -0.00264
Tc3 -0.00088 -0.00225 0.00046
Tc4 -0.00063 0.00222 -0.00019
Tc5 -0.02080 0.00407 -0.01297
Tc6 -0.00021 0.00648 0.00158
Tc7 0.00072 0.01303 0.00545
Tc8 -0.01928 0.00162 -0.02629
Gd1 -0.00081 0.00207 0.00400
Gd2 -0.00117 0.00010 -0.00242

Pt20 moved by 0.01459 -0.00350 0.00000; energy -362775.723907
Pt1 -0.00018 -0.00300 -0.00115
Pt2 0.00306 -0.00028 0.00512
Pt3 0.03043 0.00044 -0.01824
Pt4 0.00186 -0.00336 0.00028
Pt5 0.00706 0.00106 0.00338
Pt6 0.04335 -0.00079 -0.02548
Pt7 -0.00034 -0.00398 -0.00187
Pt8 -0.00886 -0.01063 0.00025
Pt9 -0.00106 0.00130 0.00011
Pt10 -0.00014 0.00167 0.00034
Pt11 0.00204 0.00071 0.00303
Pt12 0.00314 0.00273 0.01309
Pt13 0.00056 0.00129 -0.00079
Pt14 -0.00014 0.00244 -0.00399
Pt15 0.00065 0.00261 -0.00006
Pt16 0.00061 0.00372 0.00297
Pt17 0.00012 -0.00705 -0.00244
Pt18 -0.00068 -0.00037 0.00091
Pt19 -0.00043 0.00062 0.00094
Pt20 -0.18372 0.03905 -0.02342
Pt21 0.03343 -0.00822 0.00916
Pt22 0.00077 -0.00026 0.00052
Pt23 -0.00022 -0.00355 -0.00036
Pt24 0.00110 0.00048 -0.00026
Tc1 0.02474 0.00140 0.00599
Tc2 0.00236 -0.00732 0.00226
Tc3 0.00020 -0.00154 0.00050
Tc4 0.00078 0.00196 -0.00056
Tc5 0.01816 -0.00466 0.01477
Tc6 -0.00061 0.00668 -0.00078
Tc7 0.00040 -0.01271 -0.00805
Tc8 0.02029 -0.00091 0.02663
Gd1 -0.00048 0.00033 -0.00509
Gd2 0.00173 0.00013 0.00229

Pt20 moved by 0.00002 0.00000 -0.01500; energy -362775.723596
Pt1 -0.00052 -0.00252 -0.00215
Pt2 -0.00150 0.00015 -0.00087
Pt3 0.02083 0.00173 -0.01456
Pt4 0.00104 -0.00366 -0.00013
Pt5 0.00051 0.00046 0.00266
Pt6 0.01945 -0.00032 -0.01097
Pt7 0.00029 -0.00364 -0.00200
Pt8 0.01071 -0.00272 -0.04233
Pt9 -0.00053 0.00136 0.00067
Pt10 0.00037 0.00171 0.00059
Pt11 0.00119 0.00080 -0.00171
Pt12 -0.01477 0.00201 -0.02361
Pt13 0.00044 0.00132 -0.00063
Pt14 0.00153 0.00244 -0.00270
Pt15 0.00066 0.00276 0.00054
Pt16 -0.00357 0.00382 -0.00655
Pt17 0.00246 -0.00517 -0.00996
Pt18 -0.00028 -0.00051 0.00065
Pt19 -0.00071 0.00042 0.00072
Pt20 0.02096 -0.00285 0.23748
Pt21 -0.02188 -0.00019 -0.00046
Pt22 -0.00084 -0.00022 -0.00086
Pt23 0.00052 -0.00341 0.00007
Pt24 -0.00045 0.00067 0.00004
Tc1 -0.00173 0.00337 -0.00215
Tc2 -0.00097 -0.00657 -0.00615
Tc3 -0.00036 -0.00192 0.00160
Tc4 -0.00020 0.00213 -0.00081
Tc5 -0.00573 0.00036 0.00195
Tc6 0.00066 0.00659 0.00080
Tc7 0.00513 -0.00020 -0.05609
Tc8 -0.03323 0.00050 -0.05351
Gd1 0.00176 0.00116 -0.00718
Gd2 -0.00125 0.00015 -0.00239

Pt20 moved by -0.00002 0.00000 0.01500; energy -362775.723515
Pt1 0.00002 -0.00218 0.00121
Pt2 0.00386 0.00045 0.00085
Pt3 -0.01958 0.00171 0.01379
Pt4 0.00093 -0.00318 -0.00020
Pt5 0.00002 0.00064 -0.00264
Pt6 -0.02079 -0.00045 0.01070
Pt7 -0.00120 -0.00385 0.00154
Pt8 -0.00953 -0.00244 0.04071
Pt9 0.00082 0.00118 0.00038
Pt10 -0.00177 0.00163 0.00022
Pt11 -0.00022 0.00084 0.00134
Pt12 0.01377 0.00164 0.02206
Pt13 0.00131 0.00120 -0.00035
Pt14 -0.00122 0.00241 0.00324
Pt15 -0.00061 0.00260 -0.00055
Pt16 0.00301 0.00404 0.00614
Pt17 -0.00181 -0.00553 0.01101
Pt18 -0.00026 -0.00057 -0.00013
Pt19 0.00023 0.00072 0.00016
Pt20 -0.02459 -0.00272 -0.24100
Pt21 0.02090 -0.00035 0.00300
Pt22 0.00127 -0.00016 0.00075
Pt23 -0.00045 -0.00360 -0.00092
Pt24 0.00068 0.00061 0.00138
Tc1 0.00378 0.00380 0.00235
Tc2 0.00012 -0.00691 0.00602
Tc3 -0.00030 -0.00189 -0.00065
Tc4 0.00034 0.00203 0.00003
Tc5 0.00151 -0.00006 -0.00031
Tc6 -0.00155 0.00656 0.00006
Tc7 -0.00451 0.00025 0.05542
Tc8 0.03710 0.00024 0.05621
Gd1 -0.00304 0.00124 0.00598
Gd2 0.00178 0.00008 0.00219

Pt21 moved by -0.01459 0.00350 0.00000; energy -362775.724088
Pt1 -0.00024 -0.00250 -0.00023
Pt2 0.00142 0.00039 0.00077
Pt3 -0.00181 0.00115 0.00149
Pt4 0.00051 -0.00392 -0.00056
Pt5 -0.04685 0.01126 -0.00784
Pt6 0.00761 0.01463 0.01726
Pt7 -0.00106 -0.00374 -0.00278
Pt8 -0.03323 -0.00309 0.02198
Pt9 -0.00011 0.00125 0.00042
Pt10 -0.00073 0.00180 0.00023
Pt11 -0.00776 0.00076 -0.01949
Pt12 0.00070 0.01184 0.01231
Pt13 0.00145 0.00130 0.00104
Pt14 -0.00071 0.00193 -0.00070
Pt15 0.00016 0.00265 -0.00054
Pt16 0.00001 0.00381 0.00010
Pt17 0.00142 -0.00554 -0.00001
Pt18 0.00016 -0.00043 0.00114
Pt19 -0.00011 0.00048 -0.00029
Pt20 -0.03478 0.00524 -0.02067
Pt21 0.15578 -0.04483 -0.00780
Pt22 -0.00007 0.00005 -0.00001
Pt23 0.00021 -0.00337 0.00050
Pt24 0.00198 -0.00100 0.00190
Tc1 -0.00878 0.00563 -0.00259
Tc2 -0.00539 -0.00651 -0.00490
Tc3 -0.00059 -0.00223 -0.00151
Tc4 -0.00039 0.00271 -0.00018
Tc5 -0.01601 -0.00053 0.00291
Tc6 0.00122 0.00655 0.00218
Tc7 -0.00206 0.00180 0.00078
Tc8 -0.01070 0.00068 0.00220
Gd1 -0.00121 0.00146 0.00259
Gd2 -0.00003 0.00032 0.00029

Pt21 moved by 0.01459 -0.00350 0.00000; energy -362775.724174
Pt1 -0.00027 -0.00220 -0.00069
Pt2 0.00104 0.00023 -0.00095
Pt3 0.00203 0.00230 -0.00185
Pt4 0.00143 -0.00292 0.00021
Pt5 0.04475 -0.00900 0.00712
Pt6 -0.00758 -0.01508 -0.01797
Pt7 0.00004 -0.00374 0.00237
Pt8 0.03590 -0.00195 -0.02325
Pt9 0.00044 0.00127 0.00062
Pt10 -0.00064 0.00154 0.00058
Pt11 0.00853 0.00079 0.01860
Pt12 -0.00073 -0.00849 -0.01234
Pt13 0.00028 0.00121 -0.00204
Pt14 0.00111 0.00292 0.00118
Pt15 -0.00014 0.00270 0.00047
Pt16 -0.00060 0.00405 -0.00065
Pt17 -0.00069 -0.00519 0.00091
Pt18 -0.00072 -0.00062 -0.00059
Pt19 -0.00034 0.00067 0.00113
Pt20 0.03544 -0.01179 0.02108
Pt21 -0.15768 0.04400 0.01073
Pt22 0.00050 -0.00043 -0.00013
Pt23 -0.00013 -0.00364 -0.00132
Pt24 -0.00174 0.00228 -0.00040
Tc1 0.00991 0.00153 0.00338
Tc2 0.00428 -0.00695 0.00440
Tc3 -0.00007 -0.00159 0.00246
Tc4 0.00054 0.00148 -0.00056
Tc5 0.01173 0.00093 -0.00162
Tc6 -0.00202 0.00660 -0.00127
Tc7 0.00362 -0.00178 -0.00269
Tc8 0.01127 0.00003 -0.00285
Gd1 -0.00006 0.00092 -0.00369
Gd2 0.00056 -0.00008 -0.00041

Pt21 moved by 0.00002 0.00000 -0.01500; energy -362775.724020
Pt1 0.00018 -0.00234 -0.00078
Pt2 0.00563 0.00043 -0.00260
Pt3 -0.00176 0.00173 0.00141
Pt4 0.00103 -0.00346 0.00125
Pt5 -0.01129 0.00063 0.00096
Pt6 0.01598 -0.00052 -0.06123
Pt7 -0.00374 -0.00389 0.00016
Pt8 0.02383 -0.00267 -0.01014
Pt9 0.00050 0.00124 0.00122
Pt10 -0.00130 0.00166 -0.00001
Pt11 -0.01755 0.00083 -0.03301
Pt12 0.01343 0.00163 -0.04415
Pt13 0.00299 0.00125 0.00201
Pt14 0.00047 0.00246 -0.00159
Pt15 -0.00074 0.00286 -0.00029
Pt16 -0.00015 0.00404 -0.00029
Pt17 -0.00172 -0.00558 -0.00251
Pt18 -0.00064 -0.00057 0.00005
Pt19 0.00008 0.00067 0.00054
Pt20 -0.00926 -0.00265 -0.00197
Pt21 -0.01040 -0.00010 0.17953
Pt22 0.00034 -0.00032 -0.00053
Pt23 0.00014 -0.00346 -0.00066
Pt24 0.00148 0.00062 -0.00264
Tc1 0.00600 0.00372 0.00316
Tc2 -0.00374 -0.00705 -0.00728
Tc3 -0.00106 -0.00182 0.00015
Tc4 0.00064 0.00193 -0.00140
Tc5 -0.00504 0.00005 0.00243
Tc6 -0.00047 0.00677 0.00303
Tc7 -0.00398 0.00026 -0.00591
Tc8 -0.00189 0.00031 -0.00949
Gd1 0.00147 0.00122 -0.00393
Gd2 0.00056 0.00011 -0.00549

Pt21 moved by -0.00002 0.00000 0.01500; energy -362775.724020
Pt1 -0.00071 -0.00236 -0.00011
Pt2 -0.00316 0.00019 0.00246
Pt3 0.00200 0.00170 -0.00182
Pt4 0.00093 -0.00336 -0.00164
Pt5 0.01202 0.00047 -0.00074
Pt6 -0.01719 -0.00025 0.06340
Pt7 0.00275 -0.00359 -0.00060
Pt8 -0.02225 -0.00248 0.01012
Pt9 -0.00020 0.00127 -0.00020
Pt10 -0.00006 0.00167 0.00078
Pt11 0.01721 0.00080 0.03060
Pt12 -0.01246 0.00200 0.04184
Pt13 -0.00125 0.00127 -0.00296
Pt14 -0.00012 0.00237 0.00220
Pt15 0.00077 0.00248 0.00023
Pt16 -0.00041 0.00382 -0.00019
Pt17 0.00241 -0.00511 0.00351
Pt18 0.00012 -0.00051 0.00051
Pt19 -0.00055 0.00048 0.00030
Pt20 0.00768 -0.00293 0.00146
Pt21 0.00908 -0.00042 -0.17674
Pt22 0.00005 -0.00006 0.00043
Pt23 -0.00005 -0.00356 -0.00016
Pt24 -0.00125 0.00067 0.00408
Tc1 -0.00421 0.00345 -0.00278
Tc2 0.00272 -0.00643 0.00687
Tc3 0.00040 -0.00201 0.00081
Tc4 -0.00048 0.00224 0.00061
Tc5 0.00086 0.00024 -0.00118
Tc6 -0.00034 0.00639 -0.00217
Tc7 0.00595 -0.00021 0.00440
Tc8 0.00257 0.00046 0.00859
Gd1 -0.00275 0.00118 0.00286
Gd2 -0.00007 0.00012 0.00522

Pt22 moved by -0.01459 0.00350 0.00000; energy -362775.723992
Pt1 -0.02454 -0.00187 0.01225
Pt2 -0.00001 0.00043 0.00085
Pt3 -0.00037 0.00164 -0.00058
Pt4 0.00372 -0.00334 -0.00366
Pt5 -0.00017 0.00097 0.00003
Pt6 -0.00062 -0.00014 0.00053
Pt7 -0.00034 -0.00401 0.00023
Pt8 0.00133 -0.00248 0.00001
Pt9 -0.03243 0.00739 -0.00183
Pt10 0.00023 0.00151 0.00346
Pt11 0.00057 0.00078 -0.00061
Pt12 -0.00005 0.00175 -0.00011
Pt13 0.00370 -0.00003 -0.00001
Pt14 0.00318 0.00132 -0.00042
Pt15 -0.01125 0.00209 -0.02429
Pt16 -0.01973 0.00404 -0.02508
Pt17 -0.00154 -0.00537 0.00422
Pt18 0.00351 0.01366 0.01509
Pt19 0.00113 0.01483 0.01547
Pt20 -0.00133 -0.00261 -0.00117
Pt21 -0.00085 -0.00017 0.00128
Pt22 0.17367 -0.03569 -0.00687
Pt23 -0.05182 -0.00328 0.02278
Pt24 0.00146 0.00069 0.00193
Tc1 0.00166 0.00355 0.00002
Tc2 -0.00417 -0.00614 -0.00455
Tc3 -0.01598 0.00012 -0.00349
Tc4 -0.01666 0.00275 -0.00381
Tc5 -0.00266 -0.00002 -0.00006
Tc6 -0.01067 0.00569 -0.00060
Tc7 0.00143 -0.00025 -0.00055
Tc8 0.00134 0.00061 -0.00063
Gd1 -0.00101 0.00111 0.00029
Gd2 -0.00072 0.00046 -0.00012

Pt22 moved by 0.01459 -0.00350 0.00000; energy -362775.724063
Pt1 0.02580 -0.00285 -0.01423
Pt2 0.00246 0.00017 -0.00106
Pt3 0.00057 0.00180 0.00030
Pt4 -0.00175 -0.00350 0.00324
Pt5 0.00058 0.00013 -0.00004
Pt6 0.00037 -0.00064 -0.00129
Pt7 -0.00064 -0.00348 -0.00070
Pt8 -0.00064 -0.00267 0.00013
Pt9 0.03462 -0.00577 0.00337
Pt10 -0.00165 0.00186 -0.00263
Pt11 0.00047 0.00086 0.00036
Pt12 0.00015 0.00189 0.00022
Pt13 -0.00194 0.00254 -0.00100
Pt14 -0.00285 0.00352 0.00093
Pt15 0.01163 0.00334 0.02512
Pt16 0.01875 0.00377 0.02337
Pt17 0.00229 -0.00532 -0.00326
Pt18 -0.00428 -0.01514 -0.01454
Pt19 -0.00152 -0.01332 -0.01452
Pt20 -0.00024 -0.00298 0.00086
Pt21 -0.00021 -0.00039 0.00093
Pt22 -0.17191 0.03584 0.00610
Pt23 0.04903 -0.00386 -0.02168
Pt24 -0.00122 0.00059 -0.00045
Tc1 0.00056 0.00362 0.00035
Tc2 0.00309 -0.00729 0.00387
Tc3 0.01524 -0.00380 0.00427
Tc4 0.01654 0.00148 0.00313
Tc5 -0.00147 0.00033 0.00119
Tc6 0.00830 0.00777 0.00121
Tc7 -0.00034 0.00031 -0.00181
Tc8 -0.00072 0.00010 -0.00040
Gd1 -0.00035 0.00130 -0.00135
Gd2 0.00130 -0.00023 0.00001

Pt22 moved by 0.00002 0.00000 -0.01500; energy -362775.723692
Pt1 0.01401 -0.00240 -0.00784
Pt2 0.00228 0.00047 -0.00255
Pt3 -0.00053 0.00180 0.00026
Pt4 -0.00260 -0.00348 0.00027
Pt5 0.00105 0.00056 0.00048
Pt6 0.00088 -0.00039 -0.00247
Pt7 -0.00125 -0.00374 0.00011
Pt8 0.00041 -0.00259 0.00017
Pt9 -0.01130 0.00132 0.01044
Pt10 0.00043 0.00173 -0.00113
Pt11 -0.00019 0.00078 -0.00009
Pt12 -0.00025 0.00187 0.00016
Pt13 0.00194 0.00139 -0.00420
Pt14 -0.00008 0.00240 -0.00273
Pt15 -0.01851 0.00269 -0.03320
Pt16 -0.03425 0.00394 -0.04125
Pt17 0.00201 -0.00545 -0.00065
Pt18 0.01714 -0.00065 -0.05980
Pt19 0.01337 0.00037 -0.05587
Pt20 -0.00138 -0.00283 -0.00097
Pt21 -0.00051 -0.00033 0.00063
Pt22 -0.00590 -0.00013 0.22013
Pt23 0.03475 -0.00348 -0.01499
Pt24 0.00221 0.00060 0.00281
Tc1 0.00292 0.00353 0.00100
Tc2 -0.00365 -0.00665 -0.00455
Tc3 -0.00113 -0.00186 0.00121
Tc4 -0.00072 0.00240 -0.00223
Tc5 -0.00281 0.00037 0.00042
Tc6 -0.00806 0.00645 0.00361
Tc7 -0.00030 -0.00010 -0.00203
Tc8 0.00001 0.00013 -0.00020
Gd1 -0.00067 0.00117 -0.00020
Gd2 0.00065 0.00008 -0.00473

Pt22 moved by -0.00002 0.00000 0.01500; energy -362775.723711
Pt1 -0.01383 -0.00232 0.00661
Pt2 0.00018 0.00015 0.00247
Pt3 0.00070 0.00163 -0.00054
Pt4 0.00466 -0.00336 -0.00058
Pt5 -0.00061 0.00053 -0.00046
Pt6 -0.00113 -0.00038 0.00168
Pt7 0.00028 -0.00375 -0.00057
Pt8 0.00027 -0.00257 -0.00004
Pt9 0.01119 0.00120 -0.00953
Pt10 -0.00190 0.00162 0.00190
Pt11 0.00123 0.00086 -0.00020
Pt12 0.00032 0.00177 -0.00005
Pt13 -0.00017 0.00113 0.00320
Pt14 0.00051 0.00243 0.00319
Pt15 0.02003 0.00267 0.03524
Pt16 0.03166 0.00392 0.03807
Pt17 -0.00136 -0.00525 0.00158
Pt18 -0.01698 -0.00041 0.05758
Pt19 -0.01479 0.00078 0.05935
Pt20 -0.00018 -0.00276 0.00064
Pt21 -0.00061 -0.00021 0.00159
Pt22 0.00791 -0.00024 -0.21932
Pt23 -0.03583 -0.00353 0.01455
Pt24 -0.00196 0.00067 -0.00138
Tc1 -0.00071 0.00364 -0.00076
Tc2 0.00257 -0.00682 0.00394
Tc3 0.00054 -0.00195 -0.00027
Tc4 0.00101 0.00176 0.00161
Tc5 -0.00129 -0.00007 0.00080
Tc6 0.00706 0.00671 -0.00293
Tc7 0.00143 0.00015 -0.00037
Tc8 0.00051 0.00062 -0.00090
Gd1 -0.00065 0.00123 -0.00084
Gd2 -0.00005 0.00015 0.00475

Pt23 moved by -0.01459 0.00350 0.00000; energy -362775.723832
Pt1 -0.00437 -0.00158 -0.00420
Pt2 0.00094 0.00066 0.00001
Pt3 -0.00048 0.00168 -0.00099
Pt4 -0.01981 -0.00329 0.01388
Pt5 0.00063 0.00045 -0.00032
Pt6 -0.00114 -0.00050 -0.00208
Pt7 0.00067 -0.00340 0.00088
Pt8 0.00041 -0.00267 -0.00054
Pt9 -0.01032 0.00377 -0.00676
Pt10 0.00855 0.00848 0.00137
Pt11 0.00053 0.00060 0.00086
Pt12 -0.00026 0.00173 0.00025
Pt13 -0.00578 0.00043 -0.02155
Pt14 0.00101 0.00232 0.00007
Pt15 -0.01314 0.00174 -0.00051
Pt16 0.00134 0.00550 0.00310
Pt17 -0.00059 -0.00556 -0.00249
Pt18 -0.00104 -0.00010 0.00330
Pt19 -0.03702 0.01076 -0.01303
Pt20 -0.00053 -0.00292 0.00031
Pt21 -0.00040 -0.00011 0.00116
Pt22 -0.04870 0.00007 0.03303
Pt23 0.19485 -0.04761 0.03762
Pt24 -0.00109 0.00109 -0.00043
Tc1 -0.00017 0.00358 0.00109
Tc2 -0.00456 -0.00488 0.00395
Tc3 -0.01926 -0.00214 -0.03985
Tc4 -0.03185 0.01179 -0.00735
Tc5 -0.00188 0.00053 0.00065
Tc6 -0.00233 0.01784 -0.00385
Tc7 0.00187 0.00003 -0.00013
Tc8 0.00001 -0.00022 -0.00363
Gd1 0.00082 0.00186 0.00461
Gd2 -0.00693 0.00008 0.00157

Pt23 moved by 0.01459 -0.00350 0.00000; energy -362775.723870
Pt1 0.00366 -0.00310 0.00312
Pt2 0.00150 -0.00004 -0.00011
Pt3 0.00061 0.00176 0.00068
Pt4 0.02038 -0.00360 -0.01319
Pt5 -0.00025 0.00065 0.00031
Pt6 0.00095 -0.00029 0.00126
Pt7 -0.00162 -0.00408 -0.00124
Pt8 0.00032 -0.00248 0.00072
Pt9 0.01062 -0.00114 0.00774
Pt10 -0.00998 -0.00495 -0.00068
Pt11 0.00048 0.00104 -0.00121
Pt12 0.00036 0.00190 -0.00015
Pt13 0.00774 0.00211 0.02136
Pt14 -0.00054 0.00251 0.00034
Pt15 0.01297 0.00363 0.00048
Pt16 -0.00201 0.00234 -0.00356
Pt17 0.00132 -0.00514 0.00358
Pt18 0.00052 -0.00096 -0.00265
Pt19 0.03889 -0.01082 0.01439
Pt20 -0.00097 -0.00266 -0.00058
Pt21 -0.00076 -0.00043 0.00100
Pt22 0.05219 -0.00037 -0.03547
Pt23 -0.19697 0.04039 -0.03626
Pt24 0.00125 0.00019 0.00197
Tc1 0.00246 0.00361 -0.00080
Tc2 0.00334 -0.00852 -0.00452
Tc3 0.01875 -0.00164 0.03859
Tc4 0.03053 -0.00633 0.00655
Tc5 -0.00230 -0.00021 0.00055
Tc6 0.00144 -0.00498 0.00454
Tc7 -0.00075 0.00004 -0.00212
Tc8 0.00058 0.00090 0.00249
Gd1 -0.00213 0.00055 -0.00557
Gd2 0.00742 0.00013 -0.00157

Pt23 moved by 0.00002 0.00000 -0.01500; energy -362775.723488
Pt1 0.00046 -0.00233 -0.00202
Pt2 0.00160 0.00026 -0.00043
Pt3 -0.00066 0.00175 -0.00022
Pt4 0.01621 -0.00345 -0.00965
Pt5 0.00065 0.00042 -0.00040
Pt6 -0.00241 -0.00035 -0.00103
Pt7 0.00078 -0.00372 -0.00012
Pt8 0.00051 -0.00264 0.00086
Pt9 -0.00249 0.00094 0.00333
Pt10 0.01316 0.00178 -0.03079
Pt11 0.00069 0.00082 0.00244
Pt12 -0.00095 0.00191 0.00052
Pt13 -0.01545 0.00110 -0.03394
Pt14 0.00149 0.00234 0.00063
Pt15 0.00042 0.00250 -0.00302
Pt16 0.00103 0.00390 -0.01051
Pt17 -0.00497 -0.00528 -0.00696
Pt18 0.00141 -0.00049 -0.00303
Pt19 -0.02440 0.00063 -0.00396
Pt20 -0.00089 -0.00287 0.00036
Pt21 0.00042 -0.00014 0.00081
Pt22 0.02359 0.00010 -0.01510
Pt23 0.03887 -0.00361 0.24370
Pt24 0.00079 0.00053 0.00082
Tc1 0.00200 0.00380 0.00009
Tc2 0.00280 -0.00658 -0.00995
Tc3 -0.04242 -0.00194 -0.05683
Tc4 -0.01293 0.00233 -0.00157
Tc5 -0.00222 0.00007 0.00059
Tc6 0.00567 0.00635 -0.05446
Tc7 -0.00027 0.00013 -0.00061
Tc8 -0.00104 0.00035 0.00149
Gd1 0.00015 0.00124 -0.00814
Gd2 -0.00158 0.00013 -0.00289

Pt23 moved by -0.00002 0.00000 0.01500; energy -362775.723580
Pt1 -0.00072 -0.00238 0.00107
Pt2 0.00086 0.00036 0.00032
Pt3 0.00082 0.00168 -0.00010
Pt4 -0.01512 -0.00339 0.00972
Pt5 -0.00023 0.00068 0.00044
Pt6 0.00212 -0.00043 0.00024
Pt7 -0.00179 -0.00377 -0.00032
Pt8 0.00020 -0.00251 -0.00071
Pt9 0.00299 0.00159 -0.00221
Pt10 -0.01545 0.00158 0.03289
Pt11 0.00032 0.00082 -0.00284
Pt12 0.00107 0.00172 -0.00042
Pt13 0.01853 0.00141 0.03529
Pt14 -0.00104 0.00251 -0.00008
Pt15 -0.00052 0.00285 0.00319
Pt16 -0.00162 0.00396 0.00977
Pt17 0.00552 -0.00542 0.00776
Pt18 -0.00184 -0.00058 0.00357
Pt19 0.02387 0.00051 0.00417
Pt20 -0.00072 -0.00270 -0.00063
Pt21 -0.00152 -0.00039 0.00130
Pt22 -0.02237 -0.00048 0.01447
Pt23 -0.03653 -0.00342 -0.24074
Pt24 -0.00059 0.00075 0.00077
Tc1 0.00028 0.00337 0.00020
Tc2 -0.00381 -0.00689 0.00886
Tc3 0.03853 -0.00187 0.05386
Tc4 0.01301 0.00187 0.00039
Tc5 -0.00186 0.00022 0.00066
Tc6 -0.00617 0.00680 0.05315
Tc7 0.00131 -0.00008 -0.00166
Tc8 0.00161 0.00040 -0.00253
Gd1 -0.00150 0.00115 0.00729
Gd2 0.00234 0.00010 0.00288

Pt24 moved by -0.01459 0.00350 0.00000; energy -362775.724106
Pt1 -0.00149 -0.00236 -0.00112
Pt2 0.00071 0.00033 -0.00076
Pt3 0.00173 0.00184 -0.00378
Pt4 0.00538 -0.00075 0.00562
Pt5 -0.00091 0.00089 0.00021
Pt6 -0.00118 -0.00031 0.00020
Pt7 -0.01140 -0.00321 -0.00014
Pt8 -0.00209 -0.00241 -0.00191
Pt9 -0.00063 0.00133 -0.00081
Pt10 -0.01712 0.00171 0.01253
Pt11 -0.02322 0.00094 0.01557
Pt12 0.00153 0.00596 0.00574
Pt13 -0.00931 0.00174 -0.00116
Pt14 0.00034 0.00269 -0.00039
Pt15 -0.00128 0.00280 -0.00119
Pt16 -0.00032 0.00390 0.00009
Pt17 0.00064 -0.00518 0.00101
Pt18 -0.00092 -0.00036 -0.00001
Pt19 -0.00014 0.00059 -0.00199
Pt20 -0.00180 -0.00268 -0.00073
Pt21 0.00133 -0.00186 0.00245
Pt22 0.00153 -0.00013 0.00194
Pt23 -0.00114 -0.00320 0.00024
Pt24 0.16274 -0.03323 0.00222
Tc1 0.00153 0.00344 0.00011
Tc2 -0.00108 -0.00725 -0.00033
Tc3 0.00092 -0.00099 0.00052
Tc4 0.00220 0.00126 0.00118
Tc5 -0.00008 -0.00012 0.00325
Tc6 -0.00160 0.00642 0.00051
Tc7 0.00131 -0.00003 -0.00071
Tc8 -0.00102 0.00069 -0.00237
Gd1 -0.05197 0.01387 -0.01805
Gd2 -0.05317 0.01367 -0.01794

Pt24 moved by 0.01459 -0.00350 0.00000; energy -362775.724108
Pt1 0.00095 -0.00234 0.00024
Pt2 0.00174 0.00029 0.00063
Pt3 -0.00158 0.00159 0.00356
Pt4 -0.00336 -0.00619 -0.00624
Pt5 0.00134 0.00021 -0.00018
Pt6 0.00089 -0.00046 -0.00094
Pt7 0.01038 -0.00426 -0.00032
Pt8 0.00288 -0.00275 0.00245
Pt9 0.00092 0.00119 0.00184
Pt10 0.01693 0.00166 -0.01293
Pt11 0.02272 0.00067 -0.01448
Pt12 -0.00152 -0.00220 -0.00546
Pt13 0.01112 0.00076 0.00025
Pt14 0.00009 0.00214 0.00086
Pt15 0.00132 0.00253 0.00093
Pt16 -0.00024 0.00397 -0.00057
Pt17 0.00006 -0.00552 -0.00011
Pt18 0.00039 -0.00071 0.00060
Pt19 -0.00032 0.00057 0.00278
Pt20 0.00021 -0.00291 0.00039
Pt21 -0.00242 0.00130 -0.00022
Pt22 -0.00115 -0.00024 -0.00213
Pt23 0.00126 -0.00383 -0.00114
Pt24 -0.16234 0.03453 -0.00101
Tc1 0.00071 0.00372 0.00016
Tc2 0.00004 -0.00621 -0.00025
Tc3 -0.00161 -0.00283 0.00054
Tc4 -0.00200 0.00292 -0.00210
Tc5 -0.00396 0.00043 -0.00208
Tc6 0.00076 0.00674 0.00042
Tc7 -0.00018 0.00009 -0.00168
Tc8 0.00156 0.00004 0.00139
Gd1 0.05247 -0.01250 0.01772
Gd2 0.05194 -0.01243 0.01709

Pt24 moved by 0.00002 0.00000 -0.01500; energy -362775.724601
Pt1 -0.00045 -0.00244 0.00022
Pt2 0.00079 0.00027 -0.00041
Pt3 -0.00186 0.00174 -0.00177
Pt4 0.00868 -0.00334 -0.02337
Pt5 -0.00032 0.00051 -0.00020
Pt6 -0.00026 -0.00042 -0.00143
Pt7 -0.00153 -0.00376 0.00016
Pt8 -0.01115 -0.00245 -0.01349
Pt9 0.00022 0.00121 -0.00049
Pt10 0.02013 0.00173 -0.01180
Pt11 0.02245 0.00081 -0.01322
Pt12 0.00634 0.00183 -0.02189
Pt13 -0.00045 0.00124 0.00036
Pt14 0.00048 0.00247 -0.00022
Pt15 -0.00914 0.00264 -0.01485
Pt16 -0.00034 0.00392 -0.00028
Pt17 0.00076 -0.00516 0.00057
Pt18 0.00002 -0.00054 0.00025
Pt19 -0.00254 0.00059 -0.00098
Pt20 0.00020 -0.00285 -0.00082
Pt21 0.00062 -0.00025 -0.00222
Pt22 0.00142 -0.00014 0.00204
Pt23 -0.00116 -0.00350 -0.00042
Pt24 0.00155 0.00063 0.09955
Tc1 0.00040 0.00373 0.00007
Tc2 -0.00173 -0.00688 0.00075
Tc3 0.00091 -0.00168 -0.00007
Tc4 0.00002 0.00197 -0.00612
Tc5 -0.00137 -0.00008 0.00127
Tc6 -0.00004 0.00648 0.00017
Tc7 0.00122 0.00003 0.00018
Tc8 0.00035 0.00049 -0.00212
Gd1 -0.01753 0.00113 0.00446
Gd2 -0.01666 0.00008 0.00613

Pt24 moved by -0.00002 0.00000 0.01500; energy -362775.724619
Pt1 -0.00010 -0.00227 -0.00114
Pt2 0.00170 0.00034 0.00034
Pt3 0.00199 0.00169 0.00160
Pt4 -0.00631 -0.00350 0.02159
Pt5 0.00075 0.00059 0.00024
Pt6 0.00001 -0.00035 0.00067
Pt7 0.00053 -0.00373 -0.00064
Pt8 0.01260 -0.00271 0.01473
Pt9 0.00007 0.00132 0.00151
Pt10 -0.02063 0.00162 0.01204
Pt11 -0.02237 0.00083 0.01338
Pt12 -0.00665 0.00182 0.02353
Pt13 0.00219 0.00128 -0.00128
Pt14 -0.00005 0.00237 0.00070
Pt15 0.00850 0.00271 0.01352
Pt16 -0.00021 0.00394 -0.00020
Pt17 -0.00006 -0.00554 0.00035
Pt18 -0.00056 -0.00054 0.00030
Pt19 0.00205 0.00056 0.00179
Pt20 -0.00180 -0.00273 0.00052
Pt21 -0.00176 -0.00029 0.00449
Pt22 -0.00104 -0.00025 -0.00215
Pt23 0.00130 -0.00352 -0.00046
Pt24 -0.00131 0.00065 -0.09803
Tc1 0.00183 0.00344 0.00017
Tc2 0.00064 -0.00661 -0.00130
Tc3 -0.00155 -0.00212 0.00106
Tc4 0.00016 0.00220 0.00525
Tc5 -0.00266 0.00038 -0.00008
Tc6 -0.00075 0.00668 0.00073
Tc7 -0.00013 0.00005 -0.00259
Tc8 0.00017 0.00025 0.00110
Gd1 0.01604 0.00127 -0.00567
Gd2 0.01741 0.00014 -0.00608

Tc1 moved by -0.01459 0.00350 0.00000; energy -362775.724168
Pt1 0.00007 -0.00217 -0.00147
Pt2 0.00530 0.01188 0.00547
Pt3 -0.00671 0.00202 -0.02342
Pt4 0.00208 -0.00373 -0.00017
Pt5 -0.00548 0.00846 0.01957
Pt6 -0.00968 -0.00121 -0.00160
Pt7 -0.00169 -0.00322 0.00010
Pt8 -0.00548 -0.00223 -0.00519
Pt9 -0.00047 0.00117 0.00009
Pt10 -0.00102 0.00183 0.00057
Pt11 0.00266 0.00108 -0.00078
Pt12 -0.00141 0.00200 0.00230
Pt13 0.00128 0.00120 -0.00050
Pt14 -0.00647 0.00355 -0.00864
Pt15 -0.00022 0.00294 -0.00055
Pt16 0.00015 0.00312 0.00038
Pt17 -0.01024 -0.00522 0.00160
Pt18 -0.00190 0.00018 -0.00179
Pt19 -0.00039 0.00043 0.00064
Pt20 -0.02423 -0.00060 -0.00279
Pt21 -0.00965 0.00152 0.00579
Pt22 0.00078 -0.00013 0.00171
Pt23 -0.00130 -0.00369 0.00037
Pt24 0.00051 0.00043 -0.00001
Tc1 0.15912 -0.03261 0.00047
Tc2 -0.00475 -0.00622 0.01089
Tc3 0.00029 -0.00187 0.00094
Tc4 -0.00182 0.00220 -0.00239
Tc5 -0.03080 0.00607 -0.01134
Tc6 0.00011 0.00742 -0.00218
Tc7 -0.02193 0.00177 0.00008
Tc8 -0.02467 0.00232 0.01396
Gd1 -0.00281 0.00114 -0.00340
Gd2 0.00077 0.00017 0.00130

Tc1 moved by 0.01459 -0.00350 0.00000; energy -362775.724146
Pt1 -0.00055 -0.00256 0.00047
Pt2 -0.00307 -0.01076 -0.00543
Pt3 0.00676 0.00119 0.02202
Pt4 -0.00014 -0.00308 -0.00016
Pt5 0.00573 -0.00757 -0.01951
Pt6 0.01037 0.00004 0.00103
Pt7 0.00074 -0.00419 -0.00054
Pt8 0.00619 -0.00292 0.00536
Pt9 0.00073 0.00137 0.00104
Pt10 -0.00033 0.00153 0.00024
Pt11 -0.00153 0.00054 0.00050
Pt12 0.00154 0.00165 -0.00230
Pt13 0.00043 0.00132 -0.00052
Pt14 0.00721 0.00124 0.00970
Pt15 0.00027 0.00240 0.00052
Pt16 -0.00083 0.00476 -0.00095
Pt17 0.01117 -0.00548 -0.00073
Pt18 0.00153 -0.00128 0.00241
Pt19 -0.00013 0.00071 0.00023
Pt20 0.02257 -0.00504 0.00253
Pt21 0.00915 -0.00214 -0.00406
Pt22 -0.00036 -0.00023 -0.00185
Pt23 0.00140 -0.00334 -0.00119
Pt24 -0.00027 0.00084 0.00144
Tc1 -0.15215 0.03846 -0.00054
Tc2 0.00352 -0.00723 -0.01172
Tc3 -0.00087 -0.00190 0.00020
Tc4 0.00198 0.00193 0.00150
Tc5 0.02305 -0.00413 0.01178
Tc6 -0.00096 0.00573 0.00314
Tc7 0.02270 -0.00162 -0.00234
Tc8 0.02286 -0.00158 -0.01322
Gd1 0.00151 0.00127 0.00239
Gd2 -0.00025 0.00007 -0.00144

Tc1 moved by 0.00002 0.00000 -0.01500; energy -362775.723699
Pt1 -0.00073 -0.00221 0.00144
Pt2 0.00562 0.00037 -0.04916
Pt3 -0.03399 0.00173 -0.05679
Pt4 0.00054 -0.00312 0.00194
Pt5 0.01497 0.00056 -0.04316
Pt6 0.00113 -0.00029 -0.00476
Pt7 -0.00071 -0.00380 -0.00659
Pt8 -0.00209 -0.00264 -0.00557
Pt9 -0.00179 0.00124 0.00074
Pt10 -0.00023 0.00151 0.00078
Pt11 0.00241 0.00083 -0.00564
Pt12 0.00225 0.00181 -0.00296
Pt13 0.00021 0.00121 0.00124
Pt14 -0.00424 0.00239 -0.00878
Pt15 0.00161 0.00248 -0.00107
Pt16 0.00014 0.00393 -0.00721
Pt17 0.00296 -0.00519 -0.00822
Pt18 -0.00064 -0.00055 -0.00723
Pt19 -0.00039 0.00070 0.00077
Pt20 -0.00663 -0.00277 -0.00228
Pt21 -0.00356 -0.00036 0.00402
Pt22 0.00006 -0.00018 0.00081
Pt23 0.00105 -0.00343 -0.00047
Pt24 0.00013 0.00074 0.00069
Tc1 0.00288 0.00352 0.22627
Tc2 0.01010 -0.00663 -0.01427
Tc3 0.00012 -0.00149 0.00399
Tc4 -0.00058 0.00147 -0.00469
Tc5 0.00159 0.00024 -0.00860
Tc6 0.00006 0.00646 -0.00067
Tc7 -0.00523 -0.00029 -0.00033
Tc8 0.01647 0.00040 0.00258
Gd1 -0.00397 0.00117 -0.00689
Gd2 0.00048 0.00015 0.00008

Tc1 moved by -0.00002 0.00000 0.01500; energy -362775.723642
Pt1 0.00026 -0.00248 -0.00238
Pt2 -0.00349 0.00023 0.05046
Pt3 0.03177 0.00172 0.05298
Pt4 0.00149 -0.00369 -0.00231
Pt5 -0.01387 0.00051 0.04114
Pt6 -0.00201 -0.00047 0.00372
Pt7 -0.00026 -0.00370 0.00582
Pt8 0.00278 -0.00251 0.00563
Pt9 0.00210 0.00127 0.00037
Pt10 -0.00117 0.00184 0.00007
Pt11 -0.00127 0.00083 0.00526
Pt12 -0.00213 0.00184 0.00299
Pt13 0.00149 0.00130 -0.00221
Pt14 0.00581 0.00244 0.01083
Pt15 -0.00160 0.00286 0.00103
Pt16 -0.00079 0.00392 0.00678
Pt17 -0.00212 -0.00552 0.00929
Pt18 0.00014 -0.00051 0.00805
Pt19 -0.00013 0.00044 0.00006
Pt20 0.00513 -0.00282 0.00223
Pt21 0.00260 -0.00018 -0.00189
Pt22 0.00040 -0.00020 -0.00095
Pt23 -0.00094 -0.00359 -0.00037
Pt24 0.00013 0.00053 0.00078
Tc1 0.00236 0.00366 -0.22237
Tc2 -0.01145 -0.00684 0.01368
Tc3 -0.00066 -0.00233 -0.00300
Tc4 0.00065 0.00269 0.00380
Tc5 -0.00718 0.00003 0.00939
Tc6 -0.00088 0.00670 0.00176
Tc7 0.00644 0.00038 -0.00204
Tc8 -0.01630 0.00035 -0.00417
Gd1 0.00265 0.00123 0.00579
Gd2 0.00007 0.00008 -0.00023

Tc2 moved by -0.01459 0.00350 0.00000; energy -362775.723913
Pt1 -0.02944 0.00027 0.01208
Pt2 -0.01564 0.00311 0.00787
Pt3 -0.00196 0.00132 -0.00022
Pt4 0.00082 -0.00389 -0.00180
Pt5 -0.00093 0.00039 -0.00108
Pt6 0.00039 -0.00059 -0.00271
Pt7 -0.00127 -0.00399 -0.00039
Pt8 0.00104 -0.00227 -0.00037
Pt9 -0.00195 0.00186 0.00638
Pt10 0.00110 0.00191 0.00188
Pt11 0.00041 0.00075 -0.00081
Pt12 0.00050 0.00159 0.00062
Pt13 0.00077 0.00115 -0.00096
Pt14 -0.00985 0.00272 -0.00093
Pt15 0.00079 0.00276 0.00003
Pt16 -0.04540 0.01405 -0.01128
Pt17 -0.03986 0.00461 -0.00743
Pt18 -0.01161 0.00004 -0.00278
Pt19 -0.00193 0.00038 -0.00518
Pt20 -0.00367 -0.00227 -0.00066
Pt21 -0.00540 0.00021 -0.00201
Pt22 -0.00341 0.00019 -0.00302
Pt23 -0.00402 -0.00208 0.00263
Pt24 -0.00047 0.00003 -0.00038
Tc1 -0.00300 0.00376 0.01048
Tc2 0.18639 -0.04096 0.03245
Tc3 -0.00276 -0.00489 -0.00232
Tc4 0.00249 0.00747 0.00953
Tc5 -0.00303 0.00621 0.01059
Tc6 -0.00996 0.00751 -0.02324
Tc7 -0.00069 0.00040 -0.01789
Tc8 0.00234 -0.00300 -0.00859
Gd1 -0.00028 0.00115 -0.00117
Gd2 -0.00050 0.00010 0.00065

Tc2 moved by 0.01459 -0.00350 0.00000; energy -362775.723949
Pt1 0.02670 -0.00484 -0.01189
Pt2 0.01986 -0.00249 -0.00901
Pt3 0.00211 0.00212 -0.00010
Pt4 0.00115 -0.00293 0.00134
Pt5 0.00135 0.00069 0.00119
Pt6 -0.00067 -0.00011 0.00169
Pt7 0.00026 -0.00349 -0.00014
Pt8 -0.00032 -0.00285 0.00059
Pt9 0.00216 0.00070 -0.00514
Pt10 -0.00238 0.00143 -0.00110
Pt11 0.00056 0.00087 0.00040
Pt12 -0.00036 0.00206 -0.00039
Pt13 0.00093 0.00136 -0.00001
Pt14 0.01030 0.00209 0.00130
Pt15 -0.00083 0.00260 -0.00003
Pt16 0.04683 -0.00785 0.01122
Pt17 0.03857 -0.01376 0.00783
Pt18 0.01090 -0.00114 0.00350
Pt19 0.00152 0.00071 0.00613
Pt20 0.00209 -0.00333 0.00049
Pt21 0.00415 -0.00074 0.00414
Pt22 0.00394 -0.00063 0.00308
Pt23 0.00407 -0.00493 -0.00370
Pt24 0.00069 0.00124 0.00186
Tc1 0.00542 0.00337 -0.01041
Tc2 -0.18751 0.02766 -0.03383
Tc3 0.00199 0.00150 0.00398
Tc4 -0.00221 -0.00342 -0.01050
Tc5 -0.00095 -0.00580 -0.00919
Tc6 0.00908 0.00554 0.02469
Tc7 0.00185 -0.00017 0.01566
Tc8 -0.00124 0.00318 0.00702
Gd1 -0.00101 0.00124 0.00013
Gd2 0.00102 0.00014 -0.00082

Tc2 moved by 0.00002 0.00000 -0.01500; energy -362775.724447
Pt1 0.00999 -0.00218 -0.01307
Pt2 0.00204 0.00043 -0.01049
Pt3 -0.00111 0.00156 0.00024
Pt4 -0.00114 -0.00328 0.00289
Pt5 0.00144 0.00067 0.00571
Pt6 -0.00466 -0.00048 -0.00437
Pt7 -0.00041 -0.00354 0.00152
Pt8 0.00053 -0.00263 0.00088
Pt9 0.00190 0.00102 -0.00244
Pt10 -0.00094 0.00154 -0.00038
Pt11 0.00003 0.00069 -0.00413
Pt12 -0.00043 0.00178 0.00226
Pt13 -0.00003 0.00122 -0.00104
Pt14 -0.00021 0.00229 0.00218
Pt15 0.00075 0.00272 0.00197
Pt16 -0.01245 0.00388 -0.00368
Pt17 -0.01111 -0.00564 0.00043
Pt18 -0.00118 -0.00033 0.00121
Pt19 -0.00444 0.00085 -0.00598
Pt20 -0.00334 -0.00283 -0.00637
Pt21 -0.00543 -0.00035 -0.00602
Pt22 -0.00418 -0.00027 -0.00431
Pt23 0.00459 -0.00338 -0.00980
Pt24 0.00012 0.00076 0.00176
Tc1 0.01288 0.00372 -0.01401
Tc2 0.03350 -0.00645 0.11785
Tc3 0.00507 -0.00223 0.01445
Tc4 0.01214 0.00141 -0.03886
Tc5 0.00706 0.00003 -0.02653
Tc6 -0.02673 0.00708 -0.00395
Tc7 -0.02215 -0.00012 -0.01798
Tc8 0.00726 0.00066 0.01823
Gd1 -0.00104 0.00121 0.00033
Gd2 0.00168 0.00018 0.00151

Tc2 moved by -0.00002 0.00000 0.01500; energy -362775.724498
Pt1 -0.01119 -0.00250 0.01246
Pt2 0.00103 0.00019 0.01005
Pt3 0.00122 0.00184 -0.00062
Pt4 0.00296 -0.00350 -0.00327
Pt5 -0.00099 0.00039 -0.00549
Pt6 0.00411 -0.00028 0.00349
Pt7 -0.00066 -0.00394 -0.00201
Pt8 0.00004 -0.00253 -0.00062
Pt9 -0.00160 0.00154 0.00361
Pt10 -0.00044 0.00181 0.00125
Pt11 0.00104 0.00096 0.00366
Pt12 0.00065 0.00185 -0.00199
Pt13 0.00180 0.00126 -0.00003
Pt14 0.00068 0.00251 -0.00174
Pt15 -0.00066 0.00263 -0.00200
Pt16 0.01072 0.00395 0.00237
Pt17 0.01248 -0.00499 0.00145
Pt18 0.00072 -0.00071 -0.00047
Pt19 0.00406 0.00031 0.00703
Pt20 0.00172 -0.00273 0.00580
Pt21 0.00415 -0.00019 0.00812
Pt22 0.00450 -0.00013 0.00418
Pt23 -0.00419 -0.00360 0.00898
Pt24 0.00013 0.00052 -0.00028
Tc1 -0.01041 0.00352 0.01393
Tc2 -0.03431 -0.00702 -0.12043
Tc3 -0.00626 -0.00164 -0.01127
Tc4 -0.01247 0.00270 0.03835
Tc5 -0.01055 0.00026 0.02767
Tc6 0.02756 0.00608 0.00809
Tc7 0.02111 0.00008 0.01455
Tc8 -0.00556 0.00012 -0.02170
Gd1 -0.00028 0.00119 -0.00143
Gd2 -0.00112 0.00005 -0.00171

Tc3 moved by -0.01459 0.00350 0.00000; energy -362775.723756
Pt1 -0.02378 0.00308 -0.00383
Pt2 -0.00210 -0.00046 0.00500
Pt3 0.00098 0.00217 0.00053
Pt4 -0.00094 -0.00042 0.00219
Pt5 0.00072 0.00064 -0.00063
Pt6 -0.00157 -0.00018 0.00030
Pt7 -0.00219 -0.00404 -0.00145
Pt8 0.00067 -0.00248 -0.00065
Pt9 -0.04848 0.00262 0.02410
Pt10 -0.00695 0.00166 -0.00102
Pt11 0.00110 0.00090 -0.00019
Pt12 -0.00086 0.00189 0.00085
Pt13 -0.00118 0.00071 -0.00412
Pt14 -0.00296 0.00278 -0.00104
Pt15 -0.00108 0.00356 0.00373
Pt16 -0.05181 0.00486 0.02733
Pt17 -0.00866 -0.00475 -0.01870
Pt18 -0.01250 -0.00104 -0.00401
Pt19 -0.00441 0.00164 -0.00263
Pt20 -0.00134 -0.00308 -0.00016
Pt21 -0.00080 -0.00047 0.00042
Pt22 -0.01535 0.00222 -0.00088
Pt23 -0.01889 -0.00375 -0.03934
Pt24 0.00145 0.00164 0.00190
Tc1 0.00157 0.00341 0.00037
Tc2 -0.00314 -0.01018 0.00602
Tc3 0.20920 -0.02162 0.01005
Tc4 0.00573 0.00092 -0.00506
Tc5 -0.00246 -0.00160 -0.00321
Tc6 -0.01629 0.01055 -0.00011
Tc7 -0.00100 0.00059 -0.00419
Tc8 0.00766 0.00677 0.00905
Gd1 -0.00033 0.00131 -0.00058
Gd2 -0.00002 0.00014 -0.00004

Tc3 moved by 0.01459 -0.00350 0.00000; energy -362775.723818
Pt1 0.02188 -0.00661 0.00269
Pt2 0.00465 0.00099 -0.00511
Pt3 -0.00071 0.00131 -0.00088
Pt4 0.00274 -0.00637 -0.00216
Pt5 -0.00031 0.00044 0.00068
Pt6 0.00138 -0.00058 -0.00112
Pt7 0.00119 -0.00346 0.00097
Pt8 0.00001 -0.00267 0.00082
Pt9 0.04596 0.00005 -0.02143
Pt10 0.00552 0.00165 0.00160
Pt11 -0.00003 0.00074 -0.00015
Pt12 0.00089 0.00172 -0.00075
Pt13 0.00289 0.00178 0.00322
Pt14 0.00338 0.00206 0.00147
Pt15 0.00103 0.00180 -0.00372
Pt16 0.05448 0.00292 -0.03008
Pt17 0.00944 -0.00587 0.01922
Pt18 0.01206 0.00001 0.00431
Pt19 0.00400 -0.00053 0.00368
Pt20 -0.00029 -0.00249 -0.00010
Pt21 -0.00034 -0.00007 0.00188
Pt22 0.01568 -0.00251 0.00081
Pt23 0.01912 -0.00329 0.03937
Pt24 -0.00112 -0.00036 -0.00039
Tc1 0.00049 0.00371 -0.00019
Tc2 0.00169 -0.00355 -0.00516
Tc3 -0.21238 0.01855 -0.00966
Tc4 -0.00569 0.00349 0.00345
Tc5 -0.00169 0.00187 0.00461
Tc6 0.01891 0.00054 0.00143
Tc7 0.00221 -0.00062 0.00183
Tc8 -0.00668 -0.00588 -0.01059
Gd1 -0.00098 0.00111 -0.00043
Gd2 0.00062 0.00011 -0.00013

Tc3 moved by 0.00002 0.00000 -0.01500; energy -362775.724057
Pt1 -0.01070 -0.00218 -0.00405
Pt2 0.00571 0.00019 -0.00381
Pt3 -0.00053 0.00169 -0.00151
Pt4 0.00875 -0.00346 -0.02110
Pt5 -0.00222 0.00052 -0.00325
Pt6 0.00038 -0.00052 -0.00113
Pt7 -0.00191 -0.00379 -0.00182
Pt8 -0.00003 -0.00251 0.00102
Pt9 0.02166 0.00138 -0.01052
Pt10 0.00129 0.00169 -0.00394
Pt11 0.00073 0.00099 0.00008
Pt12 0.00069 0.00188 -0.00102
Pt13 0.00164 0.00129 -0.00256
Pt14 0.00119 0.00241 -0.00121
Pt15 0.00156 0.00278 -0.00357
Pt16 0.02659 0.00374 -0.02005
Pt17 -0.01437 -0.00539 -0.01852
Pt18 0.00090 -0.00052 -0.00027
Pt19 -0.00159 0.00065 -0.00210
Pt20 -0.00078 -0.00269 0.00099
Pt21 -0.00261 -0.00029 0.00079
Pt22 -0.00376 -0.00021 0.00063
Pt23 -0.03862 -0.00355 -0.05396
Pt24 0.00014 0.00070 0.00018
Tc1 0.00151 0.00372 0.00363
Tc2 -0.00381 -0.00707 0.01258
Tc3 0.00802 -0.00137 0.17445
Tc4 0.00310 0.00170 -0.00232
Tc5 -0.00159 0.00017 0.01197
Tc6 -0.00990 0.00659 -0.00077
Tc7 -0.00084 0.00013 -0.00911
Tc8 0.01051 0.00015 -0.04108
Gd1 0.00039 0.00117 0.00012
Gd2 -0.00150 0.00000 0.00123

Tc3 moved by -0.00002 0.00000 0.01500; energy -362775.724011
Pt1 0.01150 -0.00252 0.00353
Pt2 -0.00296 0.00044 0.00359
Pt3 0.00072 0.00175 0.00121
Pt4 -0.00693 -0.00335 0.02100
Pt5 0.00263 0.00056 0.00323
Pt6 -0.00067 -0.00026 0.00035
Pt7 0.00091 -0.00372 0.00138
Pt8 0.00074 -0.00264 -0.00085
Pt9 -0.02232 0.00115 0.01213
Pt10 -0.00255 0.00167 0.00494
Pt11 0.00026 0.00066 -0.00040
Pt12 -0.00058 0.00175 0.00116
Pt13 0.00006 0.00121 0.00173
Pt14 -0.00080 0.00241 0.00155
Pt15 -0.00161 0.00255 0.00366
Pt16 -0.02622 0.00411 0.01932
Pt17 0.01346 -0.00529 0.01709
Pt18 -0.00153 -0.00055 0.00079
Pt19 0.00108 0.00051 0.00309
Pt20 -0.00078 -0.00289 -0.00126
Pt21 0.00148 -0.00024 0.00146
Pt22 0.00419 -0.00017 -0.00084
Pt23 0.04202 -0.00347 0.05673
Pt24 0.00015 0.00058 0.00130
Tc1 0.00070 0.00346 -0.00336
Tc2 0.00287 -0.00637 -0.01313
Tc3 -0.01199 -0.00242 -0.17749
Tc4 -0.00306 0.00245 0.00338
Tc5 -0.00253 0.00012 -0.01033
Tc6 0.00935 0.00654 0.00260
Tc7 0.00169 -0.00009 0.00631
Tc8 -0.00965 0.00059 0.03885
Gd1 -0.00167 0.00122 -0.00120
Gd2 0.00206 0.00024 -0.00149

Tc4 moved by -0.01459 0.00350 0.00000; energy -362775.723994
Pt1 -0.01558 -0.00087 -0.03173
Pt2 0.00186 0.00042 0.00098
Pt3 0.00012 0.00170 0.00035
Pt4 -0.00153 -0.00179 0.01025
Pt5 0.00107 0.00039 0.00038
Pt6 0.00042 -0.00029 0.00060
Pt7 0.00065 -0.00361 0.00014
Pt8 0.00141 -0.00256 -0.00020
Pt9 -0.02721 0.00680 -0.00590
Pt10 -0.00611 0.00330 -0.00582
Pt11 0.00025 0.00062 -0.00058
Pt12 0.00054 0.00201 -0.00182
Pt13 -0.00218 0.00171 -0.00427
Pt14 -0.00007 0.00223 -0.00179
Pt15 -0.02111 0.00370 0.01464
Pt16 -0.00386 0.00433 0.00341
Pt17 -0.00240 -0.00500 -0.00169
Pt18 -0.00763 -0.00067 -0.00107
Pt19 -0.01047 -0.00022 0.00187
Pt20 -0.00142 -0.00244 -0.00042
Pt21 -0.00108 0.00013 0.00165
Pt22 -0.01643 0.00009 -0.00111
Pt23 -0.03021 0.00456 -0.01292
Pt24 0.00220 -0.00027 0.00070
Tc1 -0.00082 0.00353 -0.00030
Tc2 0.00155 -0.00169 0.01187
Tc3 0.00546 -0.00385 0.00300
Tc4 0.18186 -0.02407 -0.00293
Tc5 -0.00271 0.00074 0.00218
Tc6 -0.04807 0.01077 0.02362
Tc7 0.00026 -0.00037 -0.00062
Tc8 0.00170 -0.00098 -0.00332
Gd1 -0.00031 0.00107 -0.00291
Gd2 -0.00013 0.00056 0.00377

Tc4 moved by 0.01459 -0.00350 0.00000; energy -362775.723936
Pt1 0.01508 -0.00373 0.03003
Pt2 0.00058 0.00020 -0.00108
Pt3 -0.00003 0.00173 -0.00066
Pt4 0.00396 -0.00514 -0.01086
Pt5 -0.00062 0.00071 -0.00037
Pt6 -0.00066 -0.00048 -0.00140
Pt7 -0.00164 -0.00392 -0.00050
Pt8 -0.00066 -0.00259 0.00038
Pt9 0.02619 -0.00334 0.00664
Pt10 0.00508 0.00003 0.00727
Pt11 0.00078 0.00106 0.00026
Pt12 -0.00044 0.00162 0.00188
Pt13 0.00404 0.00078 0.00346
Pt14 0.00055 0.00261 0.00230
Pt15 0.02012 0.00164 -0.01402
Pt16 0.00307 0.00353 -0.00402
Pt17 0.00306 -0.00573 0.00269
Pt18 0.00686 -0.00039 0.00166
Pt19 0.00987 0.00142 -0.00077
Pt20 -0.00012 -0.00314 0.00013
Pt21 -0.00005 -0.00066 0.00050
Pt22 0.01694 -0.00045 0.00076
Pt23 0.03224 -0.01325 0.01249
Pt24 -0.00197 0.00153 0.00078
Tc1 0.00307 0.00363 0.00061
Tc2 -0.00292 -0.01167 -0.01235
Tc3 -0.00585 -0.00077 -0.00318
Tc4 -0.18577 0.02981 0.00498
Tc5 -0.00139 -0.00041 -0.00094
Tc6 0.05119 0.00228 -0.02532
Tc7 0.00075 0.00045 -0.00163
Tc8 -0.00091 0.00164 0.00204
Gd1 -0.00100 0.00135 0.00195
Gd2 0.00060 -0.00033 -0.00372

Tc4 moved by 0.00002 0.00000 -0.01500; energy -362775.724180
Pt1 -0.01638 -0.00238 -0.02788
Pt2 0.00253 0.00018 0.00168
Pt3 0.00035 0.00163 0.00169
Pt4 0.00521 -0.00337 -0.01474
Pt5 0.00037 0.00057 0.00064
Pt6 0.00022 -0.00025 0.00050
Pt7 0.00186 -0.00372 0.00320
Pt8 0.00068 -0.00259 0.00009
Pt9 -0.00933 0.00127 0.00040
Pt10 -0.01486 0.00161 -0.02558
Pt11 -0.00012 0.00078 -0.00057
Pt12 -0.00059 0.00173 0.00163
Pt13 -0.00521 0.00138 -0.00162
Pt14 -0.00200 0.00243 -0.00231
Pt15 0.01421 0.00276 -0.00653
Pt16 0.00372 0.00411 -0.00430
Pt17 0.00010 -0.00543 -0.01195
Pt18 0.00334 -0.00054 -0.00393
Pt19 -0.00315 0.00044 0.00211
Pt20 -0.00057 -0.00276 -0.00056
Pt21 -0.00041 -0.00031 0.00010
Pt22 -0.00335 -0.00006 -0.00198
Pt23 -0.00764 -0.00337 -0.00155
Pt24 0.00184 0.00068 -0.00491
Tc1 -0.00095 0.00330 -0.00416
Tc2 0.00975 -0.00663 -0.03900
Tc3 -0.00451 -0.00203 -0.00359
Tc4 -0.00464 0.00218 0.15657
Tc5 -0.00190 0.00021 -0.00270
Tc6 0.03154 0.00651 -0.00858
Tc7 0.00020 -0.00024 0.00027
Tc8 -0.00376 0.00059 0.01187
Gd1 -0.00052 0.00112 -0.00988
Gd2 0.00394 0.00017 -0.00444

Tc4 moved by -0.00002 0.00000 0.01500; energy -362775.724189
Pt1 0.01395 -0.00231 0.02430
Pt2 -0.00004 0.00042 -0.00180
Pt3 -0.00021 0.00181 -0.00198
Pt4 -0.00364 -0.00343 0.01538
Pt5 0.00004 0.00052 -0.00051
Pt6 -0.00042 -0.00051 -0.00136
Pt7 -0.00284 -0.00377 -0.00369
Pt8 0.00005 -0.00257 -0.00003
Pt9 0.01033 0.00123 0.00074
Pt10 0.01490 0.00172 0.02867
Pt11 0.00115 0.00086 0.00023
Pt12 0.00068 0.00190 -0.00152
Pt13 0.00721 0.00112 0.00080
Pt14 0.00233 0.00239 0.00268
Pt15 -0.01441 0.00257 0.00638
Pt16 -0.00428 0.00375 0.00365
Pt17 0.00063 -0.00529 0.01267
Pt18 -0.00411 -0.00053 0.00445
Pt19 0.00265 0.00072 -0.00123
Pt20 -0.00097 -0.00283 0.00028
Pt21 -0.00077 -0.00021 0.00210
Pt22 0.00367 -0.00035 0.00186
Pt23 0.00649 -0.00364 0.00038
Pt24 -0.00155 0.00059 0.00646
Tc1 0.00318 0.00388 0.00433
Tc2 -0.01091 -0.00684 0.03826
Tc3 0.00432 -0.00173 0.00210
Tc4 0.00395 0.00196 -0.15405
Tc5 -0.00226 0.00007 0.00403
Tc6 -0.03014 0.00665 0.00839
Tc7 0.00083 0.00031 -0.00251
Tc8 0.00445 0.00017 -0.01314
Gd1 -0.00072 0.00127 0.00922
Gd2 -0.00356 0.00008 0.00446

Tc5 moved by -0.01459 0.00350 0.00000; energy -362775.724059
Pt1 -0.00106 -0.00233 0.00009
Pt2 -0.01760 0.00072 -0.03495
Pt3 -0.00044 0.00816 0.00519
Pt4 0.00018 -0.00340 -0.00032
Pt5 -0.04595 0.00135 0.02706
Pt6 -0.01791 0.00219 -0.00157
Pt7 0.00067 -0.00477 0.00071
Pt8 -0.00438 -0.00145 -0.00323
Pt9 0.00004 0.00155 -0.00158
Pt10 -0.00057 0.00155 0.00099
Pt11 0.00033 0.00023 0.00075
Pt12 -0.00339 0.00218 -0.00186
Pt13 0.00070 0.00137 -0.00004
Pt14 -0.01572 0.00329 -0.00171
Pt15 0.00007 0.00275 -0.00051
Pt16 -0.00368 0.00365 -0.00072
Pt17 -0.00184 -0.00530 0.00240
Pt18 -0.00033 -0.00058 -0.00158
Pt19 -0.00143 0.00060 0.00153
Pt20 -0.02069 0.00239 -0.00379
Pt21 -0.01428 -0.00103 -0.00183
Pt22 -0.00035 -0.00013 -0.00083
Pt23 0.00027 -0.00302 -0.00057
Pt24 0.00209 0.00046 0.00141
Tc1 -0.02415 0.00771 0.00486
Tc2 -0.00159 -0.00074 0.00845
Tc3 -0.00075 -0.00379 0.00101
Tc4 -0.00057 0.00281 -0.00034
Tc5 0.17273 -0.02377 -0.00072
Tc6 0.00207 0.00633 -0.00177
Tc7 -0.02346 0.00256 0.00769
Tc8 0.02073 -0.00309 -0.00170
Gd1 0.00021 0.00131 -0.00245
Gd2 0.00004 0.00025 -0.00009

Tc5 moved by 0.01459 -0.00350 0.00000; energy -362775.724001
Pt1 0.00061 -0.00238 -0.00104
Pt2 0.02015 -0.00006 0.03585
Pt3 0.00056 -0.00519 -0.00522
Pt4 0.00186 -0.00342 0.00006
Pt5 0.04875 -0.00014 -0.02876
Pt6 0.01726 -0.00282 0.00085
Pt7 -0.00167 -0.00266 -0.00143
Pt8 0.00515 -0.00369 0.00330
Pt9 0.00027 0.00098 0.00262
Pt10 -0.00088 0.00178 -0.00018
Pt11 0.00081 0.00140 -0.00108
Pt12 0.00350 0.00150 0.00174
Pt13 0.00106 0.00114 -0.00098
Pt14 0.01642 0.00150 0.00232
Pt15 -0.00005 0.00263 0.00051
Pt16 0.00316 0.00418 0.00012
Pt17 0.00265 -0.00541 -0.00148
Pt18 -0.00031 -0.00050 0.00209
Pt19 0.00096 0.00054 -0.00067
Pt20 0.01818 -0.00681 0.00340
Pt21 0.01345 0.00044 0.00389
Pt22 0.00072 -0.00025 0.00076
Pt23 -0.00020 -0.00401 -0.00026
Pt24 -0.00185 0.00081 0.00005
Tc1 0.02981 -0.00223 -0.00353
Tc2 0.00052 -0.01264 -0.00874
Tc3 0.00009 -0.00003 0.00009
Tc4 0.00069 0.00140 -0.00064
Tc5 -0.18051 0.02435 0.00118
Tc6 -0.00285 0.00681 0.00267
Tc7 0.02233 -0.00217 -0.00913
Tc8 -0.01961 0.00392 0.00030
Gd1 -0.00151 0.00108 0.00138
Gd2 0.00046 -0.00002 -0.00005

Tc5 moved by 0.00002 0.00000 -0.01500; energy -362775.724013
Pt1 0.00157 -0.00258 0.00218
Pt2 -0.02304 0.00054 -0.05524
Pt3 0.01127 0.00160 -0.03249
Pt4 0.00020 -0.00330 -0.00138
Pt5 0.03377 0.00056 -0.01048
Pt6 -0.00788 -0.00048 -0.00131
Pt7 0.00095 -0.00374 -0.00893
Pt8 -0.00783 -0.00254 -0.00753
Pt9 -0.00132 0.00132 0.00002
Pt10 -0.00078 0.00145 0.00041
Pt11 0.00298 0.00095 -0.00443
Pt12 -0.00238 0.00189 -0.00165
Pt13 0.00050 0.00132 -0.00096
Pt14 0.00252 0.00231 -0.00765
Pt15 -0.00093 0.00248 0.00077
Pt16 -0.00290 0.00397 -0.01067
Pt17 0.00562 -0.00535 -0.00013
Pt18 -0.00374 -0.00029 -0.00149
Pt19 0.00004 0.00076 -0.00077
Pt20 -0.01443 -0.00287 0.00116
Pt21 0.00181 -0.00050 0.00295
Pt22 -0.00049 -0.00035 -0.00027
Pt23 0.00017 -0.00324 -0.00048
Pt24 0.00290 0.00078 0.00141
Tc1 -0.01044 0.00387 -0.00840
Tc2 0.00954 -0.00694 -0.02712
Tc3 -0.00439 -0.00193 0.01176
Tc4 0.00165 0.00218 -0.00392
Tc5 -0.00547 -0.00004 0.18010
Tc6 -0.00288 0.00644 0.00199
Tc7 0.01716 0.00043 -0.00305
Tc8 -0.00318 0.00009 -0.00759
Gd1 -0.00016 0.00126 -0.00679
Gd2 -0.00041 -0.00004 -0.00001

Tc5 moved by -0.00002 0.00000 0.01500; energy -362775.723970
Pt1 -0.00199 -0.00211 -0.00308
Pt2 0.02827 0.00006 0.05887
Pt3 -0.01045 0.00184 0.03083
Pt4 0.00179 -0.00353 0.00110
Pt5 -0.03298 0.00056 0.01082
Pt6 0.00746 -0.00029 0.00050
Pt7 -0.00202 -0.00374 0.00831
Pt8 0.00820 -0.00262 0.00659
Pt9 0.00164 0.00119 0.00105
Pt10 -0.00065 0.00190 0.00038
Pt11 -0.00180 0.00068 0.00407
Pt12 0.00228 0.00176 0.00159
Pt13 0.00120 0.00120 0.00000
Pt14 -0.00195 0.00252 0.00818
Pt15 0.00098 0.00287 -0.00080
Pt16 0.00251 0.00388 0.01032
Pt17 -0.00507 -0.00535 0.00115
Pt18 0.00323 -0.00077 0.00220
Pt19 -0.00044 0.00037 0.00155
Pt20 0.01408 -0.00270 -0.00106
Pt21 -0.00277 -0.00004 -0.00067
Pt22 0.00086 -0.00004 0.00012
Pt23 -0.00006 -0.00377 -0.00042
Pt24 -0.00263 0.00050 0.00006
Tc1 0.01311 0.00331 0.00964
Tc2 -0.01072 -0.00652 0.02708
Tc3 0.00367 -0.00189 -0.01052
Tc4 -0.00160 0.00200 0.00282
Tc5 -0.00297 0.00029 -0.18378
Tc6 0.00216 0.00673 -0.00093
Tc7 -0.01735 -0.00036 0.00093
Tc8 0.00425 0.00067 0.00784
Gd1 -0.00120 0.00113 0.00542
Gd2 0.00094 0.00026 -0.00018

Tc6 moved by -0.01459 0.00350 0.00000; energy -362775.724045
Pt1 -0.02937 0.00049 -0.00683
Pt2 -0.00136 -0.00031 0.00019
Pt3 -0.00067 0.00154 0.00083
Pt4 0.00097 -0.00268 0.00250
Pt5 -0.00035 0.00034 0.00003
Pt6 0.00157 -0.00060 -0.00184
Pt7 0.00023 -0.00375 0.00056
Pt8 -0.00038 -0.00275 0.00071
Pt9 -0.01351 0.00164 0.00338
Pt10 -0.00070 0.00166 0.00133
Pt11 0.00037 0.00103 -0.00031
Pt12 0.00004 0.00180 0.00021
Pt13 -0.00067 0.00192 0.00301
Pt14 -0.00147 0.00252 0.00214
Pt15 -0.00807 0.00230 0.00023
Pt16 -0.00536 0.01522 0.02155
Pt17 -0.00511 -0.00423 -0.00483
Pt18 -0.01130 0.00122 0.01243
Pt19 -0.00584 0.00082 -0.00646
Pt20 -0.00053 -0.00282 0.00090
Pt21 0.00108 -0.00028 0.00100
Pt22 -0.00876 -0.00128 -0.00722
Pt23 -0.00167 0.00844 0.00530
Pt24 -0.00102 0.00054 0.00112
Tc1 0.00175 0.00477 0.00054
Tc2 -0.01018 -0.00574 -0.02779
Tc3 -0.01961 0.00463 -0.00940
Tc4 -0.05152 0.00553 0.03078
Tc5 0.00042 -0.00001 -0.00184
Tc6 0.18087 -0.03449 -0.01038
Tc7 -0.00693 0.00069 -0.00586
Tc8 -0.00129 0.00028 -0.00080
Gd1 -0.00018 0.00142 -0.00142
Gd2 -0.00146 0.00012 -0.00377

Tc6 moved by 0.01459 -0.00350 0.00000; energy -362775.723922
Pt1 0.02874 -0.00523 0.00583
Pt2 0.00373 0.00095 -0.00020
Pt3 0.00090 0.00191 -0.00118
Pt4 0.00095 -0.00406 -0.00266
Pt5 0.00076 0.00077 -0.00002
Pt6 -0.00187 -0.00017 0.00104
Pt7 -0.00117 -0.00373 -0.00097
Pt8 0.00106 -0.00239 -0.00051
Pt9 0.01352 0.00095 -0.00226
Pt10 -0.00077 0.00170 -0.00061
Pt11 0.00064 0.00060 -0.00007
Pt12 0.00004 0.00183 -0.00007
Pt13 0.00251 0.00057 -0.00404
Pt14 0.00200 0.00230 -0.00178
Pt15 0.00823 0.00302 -0.00023
Pt16 0.00438 -0.00760 -0.02201
Pt17 0.00561 -0.00645 0.00588
Pt18 0.01157 -0.00232 -0.01247
Pt19 0.00537 0.00027 0.00754
Pt20 -0.00096 -0.00277 -0.00125
Pt21 -0.00217 -0.00025 0.00122
Pt22 0.01015 0.00057 0.00745
Pt23 0.00199 -0.01480 -0.00629
Pt24 0.00131 0.00074 0.00039
Tc1 0.00050 0.00233 -0.00042
Tc2 0.00882 -0.00783 0.02523
Tc3 0.01525 -0.00654 0.00938
Tc4 0.04809 -0.00144 -0.02911
Tc5 -0.00455 0.00027 0.00298
Tc6 -0.17555 0.04581 0.01111
Tc7 0.00806 -0.00068 0.00394
Tc8 0.00193 0.00059 0.00007
Gd1 -0.00116 0.00097 0.00039
Gd2 0.00210 0.00011 0.00373

Tc6 moved by 0.00002 0.00000 -0.01500; energy -362775.723940
Pt1 -0.01089 -0.00257 -0.00496
Pt2 0.00464 0.00021 -0.00646
Pt3 0.00050 0.00158 -0.00022
Pt4 0.00905 -0.00347 -0.00711
Pt5 -0.00006 0.00060 -0.00054
Pt6 -0.00089 -0.00022 0.00007
Pt7 0.00069 -0.00387 0.00001
Pt8 0.00039 -0.00256 -0.00083
Pt9 0.00442 0.00164 -0.00427
Pt10 0.00217 0.00156 -0.00405
Pt11 0.00060 0.00091 0.00156
Pt12 0.00042 0.00183 -0.00050
Pt13 -0.00065 0.00124 -0.00583
Pt14 0.00273 0.00255 -0.00453
Pt15 0.00463 0.00252 -0.00357
Pt16 0.01935 0.00392 -0.04447
Pt17 0.00125 -0.00532 -0.00373
Pt18 -0.00413 -0.00059 0.00214
Pt19 -0.00292 0.00065 -0.00258
Pt20 0.00056 -0.00272 0.00023
Pt21 0.00115 -0.00033 0.00372
Pt22 -0.00103 -0.00043 0.00322
Pt23 -0.00440 -0.00355 -0.05346
Pt24 0.00016 0.00067 0.00047
Tc1 -0.00164 0.00347 -0.00107
Tc2 -0.02584 -0.00693 -0.00758
Tc3 -0.00185 -0.00183 -0.00143
Tc4 0.02467 0.00247 -0.00871
Tc5 -0.00436 0.00009 0.00215
Tc6 -0.01013 0.00648 0.19777
Tc7 -0.00310 0.00012 -0.01914
Tc8 -0.00261 0.00052 -0.02066
Gd1 -0.00078 0.00121 -0.00056
Gd2 -0.00211 0.00014 -0.00508

Tc6 moved by -0.00002 0.00000 0.01500; energy -362775.723849
Pt1 0.01056 -0.00214 0.00430
Pt2 -0.00216 0.00041 0.00632
Pt3 -0.00033 0.00185 -0.00004
Pt4 -0.00726 -0.00336 0.00703
Pt5 0.00048 0.00049 0.00062
Pt6 0.00062 -0.00055 -0.00102
Pt7 -0.00167 -0.00360 -0.00046
Pt8 0.00030 -0.00260 0.00096
Pt9 -0.00379 0.00093 0.00531
Pt10 -0.00370 0.00179 0.00497
Pt11 0.00044 0.00073 -0.00196
Pt12 -0.00031 0.00180 0.00061
Pt13 0.00252 0.00123 0.00512
Pt14 -0.00210 0.00228 0.00482
Pt15 -0.00442 0.00283 0.00355
Pt16 -0.01945 0.00393 0.04148
Pt17 -0.00046 -0.00537 0.00483
Pt18 0.00364 -0.00047 -0.00130
Pt19 0.00304 0.00050 0.00374
Pt20 -0.00190 -0.00285 -0.00050
Pt21 -0.00236 -0.00020 -0.00148
Pt22 0.00092 0.00003 -0.00332
Pt23 0.00421 -0.00340 0.05416
Pt24 0.00005 0.00060 0.00103
Tc1 0.00388 0.00372 0.00139
Tc2 0.02351 -0.00651 0.00439
Tc3 -0.00037 -0.00201 0.00193
Tc4 -0.02600 0.00170 0.00834
Tc5 0.00023 0.00024 -0.00078
Tc6 0.01260 0.00663 -0.19449
Tc7 0.00412 -0.00009 0.01720
Tc8 0.00297 0.00018 0.01856
Gd1 -0.00059 0.00119 -0.00044
Gd2 0.00277 0.00009 0.00511

Tc7 moved by -0.01459 0.00350 0.00000; energy -362775.724086
Pt1 0.00252 -0.00317 -0.00002
Pt2 -0.02636 0.00310 -0.00386
Pt3 0.00034 0.00263 0.00281
Pt4 0.00068 -0.00316 0.00049
Pt5 -0.01022 0.00016 0.00255
Pt6 -0.01217 -0.00121 -0.00277
Pt7 -0.00127 -0.00387 -0.00015
Pt8 -0.00119 -0.00258 0.00328
Pt9 -0.00064 0.00153 0.00261
Pt10 -0.00135 0.00167 0.00054
Pt11 0.00003 0.00100 0.00088
Pt12 -0.00021 0.00210 0.00117
Pt13 0.00088 0.00117 -0.00137
Pt14 -0.00915 0.00429 0.00416
Pt15 -0.00062 0.00304 -0.00007
Pt16 -0.00401 0.00496 -0.00656
Pt17 -0.00499 0.00422 0.01807
Pt18 -0.00078 -0.00011 0.00216
Pt19 0.00084 0.00058 0.00076
Pt20 -0.00060 0.00975 0.00485
Pt21 -0.00345 0.00149 -0.00387
Pt22 0.00114 -0.00033 -0.00087
Pt23 0.00135 -0.00363 -0.00118
Pt24 0.00088 0.00065 0.00140
Tc1 -0.02102 0.00554 -0.00551
Tc2 -0.00149 -0.00628 -0.02057
Tc3 -0.00199 -0.00168 -0.00069
Tc4 -0.00024 0.00150 -0.00067
Tc5 -0.02347 0.00243 0.01637
Tc6 -0.00801 0.00754 -0.00320
Tc7 0.15131 -0.03891 -0.00867
Tc8 -0.02722 0.00427 0.00047
Gd1 0.00023 0.00135 -0.00180
Gd2 0.00028 -0.00006 -0.00073

Tc7 moved by 0.01459 -0.00350 0.00000; energy -362775.724235
Pt1 -0.00288 -0.00152 -0.00098
Pt2 0.02897 -0.00244 0.00366
Pt3 -0.00003 0.00077 -0.00298
Pt4 0.00123 -0.00366 -0.00074
Pt5 0.01044 0.00093 -0.00264
Pt6 0.01085 0.00080 0.00176
Pt7 0.00024 -0.00362 -0.00036
Pt8 0.00184 -0.00258 -0.00301
Pt9 0.00096 0.00103 -0.00156
Pt10 0.00000 0.00166 0.00022
Pt11 0.00090 0.00065 -0.00123
Pt12 0.00028 0.00157 -0.00104
Pt13 0.00091 0.00133 0.00040
Pt14 0.00901 0.00057 -0.00320
Pt15 0.00064 0.00233 0.00002
Pt16 0.00361 0.00288 0.00575
Pt17 0.00605 -0.01489 -0.01745
Pt18 -0.00004 -0.00096 -0.00165
Pt19 -0.00126 0.00055 0.00011
Pt20 -0.00091 -0.01589 -0.00462
Pt21 0.00226 -0.00195 0.00589
Pt22 -0.00069 -0.00004 0.00075
Pt23 -0.00120 -0.00335 0.00041
Pt24 -0.00064 0.00062 0.00007
Tc1 0.02346 0.00154 0.00573
Tc2 0.00100 -0.00706 0.02144
Tc3 0.00138 -0.00222 0.00183
Tc4 0.00034 0.00266 -0.00018
Tc5 0.02236 -0.00199 -0.01694
Tc6 0.00685 0.00563 0.00388
Tc7 -0.15688 0.04094 0.00599
Tc8 0.03226 -0.00565 -0.00058
Gd1 -0.00152 0.00104 0.00070
Gd2 0.00026 0.00029 0.00054

Tc7 moved by 0.00002 0.00000 -0.01500; energy -362775.724038
Pt1 0.00359 -0.00222 -0.00593
Pt2 -0.00475 0.00018 -0.00285
Pt3 0.00802 0.00186 -0.00575
Pt4 0.00120 -0.00302 -0.00018
Pt5 0.00347 0.00051 -0.00626
Pt6 0.00005 -0.00046 -0.00029
Pt7 -0.00132 -0.00386 -0.00127
Pt8 0.00391 -0.00256 -0.00521
Pt9 0.00000 0.00103 -0.00289
Pt10 -0.00179 0.00173 0.00057
Pt11 -0.00253 0.00079 0.00117
Pt12 0.00099 0.00181 -0.00494
Pt13 0.00025 0.00117 -0.00127
Pt14 -0.00723 0.00252 0.00239
Pt15 -0.00083 0.00274 -0.00115
Pt16 -0.00268 0.00409 -0.00608
Pt17 0.01088 -0.00522 -0.04070
Pt18 0.00215 -0.00059 -0.00337
Pt19 -0.00006 0.00042 0.00298
Pt20 0.00626 -0.00284 -0.05643
Pt21 0.00101 -0.00014 -0.00438
Pt22 0.00084 -0.00007 -0.00087
Pt23 0.00114 -0.00334 0.00004
Pt24 0.00062 0.00060 0.00210
Tc1 0.00238 0.00358 0.00102
Tc2 -0.01684 -0.00671 -0.01576
Tc3 -0.00328 -0.00168 -0.00683
Tc4 0.00056 0.00165 0.00088
Tc5 0.00697 0.00039 -0.00110
Tc6 -0.00552 0.00623 -0.01751
Tc7 -0.00886 -0.00001 0.18885
Tc8 0.00281 0.00001 -0.00741
Gd1 -0.00130 0.00128 -0.00129
Gd2 -0.00010 0.00016 -0.00030

Tc7 moved by -0.00002 0.00000 0.01500; energy -362775.723788
Pt1 -0.00421 -0.00248 0.00499
Pt2 0.00698 0.00044 0.00237
Pt3 -0.00758 0.00159 0.00529
Pt4 0.00066 -0.00380 -0.00015
Pt5 -0.00319 0.00056 0.00610
Pt6 -0.00002 -0.00034 -0.00050
Pt7 0.00036 -0.00363 0.00079
Pt8 -0.00334 -0.00258 0.00548
Pt9 0.00034 0.00149 0.00384
Pt10 0.00035 0.00161 0.00031
Pt11 0.00340 0.00085 -0.00157
Pt12 -0.00080 0.00185 0.00480
Pt13 0.00153 0.00134 0.00024
Pt14 0.00767 0.00231 -0.00185
Pt15 0.00090 0.00261 0.00115
Pt16 0.00179 0.00377 0.00563
Pt17 -0.01116 -0.00545 0.04406
Pt18 -0.00282 -0.00048 0.00391
Pt19 -0.00040 0.00072 -0.00209
Pt20 -0.00762 -0.00274 0.05505
Pt21 -0.00261 -0.00040 0.00591
Pt22 -0.00050 -0.00032 0.00079
Pt23 -0.00097 -0.00367 -0.00103
Pt24 -0.00036 0.00067 -0.00066
Tc1 -0.00016 0.00363 -0.00071
Tc2 0.01766 -0.00673 0.01667
Tc3 0.00279 -0.00215 0.00859
Tc4 -0.00027 0.00252 -0.00191
Tc5 -0.01048 -0.00005 0.00291
Tc6 0.00471 0.00694 0.01886
Tc7 0.00670 0.00003 -0.19423
Tc8 0.00010 0.00071 0.00669
Gd1 -0.00005 0.00112 0.00015
Gd2 0.00062 0.00007 0.00013

Tc8 moved by -0.01459 0.00350 0.00000; energy -362775.723984
Pt1 -0.00461 -0.00191 0.00479
Pt2 -0.01876 0.00332 -0.00691
Pt3 -0.00163 0.00374 0.00051
Pt4 0.00075 -0.00314 0.00260
Pt5 -0.00374 0.00141 0.00139
Pt6 -0.01877 0.00261 -0.00391
Pt7 0.00033 -0.00341 0.00056
Pt8 -0.00109 -0.00240 0.00049
Pt9 -0.00159 0.00126 0.00026
Pt10 0.00046 0.00151 -0.00230
Pt11 0.00051 0.00081 0.00042
Pt12 -0.00197 0.00155 -0.00293
Pt13 0.00023 0.00122 0.00089
Pt14 -0.01042 0.00133 -0.00079
Pt15 -0.00043 0.00229 -0.00133
Pt16 -0.00657 0.00517 -0.00976
Pt17 -0.05756 -0.00509 0.03236
Pt18 -0.00523 -0.00051 0.00091
Pt19 -0.00018 0.00062 0.00090
Pt20 -0.02068 -0.00174 -0.03477
Pt21 -0.01166 0.00014 -0.00103
Pt22 0.00117 -0.00001 -0.00025
Pt23 -0.00025 -0.00425 -0.00175
Pt24 -0.00123 0.00081 0.00078
Tc1 -0.02185 0.00556 0.01560
Tc2 0.00102 -0.01019 0.00535
Tc3 0.00682 0.00454 0.01061
Tc4 0.00137 0.00073 -0.00468
Tc5 0.01795 -0.00325 -0.00225
Tc6 -0.00198 0.00667 -0.00216
Tc7 -0.03140 0.00616 0.00004
Tc8 0.19092 -0.01695 -0.00327
Gd1 -0.00101 0.00119 0.00006
Gd2 0.00109 0.00019 -0.00042

Tc8 moved by 0.01459 -0.00350 0.00000; energy -362775.723937
Pt1 0.00396 -0.00273 -0.00577
Pt2 0.02222 -0.00391 0.00732
Pt3 0.00186 -0.00031 -0.00105
Pt4 0.00121 -0.00366 -0.00289
Pt5 0.00412 -0.00030 -0.00142
Pt6 0.01885 -0.00352 0.00306
Pt7 -0.00135 -0.00405 -0.00106
Pt8 0.00183 -0.00276 -0.00014
Pt9 0.00190 0.00126 0.00090
Pt10 -0.00189 0.00183 0.00314
Pt11 0.00047 0.00082 -0.00066
Pt12 0.00222 0.00212 0.00306
Pt13 0.00154 0.00128 -0.00188
Pt14 0.01077 0.00349 0.00150
Pt15 0.00052 0.00306 0.00130
Pt16 0.00577 0.00253 0.00900
Pt17 0.05502 -0.00567 -0.02926
Pt18 0.00469 -0.00057 -0.00027
Pt19 -0.00026 0.00051 -0.00010
Pt20 0.01902 -0.00379 0.03369
Pt21 0.01026 -0.00065 0.00330
Pt22 -0.00087 -0.00041 0.00012
Pt23 0.00043 -0.00273 0.00081
Pt24 0.00142 0.00045 0.00067
Tc1 0.02559 0.00112 -0.01623
Tc2 -0.00229 -0.00300 -0.00705
Tc3 -0.00761 -0.00848 -0.00909
Tc4 -0.00121 0.00346 0.00337
Tc5 -0.02240 0.00357 0.00480
Tc6 0.00115 0.00660 0.00338
Tc7 0.02809 -0.00390 -0.00263
Tc8 -0.18415 0.01711 0.00103
Gd1 -0.00031 0.00120 -0.00123
Gd2 -0.00057 0.00004 0.00028

Tc8 moved by 0.00002 0.00000 -0.01500; energy -362775.724065
Pt1 0.00350 -0.00199 -0.00653
Pt2 -0.00660 0.00030 -0.00273
Pt3 0.00300 0.00181 -0.01240
Pt4 0.00458 -0.00378 -0.00178
Pt5 0.00206 0.00044 -0.00310
Pt6 -0.00524 -0.00048 0.00027
Pt7 -0.00034 -0.00392 -0.00096
Pt8 -0.00046 -0.00249 -0.00641
Pt9 0.00122 0.00123 0.00181
Pt10 -0.00001 0.00173 0.00147
Pt11 0.00109 0.00070 0.00160
Pt12 -0.00099 0.00188 0.00050
Pt13 0.00215 0.00138 0.00189
Pt14 0.00074 0.00250 0.00102
Pt15 -0.00254 0.00275 -0.00328
Pt16 -0.00988 0.00390 -0.01587
Pt17 0.02881 -0.00542 -0.01521
Pt18 0.00151 -0.00081 -0.00183
Pt19 -0.00069 0.00043 0.00059
Pt20 -0.02928 -0.00261 -0.05677
Pt21 0.00193 -0.00005 -0.00795
Pt22 0.00011 -0.00002 0.00026
Pt23 -0.00308 -0.00367 0.00156
Pt24 -0.00180 0.00060 -0.00086
Tc1 0.01548 0.00334 0.00340
Tc2 -0.00873 -0.00653 0.01994
Tc3 0.00972 -0.00247 -0.03912
Tc4 -0.00251 0.00288 0.01188
Tc5 -0.00336 0.00036 -0.00770
Tc6 -0.00083 0.00663 -0.01861
Tc7 0.00093 0.00011 -0.00887
Tc8 -0.00011 0.00006 0.16598
Gd1 0.00045 0.00116 -0.00115
Gd2 -0.00086 0.00006 -0.00105

Tc8 moved by -0.00002 0.00000 0.01500; energy -362775.724196
Pt1 -0.00428 -0.00269 0.00569
Pt2 0.00776 0.00034 0.00222
Pt3 -0.00256 0.00161 0.01176
Pt4 -0.00259 -0.00302 0.00154
Pt5 -0.00140 0.00066 0.00302
Pt6 0.00514 -0.00028 -0.00114
Pt7 -0.00081 -0.00355 0.00052
Pt8 0.00104 -0.00266 0.00639
Pt9 -0.00095 0.00131 -0.00076
Pt10 -0.00146 0.00161 -0.00074
Pt11 -0.00009 0.00093 -0.00187
Pt12 0.00109 0.00174 -0.00047
Pt13 -0.00036 0.00114 -0.00290
Pt14 -0.00039 0.00233 -0.00048
Pt15 0.00255 0.00259 0.00332
Pt16 0.01042 0.00394 0.01705
Pt17 -0.02884 -0.00527 0.01613
Pt18 -0.00197 -0.00025 0.00259
Pt19 0.00022 0.00072 0.00025
Pt20 0.02502 -0.00298 0.05294
Pt21 -0.00340 -0.00048 0.01011
Pt22 0.00027 -0.00037 -0.00043
Pt23 0.00329 -0.00332 -0.00246
Pt24 0.00207 0.00066 0.00237
Tc1 -0.01242 0.00387 -0.00334
Tc2 0.00725 -0.00694 -0.01998
Tc3 -0.01021 -0.00137 0.04078
Tc4 0.00263 0.00130 -0.01313
Tc5 -0.00137 -0.00011 0.00775
Tc6 0.00003 0.00652 0.02061
Tc7 -0.00027 -0.00003 0.00527
Tc8 0.00492 0.00066 -0.16356
Gd1 -0.00181 0.00124 0.00008
Gd2 0.00148 0.00017 0.00087

Gd1 moved by -0.01459 0.00350 0.00000; energy -362775.723878
Pt1 -0.00116 -0.00229 -0.00046
Pt2 0.00104 0.00020 -0.00047
Pt3 -0.00289 0.00146 -0.01811
Pt4 -0.00291 -0.00347 -0.01255
Pt5 -0.00696 0.00087 -0.00145
Pt6 -0.00014 -0.00034 -0.00116
Pt7 -0.03751 0.00465 -0.02030
Pt8 0.00375 0.00384 0.01153
Pt9 -0.00035 0.00117 -0.00214
Pt10 0.00316 0.00870 0.00981
Pt11 -0.01074 0.00229 0.00150
Pt12 -0.02719 0.00162 0.01838
Pt13 -0.02990 0.00055 0.02930
Pt14 0.00032 0.00247 0.00033
Pt15 -0.00466 0.00299 -0.00147
Pt16 -0.00064 0.00391 -0.00020
Pt17 0.00026 -0.00548 0.00002
Pt18 -0.00036 -0.00054 -0.00019
Pt19 -0.00204 0.00078 0.00273
Pt20 -0.00091 -0.00185 0.00216
Pt21 -0.00114 -0.00001 0.00318
Pt22 -0.00012 -0.00030 -0.00008
Pt23 0.00149 -0.00287 0.00038
Pt24 -0.05298 0.01447 -0.01600
Tc1 -0.00101 0.00362 -0.00309
Tc2 -0.00021 -0.00697 -0.00065
Tc3 -0.00003 -0.00183 0.00150
Tc4 0.00039 0.00185 -0.00031
Tc5 -0.00123 0.00010 0.00108
Tc6 0.00010 0.00686 0.00037
Tc7 0.00142 0.00017 -0.00183
Tc8 -0.00003 0.00053 0.00060
Gd1 0.19563 -0.03711 -0.00051
Gd2 -0.02245 -0.00004 -0.00191

Gd1 moved by 0.01459 -0.00350 0.00000; energy -362775.723831
Pt1 0.00065 -0.00242 -0.00047
Pt2 0.00145 0.00041 0.00036
Pt3 0.00286 0.00203 0.01832
Pt4 0.00485 -0.00339 0.01183
Pt5 0.00743 0.00021 0.00157
Pt6 -0.00011 -0.00043 0.00044
Pt7 0.03795 -0.01297 0.02065
Pt8 -0.00291 -0.00883 -0.01125
Pt9 0.00066 0.00136 0.00319
Pt10 -0.00473 -0.00549 -0.00915
Pt11 0.01169 -0.00065 -0.00181
Pt12 0.02622 0.00195 -0.01734
Pt13 0.03278 0.00209 -0.03154
Pt14 0.00009 0.00237 0.00017
Pt15 0.00467 0.00237 0.00145
Pt16 0.00009 0.00395 -0.00030
Pt17 0.00044 -0.00522 0.00089
Pt18 -0.00019 -0.00054 0.00076
Pt19 0.00162 0.00039 -0.00194
Pt20 -0.00062 -0.00372 -0.00253
Pt21 0.00001 -0.00054 -0.00091
Pt22 0.00055 -0.00008 -0.00007
Pt23 -0.00145 -0.00414 -0.00120
Pt24 0.05142 -0.01210 0.01676
Tc1 0.00327 0.00355 0.00333
Tc2 -0.00085 -0.00650 0.00011
Tc3 -0.00067 -0.00198 -0.00052
Tc4 -0.00024 0.00233 -0.00053
Tc5 -0.00288 0.00019 0.00010
Tc6 -0.00091 0.00629 0.00056
Tc7 -0.00032 -0.00011 -0.00058
Tc8 0.00060 0.00021 -0.00162
Gd1 -0.19632 0.03915 -0.00035
Gd2 0.02290 0.00024 0.00162

Gd1 moved by 0.00002 0.00000 -0.01500; energy -362775.724007
Pt1 0.00067 -0.00238 0.00064
Pt2 0.00155 0.00032 0.00018
Pt3 -0.01607 0.00177 -0.02423
Pt4 -0.01598 -0.00341 -0.02002
Pt5 0.00071 0.00060 -0.00286
Pt6 -0.00023 -0.00036 -0.00023
Pt7 -0.01900 -0.00380 0.00087
Pt8 0.00936 -0.00258 -0.03351
Pt9 -0.00223 0.00122 -0.00256
Pt10 0.00796 0.00178 -0.03396
Pt11 -0.00131 0.00085 -0.00094
Pt12 0.02000 0.00176 -0.00874
Pt13 0.02989 0.00119 -0.01821
Pt14 0.00026 0.00247 0.00055
Pt15 0.00072 0.00266 -0.00211
Pt16 -0.00008 0.00391 0.00047
Pt17 0.00038 -0.00534 0.00028
Pt18 -0.00108 -0.00055 -0.00032
Pt19 0.00283 0.00058 -0.00342
Pt20 0.00386 -0.00275 -0.00669
Pt21 0.00262 -0.00033 -0.00225
Pt22 0.00107 -0.00010 0.00025
Pt23 0.00528 -0.00360 -0.00818
Pt24 -0.01815 0.00058 0.00589
Tc1 -0.00183 0.00365 -0.00616
Tc2 -0.00121 -0.00673 0.00062
Tc3 -0.00044 -0.00196 0.00116
Tc4 -0.00246 0.00210 -0.01007
Tc5 -0.00403 0.00004 -0.00540
Tc6 -0.00133 0.00661 0.00039
Tc7 -0.00076 -0.00004 -0.00192
Tc8 0.00100 0.00046 -0.00113
Gd1 -0.00130 0.00120 0.17872
Gd2 -0.00068 0.00015 0.00288

Gd1 moved by -0.00002 0.00000 0.01500; energy -362775.724006
Pt1 -0.00117 -0.00233 -0.00158
Pt2 0.00093 0.00028 -0.00031
Pt3 0.01709 0.00167 0.02500
Pt4 0.01711 -0.00343 0.01863
Pt5 -0.00019 0.00050 0.00291
Pt6 -0.00004 -0.00041 -0.00052
Pt7 0.01819 -0.00369 -0.00155
Pt8 -0.00911 -0.00258 0.03494
Pt9 0.00254 0.00130 0.00359
Pt10 -0.00901 0.00156 0.03339
Pt11 0.00230 0.00078 0.00065
Pt12 -0.02056 0.00188 0.00897
Pt13 -0.02731 0.00133 0.01705
Pt14 0.00015 0.00236 -0.00006
Pt15 -0.00072 0.00269 0.00204
Pt16 -0.00047 0.00396 -0.00094
Pt17 0.00031 -0.00536 0.00060
Pt18 0.00053 -0.00053 0.00088
Pt19 -0.00320 0.00057 0.00415
Pt20 -0.00551 -0.00284 0.00646
Pt21 -0.00381 -0.00021 0.00454
Pt22 -0.00066 -0.00028 -0.00039
Pt23 -0.00514 -0.00341 0.00723
Pt24 0.01852 0.00069 -0.00424
Tc1 0.00409 0.00352 0.00652
Tc2 0.00013 -0.00676 -0.00114
Tc3 -0.00025 -0.00185 -0.00016
Tc4 0.00254 0.00207 0.00904
Tc5 -0.00004 0.00024 0.00681
Tc6 0.00053 0.00654 0.00052
Tc7 0.00185 0.00011 -0.00048
Tc8 -0.00038 0.00029 0.00009
Gd1 -0.00052 0.00120 -0.17971
Gd2 0.00131 0.00008 -0.00294

Gd2 moved by -0.01459 0.00350 0.00000; energy -362775.723850
Pt1 0.00018 -0.00218 0.00008
Pt2 0.00109 0.00023 0.00002
Pt3 -0.00210 0.00174 0.00267
Pt4 -0.02456 -0.00356 0.01587
Pt5 0.00164 0.00114 0.00153
Pt6 0.00019 -0.00040 -0.00019
Pt7 -0.02991 -0.00473 0.02963
Pt8 -0.00337 -0.00228 -0.00155
Pt9 0.00164 0.00219 0.00344
Pt10 -0.01114 0.00309 0.00242
Pt11 0.00525 0.00859 0.01006
Pt12 -0.00436 0.00194 -0.01159
Pt13 -0.04097 0.01046 -0.02148
Pt14 -0.00012 0.00240 0.00024
Pt15 0.00469 0.00809 0.01035
Pt16 0.00021 0.00386 0.00014
Pt17 0.00049 -0.00517 0.00076
Pt18 -0.00056 -0.00053 0.00051
Pt19 -0.00454 0.00051 -0.02009
Pt20 -0.00223 -0.00278 -0.00165
Pt21 -0.00080 0.00002 0.00142
Pt22 -0.00080 0.00016 0.00027
Pt23 -0.00710 -0.00339 -0.00241
Pt24 -0.05159 0.01309 -0.01554
Tc1 0.00166 0.00371 0.00033
Tc2 -0.00126 -0.00660 0.00108
Tc3 -0.00065 -0.00190 -0.00122
Tc4 -0.00025 0.00260 0.00316
Tc5 -0.00225 0.00035 -0.00004
Tc6 -0.00223 0.00647 -0.00190
Tc7 0.00057 -0.00015 -0.00155
Tc8 0.00106 0.00019 -0.00164
Gd1 -0.02328 0.00112 -0.00145
Gd2 0.19542 -0.03831 -0.00167

Gd2 moved by 0.01459 -0.00350 0.00000; energy -362775.723865
Pt1 -0.00072 -0.00253 -0.00100
Pt2 0.00137 0.00038 -0.00012
Pt3 0.00215 0.00168 -0.00290
Pt4 0.02748 -0.00318 -0.01713
Pt5 -0.00119 -0.00004 -0.00160
Pt6 -0.00044 -0.00038 -0.00053
Pt7 0.02788 -0.00289 -0.02880
Pt8 0.00411 -0.00288 0.00168
Pt9 -0.00132 0.00032 -0.00232
Pt10 0.00982 0.00025 -0.00162
Pt11 -0.00407 -0.00682 -0.01028
Pt12 0.00448 0.00172 0.01201
Pt13 0.04126 -0.00711 0.01978
Pt14 0.00054 0.00244 0.00026
Pt15 -0.00473 -0.00291 -0.01053
Pt16 -0.00077 0.00401 -0.00063
Pt17 0.00021 -0.00553 0.00015
Pt18 0.00000 -0.00054 0.00003
Pt19 0.00417 0.00060 0.02043
Pt20 0.00065 -0.00280 0.00132
Pt21 -0.00026 -0.00057 0.00081
Pt22 0.00122 -0.00054 -0.00042
Pt23 0.00718 -0.00362 0.00142
Pt24 0.05355 -0.01290 0.01773
Tc1 0.00060 0.00347 -0.00005
Tc2 0.00018 -0.00688 -0.00162
Tc3 0.00000 -0.00190 0.00218
Tc4 0.00044 0.00156 -0.00411
Tc5 -0.00187 -0.00006 0.00122
Tc6 0.00139 0.00669 0.00287
Tc7 0.00055 0.00021 -0.00084
Tc8 -0.00049 0.00055 0.00062
Gd1 0.02205 0.00130 0.00056
Gd2 -0.19545 0.03888 0.00143

Gd2 moved by 0.00002 0.00000 -0.01500; energy -362775.724016
Pt1 0.00045 -0.00236 -0.00219
Pt2 0.00106 0.00028 0.00023
Pt3 0.00425 0.00180 -0.00331
Pt4 0.02080 -0.00339 -0.00804
Pt5 0.00037 0.00047 -0.00814
Pt6 -0.00075 -0.00044 -0.00019
Pt7 0.02660 -0.00376 -0.01692
Pt8 0.00100 -0.00260 -0.00162
Pt9 0.00079 0.00119 -0.00797
Pt10 -0.00420 0.00166 -0.00038
Pt11 0.01034 0.00079 -0.03939
Pt12 -0.01454 0.00182 -0.01952
Pt13 -0.01665 0.00123 0.00345
Pt14 -0.00023 0.00240 0.00060
Pt15 0.01108 0.00260 -0.03238
Pt16 -0.00028 0.00400 0.00011
Pt17 0.00059 -0.00531 0.00033
Pt18 -0.00033 -0.00057 0.00067
Pt19 -0.01696 0.00069 -0.03060
Pt20 -0.00320 -0.00277 -0.00242
Pt21 -0.00016 -0.00021 -0.00418
Pt22 0.00014 -0.00009 -0.00489
Pt23 0.00161 -0.00351 -0.00329
Pt24 -0.01788 0.00062 0.00673
Tc1 0.00254 0.00365 0.00030
Tc2 0.00020 -0.00682 0.00137
Tc3 -0.00025 -0.00190 0.00185
Tc4 0.00397 0.00205 -0.00491
Tc5 -0.00211 0.00004 0.00066
Tc6 -0.00432 0.00655 -0.00470
Tc7 -0.00008 0.00008 -0.00141
Tc8 -0.00005 0.00048 -0.00148
Gd1 -0.00248 0.00121 0.00235
Gd2 -0.00132 0.00011 0.17925

Gd2 moved by -0.00002 0.00000 0.01500; energy -362775.723996
Pt1 -0.00099 -0.00235 0.00127
Pt2 0.00142 0.00033 -0.00035
Pt3 -0.00422 0.00164 0.00315
Pt4 -0.01815 -0.00345 0.00755
Pt5 0.00009 0.00063 0.00819
Pt6 0.00048 -0.00033 -0.00053
Pt7 -0.02838 -0.00372 0.01670
Pt8 -0.00027 -0.00256 0.00179
Pt9 -0.00043 0.00133 0.00892
Pt10 0.00288 0.00168 0.00111
Pt11 -0.00974 0.00084 0.04058
Pt12 0.01536 0.00182 0.02060
Pt13 0.01827 0.00129 -0.00407
Pt14 0.00066 0.00243 -0.00011
Pt15 -0.01053 0.00274 0.03117
Pt16 -0.00030 0.00387 -0.00062
Pt17 0.00012 -0.00539 0.00057
Pt18 -0.00023 -0.00050 -0.00011
Pt19 0.01554 0.00046 0.03019
Pt20 0.00164 -0.00281 0.00216
Pt21 -0.00091 -0.00033 0.00653
Pt22 0.00022 -0.00029 0.00459
Pt23 -0.00164 -0.00350 0.00247
Pt24 0.01799 0.00066 -0.00547
Tc1 -0.00031 0.00353 -0.00001
Tc2 -0.00126 -0.00665 -0.00185
Tc3 -0.00035 -0.00191 -0.00088
Tc4 -0.00371 0.00213 0.00398
Tc5 -0.00201 0.00025 0.00050
Tc6 0.00340 0.00660 0.00549
Tc7 0.00119 -0.00001 -0.00099
Tc8 0.00062 0.00026 0.00044
Gd1 0.00108 0.00119 -0.00347
Gd2 0.00248 0.00012 -0.17948
```

The force constants are Φ(iα, jβ) = −ΔF(jβ)/Δu(iα), with the forces at rest taken off. In the first cell the force on Pt1 changes by -0.18204 eV/Å along its shift, so its spring that way is 0.18204/0.015 = 12.136 eV/Å² from this one sense. The two senses are averaged, and symmetry supplies the other atoms.

An exact Φ is symmetric, and each row sums to zero over the atoms, since moving the whole crystal costs nothing. The raw one is asymmetric by 0.014 eV/Å² in root mean square and 0.22 at most, and its sums miss zero by up to 0.00065. Both faults were taken out. That repair, weighted by the masses and applied to a mode's eigenvector, measures the mode's noise, which is taken as no less than the root-mean-square asymmetry divided by the mode's mean mass, weighted by the squared displacements. For the lowest mode its size is 8.03e-05 eV/Å²/amu, which is worth 521.47 × √8.03e-05 = 4.7 cm⁻¹. A mode whose frequency is under its own noise can't be told from zero.

Each site's own block of Φ gives the springs that hold it when all other atoms stand still, and the frequencies at which it would rattle alone:

| Site | Atoms | Principal springs (eV/Å²) | Lone frequencies (cm⁻¹) |
| --- | --- | --- | --- |
| Pt1 | 1 | 12.16 12.74 14.25 | 130 133 141 |
| Pt2 | 1 | 11.38 11.71 16.93 | 126 128 154 |
| Pt3 | 1 | 10.44 12.26 14.51 | 121 131 142 |
| Pt4 | 1 | 8.36 10.03 12.97 | 108 118 134 |
| Pt5 | 1 | 11.30 13.29 15.55 | 125 136 147 |
| Pt6 | 1 | 10.27 10.82 16.41 | 120 123 151 |
| Pt7 | 1 | 5.76 8.30 11.39 | 90 108 126 |
| Pt8 | 1 | 8.65 10.62 11.69 | 110 122 128 |
| Pt9 | 1 | 12.10 12.29 14.59 | 130 131 143 |
| Pt10 | 1 | 7.58 11.05 12.37 | 103 124 131 |
| Pt11 | 1 | 7.26 10.92 11.08 | 101 123 124 |
| Pt12 | 1 | 8.75 10.71 11.51 | 110 122 127 |
| Pt13 | 1 | 5.48 8.71 11.07 | 87 110 124 |
| Pt14 | 1 | 9.89 11.72 13.06 | 117 128 135 |
| Pt15 | 1 | 8.51 10.18 10.48 | 109 119 121 |
| Pt16 | 1 | 13.07 13.28 15.71 | 135 136 148 |
| Pt17 | 1 | 12.24 12.69 15.47 | 131 133 147 |
| Pt18 | 1 | 10.73 11.51 13.09 | 122 127 135 |
| Pt19 | 1 | 9.99 11.05 12.32 | 118 124 131 |
| Pt20 | 1 | 11.92 11.98 16.54 | 129 129 152 |
| Pt21 | 1 | 10.46 12.16 12.68 | 121 130 133 |
| Pt22 | 1 | 10.21 11.78 14.72 | 119 128 143 |
| Pt23 | 1 | 11.92 12.56 17.66 | 129 132 157 |
| Pt24 | 1 | 6.58 9.67 11.15 | 96 116 125 |
| Tc1 | 1 | 10.14 10.67 14.95 | 168 172 204 |
| Tc2 | 1 | 7.05 9.79 13.71 | 140 165 195 |
| Tc3 | 1 | 5.73 11.57 14.61 | 126 179 201 |
| Tc4 | 1 | 7.69 10.32 12.64 | 146 169 187 |
| Tc5 | 1 | 6.87 12.05 12.19 | 138 183 184 |
| Tc6 | 1 | 11.46 11.79 13.50 | 178 181 194 |
| Tc7 | 1 | 10.46 11.39 12.88 | 170 178 189 |
| Tc8 | 1 | 4.86 10.97 12.87 | 116 175 189 |
| Gd1 | 1 | 10.88 11.95 13.44 | 137 144 152 |
| Gd2 | 1 | 11.02 11.95 13.41 | 138 144 152 |

#### The modes

Where an element has no stable isotope, one isotope's mass is used: Tc-98. Dividing Φ by the square roots of the two masses gives the dynamical matrix, whose eigenvalues are the squared frequencies. Three are the crystal's rigid translations, which leaves 99 optical modes. The matrix was first split by the point group's representations, so that each mode has a label however close two frequencies lie. By symmetry the optical modes are 66A′ + 33A″, allowed in both Raman and infrared spectra.

For the highest mode the eigenvalue is 0.1995 eV/Å²/amu, and 521.47 × √0.1995 = 232.9 cm⁻¹. The number of atoms that take part is the inverse of the sum of the squares of their shares of the kinetic energy.

| Mode | cm⁻¹ | THz | Symmetry | Allowed in | Atoms taking part | Kinetic energy and motion |
| --- | --- | --- | --- | --- | --- | --- |
| 1 | 43.4 | 1.30 | A′ | Raman and infrared | 22.4 | Pt 88% |
| 2 | 47.1 | 1.41 | A′ | Raman and infrared | 19.0 | Pt 79% |
| 3 | 48.1 | 1.44 | A″ | Raman and infrared | 21.6 | Pt 91% |
| 4 | 53.9 | 1.62 | A″ | Raman and infrared | 18.7 | Pt 80% |
| 5 | 54.4 | 1.63 | A′ | Raman and infrared | 5.5 | Pt 91% |
| 6 | 67.1 | 2.01 | A′ | Raman and infrared | 7.0 | Pt 98% |
| 7 | 71.9 | 2.16 | A′ | Raman and infrared | 14.2 | Pt 88% |
| 8 | 75.5 | 2.26 | A′ | Raman and infrared | 11.4 | Pt 87% |
| 9 | 75.8 | 2.27 | A″ | Raman and infrared | 5.2 | Tc 80%, Pt 20% |
| 10 | 79.6 | 2.39 | A′ | Raman and infrared | 7.7 | Pt 85% |
| 11 | 82.6 | 2.48 | A′ | Raman and infrared | 16.6 | Pt 87% |
| 12 | 83.3 | 2.50 | A″ | Raman and infrared | 13.4 | Pt 87% |
| 13 | 84.2 | 2.52 | A′ | Raman and infrared | 15.3 | Pt 93% |
| 14 | 87.0 | 2.61 | A′ | Raman and infrared | 16.6 | Pt 83%, Tc 16% |
| 15 | 88.0 | 2.64 | A″ | Raman and infrared | 11.1 | Pt 89% |
| 16 | 88.8 | 2.66 | A′ | Raman and infrared | 17.6 | Pt 83%, Tc 15% |
| 17 | 90.5 | 2.71 | A′ | Raman and infrared | 13.7 | Pt 92% |
| 18 | 91.4 | 2.74 | A′ | Raman and infrared | 11.4 | Pt 83%, Tc 15% |
| 19 | 92.7 | 2.78 | A″ | Raman and infrared | 11.3 | Pt 87% |
| 20 | 94.5 | 2.83 | A″ | Raman and infrared | 9.8 | Pt 96% |
| 21 | 96.8 | 2.90 | A″ | Raman and infrared | 12.4 | Pt 88% |
| 22 | 97.1 | 2.91 | A′ | Raman and infrared | 16.2 | Pt 91% |
| 23 | 98.6 | 2.96 | A′ | Raman and infrared | 15.0 | Pt 90% |
| 24 | 99.9 | 3.00 | A′ | Raman and infrared | 14.6 | Pt 95% |
| 25 | 101.6 | 3.04 | A″ | Raman and infrared | 15.5 | Pt 81%, Tc 16% |
| 26 | 102.2 | 3.06 | A′ | Raman and infrared | 16.5 | Pt 90% |
| 27 | 103.6 | 3.11 | A′ | Raman and infrared | 10.0 | Pt 95% |
| 28 | 105.6 | 3.17 | A″ | Raman and infrared | 15.7 | Pt 81% |
| 29 | 105.8 | 3.17 | A′ | Raman and infrared | 14.8 | Pt 77% |
| 30 | 107.0 | 3.21 | A″ | Raman and infrared | 13.4 | Pt 91% |
| 31 | 108.5 | 3.25 | A′ | Raman and infrared | 15.5 | Pt 88% |
| 32 | 109.2 | 3.28 | A′ | Raman and infrared | 15.1 | Pt 88% |
| 33 | 110.2 | 3.30 | A″ | Raman and infrared | 14.2 | Pt 89% |
| 34 | 110.6 | 3.32 | A′ | Raman and infrared | 15.1 | Pt 86% |
| 35 | 112.3 | 3.37 | A′ | Raman and infrared | 18.7 | Pt 79%, Tc 16% |
| 36 | 116.8 | 3.50 | A″ | Raman and infrared | 11.9 | Pt 94% |
| 37 | 117.1 | 3.51 | A′ | Raman and infrared | 16.5 | Pt 89% |
| 38 | 118.9 | 3.56 | A′ | Raman and infrared | 8.2 | Pt 95% |
| 39 | 119.4 | 3.58 | A″ | Raman and infrared | 10.5 | Pt 96% |
| 40 | 120.4 | 3.61 | A′ | Raman and infrared | 12.8 | Pt 94% |
| 41 | 123.9 | 3.72 | A′ | Raman and infrared | 8.3 | Pt 85% |
| 42 | 125.4 | 3.76 | A″ | Raman and infrared | 10.6 | Pt 81% |
| 43 | 127.4 | 3.82 | A′ | Raman and infrared | 16.7 | Pt 85% |
| 44 | 128.3 | 3.84 | A″ | Raman and infrared | 9.9 | Pt 94% |
| 45 | 130.6 | 3.92 | A′ | Raman and infrared | 13.8 | Pt 93% |
| 46 | 131.7 | 3.95 | A″ | Raman and infrared | 13.9 | Pt 70%, Tc 16% |
| 47 | 132.2 | 3.96 | A′ | Raman and infrared | 14.5 | Pt 91% |
| 48 | 136.2 | 4.08 | A′ | Raman and infrared | 12.0 | Pt 92% |
| 49 | 136.6 | 4.10 | A″ | Raman and infrared | 8.3 | Tc 53%, Pt 46% |
| 50 | 137.4 | 4.12 | A′ | Raman and infrared | 11.1 | Pt 89% |
| 51 | 139.0 | 4.17 | A″ | Raman and infrared | 9.1 | Tc 51%, Pt 47% |
| 52 | 139.9 | 4.19 | A′ | Raman and infrared | 15.8 | Pt 89% |
| 53 | 140.5 | 4.21 | A′ | Raman and infrared | 14.9 | Pt 92% |
| 54 | 141.7 | 4.25 | A′ | Raman and infrared | 15.7 | Pt 86% |
| 55 | 143.8 | 4.31 | A′ | Raman and infrared | 11.2 | Pt 89% |
| 56 | 144.2 | 4.32 | A″ | Raman and infrared | 12.4 | Pt 81% |
| 57 | 145.5 | 4.36 | A′ | Raman and infrared | 17.4 | Pt 87% |
| 58 | 146.0 | 4.38 | A″ | Raman and infrared | 11.6 | Pt 49%, Gd 26%, Tc 24% |
| 59 | 146.8 | 4.40 | A′ | Raman and infrared | 14.5 | Pt 89% |
| 60 | 149.1 | 4.47 | A′ | Raman and infrared | 13.4 | Pt 73%, Tc 20% |
| 61 | 150.6 | 4.51 | A″ | Raman and infrared | 9.7 | Pt 67%, Tc 31% |
| 62 | 152.3 | 4.57 | A″ | Raman and infrared | 13.3 | Pt 76% |
| 63 | 153.5 | 4.60 | A′ | Raman and infrared | 14.5 | Pt 79%, Tc 19% |
| 64 | 154.7 | 4.64 | A″ | Raman and infrared | 9.9 | Pt 74%, Tc 15% |
| 65 | 155.2 | 4.65 | A′ | Raman and infrared | 17.9 | Pt 86% |
| 66 | 157.4 | 4.72 | A′ | Raman and infrared | 13.3 | Pt 67%, Tc 29% |
| 67 | 159.4 | 4.78 | A′ | Raman and infrared | 18.0 | Pt 75%, Tc 20% |
| 68 | 160.7 | 4.82 | A″ | Raman and infrared | 9.7 | Pt 67%, Tc 24% |
| 69 | 161.9 | 4.85 | A′ | Raman and infrared | 18.5 | Pt 60%, Tc 23%, Gd 16% |
| 70 | 163.0 | 4.89 | A′ | Raman and infrared | 6.7 | Gd 51%, Pt 44% |
| 71 | 164.4 | 4.93 | A′ | Raman and infrared | 18.0 | Pt 66%, Tc 31% |
| 72 | 165.0 | 4.95 | A″ | Raman and infrared | 12.8 | Pt 87% |
| 73 | 165.5 | 4.96 | A″ | Raman and infrared | 13.1 | Pt 77%, Tc 15% |
| 74 | 166.9 | 5.00 | A′ | Raman and infrared | 21.1 | Pt 71%, Tc 21% |
| 75 | 167.3 | 5.02 | A′ | Raman and infrared | 9.8 | Pt 51%, Gd 38% |
| 76 | 168.1 | 5.04 | A″ | Raman and infrared | 12.5 | Pt 67%, Gd 26% |
| 77 | 168.5 | 5.05 | A′ | Raman and infrared | 20.3 | Pt 66%, Tc 18%, Gd 16% |
| 78 | 170.5 | 5.11 | A′ | Raman and infrared | 4.2 | Gd 67%, Pt 32% |
| 79 | 173.9 | 5.21 | A″ | Raman and infrared | 11.5 | Pt 87% |
| 80 | 175.2 | 5.25 | A′ | Raman and infrared | 17.8 | Pt 68%, Tc 23% |
| 81 | 177.0 | 5.31 | A′ | Raman and infrared | 11.6 | Pt 63%, Gd 29% |
| 82 | 179.3 | 5.38 | A″ | Raman and infrared | 4.9 | Tc 78%, Pt 22% |
| 83 | 179.7 | 5.39 | A′ | Raman and infrared | 17.2 | Pt 54%, Tc 44% |
| 84 | 180.6 | 5.42 | A′ | Raman and infrared | 14.2 | Tc 49%, Pt 47% |
| 85 | 182.8 | 5.48 | A′ | Raman and infrared | 12.6 | Pt 62%, Tc 37% |
| 86 | 185.4 | 5.56 | A″ | Raman and infrared | 4.6 | Tc 84%, Pt 16% |
| 87 | 187.9 | 5.63 | A′ | Raman and infrared | 12.0 | Tc 71%, Pt 28% |
| 88 | 190.1 | 5.70 | A′ | Raman and infrared | 6.2 | Tc 67%, Pt 33% |
| 89 | 192.1 | 5.76 | A′ | Raman and infrared | 4.6 | Tc 73%, Pt 27% |
| 90 | 192.1 | 5.76 | A″ | Raman and infrared | 2.3 | Tc 80%, Pt 20% |
| 91 | 195.0 | 5.84 | A″ | Raman and infrared | 2.4 | Tc 80%, Pt 20% |
| 92 | 198.2 | 5.94 | A′ | Raman and infrared | 5.5 | Tc 86% |
| 93 | 205.9 | 6.17 | A′ | Raman and infrared | 6.2 | Tc 82%, Pt 18% |
| 94 | 209.7 | 6.29 | A′ | Raman and infrared | 5.4 | Tc 85%, Pt 15% |
| 95 | 212.4 | 6.37 | A′ | Raman and infrared | 5.9 | Tc 84%, Pt 16% |
| 96 | 214.2 | 6.42 | A′ | Raman and infrared | 6.1 | Tc 81%, Pt 19% |
| 97 | 220.1 | 6.60 | A′ | Raman and infrared | 6.9 | Tc 83%, Pt 17% |
| 98 | 225.9 | 6.77 | A′ | Raman and infrared | 6.8 | Tc 85% |
| 99 | 232.9 | 6.98 | A′ | Raman and infrared | 5.0 | Tc 89% |

The eigenvectors of the lowest and highest modes follow, weighted by mass and of unit length, with one partner of any degenerate set:

| Atom | 43 cm⁻¹ (A′) | 47 cm⁻¹ (A′) | 48 cm⁻¹ (A″) | 226 cm⁻¹ (A′) | 233 cm⁻¹ (A′) |
| --- | --- | --- | --- | --- | --- |
| Pt1 | -0.135 0.000 -0.054 | 0.159 0.000 -0.057 | 0.000 -0.133 0.000 | -0.030 0.000 0.027 | 0.025 0.000 0.044 |
| Pt2 | 0.058 0.000 0.058 | 0.222 0.000 -0.027 | 0.000 0.119 0.000 | -0.075 0.000 -0.179 | 0.008 0.000 0.035 |
| Pt3 | 0.242 0.000 0.031 | 0.015 0.000 -0.054 | 0.000 0.243 0.000 | -0.068 0.000 -0.109 | 0.010 0.000 0.004 |
| Pt4 | -0.219 0.000 -0.007 | -0.194 0.000 -0.034 | 0.000 -0.256 0.000 | -0.010 0.000 0.013 | -0.004 0.000 -0.008 |
| Pt5 | 0.231 0.000 0.070 | 0.038 0.000 -0.072 | 0.000 0.233 0.000 | -0.004 0.000 -0.046 | 0.007 0.000 -0.002 |
| Pt6 | 0.153 0.000 0.016 | 0.184 0.000 -0.034 | 0.000 0.192 0.000 | -0.028 0.000 -0.001 | 0.013 0.000 -0.006 |
| Pt7 | 0.171 0.000 0.119 | -0.246 0.000 -0.156 | 0.000 0.211 0.000 | -0.004 0.000 0.003 | 0.003 0.000 0.005 |
| Pt8 | 0.238 0.000 -0.002 | -0.067 0.000 0.047 | 0.000 0.213 0.000 | 0.002 0.000 0.001 | -0.005 0.000 0.003 |
| Pt9 | -0.203 0.000 -0.034 | 0.034 0.000 -0.064 | 0.000 -0.223 0.000 | -0.039 0.000 0.021 | 0.051 0.000 -0.009 |
| Pt10 | -0.187 0.000 -0.049 | -0.248 0.000 0.022 | 0.000 -0.201 0.000 | 0.006 0.000 -0.001 | 0.014 0.000 -0.013 |
| Pt11 | 0.204 0.000 0.094 | -0.191 0.000 -0.002 | 0.000 0.173 0.000 | 0.004 0.000 -0.003 | -0.004 0.000 0.006 |
| Pt12 | 0.221 0.000 -0.012 | -0.144 0.000 0.027 | 0.000 0.217 0.000 | -0.001 0.000 0.001 | 0.001 0.000 0.008 |
| Pt13 | -0.120 0.000 -0.150 | -0.247 0.000 0.216 | 0.000 -0.223 0.000 | -0.010 0.000 0.006 | -0.011 0.000 -0.006 |
| Pt14 | 0.021 0.000 0.007 | 0.213 0.000 -0.032 | 0.000 0.102 0.000 | -0.018 0.000 -0.014 | -0.004 0.000 0.010 |
| Pt15 | -0.230 0.000 -0.027 | -0.143 0.000 -0.029 | 0.000 -0.260 0.000 | 0.005 0.000 -0.012 | 0.021 0.000 -0.022 |
| Pt16 | -0.116 0.000 0.035 | 0.177 0.000 0.042 | 0.000 -0.055 0.000 | -0.165 0.000 0.058 | 0.061 0.000 0.046 |
| Pt17 | 0.016 0.000 -0.056 | 0.218 0.000 -0.023 | 0.000 0.008 0.000 | -0.116 0.000 -0.007 | 0.110 0.000 -0.017 |
| Pt18 | -0.107 0.000 0.013 | 0.168 0.000 -0.010 | 0.000 -0.110 0.000 | 0.020 0.000 0.004 | 0.007 0.000 0.023 |
| Pt19 | -0.220 0.000 -0.035 | -0.103 0.000 0.087 | 0.000 -0.264 0.000 | -0.006 0.000 -0.011 | -0.013 0.000 0.005 |
| Pt20 | 0.202 0.000 -0.028 | 0.143 0.000 0.018 | 0.000 0.188 0.000 | -0.083 0.000 -0.160 | 0.007 0.000 -0.015 |
| Pt21 | 0.250 0.000 0.024 | 0.049 0.000 0.000 | 0.000 0.238 0.000 | -0.022 0.000 -0.013 | 0.022 0.000 -0.002 |
| Pt22 | -0.216 0.000 -0.001 | 0.065 0.000 0.040 | 0.000 -0.224 0.000 | 0.008 0.000 0.000 | 0.029 0.000 -0.024 |
| Pt23 | -0.257 0.000 -0.017 | 0.003 0.000 0.079 | 0.000 -0.213 0.000 | 0.032 0.000 0.091 | 0.136 0.000 0.256 |
| Pt24 | 0.028 0.000 0.006 | -0.276 0.000 0.008 | 0.000 -0.010 0.000 | -0.003 0.000 0.000 | -0.005 0.000 -0.004 |
| Tc1 | 0.103 0.000 0.047 | 0.110 0.000 -0.049 | 0.000 0.121 0.000 | -0.060 0.000 0.504 | 0.038 0.000 -0.064 |
| Tc2 | -0.040 0.000 0.003 | 0.154 0.000 -0.024 | 0.000 -0.029 0.000 | 0.272 0.000 0.079 | -0.114 0.000 -0.219 |
| Tc3 | -0.127 0.000 -0.021 | 0.081 0.000 0.015 | 0.000 -0.091 0.000 | 0.139 0.000 -0.078 | -0.390 0.000 -0.290 |
| Tc4 | -0.165 0.000 -0.023 | 0.014 0.000 -0.020 | 0.000 -0.144 0.000 | -0.141 0.000 0.027 | -0.440 0.000 0.208 |
| Tc5 | 0.119 0.000 0.010 | 0.102 0.000 -0.004 | 0.000 0.116 0.000 | 0.288 0.000 -0.013 | -0.071 0.000 -0.005 |
| Tc6 | -0.125 0.000 0.010 | 0.058 0.000 0.052 | 0.000 -0.098 0.000 | 0.100 0.000 -0.330 | 0.435 0.000 -0.283 |
| Tc7 | 0.082 0.000 -0.040 | 0.132 0.000 0.008 | 0.000 0.088 0.000 | -0.191 0.000 0.113 | 0.065 0.000 0.114 |
| Tc8 | 0.071 0.000 0.004 | 0.147 0.000 0.014 | 0.000 0.105 0.000 | 0.437 0.000 0.157 | -0.203 0.000 0.119 |
| Gd1 | 0.099 0.000 -0.007 | -0.276 0.000 0.026 | 0.000 0.057 0.000 | 0.002 0.000 -0.003 | 0.002 0.000 -0.009 |
| Gd2 | -0.061 0.000 0.011 | -0.166 0.000 -0.015 | 0.000 -0.072 0.000 | 0.008 0.000 0.008 | 0.002 0.000 -0.015 |

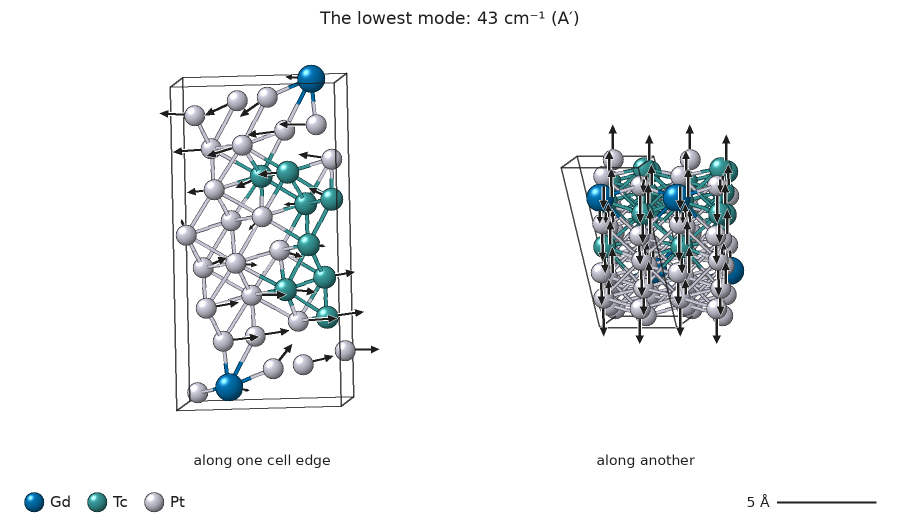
The lowest mode of ordering F1-45 (Cm), at 43 cm⁻¹ (A′). Its kinetic energy and motion: Pt 88%. The arrows give the atoms' displacements, much enlarged and seen along two edges of the cell. Those under 15% of the largest are left out.

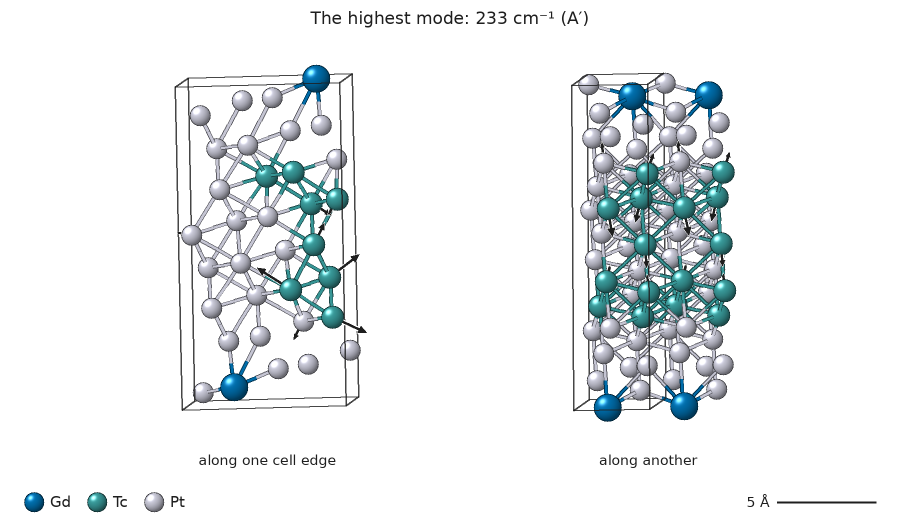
The highest mode of ordering F1-45 (Cm), at 233 cm⁻¹ (A′). Its kinetic energy and motion: Tc 89%. The arrows give the atoms' displacements, much enlarged and seen along two edges of the cell. Those under 15% of the largest are left out.

#### Convergence and error bars

To test the settings, a mode was frozen in, by 0.03 Å for the atom that moves most, in both senses. The table has its normal coordinate Q in Å √amu, and the returned forces projected on it, in eV/(Å √amu). The frequency is 521.47 times the root of (F₋ − F₊)/2Q.

| Mode | k-mesh | Cutoff (eV) | Q | F₊ | F₋ | cm⁻¹ |
| --- | --- | --- | --- | --- | --- | --- |
| 43 cm⁻¹ (A′) | 9×5×2 | 500 | 1.62938 | -0.011316 | 0.011273 | 43.42 |
| 43 cm⁻¹ (A′) | 14×7×3 | 500 | 1.62938 | -0.011386 | 0.011254 | 43.47 |
| 43 cm⁻¹ (A′) | 9×5×2 | 650 | 1.62938 | -0.011334 | 0.011258 | 43.42 |
| 233 cm⁻¹ (A′) | 9×5×2 | 500 | 0.57210 | -0.121992 | 0.107211 | 233.39 |
| 233 cm⁻¹ (A′) | 14×7×3 | 500 | 0.57210 | -0.123051 | 0.107480 | 234.07 |
| 233 cm⁻¹ (A′) | 9×5×2 | 650 | 0.57210 | -0.122193 | 0.107106 | 233.44 |

So the mode at 43 cm⁻¹ (A′) moves by 0.05 for the finer mesh, 0.00 for the higher cutoff, 0.02 for freezing the mode in place of single atoms and 0.25 for the noise in the force constants, which add in quadrature to ±0.3 cm⁻¹.

So the mode at 233 cm⁻¹ (A′) moves by 0.67 for the finer mesh, 0.05 for the higher cutoff, 0.45 for freezing the mode in place of single atoms and 0.08 for the noise in the force constants, which add in quadrature to ±0.9 cm⁻¹.

The error bars are numerical, and rounded up. They leave out the functional's own error, which is usually the larger, and all effects of temperature.

#### Against the learned potential

The search for structures calculated the same modes in its learned interatomic potential, which is neither PET-MAD nor PET-OMat, and returned the frequencies in the last column.

| Place | DFT (cm⁻¹) | Potential (cm⁻¹) |
| --- | --- | --- |
| 1 | 43 | 46 |
| 2 | 47 | 49 |
| 3 | 48 | 50 |
| 4 | 54 | 55 |
| 5 | 54 | 62 |
| 6 | 67 | 71 |
| 7 | 72 | 75 |
| 8 | 75 | 79 |
| 9 | 76 | 83 |
| 10 | 80 | 85 |
| 11 | 83 | 86 |
| 12 | 83 | 88 |
| 13 | 84 | 90 |
| 14 | 87 | 91 |
| 15 | 88 | 92 |
| 16 | 89 | 94 |
| 17 | 91 | 94 |
| 18 | 91 | 95 |
| 19 | 93 | 98 |
| 20 | 95 | 98 |
| 21 | 97 | 99 |
| 22 | 97 | 102 |
| 23 | 99 | 102 |
| 24 | 100 | 104 |
| 25 | 102 | 105 |
| 26 | 102 | 105 |
| 27 | 104 | 107 |
| 28 | 106 | 107 |
| 29 | 106 | 110 |
| 30 | 107 | 110 |
| 31 | 108 | 112 |
| 32 | 109 | 113 |
| 33 | 110 | 113 |
| 34 | 111 | 113 |
| 35 | 112 | 117 |
| 36 | 117 | 118 |
| 37 | 117 | 120 |
| 38 | 119 | 120 |
| 39 | 119 | 120 |
| 40 | 120 | 123 |
| 41 | 124 | 126 |
| 42 | 125 | 128 |
| 43 | 127 | 130 |
| 44 | 128 | 131 |
| 45 | 131 | 133 |
| 46 | 132 | 133 |
| 47 | 132 | 135 |
| 48 | 136 | 136 |
| 49 | 137 | 137 |
| 50 | 137 | 138 |
| 51 | 139 | 139 |
| 52 | 140 | 140 |
| 53 | 141 | 143 |
| 54 | 142 | 144 |
| 55 | 144 | 145 |
| 56 | 144 | 147 |
| 57 | 146 | 147 |
| 58 | 146 | 148 |
| 59 | 147 | 149 |
| 60 | 149 | 152 |
| 61 | 151 | 153 |
| 62 | 152 | 153 |
| 63 | 154 | 155 |
| 64 | 155 | 156 |
| 65 | 155 | 156 |
| 66 | 157 | 156 |
| 67 | 159 | 161 |
| 68 | 161 | 162 |
| 69 | 162 | 163 |
| 70 | 163 | 163 |
| 71 | 164 | 164 |
| 72 | 165 | 166 |
| 73 | 165 | 166 |
| 74 | 167 | 168 |
| 75 | 167 | 169 |
| 76 | 168 | 169 |
| 77 | 169 | 171 |
| 78 | 171 | 173 |
| 79 | 174 | 174 |
| 80 | 175 | 174 |
| 81 | 177 | 178 |
| 82 | 179 | 178 |
| 83 | 180 | 181 |
| 84 | 181 | 184 |
| 85 | 183 | 187 |
| 86 | 185 | 189 |
| 87 | 188 | 190 |
| 88 | 190 | 191 |
| 89 | 192 | 194 |
| 90 | 192 | 194 |
| 91 | 195 | 196 |
| 92 | 198 | 199 |
| 93 | 206 | 203 |
| 94 | 210 | 206 |
| 95 | 212 | 210 |
| 96 | 214 | 216 |
| 97 | 220 | 220 |
| 98 | 226 | 223 |
| 99 | 233 | 228 |

Paired in order of frequency, the learned potential's 99 optical modes differ from DFT's by 3 cm⁻¹ in root mean square, and by 7 at most. Above 100 cm⁻¹ the potential is 1.0% higher at the median. Its lowest is 46 cm⁻¹ and its highest 228. Each method is on its own relaxed cell.

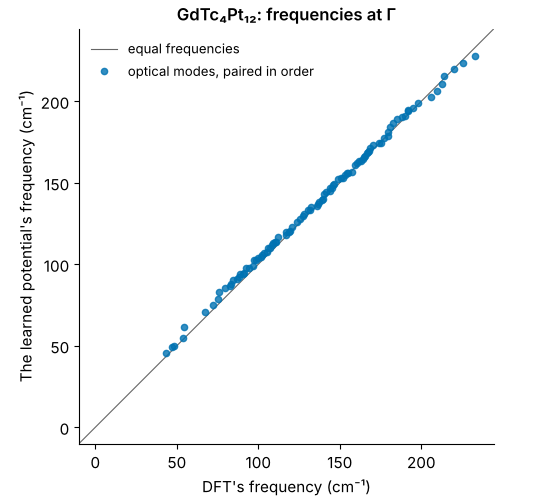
The optical frequencies at Γ of ordering F1-45 (Cm), in the learned potential against DFT, paired in order of frequency and not by symmetry. An imaginary frequency is drawn as negative.

```
Our DFT code, r²SCAN+rVV10+U with spin, the search for a lower electronic state: 34 atoms (Cm at rest), 5×2×1 k-points, 500 eV, 49 s on one NVIDIA H100 GPU
Our DFT code, r²SCAN+rVV10+U with spin, a relaxation of the cell and the atoms: 34 atoms (Cm at rest), 9×5×2 k-points, 500 eV, 39 s on one NVIDIA H100 GPU
Our DFT code, r²SCAN+rVV10+U with spin, the forces and stress at rest: 34 atoms (Cm at rest), 9×5×2 k-points, 500 eV, 12 s on one NVIDIA H100 GPU
Our DFT code, r²SCAN+rVV10+U with spin, the forces of a displaced cell: 34 atoms (Cm at rest), 9×5×2 k-points, 500 eV, 12 s (median of 136 runs) on one NVIDIA H100 GPU
Our DFT code, r²SCAN+rVV10+U with spin, the forces of a frozen mode: 34 atoms (Cm at rest), 9×5×2 k-points, 500 eV, 12 s (median of 4 runs) on one NVIDIA H100 GPU
Our DFT code, r²SCAN+rVV10+U with spin, the forces of a frozen mode: 34 atoms (Cm at rest), 14×7×3 k-points, 500 eV, 30 s (median of 4 runs) on one NVIDIA H100 GPU
Our DFT code, r²SCAN+rVV10+U with spin, the forces of a frozen mode: 34 atoms (Cm at rest), 9×5×2 k-points, 650 eV, 14 s (median of 4 runs) on one NVIDIA H100 GPU
Our DFT code, r²SCAN+rVV10+U with spin, the search for a lower electronic state: 34 atoms (Cm at rest), 5×2×1 k-points, 500 eV, 65 s on one NVIDIA H100 GPU
Our DFT code, r²SCAN+rVV10+U with spin, a relaxation of the cell and the atoms: 34 atoms (Cm at rest), 9×5×2 k-points, 500 eV, 42 s on one NVIDIA H100 GPU
Our DFT code, r²SCAN+rVV10+U with spin, the forces and stress at rest: 34 atoms (Cm at rest), 9×5×2 k-points, 500 eV, 13 s on one NVIDIA H100 GPU
Our DFT code, r²SCAN+rVV10+U with spin, the forces of a displaced cell: 34 atoms (Cm at rest), 9×5×2 k-points, 500 eV, 13 s (median of 136 runs) on one NVIDIA H100 GPU
Our DFT code, r²SCAN+rVV10+U with spin, the forces of a frozen mode: 34 atoms (Cm at rest), 9×5×2 k-points, 500 eV, 13 s (median of 4 runs) on one NVIDIA H100 GPU
Our DFT code, r²SCAN+rVV10+U with spin, the forces of a frozen mode: 34 atoms (Cm at rest), 14×7×3 k-points, 500 eV, 34 s (median of 4 runs) on one NVIDIA H100 GPU
Our DFT code, r²SCAN+rVV10+U with spin, the forces of a frozen mode: 34 atoms (Cm at rest), 9×5×2 k-points, 650 eV, 16 s (median of 4 runs) on one NVIDIA H100 GPU
```

### Limits

Only Γ was calculated, so these modes say nothing of distortions that enlarge the cell. They are harmonic, at 0 K.

## The vibrations under pressure: polymorph F1 of GdTc4Pt12

### Ordering F1-1 (Cm)

It stands for 67% of the polymorph at 300 K. Its modes are its own, so what follows isn't averaged with other orderings.

The modes are from r²SCAN+rVV10 with a Hubbard U of 4 eV on Gd, in our DFT code. The log of the vibrations tells of the spins and the U.

Pressure shortens bonds and usually raises their frequencies, and a mode that falls instead may point to a coming distortion. The elastic constants and the atoms' shifts under strain, from strained cells, gave the cell and the atoms for a small pressure of each sign. Each of those cells then had its force constants calculated as the relaxed one had, by displacements of 0.015 Å in r²SCAN+rVV10 with a Hubbard U of 4 eV on Gd, in our DFT code.

The relaxed cell was strained in each of the six ways, in both senses, with the atoms held at their fractional places. The stress in GPa, positive in tension, and the forces in eV/Å are from r²SCAN+rVV10 with a Hubbard U of 4 eV on Gd on a mesh of 10×5×3 k-points. Shears are engineering strains, and tensors are listed as xx, yy, zz, yz, xz and xy. Our DFT code returned:

```
strain xx +1%
stress 3.8626 2.0665 1.9621 -0.0033 -0.1799 0.0104
Tc1 -0.14615 0.00065 0.07412
Tc2 0.05737 0.00019 -0.05731
Tc3 0.09511 -0.00526 0.00199
Tc4 -0.14895 0.00022 0.02353
Tc5 -0.10976 0.00491 0.03119
Tc6 0.09922 -0.00288 -0.07546
Tc7 0.07271 -0.00352 0.00222
Tc8 0.02510 -0.00108 0.03099
Gd1 -0.01919 -0.00106 -0.01875
Gd2 0.01300 0.00074 0.00026
Pt1 0.01423 0.00189 -0.01526
Pt2 -0.02740 0.00147 0.04203
Pt3 -0.02535 -0.00202 0.02942
Pt4 -0.03643 -0.00424 0.00074
Pt5 0.07175 0.00124 -0.02510
Pt6 0.03247 0.00082 -0.01206
Pt7 -0.04027 0.00045 0.05493
Pt8 -0.01438 -0.00435 -0.01253
Pt9 -0.05795 -0.00189 0.04189
Pt10 -0.00537 0.00084 -0.03629
Pt11 0.00158 -0.00426 -0.04130
Pt12 0.02828 0.00312 0.04397
Pt13 0.01533 0.00023 -0.00362
Pt14 -0.04199 -0.00328 0.00689
Pt15 -0.01098 0.00013 -0.00661
Pt16 0.02278 0.00310 -0.03692
Pt17 -0.01596 0.00555 0.02107
Pt18 -0.01716 0.00053 0.00233
Pt19 -0.02036 0.00053 -0.00913
Pt20 0.02393 0.00129 -0.02522
Pt21 0.04369 0.00433 -0.00450
Pt22 0.06306 -0.00070 -0.01629
Pt23 0.05002 0.00400 -0.00262
Pt24 0.00802 -0.00168 -0.00860

strain xx -1%
stress -4.1535 -2.2888 -2.0096 -0.0060 0.2279 0.0090
Tc1 0.12031 0.00146 -0.03292
Tc2 -0.04746 -0.00030 0.03779
Tc3 -0.09983 -0.00564 0.02433
Tc4 0.12810 -0.00126 -0.03824
Tc5 0.13545 0.00454 -0.00278
Tc6 -0.10688 -0.00392 0.05302
Tc7 -0.12378 -0.00361 0.02322
Tc8 -0.04036 -0.00045 -0.04581
Gd1 0.00648 -0.00147 0.00120
Gd2 -0.00054 0.00096 -0.00878
Pt1 -0.01457 0.00241 0.05231
Pt2 0.03505 0.00233 -0.03883
Pt3 0.00974 -0.00169 0.00049
Pt4 0.04318 -0.00320 0.00773
Pt5 -0.09318 0.00155 0.03094
Pt6 -0.05778 0.00136 0.04014
Pt7 0.05585 0.00063 -0.03786
Pt8 0.03912 -0.00401 -0.01703
Pt9 0.07772 -0.00190 -0.02914
Pt10 0.01601 0.00003 0.02564
Pt11 0.02546 -0.00365 0.00490
Pt12 -0.02907 0.00219 -0.05637
Pt13 -0.02599 -0.00025 0.00206
Pt14 0.02356 -0.00233 -0.02381
Pt15 0.02730 -0.00071 -0.01829
Pt16 -0.03263 0.00160 0.02832
Pt17 0.01944 0.00619 -0.04216
Pt18 0.03530 0.00132 -0.03860
Pt19 0.02025 0.00084 -0.00397
Pt20 -0.00064 0.00076 0.00020
Pt21 -0.03956 0.00404 0.03406
Pt22 -0.07007 -0.00098 0.03966
Pt23 -0.04174 0.00462 0.02692
Pt24 0.00576 -0.00146 0.00166

strain yy +1%
stress 2.0978 3.7999 2.0755 -0.0060 0.0116 0.0093
Tc1 -0.03629 0.00056 0.02533
Tc2 0.00743 -0.00029 -0.08786
Tc3 0.00572 -0.00537 0.02354
Tc4 -0.07929 -0.00087 0.01526
Tc5 0.00282 0.00449 -0.00892
Tc6 0.02174 -0.00280 -0.08556
Tc7 0.00721 -0.00328 0.07772
Tc8 0.00316 -0.00038 0.02214
Gd1 -0.01806 -0.00130 -0.02085
Gd2 0.02493 0.00049 -0.00452
Pt1 -0.00737 0.00230 -0.01090
Pt2 0.01325 0.00200 0.02235
Pt3 0.01115 -0.00140 -0.02547
Pt4 -0.02279 -0.00372 0.02580
Pt5 0.00027 0.00130 -0.02344
Pt6 -0.03113 0.00104 0.06090
Pt7 -0.00787 0.00009 0.01339
Pt8 0.03315 -0.00421 -0.00561
Pt9 -0.03002 -0.00219 0.03806
Pt10 0.01125 0.00021 0.00643
Pt11 0.02242 -0.00385 -0.03139
Pt12 0.00020 0.00243 -0.01116
Pt13 -0.02243 0.00013 0.04180
Pt14 -0.00187 -0.00219 -0.06578
Pt15 0.03065 0.00017 -0.01687
Pt16 0.00530 0.00220 0.01115
Pt17 -0.00777 0.00545 0.00318
Pt18 0.01076 -0.00013 0.00917
Pt19 -0.01284 0.00151 -0.02083
Pt20 0.01787 0.00092 -0.03509
Pt21 0.00596 0.00443 0.05080
Pt22 0.02515 -0.00073 0.01527
Pt23 0.01370 0.00442 -0.00193
Pt24 0.00363 -0.00144 -0.00609

strain yy -1%
stress -2.2568 -4.1140 -2.1449 -0.0030 -0.0323 0.0100
Tc1 0.00904 0.00149 0.01805
Tc2 0.00404 0.00036 0.07081
Tc3 -0.00945 -0.00566 0.00287
Tc4 0.05758 -0.00013 -0.02806
Tc5 0.01723 0.00493 0.04031
Tc6 -0.02526 -0.00381 0.06346
Tc7 -0.05524 -0.00387 -0.05754
Tc8 -0.02142 -0.00119 -0.03676
Gd1 0.00433 -0.00121 0.00369
Gd2 -0.01262 0.00112 -0.00400
Pt1 0.01092 0.00196 0.04787
Pt2 -0.00895 0.00188 -0.01815
Pt3 -0.02696 -0.00228 0.05687
Pt4 0.02854 -0.00354 -0.01822
Pt5 -0.01743 0.00152 0.02713
Pt6 0.00830 0.00108 -0.03837
Pt7 0.02041 0.00085 0.00678
Pt8 -0.01230 -0.00430 -0.02273
Pt9 0.04867 -0.00166 -0.02547
Pt10 -0.00192 0.00058 -0.01755
Pt11 0.00346 -0.00427 -0.00427
Pt12 -0.00123 0.00261 -0.00165
Pt13 0.01355 -0.00013 -0.04650
Pt14 -0.01473 -0.00324 0.05431
Pt15 -0.01613 -0.00052 -0.00817
Pt16 -0.01511 0.00265 -0.02172
Pt17 0.01148 0.00613 -0.02340
Pt18 0.00382 0.00190 -0.04569
Pt19 0.01301 -0.00021 0.00734
Pt20 0.00769 0.00117 0.00984
Pt21 0.00033 0.00400 -0.02312
Pt22 -0.03132 -0.00092 0.00601
Pt23 -0.00357 0.00429 0.02701
Pt24 0.01126 -0.00160 -0.00095

strain zz +1%
stress 1.9189 2.0023 3.9059 -0.0056 0.1480 0.0075
Tc1 -0.04138 0.00176 0.03917
Tc2 -0.03288 -0.00027 -0.15478
Tc3 0.03702 -0.00607 0.05430
Tc4 -0.05788 -0.00067 -0.05648
Tc5 -0.04587 0.00476 -0.03869
Tc6 -0.00205 -0.00405 -0.11698
Tc7 0.04391 -0.00345 0.08103
Tc8 0.04713 -0.00056 0.14346
Gd1 0.01895 -0.00123 0.00846
Gd2 -0.02126 0.00094 -0.00578
Pt1 0.01507 0.00208 0.02160
Pt2 0.00366 0.00249 0.05740
Pt3 0.00561 -0.00172 -0.03311
Pt4 -0.00627 -0.00303 0.01170
Pt5 0.01201 0.00144 0.03903
Pt6 0.03711 0.00084 0.10953
Pt7 0.02833 0.00027 0.12935
Pt8 0.00606 -0.00412 -0.02080
Pt9 0.04917 -0.00150 0.07293
Pt10 -0.01840 0.00029 -0.04094
Pt11 -0.01972 -0.00389 -0.07654
Pt12 0.02927 0.00237 0.06314
Pt13 -0.01051 -0.00042 0.03466
Pt14 -0.04481 -0.00248 -0.13917
Pt15 0.02069 -0.00044 0.08041
Pt16 -0.01373 0.00197 -0.08142
Pt17 -0.00794 0.00583 0.01842
Pt18 -0.00704 0.00153 0.00316
Pt19 0.00498 0.00014 -0.02368
Pt20 -0.02647 0.00098 -0.10803
Pt21 0.01167 0.00398 0.02652
Pt22 -0.01202 -0.00073 -0.01409
Pt23 -0.01655 0.00449 -0.07885
Pt24 0.01415 -0.00152 -0.00493

strain zz -1%
stress -2.0535 -2.2193 -4.1127 -0.0033 -0.2360 0.0118
Tc1 0.01120 0.00019 0.00708
Tc2 0.04930 0.00020 0.13977
Tc3 -0.03856 -0.00479 -0.02974
Tc4 0.03471 -0.00027 0.04769
Tc5 0.06728 0.00465 0.07254
Tc6 -0.00021 -0.00253 0.09293
Tc7 -0.09463 -0.00350 -0.06125
Tc8 -0.06728 -0.00112 -0.16378
Gd1 -0.03492 -0.00125 -0.02740
Gd2 0.03589 0.00062 -0.00317
Pt1 -0.01316 0.00218 0.01315
Pt2 0.00076 0.00141 -0.05378
Pt3 -0.02135 -0.00195 0.06651
Pt4 0.01236 -0.00422 -0.00049
Pt5 -0.02904 0.00122 -0.04056
Pt6 -0.06568 0.00125 -0.09026
Pt7 -0.02167 0.00071 -0.11752
Pt8 0.01556 -0.00432 -0.00701
Pt9 -0.03812 -0.00229 -0.06190
Pt10 0.03108 0.00049 0.03354
Pt11 0.04822 -0.00412 0.04146
Pt12 -0.03470 0.00293 -0.08265
Pt13 0.00067 0.00031 -0.03897
Pt14 0.03268 -0.00300 0.13209
Pt15 -0.00768 0.00003 -0.11128
Pt16 0.00761 0.00276 0.07620
Pt17 0.01122 0.00566 -0.03932
Pt18 0.02439 0.00020 -0.03601
Pt19 -0.00581 0.00137 0.01045
Pt20 0.05536 0.00106 0.08583
Pt21 -0.00516 0.00441 0.00357
Pt22 0.00850 -0.00104 0.03792
Pt23 0.03093 0.00421 0.10703
Pt24 0.00025 -0.00145 -0.00267

strain yz +2%
stress -0.0033 -0.2431 -0.1414 3.0829 0.0430 0.0564
Tc1 -0.01561 0.06280 0.02322
Tc2 0.00570 -0.19389 -0.01277
Tc3 0.00601 -0.00472 0.01175
Tc4 -0.01609 0.02006 -0.01186
Tc5 0.00771 -0.05670 0.01307
Tc6 -0.00489 -0.16593 -0.01505
Tc7 -0.02238 0.13082 0.01190
Tc8 -0.00726 0.15528 -0.00628
Gd1 -0.00813 -0.01745 -0.00720
Gd2 0.00809 -0.00888 -0.00254
Pt1 0.00099 -0.05968 0.02048
Pt2 0.00560 0.08292 0.00034
Pt3 -0.00798 -0.08499 0.01803
Pt4 0.00162 0.06475 -0.00188
Pt5 -0.00717 -0.04344 0.00619
Pt6 -0.00750 0.08082 0.01142
Pt7 0.00275 0.02130 0.00807
Pt8 0.01107 0.03458 -0.01062
Pt9 0.00487 0.07483 0.00474
Pt10 0.00426 0.02649 -0.00544
Pt11 0.01204 -0.13105 -0.01567
Pt12 0.00508 -0.02036 -0.00880
Pt13 -0.00333 0.09183 -0.00589
Pt14 -0.01558 -0.09418 -0.00251
Pt15 0.00149 0.06193 -0.01440
Pt16 -0.00385 0.03946 -0.00535
Pt17 0.00315 0.11041 -0.00976
Pt18 0.00952 0.10335 -0.02129
Pt19 -0.00048 -0.07242 -0.00482
Pt20 0.01979 -0.11875 -0.00386
Pt21 0.00078 0.09046 0.00911
Pt22 -0.00452 -0.06737 0.01295
Pt23 0.00743 -0.09931 0.01836
Pt24 0.00681 -0.01295 -0.00360

strain yz -2%
stress -0.0091 -0.2378 -0.1375 -3.0906 0.0415 -0.0376
Tc1 -0.01628 -0.06127 0.02250
Tc2 0.00777 0.19378 -0.01198
Tc3 0.00509 -0.00575 0.01514
Tc4 -0.01602 -0.02078 -0.00945
Tc5 0.00558 0.06550 0.01276
Tc6 -0.00318 0.15938 -0.01490
Tc7 -0.02268 -0.13723 0.01050
Tc8 -0.00881 -0.15667 -0.00597
Gd1 -0.00724 0.01497 -0.00787
Gd2 0.00624 0.01039 -0.00297
Pt1 0.00146 0.06332 0.02106
Pt2 0.00527 -0.07908 0.00271
Pt3 -0.00794 0.08122 0.01778
Pt4 0.00087 -0.07194 -0.00290
Pt5 -0.00785 0.04646 0.00621
Pt6 -0.00734 -0.07893 0.01119
Pt7 0.00301 -0.01989 0.00380
Pt8 0.01151 -0.04307 -0.01416
Pt9 0.00614 -0.07857 0.00385
Pt10 0.00311 -0.02565 -0.00494
Pt11 0.01243 0.12343 -0.01593
Pt12 0.00443 0.02546 -0.01071
Pt13 -0.00297 -0.09201 -0.00430
Pt14 -0.01287 0.08872 -0.00181
Pt15 0.00252 -0.06295 -0.01500
Pt16 -0.00394 -0.03526 -0.00502
Pt17 0.00258 -0.09859 -0.01019
Pt18 0.00894 -0.10181 -0.02101
Pt19 -0.00276 0.07355 -0.00607
Pt20 0.02043 0.12181 -0.00168
Pt21 0.00198 -0.08240 0.01116
Pt22 -0.00391 0.06612 0.01314
Pt23 0.00778 0.10769 0.01835
Pt24 0.00662 0.01004 -0.00329

strain xz +2%
stress -0.5692 -0.0034 0.2629 -0.0030 2.7052 0.0074
Tc1 0.10044 0.00093 -0.08085
Tc2 -0.15858 -0.00063 -0.06448
Tc3 0.06853 -0.00426 0.11596
Tc4 0.05528 -0.00260 -0.18970
Tc5 -0.01687 0.00365 -0.12720
Tc6 -0.22115 -0.00422 0.03647
Tc7 0.02338 -0.00187 0.13806
Tc8 0.16154 0.00125 0.14079
Gd1 -0.00843 -0.00112 0.02293
Gd2 0.01373 0.00074 -0.03777
Pt1 -0.03305 0.00196 0.01244
Pt2 0.12584 0.00164 -0.07315
Pt3 0.01642 -0.00202 0.04100
Pt4 0.00115 -0.00382 -0.01217
Pt5 -0.05931 0.00175 0.13081
Pt6 -0.04580 0.00051 0.08987
Pt7 0.14013 -0.00001 0.07795
Pt8 0.01636 -0.00190 -0.07218
Pt9 0.12271 -0.00128 0.02949
Pt10 -0.00941 0.00021 -0.10305
Pt11 -0.14428 -0.00344 -0.08683
Pt12 0.04967 0.00270 0.07645
Pt13 -0.02805 -0.00005 0.00321
Pt14 -0.00914 -0.00296 -0.06388
Pt15 0.07639 -0.00032 0.07603
Pt16 -0.08354 0.00231 -0.02976
Pt17 0.11421 0.00477 -0.03514
Pt18 0.12125 0.00024 -0.05759
Pt19 -0.02306 0.00098 0.02552
Pt20 -0.11212 0.00085 -0.11936
Pt21 -0.00056 0.00383 0.08894
Pt22 -0.14001 -0.00132 0.06761
Pt23 -0.12375 0.00452 -0.03542
Pt24 0.01008 -0.00098 0.01502

strain xz -2%
stress 0.2457 -0.0909 -0.5037 -0.0044 -2.7136 0.0101
Tc1 -0.12078 0.00095 0.11928
Tc2 0.17559 0.00077 0.04553
Tc3 -0.07670 -0.00611 -0.08666
Tc4 -0.06990 0.00153 0.17985
Tc5 0.04956 0.00534 0.15651
Tc6 0.21431 -0.00268 -0.05801
Tc7 -0.08540 -0.00477 -0.11494
Tc8 -0.18334 -0.00256 -0.16402
Gd1 -0.00573 -0.00135 -0.04062
Gd2 0.00258 0.00089 0.03078
Pt1 0.03554 0.00189 0.02424
Pt2 -0.11693 0.00219 0.06754
Pt3 -0.03190 -0.00169 -0.00759
Pt4 0.00194 -0.00305 0.02326
Pt5 0.03981 0.00067 -0.13017
Pt6 0.01793 0.00127 -0.07136
Pt7 -0.12542 0.00097 -0.06780
Pt8 0.01273 -0.00592 0.04608
Pt9 -0.10542 -0.00187 -0.02690
Pt10 0.02567 0.00062 0.09436
Pt11 0.17340 -0.00481 0.06362
Pt12 -0.05832 0.00284 -0.09925
Pt13 0.01198 -0.00018 -0.00870
Pt14 -0.00949 -0.00279 0.05789
Pt15 -0.05953 -0.00071 -0.10904
Pt16 0.07195 0.00228 0.03212
Pt17 -0.11061 0.00623 0.00266
Pt18 -0.10819 0.00179 0.02359
Pt19 0.02696 0.00038 -0.03833
Pt20 0.13776 0.00118 0.10743
Pt21 0.00114 0.00460 -0.05932
Pt22 0.13454 -0.00016 -0.03538
Pt23 0.13089 0.00407 0.06521
Pt24 0.00339 -0.00185 -0.02186

strain xy +2%
stress -0.1898 -0.2559 0.0451 0.0456 -0.0660 3.1668
Tc1 -0.01218 -0.17669 0.02639
Tc2 0.00730 0.01811 -0.01973
Tc3 0.00034 0.08285 0.00905
Tc4 -0.01082 -0.20062 -0.00894
Tc5 0.00618 -0.09097 0.02030
Tc6 -0.00212 0.08778 -0.01259
Tc7 -0.01647 0.11347 0.00970
Tc8 -0.00740 0.10403 -0.01126
Gd1 -0.00648 -0.01903 -0.00734
Gd2 0.00485 0.03843 -0.00381
Pt1 0.00269 -0.00806 0.01799
Pt2 0.00413 -0.05235 0.00548
Pt3 -0.00488 -0.02720 0.01250
Pt4 0.00713 -0.07844 0.00677
Pt5 -0.01574 0.09830 0.00371
Pt6 -0.01708 -0.04074 0.01517
Pt7 0.00624 -0.02208 0.01565
Pt8 0.00827 0.00491 -0.01309
Pt9 0.01030 -0.12840 0.00637
Pt10 0.00731 0.00280 -0.00720
Pt11 0.00928 -0.01322 -0.00906
Pt12 -0.00413 0.00598 -0.00688
Pt13 -0.00506 0.00791 -0.00259
Pt14 -0.00290 0.01726 -0.00887
Pt15 0.00185 0.06261 -0.01268
Pt16 -0.00344 0.04473 -0.01029
Pt17 0.00722 -0.02507 -0.01337
Pt18 0.00772 0.02826 -0.02099
Pt19 0.00108 0.02334 -0.00696
Pt20 0.01272 -0.05112 -0.00499
Pt21 0.00531 0.02960 0.01080
Pt22 -0.01434 0.12153 0.01438
Pt23 0.00685 0.02856 0.01032
Pt24 0.00625 0.01354 -0.00394

strain xy -2%
stress -0.1928 -0.2545 0.0521 -0.0559 -0.0627 -3.1511
Tc1 -0.01079 0.17805 0.02535
Tc2 0.00847 -0.01813 -0.01876
Tc3 -0.00045 -0.09443 0.00713
Tc4 -0.00947 0.19995 -0.00852
Tc5 0.00477 0.10072 0.02012
Tc6 -0.00087 -0.09439 -0.01447
Tc7 -0.01567 -0.12045 0.00700
Tc8 -0.00921 -0.10601 -0.01076
Gd1 -0.00577 0.01663 -0.00771
Gd2 0.00418 -0.03673 -0.00417
Pt1 0.00061 0.01171 0.01788
Pt2 0.00515 0.05674 0.00594
Pt3 -0.00408 0.02386 0.01372
Pt4 0.00762 0.07123 0.00567
Pt5 -0.01328 -0.09570 0.00268
Pt6 -0.01736 0.04261 0.01519
Pt7 0.00420 0.02293 0.01600
Pt8 0.00867 -0.01258 -0.01279
Pt9 0.01216 0.12517 0.00731
Pt10 0.00677 -0.00191 -0.00692
Pt11 0.00952 0.00549 -0.00725
Pt12 -0.00366 -0.00112 -0.00495
Pt13 -0.00603 -0.00823 -0.00172
Pt14 -0.00130 -0.02233 -0.01087
Pt15 0.00150 -0.06348 -0.01256
Pt16 -0.00429 -0.04016 -0.01198
Pt17 0.00711 0.03624 -0.01465
Pt18 0.00777 -0.02610 -0.01864
Pt19 -0.00219 -0.02161 -0.00822
Pt20 0.01280 0.05319 -0.00387
Pt21 0.00410 -0.02139 0.01050
Pt22 -0.01364 -0.12301 0.01788
Pt23 0.00622 -0.02014 0.01043
Pt24 0.00643 -0.01662 -0.00394
```

### The squeezed cell

Its vectors, as rows in Å, are:

```
  0.0000   -3.8801    0.0000
 -8.1108    1.9400   -0.0010
  0.0280    0.0000  -16.4429
```

It returned this stress in GPa, positive in tension:

```
-3.0133  -0.0001  -0.0065
-0.0001  -3.0245  -0.0100
-0.0065  -0.0100  -3.0380
```

So its pressure is +3.0254 GPa from the relaxed cell's -0.0001, at a volume -1.20% from it. The largest force left on an atom is 16.6 meV/Å. Its displaced cells returned these forces in eV/Å, with the shifts in Å:

```
at rest
Tc1 -0.00168 -0.00209 -0.00054
Tc2 -0.00087 -0.00353 -0.00160
Tc3 0.00061 0.00121 -0.00018
Tc4 -0.00169 -0.00422 0.00080
Tc5 -0.00141 -0.00029 -0.00166
Tc6 0.00133 0.00277 -0.00214
Tc7 0.00396 0.00141 -0.00030
Tc8 0.00025 0.00134 0.00186
Gd1 0.00028 -0.00214 0.00045
Gd2 -0.00017 0.00086 0.00102
Pt1 -0.00030 -0.00162 -0.00086
Pt2 -0.00011 0.00149 0.00187
Pt3 -0.00061 -0.00029 -0.00261
Pt4 -0.00075 -0.00130 0.00137
Pt5 0.00164 0.00631 0.00020
Pt6 0.00262 0.00160 0.01628
Pt7 0.00102 -0.00026 0.00291
Pt8 0.00102 0.00043 -0.00022
Pt9 -0.00047 0.00118 0.00070
Pt10 -0.00177 -0.00140 -0.00206
Pt11 -0.00137 0.00378 -0.00084
Pt12 0.00094 -0.00082 0.00108
Pt13 0.00160 0.00283 0.00041
Pt14 -0.00135 -0.00083 -0.01263
Pt15 -0.00011 -0.00074 0.00205
Pt16 -0.00078 0.00120 -0.00237
Pt17 -0.00038 0.00022 0.00013
Pt18 -0.00109 -0.00716 0.00090
Pt19 0.00030 0.00441 -0.00108
Pt20 -0.00107 0.00194 -0.00040
Pt21 0.00080 -0.00419 0.00183
Pt22 0.00060 0.00243 -0.00056
Pt23 -0.00054 -0.00130 -0.00228
Pt24 -0.00047 -0.00326 -0.00152

Tc1 moved by -0.01459 0.00349 0.00000
Tc1 0.22079 -0.03857 -0.02540
Tc2 -0.01899 0.00940 0.01952
Tc3 0.01169 -0.00386 -0.00574
Tc4 -0.00193 -0.00438 0.00178
Tc5 -0.03223 0.00426 -0.00675
Tc6 0.00644 0.00353 0.00188
Tc7 -0.02944 0.00974 -0.00419
Tc8 -0.00017 0.00208 0.00185
Gd1 0.00001 -0.00225 0.00089
Gd2 0.00029 0.00050 0.00105
Pt1 -0.00344 -0.00169 -0.00303
Pt2 0.00011 0.00138 0.00107
Pt3 -0.00362 -0.00052 -0.00279
Pt4 -0.00050 -0.00088 0.00157
Pt5 -0.00167 0.00660 -0.00194
Pt6 0.00184 0.00176 0.01591
Pt7 0.00160 -0.00061 0.00300
Pt8 0.00248 0.00048 -0.00179
Pt9 -0.02266 0.00231 0.01213
Pt10 -0.00167 -0.00160 -0.00226
Pt11 -0.02403 0.00444 -0.02832
Pt12 0.00084 -0.00108 0.00011
Pt13 0.00192 0.00259 0.00100
Pt14 -0.00092 -0.00074 -0.01288
Pt15 -0.01232 0.00106 -0.02062
Pt16 0.00317 0.00394 -0.00050
Pt17 -0.02295 0.00237 -0.00732
Pt18 -0.00548 -0.00262 0.02176
Pt19 -0.00352 0.00558 0.00086
Pt20 -0.00262 0.00198 -0.00004
Pt21 0.00033 -0.00416 0.00122
Pt22 -0.05913 0.00309 0.04316
Pt23 -0.00440 -0.00089 -0.00376
Pt24 0.00017 -0.00323 -0.00144

Tc1 moved by 0.01459 -0.00349 0.00000
Tc1 -0.21853 0.03257 0.02121
Tc2 0.01639 -0.01584 -0.02187
Tc3 -0.01064 0.00621 0.00510
Tc4 -0.00153 -0.00403 -0.00027
Tc5 0.02976 -0.00498 0.00384
Tc6 -0.00393 0.00201 -0.00643
Tc7 0.03437 -0.00534 0.00341
Tc8 0.00079 0.00058 0.00195
Gd1 0.00054 -0.00203 -0.00001
Gd2 -0.00063 0.00123 0.00103
Pt1 0.00287 -0.00156 0.00122
Pt2 -0.00033 0.00159 0.00271
Pt3 0.00236 -0.00009 -0.00245
Pt4 -0.00110 -0.00170 0.00114
Pt5 0.00504 0.00603 0.00232
Pt6 0.00339 0.00143 0.01662
Pt7 0.00050 0.00010 0.00284
Pt8 -0.00044 0.00035 0.00131
Pt9 0.02361 0.00001 -0.01173
Pt10 -0.00188 -0.00119 -0.00177
Pt11 0.02166 0.00305 0.02756
Pt12 0.00106 -0.00056 0.00213
Pt13 0.00128 0.00308 -0.00030
Pt14 -0.00179 -0.00089 -0.01246
Pt15 0.01156 -0.00243 0.02378
Pt16 -0.00466 -0.00154 -0.00427
Pt17 0.02236 -0.00189 0.00763
Pt18 0.00340 -0.01182 -0.01928
Pt19 0.00411 0.00327 -0.00283
Pt20 0.00055 0.00189 -0.00093
Pt21 0.00129 -0.00421 0.00256
Pt22 0.05632 0.00172 -0.04151
Pt23 0.00334 -0.00174 -0.00065
Pt24 -0.00110 -0.00328 -0.00161

Tc1 moved by 0.00003 0.00000 -0.01500
Tc1 -0.02507 -0.00175 0.26372
Tc2 0.01682 -0.00336 -0.05625
Tc3 -0.00429 0.00112 0.00371
Tc4 -0.00073 -0.00405 0.00130
Tc5 -0.01140 -0.00028 0.00209
Tc6 0.00253 0.00275 -0.01458
Tc7 0.01238 0.00107 -0.00040
Tc8 0.00215 0.00114 0.00228
Gd1 -0.00021 -0.00205 0.00140
Gd2 -0.00039 0.00093 0.00306
Pt1 -0.00612 -0.00153 -0.00545
Pt2 -0.00182 0.00129 -0.00130
Pt3 -0.00115 -0.00032 -0.00803
Pt4 -0.00269 -0.00117 0.00148
Pt5 0.00234 0.00629 -0.00477
Pt6 0.00282 0.00148 0.01751
Pt7 0.00124 -0.00021 0.00466
Pt8 0.00049 0.00035 -0.00019
Pt9 0.01385 0.00123 -0.00932
Pt10 -0.00298 -0.00147 -0.00453
Pt11 -0.02717 0.00389 -0.03845
Pt12 0.00084 -0.00059 0.00044
Pt13 0.00217 0.00283 -0.00057
Pt14 -0.00106 -0.00079 -0.01382
Pt15 -0.03044 -0.00089 -0.05839
Pt16 0.00393 0.00113 -0.01843
Pt17 -0.00035 0.00027 -0.00008
Pt18 0.00572 -0.00699 -0.02864
Pt19 0.00269 0.00422 -0.00482
Pt20 0.00108 0.00187 -0.00347
Pt21 0.00055 -0.00418 0.00351
Pt22 0.04498 0.00243 -0.02965
Pt23 -0.00036 -0.00133 -0.00284
Pt24 -0.00035 -0.00331 -0.00118

Tc1 moved by -0.00003 0.00000 0.01500
Tc1 0.02341 -0.00243 -0.26478
Tc2 -0.01905 -0.00371 0.05570
Tc3 0.00497 0.00128 -0.00434
Tc4 -0.00268 -0.00439 0.00015
Tc5 0.00911 -0.00029 -0.00531
Tc6 0.00012 0.00279 0.00995
Tc7 -0.00466 0.00177 -0.00040
Tc8 -0.00154 0.00153 0.00149
Gd1 0.00076 -0.00222 -0.00065
Gd2 0.00002 0.00079 -0.00111
Pt1 0.00546 -0.00171 0.00383
Pt2 0.00158 0.00170 0.00508
Pt3 0.00008 -0.00026 0.00302
Pt4 0.00114 -0.00144 0.00127
Pt5 0.00096 0.00630 0.00483
Pt6 0.00240 0.00172 0.01501
Pt7 0.00086 -0.00030 0.00117
Pt8 0.00156 0.00051 -0.00028
Pt9 -0.01453 0.00115 0.01061
Pt10 -0.00052 -0.00130 0.00068
Pt11 0.02632 0.00366 0.03955
Pt12 0.00102 -0.00103 0.00178
Pt13 0.00094 0.00282 0.00139
Pt14 -0.00170 -0.00087 -0.01141
Pt15 0.02785 -0.00059 0.05888
Pt16 -0.00554 0.00129 0.01390
Pt17 -0.00045 0.00015 0.00025
Pt18 -0.00713 -0.00730 0.02894
Pt19 -0.00200 0.00457 0.00289
Pt20 -0.00320 0.00201 0.00267
Pt21 0.00110 -0.00417 0.00024
Pt22 -0.04539 0.00242 0.02855
Pt23 -0.00075 -0.00125 -0.00174
Pt24 -0.00053 -0.00321 -0.00183

Tc2 moved by -0.01459 0.00349 0.00000
Tc1 -0.01900 0.01043 0.01620
Tc2 0.18853 -0.04681 0.01890
Tc3 -0.01407 0.00384 0.00701
Tc4 -0.00235 -0.00460 -0.00153
Tc5 -0.02920 0.00086 0.00085
Tc6 0.00109 0.00324 -0.00182
Tc7 -0.01695 0.00517 -0.03456
Tc8 0.00130 0.00087 0.00228
Gd1 -0.00181 -0.00223 -0.00233
Gd2 0.00280 0.00217 0.00411
Pt1 -0.00251 -0.00160 -0.00482
Pt2 -0.00015 0.00158 0.00234
Pt3 -0.00050 0.00082 -0.00171
Pt4 -0.00043 -0.00148 0.00127
Pt5 0.00313 0.00630 0.00077
Pt6 0.00383 0.00144 0.01655
Pt7 0.00059 -0.00006 0.00326
Pt8 0.00026 0.00062 0.00018
Pt9 -0.00577 0.00155 0.00544
Pt10 -0.00673 -0.00082 -0.00513
Pt11 -0.03202 0.01194 -0.01675
Pt12 0.00030 -0.00095 0.00190
Pt13 0.00145 0.00278 -0.00044
Pt14 -0.00174 -0.00061 -0.01278
Pt15 -0.00612 -0.00018 -0.00021
Pt16 -0.00290 0.00204 0.00685
Pt17 -0.01226 0.00132 -0.00243
Pt18 0.00001 -0.00508 0.00319
Pt19 -0.00663 0.00602 0.00139
Pt20 -0.00100 0.00199 -0.00083
Pt21 0.00095 -0.00441 0.00221
Pt22 -0.02688 0.00947 -0.00970
Pt23 -0.01230 -0.00207 0.00072
Pt24 -0.00294 -0.00358 -0.00040

Tc2 moved by 0.01459 -0.00349 0.00000
Tc1 0.01633 -0.01503 -0.01853
Tc2 -0.19140 0.03996 -0.01923
Tc3 0.01671 -0.00140 -0.00869
Tc4 -0.00110 -0.00381 0.00314
Tc5 0.02680 -0.00138 -0.00439
Tc6 0.00153 0.00228 -0.00249
Tc7 0.02405 -0.00225 0.03294
Tc8 -0.00073 0.00183 0.00143
Gd1 0.00241 -0.00205 0.00330
Gd2 -0.00316 -0.00046 -0.00188
Pt1 0.00201 -0.00165 0.00319
Pt2 -0.00008 0.00138 0.00136
Pt3 -0.00082 -0.00132 -0.00372
Pt4 -0.00099 -0.00111 0.00155
Pt5 0.00020 0.00631 -0.00041
Pt6 0.00140 0.00178 0.01598
Pt7 0.00145 -0.00048 0.00255
Pt8 0.00178 0.00023 -0.00070
Pt9 0.00489 0.00080 -0.00401
Pt10 0.00326 -0.00205 0.00109
Pt11 0.03194 -0.00578 0.01624
Pt12 0.00152 -0.00069 0.00028
Pt13 0.00169 0.00289 0.00128
Pt14 -0.00102 -0.00104 -0.01233
Pt15 0.00584 -0.00133 0.00435
Pt16 0.00135 0.00048 -0.01217
Pt17 0.01121 -0.00082 0.00255
Pt18 -0.00229 -0.00919 -0.00127
Pt19 0.00651 0.00291 -0.00315
Pt20 -0.00115 0.00190 -0.00003
Pt21 0.00070 -0.00397 0.00154
Pt22 0.02602 -0.00347 0.00800
Pt23 0.01114 -0.00054 -0.00521
Pt24 0.00197 -0.00295 -0.00257

Tc2 moved by 0.00003 0.00000 -0.01500
Tc1 0.02028 -0.00220 -0.05809
Tc2 0.01889 -0.00381 0.22932
Tc3 0.01141 0.00146 -0.00990
Tc4 -0.00110 -0.00431 0.00128
Tc5 0.00273 -0.00055 -0.00374
Tc6 0.00089 0.00279 -0.00095
Tc7 -0.04520 0.00154 -0.06667
Tc8 -0.00016 0.00148 0.00208
Gd1 -0.00246 -0.00216 -0.00406
Gd2 0.00382 0.00084 -0.00817
Pt1 -0.00371 -0.00195 -0.00502
Pt2 0.00027 0.00140 0.00216
Pt3 -0.00563 -0.00016 -0.01571
Pt4 -0.00028 -0.00146 0.00022
Pt5 0.00137 0.00626 0.00231
Pt6 0.00265 0.00176 0.01589
Pt7 0.00104 -0.00026 0.00260
Pt8 0.00124 0.00050 0.00058
Pt9 0.00117 0.00112 -0.00315
Pt10 -0.00172 -0.00161 -0.00460
Pt11 -0.01899 0.00357 -0.00546
Pt12 0.00088 -0.00093 0.00215
Pt13 0.00107 0.00294 0.00199
Pt14 -0.00129 -0.00080 -0.01526
Pt15 -0.00374 -0.00043 -0.01135
Pt16 0.00494 0.00115 -0.02488
Pt17 0.00093 0.00019 -0.00689
Pt18 0.00561 -0.00714 -0.02100
Pt19 0.00517 0.00461 -0.00740
Pt20 -0.00078 0.00210 0.00064
Pt21 0.00102 -0.00396 0.00183
Pt22 0.00259 0.00270 0.01102
Pt23 -0.00263 -0.00136 0.00089
Pt24 -0.00029 -0.00332 -0.00265

Tc2 moved by -0.00003 0.00000 0.01500
Tc1 -0.02229 -0.00198 0.05377
Tc2 -0.01948 -0.00325 -0.22646
Tc3 -0.00915 0.00096 0.00892
Tc4 -0.00220 -0.00413 0.00045
Tc5 -0.00538 -0.00002 0.00041
Tc6 0.00170 0.00274 -0.00334
Tc7 0.04990 0.00127 0.06206
Tc8 0.00062 0.00119 0.00161
Gd1 0.00307 -0.00211 0.00500
Gd2 -0.00427 0.00089 0.01039
Pt1 0.00304 -0.00130 0.00339
Pt2 -0.00052 0.00160 0.00154
Pt3 0.00486 -0.00044 0.01127
Pt4 -0.00121 -0.00114 0.00256
Pt5 0.00195 0.00634 -0.00196
Pt6 0.00259 0.00144 0.01669
Pt7 0.00107 -0.00025 0.00324
Pt8 0.00086 0.00036 -0.00111
Pt9 -0.00226 0.00126 0.00455
Pt10 -0.00178 -0.00118 0.00057
Pt11 0.01614 0.00398 0.00372
Pt12 0.00095 -0.00068 -0.00004
Pt13 0.00211 0.00271 -0.00124
Pt14 -0.00163 -0.00087 -0.00987
Pt15 0.00336 -0.00104 0.01511
Pt16 -0.00656 0.00124 0.02140
Pt17 -0.00155 0.00025 0.00720
Pt18 -0.00761 -0.00716 0.02229
Pt19 -0.00478 0.00418 0.00535
Pt20 -0.00128 0.00179 -0.00140
Pt21 0.00066 -0.00440 0.00192
Pt22 -0.00185 0.00215 -0.01237
Pt23 0.00156 -0.00123 -0.00541
Pt24 -0.00063 -0.00319 -0.00022

Tc3 moved by -0.01459 0.00349 0.00000
Tc1 0.00957 -0.00689 -0.00485
Tc2 -0.01728 -0.00096 0.00884
Tc3 0.15743 -0.03688 -0.00711
Tc4 -0.00043 -0.00326 0.00325
Tc5 -0.02656 0.00710 0.00007
Tc6 -0.00218 0.00251 -0.00342
Tc7 -0.02220 0.00537 -0.00388
Tc8 0.00059 0.00132 0.00112
Gd1 0.00007 -0.00201 0.00002
Gd2 -0.00074 0.00084 0.00146
Pt1 -0.00231 -0.00154 0.00017
Pt2 -0.00006 0.00166 0.00148
Pt3 -0.00023 -0.00047 0.00064
Pt4 -0.00261 -0.00155 0.00146
Pt5 0.00203 0.00684 0.00090
Pt6 0.00235 0.00138 0.01484
Pt7 0.00094 -0.00006 0.00322
Pt8 0.00198 0.00013 -0.00194
Pt9 0.00329 0.01131 0.00855
Pt10 -0.00329 -0.00124 -0.00054
Pt11 -0.00201 0.01336 0.01271
Pt12 0.00141 -0.00057 0.00129
Pt13 0.00110 0.00298 0.00034
Pt14 -0.00123 -0.00141 -0.01444
Pt15 -0.00052 -0.00053 -0.00054
Pt16 -0.00420 0.00152 -0.00055
Pt17 -0.03690 0.00146 0.02820
Pt18 -0.01263 -0.00456 -0.00674
Pt19 -0.00977 0.00473 0.00002
Pt20 0.00168 0.00148 0.00019
Pt21 0.00152 -0.00398 0.00088
Pt22 -0.01620 0.00570 -0.00896
Pt23 -0.02191 -0.00093 -0.03486
Pt24 -0.00068 -0.00286 -0.00182

Tc3 moved by 0.01459 -0.00349 0.00000
Tc1 -0.01278 0.00296 0.00407
Tc2 0.01362 -0.00583 -0.01100
Tc3 -0.16079 0.03997 0.00702
Tc4 -0.00302 -0.00512 -0.00174
Tc5 0.02757 -0.00931 -0.00299
Tc6 0.00473 0.00303 -0.00103
Tc7 0.02938 -0.00250 0.00286
Tc8 -0.00010 0.00134 0.00262
Gd1 0.00047 -0.00225 0.00085
Gd2 0.00041 0.00088 0.00054
Pt1 0.00179 -0.00175 -0.00175
Pt2 -0.00019 0.00129 0.00221
Pt3 -0.00096 -0.00015 -0.00577
Pt4 0.00110 -0.00107 0.00133
Pt5 0.00135 0.00577 -0.00046
Pt6 0.00288 0.00182 0.01771
Pt7 0.00118 -0.00047 0.00263
Pt8 0.00010 0.00072 0.00154
Pt9 -0.00411 -0.00923 -0.00698
Pt10 -0.00028 -0.00157 -0.00364
Pt11 -0.00045 -0.00537 -0.01474
Pt12 0.00047 -0.00106 0.00080
Pt13 0.00202 0.00270 0.00051
Pt14 -0.00157 -0.00023 -0.01078
Pt15 0.00022 -0.00094 0.00446
Pt16 0.00248 0.00087 -0.00404
Pt17 0.03898 -0.00083 -0.02962
Pt18 0.01030 -0.00971 0.00790
Pt19 0.01052 0.00400 -0.00190
Pt20 -0.00390 0.00236 -0.00113
Pt21 0.00019 -0.00439 0.00284
Pt22 0.01744 -0.00076 0.00750
Pt23 0.02121 -0.00153 0.03137
Pt24 -0.00026 -0.00363 -0.00119

Tc3 moved by 0.00003 0.00000 -0.01500
Tc1 -0.00668 -0.00192 0.00356
Tc2 0.00707 -0.00340 -0.01091
Tc3 -0.00842 0.00097 0.25164
Tc4 -0.00305 -0.00443 -0.00225
Tc5 -0.00428 -0.00027 -0.01519
Tc6 -0.00040 0.00274 -0.01201
Tc7 -0.00113 0.00121 0.00337
Tc8 0.00114 0.00144 0.00355
Gd1 0.00049 -0.00208 0.00170
Gd2 -0.00139 0.00086 0.00153
Pt1 0.00093 -0.00143 -0.00367
Pt2 -0.00008 0.00158 0.00348
Pt3 0.00458 -0.00034 -0.00947
Pt4 -0.00175 -0.00127 0.00088
Pt5 0.00283 0.00634 0.00007
Pt6 0.00216 0.00162 0.01470
Pt7 0.00007 -0.00046 0.00204
Pt8 0.00119 0.00049 0.00044
Pt9 0.00866 0.00131 -0.05035
Pt10 -0.00033 -0.00154 -0.00661
Pt11 0.00889 0.00370 -0.04686
Pt12 0.00141 -0.00083 0.00228
Pt13 0.00127 0.00291 -0.00022
Pt14 -0.00155 -0.00069 -0.01243
Pt15 -0.00372 -0.00078 0.00047
Pt16 0.00270 0.00112 -0.00510
Pt17 0.03577 0.00043 -0.01930
Pt18 -0.01192 -0.00717 -0.01671
Pt19 -0.00122 0.00453 -0.00659
Pt20 0.00541 0.00182 -0.00822
Pt21 0.00047 -0.00424 0.00197
Pt22 -0.00271 0.00229 -0.00567
Pt23 -0.03538 -0.00128 -0.05802
Pt24 -0.00104 -0.00325 -0.00209

Tc3 moved by -0.00003 0.00000 0.01500
Tc1 0.00443 -0.00226 -0.00447
Tc2 -0.00918 -0.00368 0.00794
Tc3 0.00674 0.00146 -0.25389
Tc4 -0.00045 -0.00395 0.00374
Tc5 0.00195 -0.00031 0.01219
Tc6 0.00289 0.00280 0.00694
Tc7 0.00829 0.00165 -0.00392
Tc8 -0.00057 0.00122 0.00034
Gd1 0.00005 -0.00219 -0.00087
Gd2 0.00111 0.00086 0.00043
Pt1 -0.00141 -0.00183 0.00191
Pt2 -0.00023 0.00140 0.00026
Pt3 -0.00600 -0.00025 0.00456
Pt4 0.00030 -0.00135 0.00191
Pt5 0.00037 0.00628 0.00028
Pt6 0.00313 0.00157 0.01788
Pt7 0.00205 -0.00007 0.00381
Pt8 0.00088 0.00038 -0.00089
Pt9 -0.00918 0.00106 0.04991
Pt10 -0.00319 -0.00124 0.00270
Pt11 -0.01203 0.00383 0.04736
Pt12 0.00047 -0.00079 -0.00008
Pt13 0.00181 0.00275 0.00105
Pt14 -0.00115 -0.00098 -0.01276
Pt15 0.00333 -0.00068 0.00355
Pt16 -0.00448 0.00131 0.00055
Pt17 -0.03547 0.00000 0.01941
Pt18 0.00869 -0.00716 0.01673
Pt19 0.00200 0.00426 0.00449
Pt20 -0.00744 0.00206 0.00731
Pt21 0.00126 -0.00413 0.00178
Pt22 0.00417 0.00257 0.00429
Pt23 0.03676 -0.00131 0.05654
Pt24 0.00010 -0.00326 -0.00095

Tc4 moved by -0.01459 0.00349 0.00000
Tc1 -0.00180 -0.00195 0.00048
Tc2 -0.00149 -0.00391 -0.00106
Tc3 0.00191 0.00196 -0.00145
Tc4 0.21924 -0.04227 -0.02569
Tc5 -0.00110 -0.00015 -0.00035
Tc6 -0.06892 0.00726 0.04972
Tc7 0.00351 0.00182 -0.00458
Tc8 -0.04208 0.01235 -0.01582
Gd1 0.00035 -0.00196 -0.00195
Gd2 -0.00017 0.00090 0.00205
Pt1 -0.00557 -0.00040 -0.00882
Pt2 -0.00477 0.00815 0.01895
Pt3 -0.00101 -0.00044 -0.00197
Pt4 -0.02131 0.00038 0.01482
Pt5 -0.01362 0.00624 0.00222
Pt6 0.00599 0.00118 0.01743
Pt7 -0.02014 0.00039 -0.01693
Pt8 -0.01596 -0.00025 -0.00655
Pt9 -0.00042 0.00018 0.00511
Pt10 -0.00104 -0.00126 -0.00349
Pt11 -0.00119 0.00372 -0.00109
Pt12 -0.00215 -0.00066 0.00251
Pt13 -0.00193 0.00342 -0.00662
Pt14 -0.00141 -0.00062 -0.01239
Pt15 -0.00992 -0.00107 0.00452
Pt16 -0.00068 0.00130 -0.00184
Pt17 -0.00193 0.00102 0.00197
Pt18 -0.00178 -0.00706 0.00005
Pt19 0.00089 0.00445 -0.00057
Pt20 0.00226 0.01133 0.00059
Pt21 -0.01421 -0.00191 -0.00268
Pt22 -0.00017 0.00250 -0.00281
Pt23 -0.00110 -0.00118 -0.00309
Pt24 0.00170 -0.00347 -0.00066

Tc4 moved by 0.01459 -0.00349 0.00000
Tc1 -0.00154 -0.00223 -0.00134
Tc2 -0.00025 -0.00315 -0.00217
Tc3 -0.00060 0.00044 0.00096
Tc4 -0.21607 0.03173 0.02679
Tc5 -0.00170 -0.00043 -0.00288
Tc6 0.06745 -0.00167 -0.05121
Tc7 0.00437 0.00097 0.00397
Tc8 0.03901 -0.00770 0.01850
Gd1 0.00025 -0.00232 0.00284
Gd2 -0.00014 0.00082 0.00007
Pt1 0.00513 -0.00292 0.00765
Pt2 0.00395 -0.00520 -0.01521
Pt3 -0.00023 -0.00013 -0.00323
Pt4 0.02093 -0.00303 -0.01297
Pt5 0.01659 0.00648 -0.00180
Pt6 -0.00077 0.00205 0.01502
Pt7 0.02184 -0.00104 0.02152
Pt8 0.01899 0.00082 0.00630
Pt9 -0.00062 0.00226 -0.00372
Pt10 -0.00251 -0.00154 -0.00065
Pt11 -0.00156 0.00384 -0.00060
Pt12 0.00413 -0.00100 -0.00055
Pt13 0.00509 0.00228 0.00739
Pt14 -0.00135 -0.00105 -0.01278
Pt15 0.00985 -0.00043 -0.00049
Pt16 -0.00089 0.00109 -0.00296
Pt17 0.00125 -0.00060 -0.00161
Pt18 -0.00037 -0.00722 0.00177
Pt19 -0.00033 0.00434 -0.00162
Pt20 -0.00434 -0.00682 -0.00122
Pt21 0.01576 -0.00656 0.00630
Pt22 0.00140 0.00238 0.00174
Pt23 0.00003 -0.00141 -0.00147
Pt24 -0.00271 -0.00305 -0.00235

Tc4 moved by 0.00003 0.00000 -0.01500
Tc1 -0.00069 -0.00217 0.00010
Tc2 -0.00321 -0.00330 -0.00119
Tc3 0.00319 0.00110 -0.00318
Tc4 -0.02682 -0.00427 0.21813
Tc5 -0.00017 -0.00017 0.00109
Tc6 0.04606 0.00278 -0.01974
Tc7 0.00148 0.00152 -0.00557
Tc8 -0.01126 0.00127 -0.00775
Gd1 -0.00057 -0.00210 -0.00858
Gd2 -0.00043 0.00083 0.00121
Pt1 0.00090 -0.00166 0.00006
Pt2 0.01656 0.00148 -0.03277
Pt3 -0.00019 -0.00050 -0.00205
Pt4 0.00675 -0.00135 0.00009
Pt5 0.00030 0.00645 -0.00213
Pt6 0.00417 0.00162 0.00661
Pt7 -0.03709 -0.00019 -0.05291
Pt8 -0.00102 0.00031 -0.00158
Pt9 0.00127 0.00126 -0.00722
Pt10 -0.00231 -0.00127 -0.00122
Pt11 -0.00204 0.00359 -0.00075
Pt12 0.00444 -0.00077 0.00023
Pt13 -0.00279 0.00286 -0.00412
Pt14 -0.00247 -0.00093 -0.01370
Pt15 -0.00105 -0.00081 -0.00010
Pt16 -0.00092 0.00145 -0.00248
Pt17 -0.00256 0.00027 -0.00858
Pt18 0.00451 -0.00725 -0.00436
Pt19 0.00123 0.00423 -0.00143
Pt20 0.00422 0.00209 -0.04413
Pt21 -0.00145 -0.00424 0.00079
Pt22 0.00153 0.00228 0.00018
Pt23 -0.00086 -0.00111 -0.00270
Pt24 0.00126 -0.00332 -0.00025

Tc4 moved by -0.00003 0.00000 0.01500
Tc1 -0.00276 -0.00200 -0.00104
Tc2 0.00147 -0.00377 -0.00201
Tc3 -0.00189 0.00130 0.00279
Tc4 0.02792 -0.00416 -0.21438
Tc5 -0.00256 -0.00040 -0.00440
Tc6 -0.04470 0.00277 0.01593
Tc7 0.00649 0.00129 0.00517
Tc8 0.01068 0.00140 0.01085
Gd1 0.00109 -0.00218 0.00925
Gd2 0.00009 0.00088 0.00088
Pt1 -0.00094 -0.00158 -0.00085
Pt2 -0.01632 0.00150 0.03408
Pt3 -0.00104 -0.00008 -0.00318
Pt4 -0.00809 -0.00125 0.00287
Pt5 0.00309 0.00616 0.00245
Pt6 0.00105 0.00158 0.02581
Pt7 0.03676 -0.00032 0.05551
Pt8 0.00240 0.00055 0.00121
Pt9 -0.00227 0.00111 0.00873
Pt10 -0.00127 -0.00153 -0.00289
Pt11 -0.00076 0.00396 -0.00092
Pt12 -0.00245 -0.00088 0.00178
Pt13 0.00597 0.00280 0.00481
Pt14 -0.00028 -0.00074 -0.01149
Pt15 0.00098 -0.00067 0.00413
Pt16 -0.00066 0.00096 -0.00229
Pt17 0.00184 0.00017 0.00907
Pt18 -0.00673 -0.00707 0.00627
Pt19 -0.00060 0.00458 -0.00076
Pt20 -0.00699 0.00179 0.04566
Pt21 0.00323 -0.00413 0.00294
Pt22 -0.00025 0.00258 -0.00124
Pt23 -0.00020 -0.00146 -0.00190
Pt24 -0.00224 -0.00320 -0.00284

Tc5 moved by -0.01459 0.00349 0.00000
Tc1 -0.03247 0.00193 -0.01047
Tc2 -0.02887 -0.00227 0.00239
Tc3 -0.02824 0.01049 -0.00359
Tc4 -0.00138 -0.00408 0.00190
Tc5 0.17067 -0.03983 0.00705
Tc6 0.00193 0.00291 -0.00459
Tc7 0.02737 0.00157 -0.01110
Tc8 -0.00016 0.00130 0.00162
Gd1 0.00115 -0.00213 0.00063
Gd2 -0.00268 0.00079 -0.00315
Pt1 -0.00040 -0.00187 0.00079
Pt2 -0.00138 0.00136 0.00151
Pt3 -0.00290 0.00036 -0.00071
Pt4 0.00114 -0.00102 0.00207
Pt5 0.00260 0.00608 -0.00008
Pt6 0.00268 0.00156 0.01744
Pt7 0.00215 -0.00034 0.00278
Pt8 0.00065 0.00077 0.00047
Pt9 -0.02175 0.00214 -0.03195
Pt10 0.00069 -0.00137 -0.00171
Pt11 -0.04056 0.00587 0.02272
Pt12 -0.00006 -0.00083 -0.00021
Pt13 0.00219 0.00268 0.00075
Pt14 -0.00357 -0.00002 -0.01167
Pt15 -0.00342 -0.00029 0.00574
Pt16 -0.00361 0.00150 -0.00646
Pt17 -0.00477 0.01098 0.02035
Pt18 -0.01852 -0.00632 -0.00014
Pt19 -0.00430 0.00486 -0.00407
Pt20 -0.00536 0.00217 -0.00104
Pt21 -0.00102 -0.00425 -0.00027
Pt22 -0.00754 0.00013 -0.00090
Pt23 -0.00046 0.00868 0.00537
Pt24 0.00020 -0.00350 -0.00148

Tc5 moved by 0.01459 -0.00349 0.00000
Tc1 0.02977 -0.00625 0.00959
Tc2 0.02705 -0.00482 -0.00552
Tc3 0.02578 -0.00640 0.00259
Tc4 -0.00198 -0.00432 -0.00038
Tc5 -0.16732 0.03842 -0.01094
Tc6 0.00061 0.00263 0.00021
Tc7 -0.01935 0.00112 0.01053
Tc8 0.00054 0.00138 0.00215
Gd1 -0.00054 -0.00215 0.00016
Gd2 0.00233 0.00093 0.00522
Pt1 -0.00017 -0.00137 -0.00250
Pt2 0.00114 0.00162 0.00223
Pt3 0.00166 -0.00091 -0.00460
Pt4 -0.00265 -0.00160 0.00064
Pt5 0.00075 0.00651 0.00039
Pt6 0.00252 0.00165 0.01515
Pt7 -0.00008 -0.00019 0.00307
Pt8 0.00146 0.00006 -0.00089
Pt9 0.02036 0.00015 0.03187
Pt10 -0.00430 -0.00145 -0.00221
Pt11 0.03473 0.00151 -0.02245
Pt12 0.00196 -0.00079 0.00234
Pt13 0.00103 0.00299 0.00002
Pt14 0.00082 -0.00163 -0.01342
Pt15 0.00330 -0.00116 -0.00162
Pt16 0.00193 0.00086 0.00199
Pt17 0.00363 -0.01083 -0.01993
Pt18 0.01639 -0.00792 0.00160
Pt19 0.00497 0.00392 0.00209
Pt20 0.00321 0.00170 0.00023
Pt21 0.00277 -0.00409 0.00403
Pt22 0.00929 0.00423 0.00011
Pt23 -0.00050 -0.01082 -0.01022
Pt24 -0.00110 -0.00300 -0.00153

Tc5 moved by 0.00003 0.00000 -0.01500
Tc1 -0.00695 -0.00193 0.00331
Tc2 0.00209 -0.00347 -0.00374
Tc3 0.00157 0.00077 -0.01405
Tc4 -0.00051 -0.00428 0.00349
Tc5 0.00964 0.00000 0.22570
Tc6 -0.00222 0.00280 -0.00549
Tc7 -0.00506 0.00102 0.00848
Tc8 -0.00021 0.00146 0.00474
Gd1 -0.00012 -0.00217 0.00063
Gd2 -0.00256 0.00088 -0.00469
Pt1 0.00529 -0.00175 -0.00868
Pt2 -0.00021 0.00157 0.00164
Pt3 0.00261 -0.00039 -0.00673
Pt4 -0.00111 -0.00122 0.00102
Pt5 0.00113 0.00617 0.00075
Pt6 0.00317 0.00163 0.01702
Pt7 0.00101 -0.00030 0.00282
Pt8 0.00213 0.00047 -0.00315
Pt9 -0.04055 0.00117 -0.05227
Pt10 0.00132 -0.00147 -0.01059
Pt11 0.02623 0.00388 -0.01128
Pt12 0.00109 -0.00093 0.00224
Pt13 0.00150 0.00277 0.00070
Pt14 -0.00335 -0.00071 -0.01651
Pt15 0.00486 -0.00070 -0.00194
Pt16 0.00102 0.00132 -0.00679
Pt17 0.00822 0.00031 -0.04521
Pt18 -0.00312 -0.00709 -0.01260
Pt19 -0.01183 0.00439 -0.00955
Pt20 0.00098 0.00193 -0.00707
Pt21 -0.00106 -0.00417 0.00087
Pt22 -0.00226 0.00244 -0.00006
Pt23 0.00685 -0.00119 -0.05146
Pt24 0.00042 -0.00323 -0.00158

Tc5 moved by -0.00003 0.00000 0.01500
Tc1 0.00376 -0.00222 -0.00411
Tc2 -0.00344 -0.00361 0.00042
Tc3 -0.00145 0.00164 0.01331
Tc4 -0.00308 -0.00415 -0.00200
Tc5 -0.00844 -0.00057 -0.22588
Tc6 0.00484 0.00275 0.00092
Tc7 0.01306 0.00178 -0.00916
Tc8 0.00070 0.00121 -0.00099
Gd1 0.00066 -0.00210 0.00025
Gd2 0.00224 0.00084 0.00686
Pt1 -0.00584 -0.00151 0.00693
Pt2 0.00003 0.00141 0.00211
Pt3 -0.00386 -0.00020 0.00168
Pt4 -0.00031 -0.00138 0.00176
Pt5 0.00219 0.00644 -0.00037
Pt6 0.00203 0.00157 0.01551
Pt7 0.00106 -0.00022 0.00304
Pt8 -0.00005 0.00040 0.00277
Pt9 0.03684 0.00119 0.05050
Pt10 -0.00499 -0.00132 0.00657
Pt11 -0.03010 0.00366 0.00958
Pt12 0.00078 -0.00069 -0.00006
Pt13 0.00168 0.00288 0.00009
Pt14 0.00068 -0.00094 -0.00841
Pt15 -0.00493 -0.00077 0.00594
Pt16 -0.00254 0.00108 0.00209
Pt17 -0.00836 0.00013 0.04322
Pt18 0.00082 -0.00722 0.01422
Pt19 0.01338 0.00442 0.00844
Pt20 -0.00321 0.00197 0.00608
Pt21 0.00277 -0.00418 0.00287
Pt22 0.00268 0.00244 -0.00127
Pt23 -0.00825 -0.00141 0.04852
Pt24 -0.00135 -0.00329 -0.00140

Tc6 moved by -0.01459 0.00349 0.00000
Tc1 0.00347 -0.00166 0.00070
Tc2 -0.00107 -0.00299 -0.00200
Tc3 -0.00291 0.00089 -0.00170
Tc4 -0.06802 0.00016 0.04337
Tc5 -0.00079 -0.00036 -0.00503
Tc6 0.24613 -0.04277 -0.01313
Tc7 0.00398 0.00125 0.00303
Tc8 -0.01293 0.01494 0.00460
Gd1 0.00056 -0.00237 -0.00043
Gd2 0.00013 0.00084 0.00101
Pt1 -0.01046 -0.00198 -0.00058
Pt2 -0.00449 0.00199 0.00639
Pt3 -0.00092 -0.00029 -0.00284
Pt4 -0.01193 -0.00074 0.00067
Pt5 -0.04553 0.01527 -0.01256
Pt6 0.00218 0.00144 0.01558
Pt7 -0.00043 0.00246 0.00933
Pt8 -0.01084 0.00051 0.00079
Pt9 -0.00153 0.00198 0.00436
Pt10 -0.00233 -0.00122 -0.00171
Pt11 -0.00150 0.00381 -0.00089
Pt12 0.00174 -0.00109 0.00112
Pt13 0.00090 0.00312 -0.00300
Pt14 -0.00144 -0.00080 -0.01308
Pt15 -0.00846 0.00096 0.00833
Pt16 -0.00086 0.00096 -0.00248
Pt17 -0.00551 0.00116 -0.00236
Pt18 -0.00440 -0.00619 0.00725
Pt19 -0.00037 0.00428 -0.00254
Pt20 -0.04193 0.01145 -0.00985
Pt21 -0.02070 -0.00300 -0.02977
Pt22 0.00091 0.00277 0.00023
Pt23 -0.00021 -0.00147 -0.00186
Pt24 -0.00041 -0.00329 -0.00095

Tc6 moved by 0.01459 -0.00349 0.00000
Tc1 -0.00674 -0.00254 -0.00167
Tc2 -0.00066 -0.00406 -0.00120
Tc3 0.00404 0.00151 0.00149
Tc4 0.06840 -0.00862 -0.04467
Tc5 -0.00199 -0.00018 0.00185
Tc6 -0.24765 0.04913 0.01260
Tc7 0.00377 0.00154 -0.00337
Tc8 0.01365 -0.01293 -0.00172
Gd1 -0.00001 -0.00190 0.00132
Gd2 -0.00044 0.00088 0.00105
Pt1 0.00986 -0.00124 -0.00091
Pt2 0.00423 0.00100 -0.00288
Pt3 -0.00030 -0.00028 -0.00238
Pt4 0.01023 -0.00182 0.00204
Pt5 0.04661 -0.00140 0.01221
Pt6 0.00309 0.00175 0.01695
Pt7 0.00247 -0.00299 -0.00347
Pt8 0.01298 0.00029 -0.00127
Pt9 0.00118 0.00026 -0.00273
Pt10 -0.00121 -0.00157 -0.00239
Pt11 -0.00125 0.00374 -0.00082
Pt12 0.00016 -0.00052 0.00106
Pt13 0.00223 0.00253 0.00377
Pt14 -0.00125 -0.00086 -0.01217
Pt15 0.00762 -0.00243 -0.00386
Pt16 -0.00075 0.00145 -0.00222
Pt17 0.00466 -0.00070 0.00269
Pt18 0.00238 -0.00804 -0.00592
Pt19 0.00095 0.00453 0.00032
Pt20 0.04254 -0.00898 0.00997
Pt21 0.02230 -0.00530 0.03251
Pt22 0.00034 0.00209 -0.00137
Pt23 -0.00090 -0.00112 -0.00271
Pt24 -0.00053 -0.00324 -0.00210

Tc6 moved by 0.00003 0.00000 -0.01500
Tc1 0.00252 -0.00207 -0.01267
Tc2 -0.00052 -0.00355 -0.00041
Tc3 -0.00050 0.00133 -0.00938
Tc4 0.05115 -0.00410 -0.01731
Tc5 -0.00386 -0.00018 -0.00483
Tc6 -0.01242 0.00250 0.22395
Tc7 0.00732 0.00134 -0.00309
Tc8 -0.00126 0.00150 -0.06611
Gd1 -0.00087 -0.00212 0.00220
Gd2 0.00061 0.00082 0.00171
Pt1 -0.00321 -0.00160 -0.00009
Pt2 0.00531 0.00147 -0.00317
Pt3 -0.00069 -0.00031 -0.00256
Pt4 0.00231 -0.00138 -0.00445
Pt5 -0.00469 0.00610 -0.00111
Pt6 0.00282 0.00153 0.01693
Pt7 0.00473 -0.00055 -0.01278
Pt8 -0.00339 0.00045 -0.00014
Pt9 -0.00033 0.00117 -0.00876
Pt10 -0.00015 -0.00144 -0.00262
Pt11 -0.00101 0.00374 0.00094
Pt12 -0.00225 -0.00087 0.00004
Pt13 0.00157 0.00306 -0.00774
Pt14 -0.00135 -0.00077 -0.01384
Pt15 0.00505 -0.00073 -0.00573
Pt16 -0.00100 0.00126 -0.00116
Pt17 0.00007 0.00008 -0.00058
Pt18 -0.00115 -0.00706 -0.01176
Pt19 -0.00122 0.00453 -0.00319
Pt20 -0.02313 0.00202 -0.00857
Pt21 -0.01743 -0.00403 -0.04004
Pt22 0.00004 0.00239 -0.00181
Pt23 -0.00085 -0.00122 -0.00206
Pt24 -0.00220 -0.00330 0.00018

Tc6 moved by -0.00003 0.00000 0.01500
Tc1 -0.00601 -0.00209 0.01187
Tc2 -0.00122 -0.00352 -0.00280
Tc3 0.00187 0.00107 0.00958
Tc4 -0.05289 -0.00432 0.01832
Tc5 0.00103 -0.00038 0.00157
Tc6 0.01504 0.00307 -0.22335
Tc7 0.00041 0.00147 0.00279
Tc8 0.00250 0.00118 0.06621
Gd1 0.00140 -0.00215 -0.00130
Gd2 -0.00091 0.00089 0.00042
Pt1 0.00263 -0.00164 -0.00157
Pt2 -0.00556 0.00151 0.00669
Pt3 -0.00053 -0.00027 -0.00263
Pt4 -0.00393 -0.00121 0.00722
Pt5 0.00817 0.00651 0.00122
Pt6 0.00250 0.00167 0.01560
Pt7 -0.00255 0.00003 0.01834
Pt8 0.00534 0.00041 -0.00009
Pt9 0.00031 0.00119 0.01157
Pt10 -0.00338 -0.00136 -0.00154
Pt11 -0.00170 0.00381 -0.00274
Pt12 0.00397 -0.00076 0.00181
Pt13 0.00156 0.00259 0.00845
Pt14 -0.00141 -0.00088 -0.01144
Pt15 -0.00586 -0.00074 0.00973
Pt16 -0.00064 0.00115 -0.00360
Pt17 -0.00067 0.00035 0.00090
Pt18 -0.00113 -0.00727 0.01430
Pt19 0.00191 0.00428 0.00104
Pt20 0.02074 0.00187 0.00784
Pt21 0.01682 -0.00433 0.04075
Pt22 0.00124 0.00247 0.00062
Pt23 -0.00024 -0.00137 -0.00250
Pt24 0.00116 -0.00322 -0.00326

Tc7 moved by -0.01459 0.00349 0.00000
Tc1 -0.03177 0.00478 0.00799
Tc2 -0.02094 0.00028 -0.04694
Tc3 -0.02549 0.00513 -0.00467
Tc4 -0.00216 -0.00395 -0.00163
Tc5 0.02167 -0.00050 -0.01032
Tc6 0.00147 0.00266 0.00116
Tc7 0.15100 -0.03845 0.02462
Tc8 0.00183 0.00142 0.00266
Gd1 0.00085 -0.00212 0.00051
Gd2 0.00001 0.00085 -0.00092
Pt1 -0.00243 -0.00055 -0.00561
Pt2 -0.00050 0.00160 0.00057
Pt3 -0.00206 -0.00023 -0.00753
Pt4 -0.00041 -0.00180 0.00165
Pt5 0.00496 0.00553 0.00408
Pt6 0.00238 0.00194 0.01692
Pt7 0.00001 -0.00050 0.00095
Pt8 -0.00248 0.00099 0.00099
Pt9 -0.01552 0.00081 0.00021
Pt10 -0.00071 -0.00155 -0.00301
Pt11 -0.01525 0.00406 0.00222
Pt12 0.00042 -0.00060 0.00170
Pt13 0.00031 0.00303 0.00116
Pt14 -0.00166 -0.00067 -0.01107
Pt15 0.00341 0.00499 0.01063
Pt16 -0.00528 0.00160 0.00215
Pt17 -0.01543 0.00125 -0.00699
Pt18 -0.03325 -0.00601 0.00779
Pt19 -0.00184 0.00412 0.00135
Pt20 -0.00403 0.00257 -0.00188
Pt21 0.00011 -0.00313 0.00364
Pt22 -0.00200 0.01601 0.01109
Pt23 -0.00478 -0.00054 -0.00109
Pt24 -0.00042 -0.00303 -0.00234

Tc7 moved by 0.01459 -0.00349 0.00000
Tc1 0.03193 -0.01079 -0.00865
Tc2 0.02001 -0.00731 0.04567
Tc3 0.02612 -0.00259 0.00446
Tc4 -0.00122 -0.00450 0.00329
Tc5 -0.02480 0.00006 0.00703
Tc6 0.00123 0.00282 -0.00557
Tc7 -0.14921 0.04220 -0.02510
Tc8 -0.00131 0.00127 0.00105
Gd1 -0.00029 -0.00216 0.00038
Gd2 -0.00036 0.00087 0.00299
Pt1 0.00181 -0.00264 0.00403
Pt2 0.00027 0.00142 0.00310
Pt3 0.00079 -0.00033 0.00231
Pt4 -0.00127 -0.00078 0.00104
Pt5 -0.00169 0.00706 -0.00377
Pt6 0.00287 0.00125 0.01565
Pt7 0.00213 -0.00002 0.00482
Pt8 0.00471 -0.00018 -0.00145
Pt9 0.01478 0.00159 0.00107
Pt10 -0.00290 -0.00122 -0.00093
Pt11 0.01259 0.00342 -0.00377
Pt12 0.00150 -0.00106 0.00051
Pt13 0.00289 0.00263 -0.00038
Pt14 -0.00106 -0.00098 -0.01424
Pt15 -0.00320 -0.00704 -0.00610
Pt16 0.00370 0.00075 -0.00690
Pt17 0.01391 -0.00003 0.00674
Pt18 0.03384 -0.00814 -0.00792
Pt19 0.00245 0.00471 -0.00337
Pt20 0.00180 0.00136 0.00080
Pt21 0.00162 -0.00524 0.00012
Pt22 0.00331 -0.01088 -0.01263
Pt23 0.00357 -0.00205 -0.00358
Pt24 -0.00054 -0.00348 -0.00070

Tc7 moved by 0.00003 0.00000 -0.01500
Tc1 -0.00518 -0.00242 -0.00037
Tc2 -0.03399 -0.00332 -0.06400
Tc3 -0.00289 0.00125 0.00357
Tc4 -0.00618 -0.00428 -0.00466
Tc5 -0.01272 -0.00022 0.00734
Tc6 0.00466 0.00273 -0.00516
Tc7 0.02739 0.00166 0.22500
Tc8 0.00101 0.00130 0.00147
Gd1 0.00061 -0.00205 0.00065
Gd2 0.00007 0.00081 0.00104
Pt1 -0.00771 -0.00124 -0.01461
Pt2 0.00024 0.00165 0.00297
Pt3 -0.00514 -0.00025 -0.00734
Pt4 -0.00041 -0.00138 0.00266
Pt5 0.00109 0.00647 -0.00815
Pt6 0.00305 0.00134 0.01520
Pt7 0.00046 -0.00024 0.00260
Pt8 -0.00004 0.00031 -0.00646
Pt9 0.00294 0.00125 0.00022
Pt10 -0.00153 -0.00113 -0.00018
Pt11 -0.00264 0.00382 -0.01191
Pt12 0.00058 -0.00052 0.00201
Pt13 0.00220 0.00274 -0.00062
Pt14 -0.00132 -0.00086 -0.01271
Pt15 0.01403 -0.00079 -0.03492
Pt16 -0.00089 0.00104 -0.01128
Pt17 -0.01163 0.00019 -0.00111
Pt18 0.02323 -0.00751 -0.01507
Pt19 0.00637 0.00434 -0.01171
Pt20 -0.00506 0.00178 -0.00182
Pt21 0.00178 -0.00433 0.00029
Pt22 0.00403 0.00246 -0.04292
Pt23 0.00493 -0.00142 -0.00856
Pt24 -0.00136 -0.00320 -0.00143

Tc7 moved by -0.00003 0.00000 0.01500
Tc1 0.00268 -0.00177 -0.00036
Tc2 0.03524 -0.00375 0.06471
Tc3 0.00392 0.00118 -0.00374
Tc4 0.00264 -0.00415 0.00609
Tc5 0.00958 -0.00039 -0.01029
Tc6 -0.00190 0.00280 0.00072
Tc7 -0.02334 0.00116 -0.22930
Tc8 -0.00045 0.00137 0.00226
Gd1 -0.00006 -0.00222 0.00019
Gd2 -0.00038 0.00091 0.00098
Pt1 0.00664 -0.00200 0.01233
Pt2 -0.00045 0.00133 0.00076
Pt3 0.00378 -0.00034 0.00210
Pt4 -0.00116 -0.00121 0.00007
Pt5 0.00233 0.00615 0.00829
Pt6 0.00218 0.00185 0.01732
Pt7 0.00164 -0.00029 0.00317
Pt8 0.00209 0.00055 0.00571
Pt9 -0.00399 0.00115 0.00096
Pt10 -0.00197 -0.00165 -0.00385
Pt11 0.00005 0.00374 0.00999
Pt12 0.00131 -0.00111 0.00019
Pt13 0.00100 0.00292 0.00139
Pt14 -0.00148 -0.00081 -0.01258
Pt15 -0.01359 -0.00068 0.03696
Pt16 -0.00058 0.00135 0.00679
Pt17 0.01147 0.00024 0.00173
Pt18 -0.02476 -0.00678 0.01688
Pt19 -0.00590 0.00446 0.00991
Pt20 0.00280 0.00210 0.00092
Pt21 -0.00016 -0.00405 0.00343
Pt22 -0.00340 0.00241 0.04391
Pt23 -0.00613 -0.00116 0.00397
Pt24 0.00036 -0.00331 -0.00161

Tc8 moved by -0.01459 0.00349 0.00000
Tc1 -0.00222 -0.00139 0.00133
Tc2 0.00016 -0.00390 -0.00202
Tc3 0.00101 0.00130 0.00065
Tc4 -0.04085 0.00508 -0.00942
Tc5 -0.00173 -0.00011 -0.00207
Tc6 -0.01213 0.01680 -0.00380
Tc7 0.00554 0.00130 0.00044
Tc8 0.22050 -0.04170 0.02879
Gd1 0.00205 -0.00132 0.00563
Gd2 -0.00299 0.00085 -0.00267
Pt1 -0.00912 -0.00118 -0.00559
Pt2 -0.02438 0.00298 0.01811
Pt3 -0.00081 -0.00009 -0.00293
Pt4 -0.01600 -0.00180 -0.00172
Pt5 -0.05280 0.00875 0.03111
Pt6 0.00038 0.00209 0.01849
Pt7 0.00519 0.00414 -0.00429
Pt8 -0.01590 0.00255 -0.00153
Pt9 -0.00194 0.00145 -0.00157
Pt10 -0.00245 -0.00164 -0.00091
Pt11 -0.00143 0.00372 -0.00029
Pt12 0.00096 -0.00061 0.00049
Pt13 0.00245 0.00245 -0.00368
Pt14 -0.00045 -0.00091 -0.01298
Pt15 -0.00273 -0.00031 0.00622
Pt16 -0.00127 0.00107 -0.00297
Pt17 -0.00002 -0.00030 -0.00227
Pt18 -0.00132 -0.00465 0.00678
Pt19 0.00006 0.00482 -0.00115
Pt20 -0.02777 0.00298 -0.04962
Pt21 -0.01591 -0.00025 -0.00234
Pt22 0.00017 0.00208 -0.00062
Pt23 -0.00062 -0.00126 -0.00281
Pt24 -0.00363 -0.00299 -0.00079

Tc8 moved by 0.01459 -0.00349 0.00000
Tc1 -0.00124 -0.00281 -0.00235
Tc2 -0.00192 -0.00316 -0.00120
Tc3 0.00028 0.00113 -0.00097
Tc4 0.04021 -0.01532 0.01203
Tc5 -0.00114 -0.00048 -0.00112
Tc6 0.01453 -0.01078 -0.00001
Tc7 0.00249 0.00153 -0.00100
Tc8 -0.22049 0.04522 -0.02860
Gd1 -0.00142 -0.00295 -0.00490
Gd2 0.00264 0.00086 0.00474
Pt1 0.00849 -0.00209 0.00412
Pt2 0.02626 0.00003 -0.01600
Pt3 -0.00043 -0.00049 -0.00226
Pt4 0.01473 -0.00083 0.00444
Pt5 0.05289 0.00398 -0.02859
Pt6 0.00492 0.00108 0.01406
Pt7 -0.00340 -0.00499 0.01054
Pt8 0.01796 -0.00162 0.00114
Pt9 0.00087 0.00088 0.00286
Pt10 -0.00110 -0.00115 -0.00317
Pt11 -0.00129 0.00382 -0.00147
Pt12 0.00082 -0.00098 0.00150
Pt13 0.00072 0.00320 0.00429
Pt14 -0.00228 -0.00075 -0.01225
Pt15 0.00245 -0.00115 -0.00201
Pt16 -0.00033 0.00131 -0.00182
Pt17 -0.00065 0.00077 0.00259
Pt18 -0.00076 -0.00969 -0.00506
Pt19 0.00056 0.00399 -0.00103
Pt20 0.02601 0.00092 0.05053
Pt21 0.01631 -0.00744 0.00557
Pt22 0.00105 0.00281 -0.00057
Pt23 -0.00043 -0.00134 -0.00178
Pt24 0.00268 -0.00353 -0.00226

Tc8 moved by 0.00003 0.00000 -0.01500
Tc1 -0.00170 -0.00205 -0.00017
Tc2 -0.00046 -0.00364 -0.00139
Tc3 -0.00021 0.00114 0.00143
Tc4 -0.01915 -0.00422 -0.00814
Tc5 -0.00170 -0.00040 0.00124
Tc6 0.00451 0.00284 -0.06644
Tc7 0.00480 0.00137 -0.00068
Tc8 0.02764 0.00141 0.27461
Gd1 0.00446 -0.00217 -0.01091
Gd2 -0.00332 0.00086 -0.00473
Pt1 -0.00271 -0.00162 -0.00527
Pt2 0.02250 0.00146 -0.01685
Pt3 -0.00017 -0.00016 -0.00230
Pt4 -0.00088 -0.00115 0.00406
Pt5 0.02459 0.00642 -0.01275
Pt6 0.00292 0.00159 0.01359
Pt7 0.00966 -0.00002 -0.03252
Pt8 -0.00371 0.00040 0.00156
Pt9 -0.00154 0.00133 -0.01119
Pt10 -0.00197 -0.00142 -0.00028
Pt11 -0.00160 0.00382 -0.00102
Pt12 0.00438 -0.00096 -0.00134
Pt13 -0.00383 0.00285 -0.00288
Pt14 -0.00141 -0.00078 -0.01203
Pt15 0.00538 -0.00083 -0.00158
Pt16 -0.00099 0.00107 -0.00241
Pt17 -0.00286 0.00032 -0.00217
Pt18 0.00460 -0.00715 -0.01271
Pt19 0.00016 0.00437 -0.00127
Pt20 -0.04359 0.00180 -0.07406
Pt21 -0.02316 -0.00447 -0.00305
Pt22 -0.00104 0.00247 -0.00208
Pt23 -0.00012 -0.00123 -0.00281
Pt24 0.00053 -0.00327 -0.00343

Tc8 moved by -0.00003 0.00000 0.01500
Tc1 -0.00163 -0.00212 -0.00095
Tc2 -0.00128 -0.00343 -0.00185
Tc3 0.00137 0.00128 -0.00177
Tc4 0.01599 -0.00420 0.01047
Tc5 -0.00111 -0.00018 -0.00450
Tc6 -0.00209 0.00268 0.06586
Tc7 0.00318 0.00145 0.00012
Tc8 -0.03066 0.00127 -0.27804
Gd1 -0.00375 -0.00211 0.01148
Gd2 0.00294 0.00086 0.00670
Pt1 0.00203 -0.00163 0.00373
Pt2 -0.02189 0.00152 0.02018
Pt3 -0.00103 -0.00043 -0.00290
Pt4 -0.00060 -0.00145 -0.00122
Pt5 -0.02209 0.00620 0.01362
Pt6 0.00239 0.00161 0.01891
Pt7 -0.00752 -0.00049 0.03708
Pt8 0.00574 0.00046 -0.00199
Pt9 0.00073 0.00104 0.01296
Pt10 -0.00152 -0.00137 -0.00384
Pt11 -0.00116 0.00374 -0.00071
Pt12 -0.00278 -0.00068 0.00321
Pt13 0.00661 0.00281 0.00303
Pt14 -0.00130 -0.00087 -0.01326
Pt15 -0.00582 -0.00065 0.00580
Pt16 -0.00057 0.00134 -0.00231
Pt17 0.00218 0.00012 0.00256
Pt18 -0.00677 -0.00717 0.01462
Pt19 0.00048 0.00444 -0.00089
Pt20 0.04511 0.00209 0.07778
Pt21 0.02513 -0.00390 0.00660
Pt22 0.00224 0.00239 0.00095
Pt23 -0.00097 -0.00136 -0.00175
Pt24 -0.00155 -0.00325 0.00034

Gd1 moved by -0.01459 0.00349 0.00000
Tc1 -0.00191 -0.00207 -0.00103
Tc2 -0.00297 -0.00364 -0.00430
Tc3 0.00040 0.00134 0.00001
Tc4 -0.00164 -0.00406 -0.00002
Tc5 -0.00059 -0.00035 -0.00203
Tc6 0.00160 0.00248 -0.00324
Tc7 0.00453 0.00151 0.00002
Tc8 0.00202 0.00217 0.00585
Gd1 0.21121 -0.04483 0.00084
Gd2 -0.02332 0.00062 0.00001
Pt1 -0.00036 -0.00164 -0.00076
Pt2 -0.00660 0.00117 -0.01983
Pt3 -0.00523 -0.00008 -0.01739
Pt4 -0.00640 -0.00104 -0.00143
Pt5 0.00180 0.00631 0.00023
Pt6 -0.04252 0.01170 -0.00237
Pt7 0.00545 0.00682 0.01482
Pt8 -0.00016 0.00030 -0.00199
Pt9 -0.00051 0.00121 0.00141
Pt10 0.00493 0.00669 0.01028
Pt11 -0.00170 0.00378 -0.00048
Pt12 -0.01082 0.00077 0.00054
Pt13 -0.03038 0.00276 0.02148
Pt14 -0.03033 -0.00149 0.01519
Pt15 -0.00047 -0.00077 0.00164
Pt16 -0.00552 0.00143 -0.00343
Pt17 -0.00041 0.00017 0.00030
Pt18 -0.00110 -0.00725 0.00095
Pt19 -0.00115 0.00471 0.00109
Pt20 -0.00141 0.00201 0.00005
Pt21 -0.00011 -0.00388 0.00452
Pt22 0.00044 0.00232 -0.00076
Pt23 0.00071 -0.00022 -0.00018
Pt24 -0.05747 0.01107 -0.01998

Gd1 moved by 0.01459 -0.00349 0.00000
Tc1 -0.00145 -0.00211 -0.00004
Tc2 0.00127 -0.00343 0.00107
Tc3 0.00081 0.00107 -0.00039
Tc4 -0.00175 -0.00439 0.00160
Tc5 -0.00225 -0.00022 -0.00129
Tc6 0.00106 0.00306 -0.00103
Tc7 0.00335 0.00130 -0.00060
Tc8 -0.00145 0.00052 -0.00214
Gd1 -0.21011 0.04032 0.00008
Gd2 0.02291 0.00107 0.00187
Pt1 -0.00024 -0.00161 -0.00097
Pt2 0.00630 0.00189 0.02413
Pt3 0.00398 -0.00052 0.01184
Pt4 0.00493 -0.00158 0.00431
Pt5 0.00150 0.00631 0.00018
Pt6 0.04952 -0.00948 0.03570
Pt7 -0.00326 -0.00716 -0.00889
Pt8 0.00220 0.00057 0.00155
Pt9 -0.00044 0.00116 0.00001
Pt10 -0.00864 -0.00964 -0.01449
Pt11 -0.00105 0.00377 -0.00125
Pt12 0.01258 -0.00238 0.00161
Pt13 0.03234 0.00282 -0.01960
Pt14 0.02873 -0.00004 -0.04166
Pt15 0.00025 -0.00071 0.00246
Pt16 0.00390 0.00097 -0.00132
Pt17 -0.00034 0.00027 -0.00007
Pt18 -0.00106 -0.00708 0.00085
Pt19 0.00183 0.00412 -0.00331
Pt20 -0.00072 0.00188 -0.00088
Pt21 0.00168 -0.00451 -0.00078
Pt22 0.00079 0.00254 -0.00040
Pt23 -0.00187 -0.00237 -0.00432
Pt24 0.05468 -0.01644 0.01618

Gd1 moved by 0.00003 0.00000 -0.01500
Tc1 -0.00122 -0.00214 0.00050
Tc2 -0.00377 -0.00361 -0.00617
Tc3 0.00018 0.00126 0.00110
Tc4 -0.00411 -0.00420 -0.00799
Tc5 -0.00117 -0.00028 -0.00146
Tc6 0.00042 0.00271 -0.00039
Tc7 0.00405 0.00153 -0.00007
Tc8 0.00563 0.00139 -0.00926
Gd1 0.00004 -0.00215 0.19493
Gd2 -0.00262 0.00088 0.00390
Pt1 -0.00059 -0.00168 0.00022
Pt2 -0.01857 0.00151 -0.02879
Pt3 -0.01835 -0.00031 -0.02637
Pt4 -0.00013 -0.00135 -0.00362
Pt5 0.00140 0.00635 0.00091
Pt6 -0.01473 0.00155 0.02274
Pt7 0.01240 -0.00024 -0.02932
Pt8 -0.00114 0.00044 -0.00411
Pt9 -0.00064 0.00118 0.00045
Pt10 0.00757 -0.00138 -0.04700
Pt11 -0.00016 0.00383 -0.00616
Pt12 -0.00155 -0.00072 -0.00051
Pt13 0.02338 0.00275 -0.01035
Pt14 0.02704 -0.00090 -0.02771
Pt15 -0.00083 -0.00072 0.00078
Pt16 -0.00085 0.00120 -0.00472
Pt17 -0.00038 0.00012 0.00066
Pt18 -0.00077 -0.00719 0.00063
Pt19 0.00386 0.00442 -0.00536
Pt20 -0.00079 0.00197 -0.00009
Pt21 0.00436 -0.00414 -0.00163
Pt22 0.00051 0.00248 0.00009
Pt23 0.00253 -0.00130 -0.01069
Pt24 -0.02101 -0.00324 0.00490

Gd1 moved by -0.00003 0.00000 0.01500
Tc1 -0.00213 -0.00204 -0.00156
Tc2 0.00205 -0.00345 0.00289
Tc3 0.00100 0.00115 -0.00147
Tc4 0.00081 -0.00424 0.00985
Tc5 -0.00165 -0.00029 -0.00184
Tc6 0.00226 0.00284 -0.00390
Tc7 0.00386 0.00129 -0.00053
Tc8 -0.00523 0.00129 0.01312
Gd1 0.00005 -0.00212 -0.19410
Gd2 0.00237 0.00084 -0.00176
Pt1 0.00001 -0.00157 -0.00197
Pt2 0.01941 0.00147 0.03401
Pt3 0.01629 -0.00027 0.02007
Pt4 -0.00132 -0.00125 0.00643
Pt5 0.00190 0.00627 -0.00050
Pt6 0.02001 0.00165 0.00939
Pt7 -0.01082 -0.00028 0.03633
Pt8 0.00321 0.00042 0.00373
Pt9 -0.00031 0.00119 0.00095
Pt10 -0.01067 -0.00141 0.04131
Pt11 -0.00260 0.00373 0.00428
Pt12 0.00340 -0.00091 0.00268
Pt13 -0.02092 0.00291 0.01133
Pt14 -0.02897 -0.00076 0.00232
Pt15 0.00059 -0.00075 0.00332
Pt16 -0.00075 0.00120 -0.00006
Pt17 -0.00038 0.00033 -0.00037
Pt18 -0.00140 -0.00713 0.00116
Pt19 -0.00314 0.00439 0.00307
Pt20 -0.00136 0.00192 -0.00073
Pt21 -0.00283 -0.00424 0.00541
Pt22 0.00070 0.00238 -0.00122
Pt23 -0.00358 -0.00130 0.00605
Pt24 0.02016 -0.00328 -0.00770

Gd2 moved by -0.01459 0.00349 0.00000
Tc1 -0.00120 -0.00242 -0.00076
Tc2 0.00205 -0.00237 0.00235
Tc3 -0.00001 0.00111 -0.00142
Tc4 -0.00173 -0.00424 0.00057
Tc5 -0.00392 -0.00040 -0.00399
Tc6 0.00162 0.00282 -0.00141
Tc7 0.00414 0.00140 -0.00007
Tc8 -0.00254 0.00143 -0.00117
Gd1 -0.02280 -0.00236 -0.00195
Gd2 0.21522 -0.03928 0.00008
Pt1 -0.00056 -0.00171 -0.00103
Pt2 -0.00153 0.00160 0.00455
Pt3 -0.02932 -0.00045 0.01700
Pt4 0.00028 -0.00030 0.00339
Pt5 0.00167 0.00627 0.00021
Pt6 -0.03542 0.00024 0.05009
Pt7 -0.00283 -0.00006 0.00115
Pt8 0.00140 0.00063 0.00000
Pt9 -0.00029 0.00137 0.00055
Pt10 -0.01372 0.00015 -0.00099
Pt11 -0.00343 0.00394 0.00144
Pt12 0.00823 0.00596 0.01131
Pt13 -0.00206 0.00291 -0.01233
Pt14 -0.04673 0.00977 -0.03419
Pt15 -0.00009 -0.00067 0.00163
Pt16 0.00425 0.00783 0.00777
Pt17 -0.00016 0.00017 0.00059
Pt18 -0.00111 -0.00721 0.00090
Pt19 -0.00423 0.00423 -0.02292
Pt20 -0.00015 0.00192 -0.00020
Pt21 0.00024 -0.00417 0.00159
Pt22 -0.00043 0.00261 -0.00044
Pt23 -0.00776 -0.00119 -0.00433
Pt24 -0.05707 0.01046 -0.01799

Gd2 moved by 0.01459 -0.00349 0.00000
Tc1 -0.00213 -0.00176 -0.00033
Tc2 -0.00384 -0.00471 -0.00553
Tc3 0.00118 0.00131 0.00102
Tc4 -0.00167 -0.00420 0.00106
Tc5 0.00111 -0.00016 0.00070
Tc6 0.00102 0.00273 -0.00291
Tc7 0.00377 0.00142 -0.00053
Tc8 0.00304 0.00125 0.00493
Gd1 0.02343 -0.00189 0.00299
Gd2 -0.21589 0.04135 0.00181
Pt1 -0.00004 -0.00153 -0.00071
Pt2 0.00125 0.00137 -0.00074
Pt3 0.02929 -0.00004 -0.02326
Pt4 -0.00173 -0.00230 -0.00065
Pt5 0.00165 0.00635 0.00021
Pt6 0.03927 0.00278 -0.01615
Pt7 0.00490 -0.00046 0.00467
Pt8 0.00067 0.00023 -0.00048
Pt9 -0.00064 0.00099 0.00086
Pt10 0.01025 -0.00294 -0.00315
Pt11 0.00077 0.00362 -0.00321
Pt12 -0.00628 -0.00744 -0.00903
Pt13 0.00530 0.00278 0.01347
Pt14 0.04239 -0.01050 0.00815
Pt15 -0.00012 -0.00080 0.00249
Pt16 -0.00594 -0.00561 -0.01260
Pt17 -0.00061 0.00027 -0.00031
Pt18 -0.00104 -0.00712 0.00091
Pt19 0.00497 0.00454 0.02019
Pt20 -0.00198 0.00197 -0.00062
Pt21 0.00141 -0.00421 0.00212
Pt22 0.00164 0.00224 -0.00070
Pt23 0.00661 -0.00140 -0.00038
Pt24 0.05801 -0.01815 0.01571

Gd2 moved by 0.00003 0.00000 -0.01500
Tc1 -0.00167 -0.00211 0.00155
Tc2 0.00224 -0.00357 -0.01095
Tc3 0.00109 0.00122 0.00038
Tc4 -0.00069 -0.00419 0.00096
Tc5 -0.00572 -0.00026 -0.00747
Tc6 0.00130 0.00273 -0.00151
Tc7 0.00194 0.00145 -0.00027
Tc8 -0.00354 0.00131 -0.00380
Gd1 -0.00068 -0.00212 0.00324
Gd2 -0.00116 0.00087 0.18753
Pt1 -0.00033 -0.00166 -0.00105
Pt2 0.00223 0.00150 -0.00025
Pt3 0.02110 -0.00031 -0.01275
Pt4 0.00216 -0.00134 -0.00789
Pt5 0.00203 0.00635 0.00073
Pt6 0.03456 0.00156 -0.00014
Pt7 0.00116 -0.00029 0.00100
Pt8 0.00079 0.00045 -0.00092
Pt9 0.00007 0.00120 0.00123
Pt10 -0.00506 -0.00144 -0.00274
Pt11 0.00447 0.00388 -0.00480
Pt12 0.00839 -0.00078 -0.03596
Pt13 -0.01469 0.00286 -0.02197
Pt14 -0.02059 -0.00089 -0.00881
Pt15 -0.00064 -0.00076 0.00220
Pt16 0.00892 0.00122 -0.03827
Pt17 0.00013 0.00015 0.00080
Pt18 -0.00136 -0.00722 0.00083
Pt19 -0.01572 0.00442 -0.03151
Pt20 -0.00042 0.00200 0.00012
Pt21 0.00050 -0.00414 -0.00348
Pt22 -0.00085 0.00247 -0.00591
Pt23 -0.00089 -0.00131 -0.00607
Pt24 -0.01906 -0.00326 0.00592

Gd2 moved by -0.00003 0.00000 0.01500
Tc1 -0.00168 -0.00207 -0.00262
Tc2 -0.00390 -0.00350 0.00760
Tc3 0.00014 0.00119 -0.00072
Tc4 -0.00275 -0.00425 0.00062
Tc5 0.00286 -0.00032 0.00409
Tc6 0.00136 0.00282 -0.00279
Tc7 0.00594 0.00137 -0.00032
Tc8 0.00408 0.00136 0.00764
Gd1 0.00114 -0.00216 -0.00242
Gd2 0.00142 0.00085 -0.18542
Pt1 -0.00025 -0.00158 -0.00070
Pt2 -0.00257 0.00149 0.00407
Pt3 -0.02161 -0.00027 0.00738
Pt4 -0.00364 -0.00126 0.01080
Pt5 0.00128 0.00627 -0.00032
Pt6 -0.03019 0.00164 0.03277
Pt7 0.00092 -0.00023 0.00486
Pt8 0.00126 0.00041 0.00046
Pt9 -0.00101 0.00117 0.00020
Pt10 0.00154 -0.00135 -0.00141
Pt11 -0.00710 0.00368 0.00298
Pt12 -0.00698 -0.00085 0.03950
Pt13 0.01878 0.00280 0.02385
Pt14 0.01777 -0.00077 -0.01606
Pt15 0.00044 -0.00071 0.00191
Pt16 -0.01003 0.00119 0.03227
Pt17 -0.00088 0.00029 -0.00055
Pt18 -0.00082 -0.00710 0.00096
Pt19 0.01540 0.00440 0.02808
Pt20 -0.00174 0.00189 -0.00095
Pt21 0.00117 -0.00424 0.00732
Pt22 0.00200 0.00239 0.00461
Pt23 -0.00030 -0.00129 0.00149
Pt24 0.01793 -0.00326 -0.00918

Pt1 moved by -0.01459 0.00349 0.00000
Tc1 -0.00492 -0.00250 -0.00613
Tc2 -0.00312 -0.00359 -0.00477
Tc3 -0.00144 0.00162 0.00097
Tc4 -0.00722 -0.00291 0.00143
Tc5 -0.00154 -0.00071 0.00376
Tc6 -0.00888 0.00227 -0.00506
Tc7 0.00210 0.00291 -0.00715
Tc8 -0.00856 0.00207 -0.00058
Gd1 0.00020 -0.00215 0.00016
Gd2 -0.00041 0.00078 0.00096
Pt1 0.16067 -0.04954 -0.00324
Pt2 -0.00165 0.00156 0.00403
Pt3 -0.00088 -0.00025 -0.00286
Pt4 -0.00089 -0.00171 0.00191
Pt5 -0.02919 0.00648 0.01496
Pt6 0.00254 0.00154 0.01605
Pt7 -0.00016 -0.00023 -0.00093
Pt8 0.00679 0.01681 0.01572
Pt9 -0.01728 0.00117 0.01501
Pt10 -0.00205 -0.00132 -0.00199
Pt11 0.00008 0.00374 -0.00126
Pt12 0.00272 -0.00031 0.00212
Pt13 0.00293 0.00261 0.00134
Pt14 -0.00160 -0.00095 -0.01329
Pt15 -0.04364 0.00845 -0.01155
Pt16 -0.00089 0.00107 -0.00287
Pt17 0.00710 0.01012 0.01021
Pt18 -0.00440 -0.00784 0.00100
Pt19 0.00033 0.00444 -0.00141
Pt20 -0.04473 0.01256 -0.02543
Pt21 0.00070 -0.00432 0.00306
Pt22 -0.00228 0.00245 0.00012
Pt23 0.00011 -0.00085 -0.00186
Pt24 -0.00056 -0.00348 -0.00241

Pt1 moved by 0.01459 -0.00349 0.00000
Tc1 0.00154 -0.00171 0.00519
Tc2 0.00144 -0.00346 0.00165
Tc3 0.00252 0.00081 -0.00120
Tc4 0.00348 -0.00544 -0.00039
Tc5 -0.00122 0.00015 -0.00712
Tc6 0.01150 0.00328 0.00068
Tc7 0.00611 -0.00016 0.00701
Tc8 0.00893 0.00065 0.00406
Gd1 0.00031 -0.00213 0.00071
Gd2 0.00011 0.00094 0.00102
Pt1 -0.16147 0.04633 0.00189
Pt2 0.00137 0.00142 -0.00032
Pt3 -0.00036 -0.00032 -0.00236
Pt4 -0.00067 -0.00090 0.00093
Pt5 0.03454 0.00621 -0.01579
Pt6 0.00275 0.00167 0.01650
Pt7 0.00225 -0.00029 0.00672
Pt8 -0.00493 -0.01635 -0.01587
Pt9 0.01510 0.00113 -0.01286
Pt10 -0.00152 -0.00147 -0.00212
Pt11 -0.00283 0.00381 -0.00045
Pt12 -0.00087 -0.00133 0.00010
Pt13 0.00029 0.00303 -0.00054
Pt14 -0.00108 -0.00071 -0.01193
Pt15 0.04587 -0.01109 0.01650
Pt16 -0.00070 0.00133 -0.00185
Pt17 -0.00783 -0.00941 -0.01000
Pt18 0.00236 -0.00649 0.00075
Pt19 0.00031 0.00437 -0.00075
Pt20 0.03976 -0.00745 0.02392
Pt21 0.00104 -0.00406 0.00056
Pt22 0.00347 0.00241 -0.00126
Pt23 -0.00122 -0.00174 -0.00271
Pt24 -0.00036 -0.00304 -0.00064

Pt1 moved by 0.00003 0.00000 -0.01500
Tc1 -0.00388 -0.00205 -0.00510
Tc2 -0.00492 -0.00353 -0.00573
Tc3 0.00159 0.00121 -0.00293
Tc4 -0.01062 -0.00427 0.00071
Tc5 0.00027 -0.00022 -0.00942
Tc6 0.00147 0.00265 -0.00131
Tc7 -0.00055 0.00137 -0.01320
Tc8 -0.00474 0.00138 -0.00275
Gd1 0.00036 -0.00214 0.00153
Gd2 -0.00032 0.00083 0.00085
Pt1 -0.00334 -0.00170 0.17108
Pt2 -0.00289 0.00147 -0.00401
Pt3 -0.00035 -0.00031 -0.00234
Pt4 0.00199 -0.00133 0.00046
Pt5 0.01987 0.00637 -0.00534
Pt6 0.00246 0.00152 0.01663
Pt7 -0.00102 -0.00018 -0.00322
Pt8 0.02185 0.00058 -0.06612
Pt9 0.01067 0.00125 -0.00414
Pt10 -0.00196 -0.00140 -0.00197
Pt11 -0.00289 0.00389 0.00068
Pt12 -0.00131 -0.00071 -0.00034
Pt13 0.00283 0.00282 0.00112
Pt14 -0.00068 -0.00076 -0.01175
Pt15 -0.01634 -0.00075 0.00169
Pt16 -0.00064 0.00125 -0.00291
Pt17 0.01163 0.00017 -0.04446
Pt18 0.00006 -0.00720 0.00334
Pt19 0.00102 0.00435 -0.00035
Pt20 -0.01847 0.00184 -0.00060
Pt21 0.00179 -0.00423 0.00030
Pt22 -0.00073 0.00236 -0.00377
Pt23 -0.00079 -0.00128 -0.00395
Pt24 -0.00145 -0.00328 -0.00268

Pt1 moved by -0.00003 0.00000 0.01500
Tc1 0.00045 -0.00214 0.00417
Tc2 0.00331 -0.00353 0.00268
Tc3 -0.00040 0.00120 0.00265
Tc4 0.00634 -0.00416 -0.00019
Tc5 -0.00315 -0.00035 0.00620
Tc6 0.00115 0.00289 -0.00279
Tc7 0.00940 0.00146 0.01374
Tc8 0.00518 0.00128 0.00626
Gd1 0.00015 -0.00213 -0.00065
Gd2 0.00002 0.00089 0.00119
Pt1 0.00261 -0.00154 -0.17249
Pt2 0.00261 0.00152 0.00766
Pt3 -0.00087 -0.00027 -0.00288
Pt4 -0.00349 -0.00127 0.00221
Pt5 -0.01585 0.00624 0.00540
Pt6 0.00282 0.00166 0.01594
Pt7 0.00301 -0.00033 0.00894
Pt8 -0.01871 0.00028 0.06279
Pt9 -0.01220 0.00112 0.00559
Pt10 -0.00159 -0.00139 -0.00214
Pt11 0.00010 0.00367 -0.00236
Pt12 0.00317 -0.00091 0.00251
Pt13 0.00038 0.00284 -0.00036
Pt14 -0.00205 -0.00089 -0.01349
Pt15 0.01609 -0.00075 0.00218
Pt16 -0.00096 0.00115 -0.00188
Pt17 -0.01326 0.00027 0.04711
Pt18 -0.00223 -0.00711 -0.00160
Pt19 -0.00038 0.00447 -0.00182
Pt20 0.01632 0.00203 0.00028
Pt21 -0.00018 -0.00414 0.00332
Pt22 0.00195 0.00248 0.00287
Pt23 -0.00026 -0.00131 -0.00066
Pt24 0.00051 -0.00324 -0.00040

Pt2 moved by -0.01459 0.00349 0.00000
Tc1 -0.00148 -0.00237 -0.00211
Tc2 -0.00087 -0.00328 -0.00121
Tc3 0.00066 0.00129 -0.00011
Tc4 -0.00598 0.00271 0.01688
Tc5 -0.00267 -0.00038 -0.00178
Tc6 -0.00311 0.00315 0.00318
Tc7 0.00357 0.00152 0.00001
Tc8 -0.02622 0.00287 0.02418
Gd1 -0.00622 -0.00244 -0.01826
Gd2 -0.00148 0.00092 0.00332
Pt1 -0.00182 -0.00167 -0.00350
Pt2 0.20364 -0.04082 0.00745
Pt3 -0.00111 -0.00004 -0.00350
Pt4 -0.05758 0.01135 -0.01529
Pt5 -0.00706 0.00623 0.00061
Pt6 0.00528 0.00856 0.03233
Pt7 -0.05651 0.01394 -0.00890
Pt8 -0.01230 0.00015 -0.03119
Pt9 0.00008 0.00149 0.00066
Pt10 -0.00145 -0.00153 -0.00143
Pt11 -0.00123 0.00392 -0.00199
Pt12 -0.01322 -0.00119 0.01437
Pt13 -0.00094 0.00184 0.00129
Pt14 -0.00107 -0.00137 -0.01246
Pt15 0.00028 -0.00082 0.00442
Pt16 -0.00030 0.00109 -0.00203
Pt17 0.00057 0.00024 0.00040
Pt18 -0.00122 -0.00718 -0.00018
Pt19 -0.00029 0.00441 -0.00095
Pt20 -0.00170 0.00446 0.00090
Pt21 -0.00773 -0.00496 0.00150
Pt22 0.00067 0.00252 -0.00060
Pt23 -0.00052 -0.00153 -0.00207
Pt24 -0.00068 -0.00310 -0.00393

Pt2 moved by 0.01459 -0.00349 0.00000
Tc1 -0.00183 -0.00181 0.00111
Tc2 -0.00088 -0.00379 -0.00202
Tc3 0.00057 0.00111 -0.00021
Tc4 0.00274 -0.01069 -0.01507
Tc5 -0.00017 -0.00021 -0.00150
Tc6 0.00568 0.00242 -0.00738
Tc7 0.00433 0.00129 -0.00059
Tc8 0.02441 -0.00015 -0.01894
Gd1 0.00666 -0.00182 0.01871
Gd2 0.00132 0.00081 -0.00134
Pt1 0.00125 -0.00157 0.00185
Pt2 -0.20204 0.04341 -0.00569
Pt3 -0.00011 -0.00054 -0.00171
Pt4 0.05880 -0.01539 0.01908
Pt5 0.01032 0.00636 -0.00012
Pt6 -0.00048 -0.00559 0.00064
Pt7 0.05560 -0.01304 0.01414
Pt8 0.01429 0.00072 0.03159
Pt9 -0.00105 0.00088 0.00069
Pt10 -0.00218 -0.00127 -0.00275
Pt11 -0.00150 0.00365 0.00025
Pt12 0.01630 -0.00034 -0.01331
Pt13 0.00399 0.00381 -0.00057
Pt14 -0.00166 -0.00028 -0.01273
Pt15 -0.00056 -0.00066 -0.00038
Pt16 -0.00125 0.00131 -0.00273
Pt17 -0.00130 0.00021 -0.00016
Pt18 -0.00092 -0.00713 0.00197
Pt19 0.00089 0.00440 -0.00119
Pt20 -0.00041 -0.00054 -0.00186
Pt21 0.00943 -0.00344 0.00232
Pt22 0.00053 0.00233 -0.00048
Pt23 -0.00052 -0.00105 -0.00250
Pt24 -0.00025 -0.00341 0.00090

Pt2 moved by 0.00003 0.00000 -0.01500
Tc1 -0.00247 -0.00206 -0.00368
Tc2 -0.00040 -0.00359 -0.00129
Tc3 0.00023 0.00118 0.00140
Tc4 0.01559 -0.00423 -0.03159
Tc5 -0.00178 -0.00030 -0.00187
Tc6 0.00599 0.00277 -0.00699
Tc7 0.00266 0.00147 0.00082
Tc8 0.01713 0.00128 -0.01633
Gd1 -0.02279 -0.00215 -0.03173
Gd2 0.00259 0.00087 -0.00116
Pt1 0.00196 -0.00161 -0.00659
Pt2 0.00625 0.00147 0.18030
Pt3 -0.00120 -0.00027 -0.00477
Pt4 -0.01605 -0.00119 0.00505
Pt5 0.00628 0.00628 -0.00203
Pt6 0.01764 0.00161 -0.01130
Pt7 -0.01518 -0.00038 0.00257
Pt8 -0.02241 0.00048 -0.03725
Pt9 -0.00022 0.00126 -0.00117
Pt10 -0.00217 -0.00143 -0.00394
Pt11 -0.00143 0.00382 -0.00100
Pt12 0.00997 -0.00085 -0.00760
Pt13 0.00165 0.00283 0.00119
Pt14 -0.00071 -0.00090 -0.01198
Pt15 0.00054 -0.00081 0.00548
Pt16 -0.00076 0.00110 -0.00247
Pt17 0.00150 0.00017 0.00182
Pt18 -0.00214 -0.00714 0.00103
Pt19 0.00044 0.00454 -0.00037
Pt20 0.00091 0.00195 -0.01053
Pt21 0.00108 -0.00412 0.00227
Pt22 0.00080 0.00240 -0.00160
Pt23 -0.00081 -0.00133 -0.00179
Pt24 -0.00270 -0.00314 -0.00289

Pt2 moved by -0.00003 0.00000 0.01500
Tc1 -0.00080 -0.00212 0.00270
Tc2 -0.00138 -0.00347 -0.00191
Tc3 0.00099 0.00124 -0.00182
Tc4 -0.01958 -0.00420 0.03524
Tc5 -0.00103 -0.00028 -0.00140
Tc6 -0.00356 0.00277 0.00286
Tc7 0.00523 0.00135 -0.00138
Tc8 -0.01798 0.00139 0.02071
Gd1 0.02240 -0.00213 0.03109
Gd2 -0.00286 0.00084 0.00316
Pt1 -0.00252 -0.00163 0.00507
Pt2 -0.00652 0.00151 -0.17872
Pt3 -0.00005 -0.00031 -0.00046
Pt4 0.01445 -0.00140 -0.00233
Pt5 -0.00300 0.00633 0.00255
Pt6 -0.01164 0.00160 0.04238
Pt7 0.01740 -0.00015 0.00348
Pt8 0.02601 0.00037 0.03880
Pt9 -0.00079 0.00110 0.00257
Pt10 -0.00147 -0.00136 -0.00027
Pt11 -0.00129 0.00374 -0.00070
Pt12 -0.00743 -0.00078 0.00962
Pt13 0.00145 0.00284 -0.00043
Pt14 -0.00201 -0.00076 -0.01327
Pt15 -0.00070 -0.00066 -0.00143
Pt16 -0.00076 0.00130 -0.00229
Pt17 -0.00222 0.00028 -0.00159
Pt18 0.00001 -0.00718 0.00077
Pt19 0.00015 0.00427 -0.00176
Pt20 -0.00306 0.00193 0.00979
Pt21 0.00068 -0.00426 0.00139
Pt22 0.00044 0.00246 0.00051
Pt23 -0.00025 -0.00126 -0.00282
Pt24 0.00168 -0.00337 -0.00010

Pt3 moved by -0.01459 0.00349 0.00000
Tc1 -0.00463 -0.00220 -0.00116
Tc2 -0.00073 -0.00252 -0.00690
Tc3 0.00090 0.00089 0.00496
Tc4 -0.00208 -0.00428 0.00126
Tc5 -0.00365 0.00034 0.00151
Tc6 0.00100 0.00270 -0.00223
Tc7 0.00249 0.00147 -0.00471
Tc8 0.00008 0.00142 0.00227
Gd1 -0.00429 -0.00194 -0.01624
Gd2 -0.03011 0.00068 0.02228
Pt1 -0.00056 -0.00161 -0.00060
Pt2 -0.00063 0.00169 0.00130
Pt3 0.17643 -0.04306 0.00413
Pt4 -0.00070 -0.00126 0.00056
Pt5 0.00134 0.00632 0.00051
Pt6 -0.00130 0.00189 0.01653
Pt7 0.00229 -0.00028 0.00303
Pt8 0.00137 0.00033 -0.00074
Pt9 -0.00007 0.00127 0.00003
Pt10 -0.05149 0.01107 -0.02025
Pt11 0.00347 0.01391 0.01095
Pt12 0.00112 -0.00072 0.00293
Pt13 0.00170 0.00219 -0.00009
Pt14 -0.00829 -0.00090 -0.01339
Pt15 -0.00041 -0.00068 0.00175
Pt16 -0.05920 0.01687 -0.02302
Pt17 0.00050 0.00008 0.00032
Pt18 -0.00144 -0.00706 0.00104
Pt19 -0.00169 0.00363 -0.00036
Pt20 -0.00046 0.00207 -0.00040
Pt21 0.00128 -0.00453 0.00117
Pt22 -0.00028 0.00261 -0.00407
Pt23 -0.02278 -0.00182 0.01237
Pt24 0.00081 0.00143 0.00524

Pt3 moved by 0.01459 -0.00349 0.00000
Tc1 0.00129 -0.00199 0.00003
Tc2 -0.00104 -0.00460 0.00337
Tc3 0.00024 0.00152 -0.00536
Tc4 -0.00135 -0.00416 0.00034
Tc5 0.00091 -0.00093 -0.00482
Tc6 0.00165 0.00285 -0.00208
Tc7 0.00533 0.00135 0.00399
Tc8 0.00052 0.00126 0.00150
Gd1 0.00494 -0.00231 0.01745
Gd2 0.02849 0.00101 -0.01918
Pt1 -0.00003 -0.00164 -0.00113
Pt2 0.00039 0.00129 0.00243
Pt3 -0.17766 0.04234 -0.00895
Pt4 -0.00079 -0.00134 0.00221
Pt5 0.00194 0.00630 -0.00011
Pt6 0.00656 0.00129 0.01606
Pt7 -0.00018 -0.00024 0.00276
Pt8 0.00067 0.00054 0.00031
Pt9 -0.00088 0.00110 0.00146
Pt10 0.05040 -0.01531 0.01700
Pt11 -0.00629 -0.00662 -0.01278
Pt12 0.00070 -0.00090 -0.00070
Pt13 0.00146 0.00348 0.00093
Pt14 0.00563 -0.00080 -0.01180
Pt15 0.00020 -0.00079 0.00232
Pt16 0.05490 -0.01283 0.01721
Pt17 -0.00121 0.00037 -0.00005
Pt18 -0.00072 -0.00725 0.00075
Pt19 0.00229 0.00518 -0.00189
Pt20 -0.00169 0.00181 -0.00044
Pt21 0.00034 -0.00383 0.00245
Pt22 0.00141 0.00228 0.00298
Pt23 0.02326 -0.00067 -0.01799
Pt24 -0.00170 -0.00773 -0.00827

Pt3 moved by 0.00003 0.00000 -0.01500
Tc1 -0.00189 -0.00215 -0.00622
Tc2 -0.00003 -0.00344 -0.01565
Tc3 0.00393 0.00111 -0.00723
Tc4 -0.00107 -0.00431 0.00138
Tc5 0.00060 -0.00033 -0.00586
Tc6 0.00110 0.00278 -0.00213
Tc7 -0.00120 0.00135 -0.00512
Tc8 -0.00007 0.00137 0.00217
Gd1 -0.01438 -0.00211 -0.02223
Gd2 0.02032 0.00088 -0.00894
Pt1 -0.00053 -0.00148 -0.00058
Pt2 -0.00098 0.00161 -0.00026
Pt3 0.00573 -0.00025 0.14227
Pt4 -0.00091 -0.00136 0.00194
Pt5 0.00181 0.00629 0.00008
Pt6 0.00188 0.00149 0.01402
Pt7 0.00023 -0.00026 0.00124
Pt8 0.00195 0.00032 0.00021
Pt9 -0.00065 0.00123 -0.00046
Pt10 -0.02065 -0.00132 0.00137
Pt11 0.00151 0.00385 -0.04994
Pt12 0.00291 -0.00074 -0.00029
Pt13 0.00115 0.00280 0.00237
Pt14 -0.00096 -0.00079 -0.01105
Pt15 0.00007 -0.00072 0.00267
Pt16 -0.02067 0.00105 0.00103
Pt17 -0.00105 0.00023 0.00248
Pt18 -0.00040 -0.00708 0.00114
Pt19 0.00258 0.00436 0.00056
Pt20 -0.00163 0.00189 -0.00063
Pt21 0.00041 -0.00423 0.00291
Pt22 -0.00323 0.00245 -0.00202
Pt23 0.01878 -0.00134 -0.01018
Pt24 0.00534 -0.00316 -0.02905

Pt3 moved by -0.00003 0.00000 0.01500
Tc1 -0.00152 -0.00203 0.00484
Tc2 -0.00213 -0.00362 0.01132
Tc3 -0.00262 0.00131 0.00681
Tc4 -0.00232 -0.00413 0.00026
Tc5 -0.00340 -0.00026 0.00255
Tc6 0.00157 0.00276 -0.00220
Tc7 0.00895 0.00147 0.00433
Tc8 0.00060 0.00131 0.00157
Gd1 0.01564 -0.00216 0.02421
Gd2 -0.02119 0.00084 0.01119
Pt1 -0.00009 -0.00176 -0.00112
Pt2 0.00081 0.00137 0.00406
Pt3 -0.00706 -0.00032 -0.14604
Pt4 -0.00061 -0.00124 0.00078
Pt5 0.00146 0.00632 0.00029
Pt6 0.00333 0.00171 0.01857
Pt7 0.00184 -0.00026 0.00460
Pt8 0.00009 0.00054 -0.00066
Pt9 -0.00027 0.00114 0.00187
Pt10 0.01677 -0.00148 -0.00591
Pt11 -0.00352 0.00371 0.04541
Pt12 -0.00109 -0.00088 0.00255
Pt13 0.00205 0.00286 -0.00148
Pt14 -0.00166 -0.00087 -0.01416
Pt15 -0.00029 -0.00076 0.00141
Pt16 0.01922 0.00134 -0.00538
Pt17 0.00030 0.00021 -0.00223
Pt18 -0.00180 -0.00723 0.00069
Pt19 -0.00208 0.00445 -0.00282
Pt20 -0.00050 0.00200 -0.00020
Pt21 0.00119 -0.00415 0.00074
Pt22 0.00448 0.00241 0.00101
Pt23 -0.01933 -0.00126 0.00545
Pt24 -0.00683 -0.00336 0.02772

Pt4 moved by -0.01459 0.00349 0.00000
Tc1 -0.00143 -0.00191 -0.00242
Tc2 -0.00060 -0.00375 -0.00112
Tc3 -0.00125 0.00100 -0.00123
Tc4 -0.02356 -0.00242 0.00847
Tc5 0.00055 0.00026 -0.00203
Tc6 -0.00981 0.00324 0.00101
Tc7 0.00440 0.00082 0.00007
Tc8 -0.01517 0.00103 0.00173
Gd1 -0.00538 -0.00189 0.00102
Gd2 0.00087 0.00194 0.00391
Pt1 -0.00044 -0.00206 0.00186
Pt2 -0.05984 0.01552 -0.01365
Pt3 -0.00060 -0.00032 -0.00274
Pt4 0.17906 -0.04721 0.00425
Pt5 -0.00994 0.00652 -0.01714
Pt6 -0.00790 0.00121 -0.00809
Pt7 -0.00336 -0.00141 0.00455
Pt8 0.00673 0.01687 0.01738
Pt9 0.00019 0.00088 -0.00002
Pt10 -0.00129 -0.00157 -0.00174
Pt11 -0.00167 0.00383 0.00004
Pt12 0.00297 0.00594 0.01753
Pt13 -0.01706 0.00372 0.01270
Pt14 -0.00137 -0.00068 -0.01299
Pt15 0.00089 -0.00070 0.00063
Pt16 -0.00098 0.00098 -0.00271
Pt17 -0.00134 0.00048 0.00082
Pt18 -0.00115 -0.00682 0.00230
Pt19 -0.00039 0.00448 -0.00144
Pt20 0.00136 0.00213 0.00102
Pt21 -0.03140 0.00166 -0.00871
Pt22 0.00041 0.00249 0.00014
Pt23 -0.00044 -0.00134 -0.00190
Pt24 -0.00105 -0.00292 -0.00149

Pt4 moved by 0.01459 -0.00349 0.00000
Tc1 -0.00192 -0.00227 0.00137
Tc2 -0.00114 -0.00332 -0.00210
Tc3 0.00244 0.00142 0.00079
Tc4 0.01863 -0.00603 -0.00593
Tc5 -0.00336 -0.00083 -0.00122
Tc6 0.01238 0.00229 -0.00505
Tc7 0.00357 0.00198 -0.00071
Tc8 0.01548 0.00167 0.00213
Gd1 0.00598 -0.00235 -0.00014
Gd2 -0.00118 -0.00024 -0.00174
Pt1 -0.00019 -0.00113 -0.00349
Pt2 0.05659 -0.01108 0.01629
Pt3 -0.00064 -0.00026 -0.00248
Pt4 -0.17996 0.04398 -0.00139
Pt5 0.01386 0.00614 0.01855
Pt6 0.01319 0.00191 0.03993
Pt7 0.00541 0.00089 0.00122
Pt8 -0.00421 -0.01570 -0.01782
Pt9 -0.00129 0.00149 0.00137
Pt10 -0.00229 -0.00122 -0.00237
Pt11 -0.00109 0.00373 -0.00175
Pt12 -0.00137 -0.00787 -0.01576
Pt13 0.02150 0.00196 -0.01275
Pt14 -0.00139 -0.00099 -0.01230
Pt15 -0.00111 -0.00078 0.00344
Pt16 -0.00060 0.00143 -0.00205
Pt17 0.00065 -0.00002 -0.00054
Pt18 -0.00101 -0.00750 -0.00046
Pt19 0.00099 0.00432 -0.00070
Pt20 -0.00354 0.00178 -0.00181
Pt21 0.03520 -0.01089 0.01292
Pt22 0.00077 0.00236 -0.00123
Pt23 -0.00058 -0.00126 -0.00266
Pt24 0.00024 -0.00360 -0.00154

Pt4 moved by 0.00003 0.00000 -0.01500
Tc1 -0.00136 -0.00178 -0.00043
Tc2 -0.00107 -0.00369 -0.00275
Tc3 0.00072 0.00129 -0.00068
Tc4 0.01231 -0.00422 -0.00055
Tc5 -0.00069 -0.00023 -0.00201
Tc6 0.00065 0.00280 -0.00789
Tc7 0.00422 0.00122 0.00102
Tc8 -0.00289 0.00137 0.00448
Gd1 -0.00268 -0.00209 -0.00463
Gd2 0.00199 0.00092 -0.00839
Pt1 0.00022 -0.00149 -0.00169
Pt2 -0.01773 0.00127 0.00570
Pt3 -0.00145 -0.00026 -0.00203
Pt4 0.00199 -0.00126 0.18799
Pt5 -0.01388 0.00633 -0.02293
Pt6 -0.01993 0.00148 -0.02709
Pt7 -0.00004 -0.00017 0.00239
Pt8 0.01478 0.00031 -0.06564
Pt9 -0.00189 0.00099 0.00119
Pt10 -0.00110 -0.00144 0.00076
Pt11 -0.00098 0.00375 -0.00049
Pt12 0.02347 -0.00073 -0.03045
Pt13 0.01253 0.00286 -0.00691
Pt14 -0.00007 -0.00077 -0.01441
Pt15 -0.00037 -0.00076 -0.00150
Pt16 -0.00115 0.00115 -0.00065
Pt17 0.00042 0.00026 -0.00096
Pt18 -0.00139 -0.00714 0.00258
Pt19 -0.00017 0.00444 -0.00101
Pt20 0.00366 0.00195 -0.00382
Pt21 -0.00865 -0.00410 0.00594
Pt22 0.00044 0.00240 -0.00057
Pt23 -0.00069 -0.00123 -0.00236
Pt24 0.00077 -0.00341 -0.00221

Pt4 moved by -0.00003 0.00000 0.01500
Tc1 -0.00195 -0.00240 -0.00065
Tc2 -0.00070 -0.00337 -0.00041
Tc3 0.00053 0.00112 0.00034
Tc4 -0.01632 -0.00421 0.00219
Tc5 -0.00218 -0.00036 -0.00127
Tc6 0.00201 0.00274 0.00379
Tc7 0.00369 0.00162 -0.00158
Tc8 0.00338 0.00131 -0.00080
Gd1 0.00317 -0.00219 0.00544
Gd2 -0.00219 0.00080 0.01030
Pt1 -0.00085 -0.00175 0.00007
Pt2 0.01749 0.00172 -0.00167
Pt3 0.00023 -0.00033 -0.00318
Pt4 -0.00318 -0.00135 -0.18533
Pt5 0.01838 0.00629 0.02488
Pt6 0.02361 0.00173 0.05691
Pt7 0.00212 -0.00036 0.00340
Pt8 -0.01349 0.00055 0.06819
Pt9 0.00095 0.00138 0.00021
Pt10 -0.00248 -0.00135 -0.00486
Pt11 -0.00178 0.00380 -0.00125
Pt12 -0.02088 -0.00090 0.03060
Pt13 -0.00886 0.00281 0.00754
Pt14 -0.00270 -0.00088 -0.01079
Pt15 0.00018 -0.00070 0.00561
Pt16 -0.00043 0.00125 -0.00413
Pt17 -0.00115 0.00018 0.00118
Pt18 -0.00079 -0.00719 -0.00082
Pt19 0.00081 0.00438 -0.00116
Pt20 -0.00580 0.00194 0.00306
Pt21 0.01037 -0.00427 -0.00225
Pt22 0.00079 0.00245 -0.00052
Pt23 -0.00036 -0.00136 -0.00220
Pt24 -0.00164 -0.00310 -0.00085

Pt5 moved by -0.01459 0.00349 0.00000
Tc1 -0.00503 -0.00165 0.00017
Tc2 0.00056 -0.00372 -0.00186
Tc3 0.00092 0.00162 0.00102
Tc4 -0.01662 -0.00432 -0.00076
Tc5 -0.00049 -0.00057 -0.00212
Tc6 -0.04343 0.01050 -0.00805
Tc7 0.00733 0.00076 -0.00092
Tc8 -0.05081 0.00367 0.02330
Gd1 0.00042 -0.00223 0.00017
Gd2 -0.00015 0.00081 0.00139
Pt1 -0.03312 -0.00150 0.01711
Pt2 -0.00878 0.00150 0.00629
Pt3 -0.00092 -0.00028 -0.00244
Pt4 -0.01294 -0.00116 -0.01477
Pt5 0.21763 -0.03746 -0.01241
Pt6 0.00337 0.00165 0.01641
Pt7 0.00278 -0.00036 0.00162
Pt8 -0.03556 0.00836 -0.01040
Pt9 -0.00077 0.00177 0.00001
Pt10 -0.00140 -0.00142 -0.00163
Pt11 -0.00141 0.00372 -0.00170
Pt12 -0.00009 -0.00110 0.00001
Pt13 0.00246 0.00241 0.00351
Pt14 -0.00218 -0.00082 -0.01296
Pt15 0.00159 0.00942 0.01920
Pt16 -0.00038 0.00117 -0.00279
Pt17 -0.00200 0.00004 0.00190
Pt18 -0.01404 -0.00778 -0.02306
Pt19 0.00034 0.00457 -0.00015
Pt20 -0.01252 0.00332 -0.00110
Pt21 0.00641 0.01079 0.00990
Pt22 -0.00003 0.00279 -0.00032
Pt23 -0.00078 -0.00125 -0.00333
Pt24 -0.00034 -0.00326 -0.00125

Pt5 moved by 0.01459 -0.00349 0.00000
Tc1 0.00161 -0.00252 -0.00116
Tc2 -0.00229 -0.00337 -0.00132
Tc3 0.00030 0.00081 -0.00136
Tc4 0.01356 -0.00419 0.00207
Tc5 -0.00229 0.00001 -0.00114
Tc6 0.04871 -0.00621 0.00452
Tc7 0.00062 0.00207 0.00036
Tc8 0.05490 -0.00096 -0.02191
Gd1 0.00017 -0.00205 0.00068
Gd2 -0.00017 0.00090 0.00068
Pt1 0.03058 -0.00182 -0.01751
Pt2 0.00857 0.00149 -0.00271
Pt3 -0.00032 -0.00031 -0.00279
Pt4 0.01088 -0.00148 0.01664
Pt5 -0.21704 0.05073 0.01361
Pt6 0.00192 0.00155 0.01616
Pt7 -0.00076 -0.00017 0.00433
Pt8 0.03568 -0.00662 0.00951
Pt9 -0.00014 0.00057 0.00132
Pt10 -0.00212 -0.00137 -0.00244
Pt11 -0.00133 0.00383 -0.00003
Pt12 0.00199 -0.00052 0.00211
Pt13 0.00068 0.00322 -0.00282
Pt14 -0.00054 -0.00084 -0.01235
Pt15 -0.00148 -0.01066 -0.01498
Pt16 -0.00120 0.00124 -0.00195
Pt17 0.00117 0.00042 -0.00167
Pt18 0.01213 -0.00645 0.02577
Pt19 0.00026 0.00424 -0.00200
Pt20 0.01035 0.00049 0.00042
Pt21 -0.00476 -0.01951 -0.00617
Pt22 0.00127 0.00207 -0.00081
Pt23 -0.00030 -0.00135 -0.00125
Pt24 -0.00061 -0.00326 -0.00177

Pt5 moved by 0.00003 0.00000 -0.01500
Tc1 -0.00388 -0.00237 -0.00523
Tc2 -0.00028 -0.00354 0.00052
Tc3 0.00138 0.00132 -0.00024
Tc4 0.00041 -0.00424 -0.00150
Tc5 -0.00165 -0.00035 -0.00109
Tc6 -0.01131 0.00284 -0.00323
Tc7 0.00793 0.00146 -0.00843
Tc8 0.03153 0.00120 -0.01150
Gd1 0.00031 -0.00211 0.00113
Gd2 -0.00018 0.00080 0.00155
Pt1 0.01519 -0.00168 -0.00609
Pt2 0.00024 0.00158 -0.00042
Pt3 -0.00030 -0.00031 -0.00272
Pt4 -0.01966 -0.00126 -0.02324
Pt5 -0.01305 0.00629 0.21653
Pt6 0.00352 0.00157 0.01688
Pt7 0.00500 -0.00021 0.00096
Pt8 -0.00815 0.00036 0.00847
Pt9 -0.00420 0.00120 -0.00281
Pt10 -0.00157 -0.00144 -0.00114
Pt11 -0.00109 0.00387 -0.00126
Pt12 0.00175 -0.00078 -0.00238
Pt13 0.00213 0.00287 -0.00014
Pt14 -0.00212 -0.00073 -0.01360
Pt15 0.00846 -0.00069 -0.04045
Pt16 -0.00072 0.00111 -0.00271
Pt17 -0.00071 0.00020 -0.00137
Pt18 -0.02683 -0.00702 -0.04566
Pt19 -0.00008 0.00424 -0.00103
Pt20 -0.00345 0.00195 0.00028
Pt21 0.02292 -0.00424 -0.06349
Pt22 0.00031 0.00252 -0.00211
Pt23 -0.00097 -0.00128 -0.00294
Pt24 -0.00088 -0.00314 -0.00152

Pt5 moved by -0.00003 0.00000 0.01500
Tc1 0.00062 -0.00181 0.00438
Tc2 -0.00148 -0.00352 -0.00375
Tc3 -0.00007 0.00110 -0.00002
Tc4 -0.00376 -0.00420 0.00307
Tc5 -0.00114 -0.00022 -0.00221
Tc6 0.01396 0.00271 -0.00086
Tc7 -0.00015 0.00136 0.00801
Tc8 -0.02993 0.00148 0.01485
Gd1 0.00024 -0.00217 -0.00028
Gd2 -0.00016 0.00092 0.00050
Pt1 -0.01649 -0.00156 0.00465
Pt2 -0.00058 0.00140 0.00417
Pt3 -0.00092 -0.00027 -0.00251
Pt4 0.01699 -0.00133 0.02458
Pt5 0.01445 0.00633 -0.21798
Pt6 0.00172 0.00163 0.01569
Pt7 -0.00292 -0.00030 0.00484
Pt8 0.01062 0.00051 -0.00875
Pt9 0.00336 0.00117 0.00429
Pt10 -0.00196 -0.00135 -0.00299
Pt11 -0.00166 0.00369 -0.00051
Pt12 0.00006 -0.00084 0.00450
Pt13 0.00109 0.00279 0.00087
Pt14 -0.00059 -0.00093 -0.01170
Pt15 -0.00933 -0.00079 0.04691
Pt16 -0.00084 0.00129 -0.00202
Pt17 -0.00010 0.00024 0.00157
Pt18 0.02678 -0.00730 0.05068
Pt19 0.00067 0.00457 -0.00115
Pt20 0.00108 0.00193 -0.00110
Pt21 -0.02032 -0.00414 0.06440
Pt22 0.00095 0.00234 0.00099
Pt23 -0.00011 -0.00132 -0.00158
Pt24 -0.00008 -0.00337 -0.00151

Pt6 moved by -0.01459 0.00349 0.00000
Tc1 -0.00240 -0.00175 -0.00027
Tc2 0.00035 -0.00365 -0.00163
Tc3 0.00029 0.00079 -0.00069
Tc4 0.00167 -0.00486 0.00231
Tc5 -0.00130 -0.00011 -0.00112
Tc6 0.00088 0.00265 -0.00197
Tc7 0.00367 0.00161 0.00018
Tc8 -0.00199 0.00212 0.00213
Gd1 -0.04672 0.00890 -0.01688
Gd2 -0.03667 -0.00027 0.03174
Pt1 -0.00036 -0.00156 -0.00105
Pt2 0.00279 0.00870 0.01634
Pt3 -0.00446 0.00024 -0.00329
Pt4 -0.01120 -0.00165 -0.01942
Pt5 0.00239 0.00633 0.00111
Pt6 0.16367 -0.02533 0.01522
Pt7 -0.01409 -0.00048 0.01125
Pt8 -0.00026 0.00063 -0.00142
Pt9 0.00028 0.00113 0.00019
Pt10 -0.00317 -0.00181 -0.00316
Pt11 -0.00050 0.00373 0.00114
Pt12 -0.03930 0.00773 -0.01367
Pt13 -0.00475 0.00250 -0.00001
Pt14 0.00464 0.00137 -0.01065
Pt15 0.00005 -0.00075 0.00186
Pt16 -0.00200 0.00134 -0.00146
Pt17 -0.00083 0.00033 -0.00055
Pt18 -0.00153 -0.00722 0.00080
Pt19 0.00085 0.00356 -0.00097
Pt20 -0.00123 0.00197 -0.00038
Pt21 0.00205 -0.00462 -0.00027
Pt22 0.00111 0.00231 -0.00171
Pt23 -0.00038 -0.00119 -0.00044
Pt24 -0.01154 -0.00270 -0.00328

Pt6 moved by 0.01459 -0.00349 0.00000
Tc1 -0.00092 -0.00242 -0.00074
Tc2 -0.00211 -0.00343 -0.00161
Tc3 0.00091 0.00161 0.00027
Tc4 -0.00500 -0.00359 -0.00073
Tc5 -0.00156 -0.00044 -0.00221
Tc6 0.00177 0.00290 -0.00231
Tc7 0.00423 0.00120 -0.00078
Tc8 0.00241 0.00056 0.00162
Gd1 0.04536 -0.01216 0.01706
Gd2 0.03798 0.00209 -0.03114
Pt1 -0.00021 -0.00170 -0.00073
Pt2 -0.00299 -0.00552 -0.01213
Pt3 0.00329 -0.00083 -0.00192
Pt4 0.00991 -0.00092 0.02289
Pt5 0.00096 0.00630 -0.00065
Pt6 -0.15894 0.02865 0.01677
Pt7 0.01523 -0.00013 -0.00466
Pt8 0.00234 0.00025 0.00101
Pt9 -0.00121 0.00125 0.00120
Pt10 -0.00042 -0.00100 -0.00122
Pt11 -0.00230 0.00384 -0.00284
Pt12 0.04292 -0.01067 0.01686
Pt13 0.00788 0.00314 0.00086
Pt14 -0.00756 -0.00305 -0.01459
Pt15 -0.00027 -0.00072 0.00225
Pt16 0.00039 0.00106 -0.00330
Pt17 0.00004 0.00010 0.00081
Pt18 -0.00063 -0.00711 0.00098
Pt19 -0.00018 0.00526 -0.00125
Pt20 -0.00093 0.00194 -0.00047
Pt21 -0.00042 -0.00377 0.00407
Pt22 0.00015 0.00252 0.00059
Pt23 -0.00075 -0.00140 -0.00416
Pt24 0.01063 -0.00384 0.00020

Pt6 moved by 0.00003 0.00000 -0.01500
Tc1 -0.00198 -0.00194 0.00072
Tc2 -0.00060 -0.00363 -0.00204
Tc3 -0.00085 0.00129 -0.00177
Tc4 -0.00046 -0.00419 -0.00873
Tc5 -0.00028 -0.00041 -0.00090
Tc6 0.00065 0.00277 -0.00147
Tc7 0.00459 0.00143 -0.00138
Tc8 0.00247 0.00128 -0.00074
Gd1 -0.01922 -0.00214 0.00733
Gd2 0.03441 0.00082 -0.01547
Pt1 -0.00051 -0.00156 -0.00054
Pt2 0.01580 0.00139 -0.02418
Pt3 -0.00038 -0.00029 -0.00486
Pt4 -0.02464 -0.00132 -0.03919
Pt5 0.00178 0.00633 0.00077
Pt6 0.00128 0.00180 0.10034
Pt7 0.01063 -0.00013 0.00384
Pt8 0.00261 0.00040 0.00001
Pt9 -0.00078 0.00100 0.00098
Pt10 -0.00673 -0.00156 -0.00588
Pt11 -0.00022 0.00378 0.00140
Pt12 -0.01265 -0.00095 0.01716
Pt13 -0.00059 0.00282 0.00251
Pt14 0.00289 -0.00068 -0.02164
Pt15 -0.00021 -0.00084 0.00240
Pt16 -0.00033 0.00118 -0.00201
Pt17 -0.00010 0.00029 0.00070
Pt18 -0.00129 -0.00709 0.00121
Pt19 0.00041 0.00451 -0.00163
Pt20 0.00010 0.00197 -0.00161
Pt21 -0.00325 -0.00418 -0.00010
Pt22 0.00019 0.00244 -0.00143
Pt23 -0.00045 -0.00133 -0.00208
Pt24 -0.00229 -0.00327 -0.00174

Pt6 moved by -0.00003 0.00000 0.01500
Tc1 -0.00133 -0.00224 -0.00177
Tc2 -0.00114 -0.00344 -0.00124
Tc3 0.00206 0.00113 0.00141
Tc4 -0.00293 -0.00425 0.01047
Tc5 -0.00256 -0.00016 -0.00241
Tc6 0.00206 0.00278 -0.00279
Tc7 0.00327 0.00138 0.00073
Tc8 -0.00207 0.00139 0.00458
Gd1 0.01975 -0.00213 -0.00600
Gd2 -0.03380 0.00090 0.01743
Pt1 -0.00007 -0.00169 -0.00123
Pt2 -0.01674 0.00159 0.02949
Pt3 -0.00089 -0.00029 -0.00031
Pt4 0.02474 -0.00128 0.04483
Pt5 0.00152 0.00629 -0.00042
Pt6 0.00334 0.00140 -0.07088
Pt7 -0.00890 -0.00039 0.00201
Pt8 -0.00055 0.00047 -0.00039
Pt9 -0.00020 0.00136 0.00041
Pt10 0.00291 -0.00124 0.00144
Pt11 -0.00250 0.00378 -0.00318
Pt12 0.01398 -0.00067 -0.01538
Pt13 0.00369 0.00284 -0.00174
Pt14 -0.00552 -0.00098 -0.00490
Pt15 0.00002 -0.00063 0.00173
Pt16 -0.00120 0.00123 -0.00271
Pt17 -0.00065 0.00016 -0.00044
Pt18 -0.00089 -0.00724 0.00056
Pt19 0.00028 0.00430 -0.00051
Pt20 -0.00230 0.00192 0.00081
Pt21 0.00493 -0.00419 0.00386
Pt22 0.00102 0.00241 0.00034
Pt23 -0.00067 -0.00127 -0.00250
Pt24 0.00132 -0.00324 -0.00132

Pt7 moved by -0.01459 0.00349 0.00000
Tc1 -0.00113 -0.00239 -0.00037
Tc2 -0.00132 -0.00346 -0.00160
Tc3 0.00049 0.00147 -0.00108
Tc4 -0.02249 -0.00340 -0.03454
Tc5 -0.00032 -0.00045 -0.00168
Tc6 -0.00012 0.00557 0.00153
Tc7 0.00292 0.00122 -0.00089
Tc8 0.00454 0.00600 0.01001
Gd1 0.00456 0.00475 0.01172
Gd2 -0.00400 0.00107 0.00110
Pt1 -0.00153 -0.00156 -0.00292
Pt2 -0.05473 0.01424 -0.01363
Pt3 0.00058 -0.00041 -0.00339
Pt4 -0.00506 -0.00232 0.00038
Pt5 0.00342 0.00628 0.00411
Pt6 -0.01168 0.00126 0.02537
Pt7 0.22443 -0.04555 0.01328
Pt8 0.00013 0.00081 -0.00160
Pt9 -0.00020 0.00124 0.00101
Pt10 -0.00204 -0.00081 -0.00050
Pt11 -0.00152 0.00383 -0.00029
Pt12 -0.00518 -0.00152 0.00057
Pt13 -0.06090 0.02012 -0.01680
Pt14 -0.00239 -0.00078 -0.01258
Pt15 -0.00047 -0.00072 0.00164
Pt16 -0.00045 0.00132 -0.00046
Pt17 -0.00116 0.00016 -0.00001
Pt18 -0.00012 -0.00703 0.00077
Pt19 0.00019 0.00428 -0.00156
Pt20 -0.00415 0.00253 -0.00057
Pt21 -0.05620 -0.00397 0.03730
Pt22 0.00094 0.00238 -0.00069
Pt23 -0.00056 -0.00145 -0.00207
Pt24 -0.00449 -0.00274 -0.01155

Pt7 moved by 0.01459 -0.00349 0.00000
Tc1 -0.00225 -0.00180 -0.00073
Tc2 -0.00039 -0.00360 -0.00158
Tc3 0.00071 0.00094 0.00076
Tc4 0.01942 -0.00510 0.03735
Tc5 -0.00251 -0.00011 -0.00165
Tc6 0.00275 0.00001 -0.00566
Tc7 0.00501 0.00159 0.00027
Tc8 -0.00404 -0.00315 -0.00660
Gd1 -0.00414 -0.00922 -0.01086
Gd2 0.00373 0.00066 0.00086
Pt1 0.00086 -0.00169 0.00104
Pt2 0.05736 -0.01276 0.01820
Pt3 -0.00184 -0.00017 -0.00181
Pt4 0.00366 -0.00023 0.00254
Pt5 -0.00014 0.00635 -0.00358
Pt6 0.01772 0.00201 0.00648
Pt7 -0.21987 0.04492 -0.00959
Pt8 0.00196 0.00002 0.00132
Pt9 -0.00074 0.00112 0.00041
Pt10 -0.00150 -0.00199 -0.00361
Pt11 -0.00121 0.00372 -0.00140
Pt12 0.00708 -0.00014 0.00154
Pt13 0.06108 -0.01275 0.01665
Pt14 -0.00030 -0.00087 -0.01268
Pt15 0.00026 -0.00074 0.00248
Pt16 -0.00113 0.00108 -0.00434
Pt17 0.00042 0.00029 0.00033
Pt18 -0.00200 -0.00730 0.00098
Pt19 0.00043 0.00453 -0.00061
Pt20 0.00194 0.00137 -0.00028
Pt21 0.05445 -0.00451 -0.03150
Pt22 0.00026 0.00246 -0.00042
Pt23 -0.00053 -0.00115 -0.00251
Pt24 0.00347 -0.00380 0.00821

Pt7 moved by 0.00003 0.00000 -0.01500
Tc1 -0.00158 -0.00205 0.00122
Tc2 -0.00049 -0.00346 -0.00192
Tc3 0.00093 0.00124 -0.00105
Tc4 -0.02039 -0.00422 -0.05163
Tc5 -0.00158 -0.00031 -0.00175
Tc6 0.00783 0.00282 -0.01737
Tc7 0.00195 0.00133 -0.00060
Tc8 -0.00742 0.00129 -0.03191
Gd1 0.01265 -0.00212 -0.03297
Gd2 -0.00200 0.00084 -0.00092
Pt1 -0.00417 -0.00159 -0.00686
Pt2 -0.01189 0.00146 0.00137
Pt3 -0.00047 -0.00031 -0.00433
Pt4 0.00101 -0.00129 0.00091
Pt5 0.00022 0.00625 -0.00175
Pt6 0.01107 0.00158 0.01712
Pt7 0.01190 -0.00029 0.18161
Pt8 -0.00183 0.00056 -0.00043
Pt9 -0.00076 0.00099 0.00146
Pt10 -0.00185 -0.00144 -0.00830
Pt11 -0.00150 0.00377 -0.00080
Pt12 -0.00152 -0.00081 0.00178
Pt13 -0.01858 0.00279 0.00182
Pt14 -0.00021 -0.00085 -0.01339
Pt15 0.00054 -0.00070 0.00243
Pt16 0.00035 0.00125 0.00109
Pt17 0.00001 0.00029 0.00039
Pt18 -0.00110 -0.00706 0.00025
Pt19 0.00021 0.00437 -0.00039
Pt20 -0.00265 0.00193 -0.00236
Pt21 0.03355 -0.00417 -0.01449
Pt22 0.00119 0.00247 -0.00072
Pt23 -0.00068 -0.00134 -0.00137
Pt24 -0.00272 -0.00321 -0.01613

Pt7 moved by -0.00003 0.00000 0.01500
Tc1 -0.00176 -0.00214 -0.00228
Tc2 -0.00125 -0.00361 -0.00129
Tc3 0.00031 0.00117 0.00071
Tc4 0.01909 -0.00422 0.05674
Tc5 -0.00128 -0.00027 -0.00153
Tc6 -0.00536 0.00272 0.01374
Tc7 0.00596 0.00149 -0.00003
Tc8 0.00787 0.00139 0.03777
Gd1 -0.01174 -0.00215 0.03268
Gd2 0.00162 0.00088 0.00295
Pt1 0.00367 -0.00166 0.00531
Pt2 0.01162 0.00154 0.00227
Pt3 -0.00074 -0.00027 -0.00097
Pt4 -0.00243 -0.00130 0.00191
Pt5 0.00303 0.00636 0.00215
Pt6 -0.00533 0.00162 0.01530
Pt7 -0.01085 -0.00021 -0.18034
Pt8 0.00376 0.00030 -0.00009
Pt9 -0.00013 0.00138 -0.00005
Pt10 -0.00169 -0.00134 0.00404
Pt11 -0.00124 0.00379 -0.00091
Pt12 0.00337 -0.00083 0.00035
Pt13 0.02177 0.00286 -0.00070
Pt14 -0.00251 -0.00081 -0.01190
Pt15 -0.00077 -0.00077 0.00161
Pt16 -0.00190 0.00116 -0.00578
Pt17 -0.00076 0.00016 -0.00017
Pt18 -0.00105 -0.00725 0.00153
Pt19 0.00042 0.00445 -0.00180
Pt20 0.00051 0.00196 0.00179
Pt21 -0.03306 -0.00422 0.01855
Pt22 0.00001 0.00239 -0.00040
Pt23 -0.00040 -0.00125 -0.00318
Pt24 0.00124 -0.00330 0.01202

Pt8 moved by -0.01459 0.00349 0.00000
Tc1 -0.00017 -0.00203 -0.00100
Tc2 -0.00163 -0.00338 -0.00143
Tc3 0.00157 0.00113 -0.00005
Tc4 -0.01997 -0.00462 -0.00108
Tc5 -0.00178 0.00000 -0.00058
Tc6 -0.01077 0.00295 -0.00638
Tc7 0.00027 0.00180 -0.00129
Tc8 -0.01678 0.00353 -0.00284
Gd1 -0.00091 -0.00224 -0.00169
Gd2 0.00022 0.00110 0.00078
Pt1 0.00560 0.01522 0.01895
Pt2 -0.01344 0.00135 -0.02214
Pt3 -0.00026 -0.00036 -0.00169
Pt4 0.00449 0.01465 0.01513
Pt5 -0.03295 0.01333 -0.00864
Pt6 0.00132 0.00179 0.01782
Pt7 0.00005 0.00010 0.00015
Pt8 0.17675 -0.04176 -0.01127
Pt9 -0.00250 0.00164 0.00205
Pt10 -0.00196 -0.00147 -0.00261
Pt11 -0.00135 0.00373 -0.00165
Pt12 0.00307 -0.00149 0.00218
Pt13 0.00030 0.00261 0.00274
Pt14 -0.00114 -0.00091 -0.01260
Pt15 -0.00754 -0.00071 -0.01959
Pt16 -0.00048 0.00119 -0.00256
Pt17 0.00290 -0.00124 -0.00017
Pt18 -0.00007 -0.00747 -0.00102
Pt19 -0.00046 0.00423 -0.00089
Pt20 -0.04916 0.00293 0.02097
Pt21 -0.03432 -0.00373 0.02320
Pt22 0.00179 0.00242 0.00108
Pt23 -0.00069 -0.00113 -0.00283
Pt24 0.00002 -0.00318 -0.00105

Pt8 moved by 0.01459 -0.00349 0.00000
Tc1 -0.00310 -0.00214 0.00001
Tc2 -0.00009 -0.00369 -0.00176
Tc3 -0.00041 0.00129 -0.00032
Tc4 0.01502 -0.00343 0.00224
Tc5 -0.00093 -0.00055 -0.00268
Tc6 0.01303 0.00262 0.00215
Tc7 0.00755 0.00100 0.00074
Tc8 0.01707 -0.00077 0.00639
Gd1 0.00143 -0.00203 0.00254
Gd2 -0.00053 0.00062 0.00124
Pt1 -0.00614 -0.01806 -0.02041
Pt2 0.01308 0.00163 0.02500
Pt3 -0.00098 -0.00023 -0.00354
Pt4 -0.00637 -0.01763 -0.01242
Pt5 0.03829 -0.00165 0.00971
Pt6 0.00392 0.00140 0.01473
Pt7 0.00190 -0.00061 0.00565
Pt8 -0.17390 0.04302 0.01045
Pt9 0.00146 0.00073 -0.00070
Pt10 -0.00156 -0.00132 -0.00148
Pt11 -0.00138 0.00383 -0.00002
Pt12 -0.00107 -0.00016 0.00008
Pt13 0.00287 0.00303 -0.00199
Pt14 -0.00159 -0.00074 -0.01272
Pt15 0.00766 -0.00073 0.02441
Pt16 -0.00108 0.00121 -0.00219
Pt17 -0.00367 0.00170 0.00033
Pt18 -0.00205 -0.00684 0.00279
Pt19 0.00103 0.00459 -0.00130
Pt20 0.04433 0.00089 -0.01993
Pt21 0.03810 -0.00459 -0.02107
Pt22 -0.00054 0.00242 -0.00218
Pt23 -0.00041 -0.00147 -0.00174
Pt24 -0.00094 -0.00335 -0.00201

Pt8 moved by 0.00003 0.00000 -0.01500
Tc1 -0.00327 -0.00219 -0.00048
Tc2 -0.00038 -0.00345 -0.00074
Tc3 -0.00121 0.00114 0.00048
Tc4 -0.00820 -0.00414 -0.00076
Tc5 -0.00068 -0.00026 -0.00460
Tc6 0.00243 0.00288 -0.00206
Tc7 0.00521 0.00142 -0.00633
Tc8 -0.00108 0.00122 0.00364
Gd1 -0.00156 -0.00213 -0.00351
Gd2 0.00008 0.00084 0.00035
Pt1 0.01538 -0.00181 -0.06385
Pt2 -0.03337 0.00147 -0.03734
Pt3 -0.00115 -0.00030 -0.00217
Pt4 0.01767 -0.00137 -0.06705
Pt5 -0.00874 0.00623 0.00867
Pt6 0.00142 0.00168 0.01648
Pt7 -0.00050 -0.00028 0.00269
Pt8 -0.00982 0.00066 0.24210
Pt9 0.00218 0.00122 -0.00048
Pt10 -0.00134 -0.00139 -0.00194
Pt11 -0.00168 0.00387 -0.00185
Pt12 0.00112 -0.00086 -0.00169
Pt13 0.00249 0.00289 -0.00324
Pt14 -0.00082 -0.00088 -0.01161
Pt15 -0.01778 -0.00072 -0.03008
Pt16 -0.00108 0.00114 -0.00255
Pt17 -0.00092 0.00017 -0.00304
Pt18 -0.00399 -0.00716 0.00145
Pt19 -0.00007 0.00449 -0.00101
Pt20 0.02804 0.00197 -0.01409
Pt21 0.02214 -0.00416 -0.01101
Pt22 0.00103 0.00236 0.00007
Pt23 -0.00050 -0.00130 -0.00246
Pt24 -0.00103 -0.00322 -0.00199

Pt8 moved by -0.00003 0.00000 0.01500
Tc1 -0.00003 -0.00199 -0.00056
Tc2 -0.00133 -0.00361 -0.00242
Tc3 0.00242 0.00128 -0.00085
Tc4 0.00491 -0.00430 0.00204
Tc5 -0.00210 -0.00032 0.00132
Tc6 0.00022 0.00266 -0.00203
Tc7 0.00268 0.00140 0.00583
Tc8 0.00165 0.00146 0.00008
Gd1 0.00207 -0.00214 0.00433
Gd2 -0.00041 0.00088 0.00172
Pt1 -0.01702 -0.00142 0.06506
Pt2 0.03117 0.00152 0.03874
Pt3 -0.00007 -0.00028 -0.00304
Pt4 -0.01850 -0.00123 0.06677
Pt5 0.01163 0.00638 -0.00854
Pt6 0.00387 0.00152 0.01609
Pt7 0.00251 -0.00024 0.00304
Pt8 0.01301 0.00020 -0.24173
Pt9 -0.00319 0.00115 0.00183
Pt10 -0.00222 -0.00140 -0.00215
Pt11 -0.00105 0.00369 0.00016
Pt12 0.00084 -0.00077 0.00372
Pt13 0.00073 0.00277 0.00403
Pt14 -0.00190 -0.00078 -0.01363
Pt15 0.01907 -0.00075 0.03624
Pt16 -0.00049 0.00127 -0.00220
Pt17 0.00014 0.00027 0.00337
Pt18 0.00183 -0.00716 0.00040
Pt19 0.00064 0.00432 -0.00114
Pt20 -0.03124 0.00192 0.01366
Pt21 -0.01963 -0.00422 0.01426
Pt22 0.00023 0.00249 -0.00122
Pt23 -0.00056 -0.00129 -0.00211
Pt24 0.00013 -0.00329 -0.00106

Pt9 moved by -0.01459 0.00349 0.00000
Tc1 -0.02575 -0.00074 0.01393
Tc2 -0.00629 -0.00346 -0.00003
Tc3 0.00431 0.01187 0.00845
Tc4 -0.00148 -0.00503 0.00242
Tc5 -0.02241 0.00042 -0.03884
Tc6 -0.00035 0.00338 -0.00264
Tc7 -0.01114 0.00113 0.00315
Tc8 -0.00116 0.00156 0.00069
Gd1 0.00025 -0.00204 0.00029
Gd2 0.00000 0.00093 0.00155
Pt1 -0.01597 -0.00155 0.00995
Pt2 0.00042 0.00170 0.00213
Pt3 -0.00024 -0.00032 -0.00280
Pt4 0.00002 -0.00134 0.00003
Pt5 0.00132 0.00683 -0.00344
Pt6 0.00335 0.00151 0.01603
Pt7 0.00130 -0.00018 0.00268
Pt8 -0.00095 0.00077 0.00235
Pt9 0.18761 -0.04877 0.01796
Pt10 -0.00160 -0.00134 -0.00149
Pt11 -0.00183 0.00674 0.00321
Pt12 0.00032 -0.00089 -0.00033
Pt13 0.00108 0.00265 0.00167
Pt14 -0.00135 -0.00089 -0.01350
Pt15 -0.00656 -0.00170 -0.00111
Pt16 -0.00034 0.00103 -0.00316
Pt17 -0.02597 0.00724 -0.01690
Pt18 -0.06622 0.01098 -0.01512
Pt19 -0.00132 0.00436 -0.00424
Pt20 0.00670 0.01007 0.01935
Pt21 -0.00282 -0.00421 0.00044
Pt22 -0.00840 0.00287 0.00173
Pt23 -0.00368 -0.00068 -0.00242
Pt24 -0.00084 -0.00291 -0.00199

Pt9 moved by 0.01459 -0.00349 0.00000
Tc1 0.02038 -0.00359 -0.01360
Tc2 0.00450 -0.00360 -0.00338
Tc3 -0.00317 -0.00898 -0.00885
Tc4 -0.00180 -0.00345 -0.00099
Tc5 0.01983 -0.00103 0.03646
Tc6 0.00250 0.00226 -0.00203
Tc7 0.01914 0.00176 -0.00351
Tc8 0.00167 0.00107 0.00297
Gd1 0.00029 -0.00223 0.00060
Gd2 -0.00030 0.00077 0.00050
Pt1 0.01640 -0.00166 -0.01221
Pt2 -0.00066 0.00130 0.00161
Pt3 -0.00100 -0.00025 -0.00241
Pt4 -0.00160 -0.00126 0.00270
Pt5 0.00200 0.00582 0.00393
Pt6 0.00188 0.00168 0.01651
Pt7 0.00076 -0.00033 0.00321
Pt8 0.00306 0.00009 -0.00285
Pt9 -0.18551 0.04970 -0.01813
Pt10 -0.00192 -0.00146 -0.00261
Pt11 -0.00093 0.00083 -0.00499
Pt12 0.00156 -0.00074 0.00253
Pt13 0.00210 0.00301 -0.00088
Pt14 -0.00133 -0.00076 -0.01177
Pt15 0.00601 0.00028 0.00506
Pt16 -0.00124 0.00135 -0.00156
Pt17 0.02748 -0.00770 0.01791
Pt18 0.06064 -0.02333 0.01582
Pt19 0.00185 0.00448 0.00200
Pt20 -0.00933 -0.00627 -0.01951
Pt21 0.00465 -0.00419 0.00325
Pt22 0.00954 0.00195 -0.00261
Pt23 0.00265 -0.00193 -0.00215
Pt24 -0.00009 -0.00360 -0.00105

Pt9 moved by 0.00003 0.00000 -0.01500
Tc1 0.01004 -0.00221 -0.01028
Tc2 0.00397 -0.00357 -0.00549
Tc3 0.00825 0.00114 -0.04891
Tc4 0.00287 -0.00421 -0.00725
Tc5 -0.03279 -0.00020 -0.05134
Tc6 0.00462 0.00283 -0.01315
Tc7 0.00360 0.00161 -0.00057
Tc8 -0.00211 0.00126 -0.01039
Gd1 0.00098 -0.00219 0.00019
Gd2 -0.00032 0.00089 0.00153
Pt1 0.01432 -0.00172 -0.00575
Pt2 -0.00010 0.00155 -0.00002
Pt3 -0.00135 -0.00030 -0.00377
Pt4 -0.00150 -0.00125 0.00185
Pt5 0.00103 0.00631 -0.00333
Pt6 0.00214 0.00171 0.01657
Pt7 0.00135 -0.00020 0.00368
Pt8 0.00243 0.00036 -0.00140
Pt9 0.01684 0.00126 0.21208
Pt10 -0.00186 -0.00141 -0.00057
Pt11 0.00108 0.00380 -0.01226
Pt12 0.00099 -0.00092 -0.00089
Pt13 0.00172 0.00270 0.00213
Pt14 -0.00170 -0.00084 -0.01199
Pt15 -0.00022 -0.00073 0.00583
Pt16 -0.00196 0.00102 -0.00210
Pt17 -0.00550 0.00000 -0.00062
Pt18 -0.02432 -0.00700 0.00310
Pt19 -0.00169 0.00447 -0.00578
Pt20 0.00081 0.00200 -0.03524
Pt21 -0.00424 -0.00415 -0.00387
Pt22 0.00231 0.00231 -0.00241
Pt23 0.00082 -0.00127 -0.00794
Pt24 -0.00050 -0.00306 -0.00163

Pt9 moved by -0.00003 0.00000 0.01500
Tc1 -0.01449 -0.00195 0.00965
Tc2 -0.00574 -0.00350 0.00219
Tc3 -0.00768 0.00124 0.05136
Tc4 -0.00621 -0.00423 0.00870
Tc5 0.03276 -0.00037 0.05142
Tc6 -0.00271 0.00271 0.00717
Tc7 0.00434 0.00120 0.00019
Tc8 0.00247 0.00142 0.01377
Gd1 -0.00044 -0.00208 0.00069
Gd2 -0.00001 0.00083 0.00050
Pt1 -0.01432 -0.00153 0.00397
Pt2 -0.00009 0.00144 0.00371
Pt3 0.00013 -0.00028 -0.00144
Pt4 -0.00009 -0.00134 0.00087
Pt5 0.00236 0.00630 0.00376
Pt6 0.00313 0.00149 0.01600
Pt7 0.00070 -0.00032 0.00217
Pt8 -0.00037 0.00050 0.00091
Pt9 -0.01963 0.00111 -0.21442
Pt10 -0.00171 -0.00138 -0.00353
Pt11 -0.00398 0.00375 0.01087
Pt12 0.00092 -0.00072 0.00304
Pt13 0.00145 0.00297 -0.00132
Pt14 -0.00097 -0.00082 -0.01324
Pt15 -0.00015 -0.00075 -0.00186
Pt16 0.00038 0.00140 -0.00266
Pt17 0.00474 0.00044 0.00073
Pt18 0.02261 -0.00730 -0.00074
Pt19 0.00232 0.00434 0.00375
Pt20 -0.00235 0.00189 0.03282
Pt21 0.00586 -0.00423 0.00751
Pt22 -0.00101 0.00255 0.00131
Pt23 -0.00178 -0.00132 0.00357
Pt24 -0.00043 -0.00345 -0.00143

Pt10 moved by -0.01459 0.00349 0.00000
Tc1 -0.00159 -0.00244 -0.00168
Tc2 -0.00585 -0.00286 -0.00161
Tc3 -0.00089 0.00134 0.00126
Tc4 -0.00097 -0.00413 0.00023
Tc5 0.00107 -0.00012 0.00137
Tc6 0.00073 0.00278 -0.00055
Tc7 0.00507 0.00137 -0.00013
Tc8 -0.00039 0.00124 0.00167
Gd1 0.00711 0.00612 0.00935
Gd2 -0.01209 0.00249 -0.00216
Pt1 -0.00061 -0.00172 -0.00103
Pt2 0.00025 0.00148 0.00152
Pt3 -0.05278 0.01349 -0.02129
Pt4 -0.00024 -0.00156 0.00211
Pt5 0.00202 0.00632 0.00039
Pt6 0.00129 0.00136 0.01178
Pt7 0.00074 0.00021 0.00281
Pt8 0.00082 0.00034 0.00022
Pt9 -0.00030 0.00133 0.00064
Pt10 0.16119 -0.04145 -0.00994
Pt11 -0.00813 0.00323 -0.01621
Pt12 0.00292 -0.00063 -0.00157
Pt13 0.00062 0.00300 0.00310
Pt14 -0.05202 0.00970 -0.01679
Pt15 -0.00001 -0.00075 0.00102
Pt16 -0.00736 0.00057 -0.00518
Pt17 0.00063 0.00049 -0.00029
Pt18 -0.00174 -0.00736 -0.00027
Pt19 -0.02103 0.00433 0.00820
Pt20 -0.00139 0.00208 -0.00025
Pt21 0.00084 -0.00393 0.00051
Pt22 -0.00083 0.00255 0.00205
Pt23 0.00711 0.00415 0.00736
Pt24 -0.02421 -0.00303 0.02339

Pt10 moved by 0.01459 -0.00349 0.00000
Tc1 -0.00174 -0.00178 0.00067
Tc2 0.00413 -0.00416 -0.00175
Tc3 0.00214 0.00108 -0.00159
Tc4 -0.00242 -0.00432 0.00130
Tc5 -0.00398 -0.00049 -0.00480
Tc6 0.00192 0.00277 -0.00371
Tc7 0.00283 0.00146 -0.00044
Tc8 0.00090 0.00143 0.00209
Gd1 -0.00646 -0.01020 -0.00840
Gd2 0.01184 -0.00078 0.00428
Pt1 0.00000 -0.00153 -0.00067
Pt2 -0.00053 0.00152 0.00219
Pt3 0.04917 -0.01264 0.01532
Pt4 -0.00119 -0.00104 0.00074
Pt5 0.00128 0.00631 -0.00001
Pt6 0.00394 0.00182 0.02108
Pt7 0.00134 -0.00073 0.00295
Pt8 0.00122 0.00052 -0.00063
Pt9 -0.00065 0.00106 0.00078
Pt10 -0.16461 0.03888 0.00595
Pt11 0.00511 0.00431 0.01362
Pt12 -0.00105 -0.00099 0.00375
Pt13 0.00250 0.00267 -0.00226
Pt14 0.05165 -0.01293 -0.00782
Pt15 -0.00017 -0.00073 0.00310
Pt16 0.00582 0.00184 0.00034
Pt17 -0.00136 -0.00005 0.00052
Pt18 -0.00043 -0.00695 0.00200
Pt19 0.02328 0.00452 -0.01146
Pt20 -0.00082 0.00181 -0.00058
Pt21 0.00076 -0.00445 0.00316
Pt22 0.00219 0.00232 -0.00325
Pt23 -0.00830 -0.00701 -0.01158
Pt24 0.02170 -0.00353 -0.02488

Pt10 moved by 0.00003 0.00000 -0.01500
Tc1 -0.00196 -0.00211 -0.00313
Tc2 -0.00405 -0.00351 -0.00426
Tc3 0.00216 0.00121 -0.00488
Tc4 -0.00315 -0.00418 0.00160
Tc5 -0.00121 -0.00044 -0.01028
Tc6 0.00166 0.00277 -0.00270
Tc7 0.00291 0.00149 0.00150
Tc8 0.00141 0.00125 0.00366
Gd1 0.01277 -0.00210 -0.04288
Gd2 0.00097 0.00091 0.00034
Pt1 -0.00021 -0.00151 -0.00078
Pt2 0.00053 0.00140 0.00008
Pt3 -0.01960 -0.00028 0.00128
Pt4 -0.00039 -0.00128 0.00422
Pt5 0.00208 0.00639 0.00113
Pt6 0.00177 0.00169 0.01287
Pt7 0.00263 -0.00022 -0.00320
Pt8 0.00046 0.00045 -0.00013
Pt9 0.00014 0.00123 0.00220
Pt10 -0.00951 -0.00143 0.11768
Pt11 -0.01872 0.00384 -0.02418
Pt12 -0.00239 -0.00085 0.00205
Pt13 0.00353 0.00279 -0.00175
Pt14 -0.01324 -0.00079 0.00625
Pt15 -0.00086 -0.00083 0.00192
Pt16 0.00010 0.00121 -0.00177
Pt17 0.00053 0.00026 -0.00124
Pt18 -0.00140 -0.00708 0.00038
Pt19 0.01577 0.00429 -0.00816
Pt20 -0.00110 0.00193 -0.00044
Pt21 0.00083 -0.00428 0.00133
Pt22 0.00285 0.00245 -0.00188
Pt23 0.00802 -0.00129 -0.03084
Pt24 0.01667 -0.00337 -0.01599

Pt10 moved by -0.00003 0.00000 0.01500
Tc1 -0.00144 -0.00207 0.00208
Tc2 0.00232 -0.00356 0.00093
Tc3 -0.00103 0.00121 0.00443
Tc4 -0.00026 -0.00426 -0.00007
Tc5 -0.00165 -0.00013 0.00689
Tc6 0.00097 0.00277 -0.00162
Tc7 0.00501 0.00133 -0.00217
Tc8 -0.00088 0.00143 0.00009
Gd1 -0.01270 -0.00217 0.04542
Gd2 -0.00131 0.00081 0.00165
Pt1 -0.00039 -0.00174 -0.00095
Pt2 -0.00078 0.00158 0.00374
Pt3 0.01850 -0.00030 -0.00600
Pt4 -0.00106 -0.00131 -0.00140
Pt5 0.00121 0.00623 -0.00072
Pt6 0.00372 0.00151 0.02018
Pt7 -0.00059 -0.00030 0.00913
Pt8 0.00162 0.00041 -0.00034
Pt9 -0.00104 0.00114 -0.00076
Pt10 0.00742 -0.00136 -0.12095
Pt11 0.01472 0.00372 0.02060
Pt12 0.00417 -0.00078 0.00015
Pt13 -0.00035 0.00287 0.00259
Pt14 0.01016 -0.00088 -0.03144
Pt15 0.00062 -0.00064 0.00211
Pt16 -0.00168 0.00119 -0.00298
Pt17 -0.00131 0.00018 0.00152
Pt18 -0.00075 -0.00724 0.00142
Pt19 -0.01448 0.00452 0.00555
Pt20 -0.00106 0.00196 -0.00036
Pt21 0.00079 -0.00411 0.00233
Pt22 -0.00164 0.00240 0.00082
Pt23 -0.00832 -0.00131 0.02472
Pt24 -0.01852 -0.00314 0.01338

Pt11 moved by -0.01459 0.00349 0.00000
Tc1 -0.02477 -0.00132 -0.02730
Tc2 -0.03386 0.00614 -0.01908
Tc3 -0.00047 0.01012 0.00998
Tc4 -0.00154 -0.00443 0.00019
Tc5 -0.03764 0.00178 0.02455
Tc6 0.00122 0.00295 -0.00182
Tc7 -0.01008 0.00165 -0.00169
Tc8 0.00024 0.00148 0.00165
Gd1 -0.00001 -0.00207 0.00163
Gd2 -0.00235 0.00084 0.00668
Pt1 0.00118 -0.00161 -0.00233
Pt2 0.00001 0.00160 0.00178
Pt3 0.00430 0.01006 -0.00034
Pt4 -0.00103 -0.00111 0.00174
Pt5 0.00157 0.00604 0.00047
Pt6 0.00348 0.00144 0.01736
Pt7 0.00085 -0.00032 0.00280
Pt8 0.00113 0.00058 -0.00055
Pt9 -0.00084 0.00442 0.00322
Pt10 -0.00827 -0.00181 -0.01802
Pt11 0.20760 -0.03962 0.00154
Pt12 0.00103 -0.00073 0.00164
Pt13 0.00124 0.00262 -0.00026
Pt14 0.00055 -0.00051 -0.01610
Pt15 -0.00063 -0.00085 -0.00229
Pt16 -0.04446 0.00141 0.02027
Pt17 -0.00514 0.00061 0.00302
Pt18 -0.00286 -0.00740 -0.00061
Pt19 -0.00428 0.00412 0.00018
Pt20 -0.00182 0.00196 0.00088
Pt21 0.00106 -0.00438 0.00253
Pt22 -0.01012 0.00300 -0.00327
Pt23 -0.03628 0.00818 -0.00904
Pt24 0.00100 -0.00487 0.00059

Pt11 moved by 0.01459 -0.00349 0.00000
Tc1 0.02088 -0.00288 0.02485
Tc2 0.03001 -0.01200 0.01511
Tc3 0.00119 -0.00818 -0.01038
Tc4 -0.00184 -0.00401 0.00135
Tc5 0.03768 -0.00243 -0.03008
Tc6 0.00141 0.00260 -0.00250
Tc7 0.01781 0.00120 0.00099
Tc8 0.00029 0.00120 0.00210
Gd1 0.00060 -0.00220 -0.00073
Gd2 0.00193 0.00088 -0.00452
Pt1 -0.00175 -0.00163 0.00062
Pt2 -0.00025 0.00138 0.00194
Pt3 -0.00543 -0.01031 -0.00520
Pt4 -0.00052 -0.00151 0.00096
Pt5 0.00174 0.00656 -0.00005
Pt6 0.00173 0.00175 0.01515
Pt7 0.00122 -0.00018 0.00305
Pt8 0.00100 0.00029 0.00010
Pt9 -0.00008 -0.00209 -0.00168
Pt10 0.00492 -0.00090 0.01453
Pt11 -0.21002 0.04726 -0.00122
Pt12 0.00085 -0.00089 0.00060
Pt13 0.00198 0.00303 0.00103
Pt14 -0.00318 -0.00118 -0.00905
Pt15 0.00039 -0.00064 0.00630
Pt16 0.04011 0.00092 -0.02354
Pt17 0.00452 -0.00021 -0.00285
Pt18 0.00068 -0.00687 0.00252
Pt19 0.00469 0.00470 -0.00226
Pt20 -0.00034 0.00193 -0.00169
Pt21 0.00059 -0.00397 0.00113
Pt22 0.01162 0.00191 0.00203
Pt23 0.03748 -0.01188 0.00501
Pt24 -0.00193 -0.00164 -0.00363

Pt11 moved by 0.00003 0.00000 -0.01500
Tc1 -0.03147 -0.00209 -0.04091
Tc2 -0.01765 -0.00353 -0.00632
Tc3 0.01494 0.00137 -0.04853
Tc4 -0.00197 -0.00430 0.00087
Tc5 0.02274 -0.00020 -0.01236
Tc6 0.00132 0.00271 -0.00031
Tc7 0.00689 0.00172 -0.01128
Tc8 0.00085 0.00133 0.00174
Gd1 0.00068 -0.00221 -0.00471
Gd2 0.00219 0.00090 -0.00285
Pt1 -0.00074 -0.00181 0.00069
Pt2 -0.00124 0.00150 0.00171
Pt3 0.01120 -0.00019 -0.04911
Pt4 0.00012 -0.00145 0.00174
Pt5 0.00080 0.00631 -0.00018
Pt6 0.00464 0.00164 0.01854
Pt7 0.00162 -0.00015 0.00298
Pt8 0.00027 0.00067 -0.00124
Pt9 0.00376 0.00114 -0.01098
Pt10 -0.01651 -0.00124 -0.02351
Pt11 0.00053 0.00371 0.23363
Pt12 0.00019 -0.00086 -0.00029
Pt13 0.00052 0.00288 0.00141
Pt14 -0.00333 -0.00097 -0.01412
Pt15 -0.00386 -0.00078 -0.00244
Pt16 0.02887 0.00119 -0.01996
Pt17 0.00301 0.00006 -0.00474
Pt18 -0.00276 -0.00730 -0.00222
Pt19 0.00131 0.00434 0.00246
Pt20 -0.00128 0.00205 -0.00118
Pt21 0.00189 -0.00411 0.00102
Pt22 -0.00504 0.00239 -0.00129
Pt23 -0.02353 -0.00141 -0.00218
Pt24 0.00104 -0.00328 -0.00609

Pt11 moved by -0.00003 0.00000 0.01500
Tc1 0.02594 -0.00207 0.03709
Tc2 0.01614 -0.00353 0.00287
Tc3 -0.01337 0.00104 0.04567
Tc4 -0.00143 -0.00413 0.00070
Tc5 -0.02385 -0.00039 0.00851
Tc6 0.00142 0.00284 -0.00400
Tc7 0.00052 0.00109 0.01061
Tc8 -0.00037 0.00134 0.00205
Gd1 -0.00007 -0.00206 0.00573
Gd2 -0.00262 0.00082 0.00495
Pt1 0.00018 -0.00145 -0.00235
Pt2 0.00106 0.00147 0.00202
Pt3 -0.01327 -0.00040 0.04620
Pt4 -0.00165 -0.00115 0.00098
Pt5 0.00250 0.00628 0.00058
Pt6 0.00053 0.00157 0.01395
Pt7 0.00042 -0.00036 0.00287
Pt8 0.00183 0.00020 0.00078
Pt9 -0.00466 0.00122 0.01214
Pt10 0.01408 -0.00156 0.02127
Pt11 -0.00155 0.00384 -0.23261
Pt12 0.00164 -0.00077 0.00245
Pt13 0.00271 0.00277 -0.00064
Pt14 0.00078 -0.00070 -0.01103
Pt15 0.00358 -0.00070 0.00649
Pt16 -0.03163 0.00121 0.01539
Pt17 -0.00351 0.00038 0.00479
Pt18 0.00051 -0.00698 0.00385
Pt19 -0.00084 0.00448 -0.00462
Pt20 -0.00089 0.00184 0.00040
Pt21 -0.00024 -0.00422 0.00264
Pt22 0.00625 0.00248 0.00020
Pt23 0.02183 -0.00118 -0.00300
Pt24 -0.00198 -0.00323 0.00307

Pt12 moved by -0.01459 0.00349 0.00000
Tc1 -0.00175 -0.00217 -0.00067
Tc2 -0.00148 -0.00366 -0.00163
Tc3 0.00104 0.00127 0.00029
Tc4 -0.00482 -0.00396 0.00418
Tc5 -0.00246 -0.00048 -0.00148
Tc6 0.00206 0.00236 -0.00516
Tc7 0.00345 0.00181 -0.00072
Tc8 0.00024 0.00118 0.00550
Gd1 -0.01142 -0.00042 -0.00204
Gd2 0.00709 0.00731 0.00849
Pt1 0.00152 -0.00108 -0.00308
Pt2 -0.01566 0.00104 0.01075
Pt3 -0.00038 -0.00024 -0.00070
Pt4 0.00167 0.00577 0.02286
Pt5 0.00062 0.00605 0.00100
Pt6 -0.03942 0.01139 0.00292
Pt7 -0.00507 -0.00087 0.00049
Pt8 0.00314 -0.00021 -0.00007
Pt9 -0.00103 0.00143 0.00075
Pt10 0.00021 -0.00114 -0.00526
Pt11 -0.00126 0.00392 -0.00154
Pt12 0.15179 -0.03748 0.00376
Pt13 -0.05144 0.01553 -0.01612
Pt14 -0.00325 -0.00092 -0.01417
Pt15 -0.00046 -0.00091 0.00307
Pt16 -0.00144 0.00161 -0.00174
Pt17 -0.00091 0.00003 0.00056
Pt18 -0.00067 -0.00729 0.00055
Pt19 0.00120 0.00455 -0.00171
Pt20 -0.00259 0.00222 -0.00083
Pt21 -0.01084 -0.00402 -0.02303
Pt22 0.00174 0.00258 -0.00119
Pt23 -0.00062 -0.00152 -0.00199
Pt24 -0.01883 -0.00369 0.01799

Pt12 moved by 0.01459 -0.00349 0.00000
Tc1 -0.00162 -0.00202 -0.00040
Tc2 -0.00025 -0.00338 -0.00162
Tc3 0.00019 0.00115 -0.00063
Tc4 0.00143 -0.00443 -0.00249
Tc5 -0.00036 -0.00009 -0.00184
Tc6 0.00052 0.00316 0.00085
Tc7 0.00445 0.00100 0.00013
Tc8 0.00025 0.00146 -0.00153
Gd1 0.01192 -0.00384 0.00285
Gd2 -0.00736 -0.00582 -0.00646
Pt1 -0.00209 -0.00217 0.00132
Pt2 0.01386 0.00189 -0.00615
Pt3 -0.00078 -0.00036 -0.00456
Pt4 -0.00265 -0.00797 -0.02022
Pt5 0.00268 0.00657 -0.00062
Pt6 0.04283 -0.00689 0.02890
Pt7 0.00716 0.00037 0.00527
Pt8 -0.00101 0.00107 -0.00037
Pt9 0.00005 0.00094 0.00064
Pt10 -0.00379 -0.00165 0.00109
Pt11 -0.00148 0.00362 -0.00015
Pt12 -0.15153 0.03588 -0.00224
Pt13 0.05741 -0.01141 0.01787
Pt14 0.00053 -0.00071 -0.01116
Pt15 0.00025 -0.00056 0.00104
Pt16 -0.00016 0.00080 -0.00294
Pt17 0.00011 0.00041 -0.00030
Pt18 -0.00148 -0.00702 0.00123
Pt19 -0.00053 0.00426 -0.00044
Pt20 0.00041 0.00167 -0.00001
Pt21 0.01291 -0.00437 0.02780
Pt22 -0.00053 0.00227 0.00016
Pt23 -0.00051 -0.00107 -0.00268
Pt24 0.01915 -0.00276 -0.02235

Pt12 moved by 0.00003 0.00000 -0.01500
Tc1 -0.00274 -0.00224 -0.00122
Tc2 -0.00006 -0.00360 -0.00049
Tc3 0.00086 0.00121 0.00097
Tc4 -0.00016 -0.00425 0.00000
Tc5 -0.00274 -0.00032 -0.00049
Tc6 0.00138 0.00276 -0.00298
Tc7 0.00458 0.00135 0.00062
Tc8 -0.00020 0.00139 -0.00038
Gd1 -0.00024 -0.00213 -0.00115
Gd2 0.01051 0.00085 -0.03739
Pt1 0.00076 -0.00162 -0.00225
Pt2 0.01382 0.00162 -0.00659
Pt3 0.00129 -0.00026 -0.00405
Pt4 0.01596 -0.00130 -0.02828
Pt5 0.00055 0.00629 -0.00325
Pt6 -0.01295 0.00153 0.03277
Pt7 0.00056 -0.00032 0.00364
Pt8 0.00206 0.00026 -0.00289
Pt9 -0.00194 0.00119 -0.00126
Pt10 -0.00449 -0.00139 -0.00115
Pt11 -0.00081 0.00385 -0.00220
Pt12 0.00284 -0.00084 0.12451
Pt13 -0.01082 0.00292 0.00777
Pt14 -0.00239 -0.00086 -0.01376
Pt15 0.00030 -0.00071 0.00203
Pt16 0.00179 0.00114 -0.00919
Pt17 0.00083 0.00026 -0.00085
Pt18 -0.00120 -0.00700 0.00158
Pt19 -0.00058 0.00438 -0.00159
Pt20 -0.00215 0.00193 -0.00030
Pt21 -0.02956 -0.00419 -0.03877
Pt22 -0.00026 0.00248 -0.00129
Pt23 0.00107 -0.00126 0.00104
Pt24 0.01411 -0.00312 -0.01313

Pt12 moved by -0.00003 0.00000 0.01500
Tc1 -0.00059 -0.00194 0.00012
Tc2 -0.00170 -0.00347 -0.00269
Tc3 0.00036 0.00120 -0.00139
Tc4 -0.00331 -0.00419 0.00156
Tc5 -0.00010 -0.00026 -0.00279
Tc6 0.00133 0.00279 -0.00122
Tc7 0.00338 0.00147 -0.00120
Tc8 0.00082 0.00129 0.00418
Gd1 0.00081 -0.00214 0.00203
Gd2 -0.01039 0.00086 0.03806
Pt1 -0.00132 -0.00163 0.00058
Pt2 -0.01474 0.00136 0.01060
Pt3 -0.00246 -0.00032 -0.00120
Pt4 -0.01827 -0.00130 0.03280
Pt5 0.00271 0.00632 0.00363
Pt6 0.01831 0.00167 0.00023
Pt7 0.00157 -0.00020 0.00220
Pt8 -0.00001 0.00060 0.00251
Pt9 0.00101 0.00118 0.00268
Pt10 0.00099 -0.00140 -0.00305
Pt11 -0.00191 0.00371 0.00054
Pt12 -0.00278 -0.00079 -0.12520
Pt13 0.01375 0.00275 -0.00728
Pt14 -0.00039 -0.00079 -0.01166
Pt15 -0.00051 -0.00076 0.00206
Pt16 -0.00332 0.00126 0.00431
Pt17 -0.00162 0.00018 0.00111
Pt18 -0.00097 -0.00732 0.00020
Pt19 0.00117 0.00443 -0.00072
Pt20 -0.00003 0.00196 -0.00044
Pt21 0.03323 -0.00419 0.04506
Pt22 0.00142 0.00237 0.00023
Pt23 -0.00217 -0.00133 -0.00560
Pt24 -0.01427 -0.00340 0.00975

Pt13 moved by -0.01459 0.00349 0.00000
Tc1 -0.00139 -0.00244 0.00006
Tc2 -0.00097 -0.00351 -0.00215
Tc3 0.00017 0.00140 -0.00047
Tc4 -0.00518 -0.00372 -0.00339
Tc5 -0.00085 -0.00051 -0.00173
Tc6 0.00071 0.00323 -0.00224
Tc7 0.00274 0.00191 0.00031
Tc8 0.00110 0.00082 -0.00299
Gd1 -0.03043 -0.00217 0.02142
Gd2 -0.00387 0.00095 -0.01539
Pt1 0.00099 -0.00188 0.00034
Pt2 -0.00263 0.00033 0.00200
Pt3 -0.00050 -0.00092 -0.00310
Pt4 -0.02058 -0.00027 0.01215
Pt5 0.00251 0.00577 0.00074
Pt6 -0.00366 0.00140 0.01418
Pt7 -0.05854 0.01531 -0.01627
Pt8 -0.00024 0.00029 0.00062
Pt9 -0.00100 0.00097 0.00088
Pt10 -0.00271 -0.00128 -0.00020
Pt11 -0.00171 0.00369 -0.00190
Pt12 -0.05483 0.01341 -0.01141
Pt13 0.18547 -0.04378 0.00637
Pt14 -0.00363 -0.00053 -0.01266
Pt15 -0.00080 -0.00061 0.00186
Pt16 -0.00014 0.00128 -0.00202
Pt17 0.00043 0.00041 0.00021
Pt18 -0.00038 -0.00714 0.00100
Pt19 0.00035 0.00440 -0.00095
Pt20 -0.00384 0.00186 -0.00273
Pt21 0.00144 0.00855 0.01717
Pt22 0.00041 0.00250 -0.00079
Pt23 -0.00011 -0.00134 -0.00312
Pt24 0.00171 0.00162 0.00422

Pt13 moved by 0.01459 -0.00349 0.00000
Tc1 -0.00198 -0.00175 -0.00113
Tc2 -0.00076 -0.00354 -0.00110
Tc3 0.00106 0.00102 0.00009
Tc4 0.00186 -0.00476 0.00514
Tc5 -0.00198 -0.00008 -0.00160
Tc6 0.00196 0.00230 -0.00214
Tc7 0.00519 0.00091 -0.00091
Tc8 -0.00055 0.00191 0.00717
Gd1 0.03229 -0.00208 -0.02161
Gd2 0.00348 0.00078 0.01719
Pt1 -0.00162 -0.00136 -0.00205
Pt2 0.00238 0.00266 0.00181
Pt3 -0.00074 0.00032 -0.00223
Pt4 0.01792 -0.00230 -0.00858
Pt5 0.00079 0.00685 -0.00025
Pt6 0.00892 0.00183 0.01835
Pt7 0.06343 -0.01756 0.02318
Pt8 0.00229 0.00056 -0.00106
Pt9 0.00003 0.00138 0.00056
Pt10 -0.00082 -0.00152 -0.00398
Pt11 -0.00103 0.00384 0.00026
Pt12 0.05401 -0.01356 0.01272
Pt13 -0.18290 0.04949 -0.00575
Pt14 0.00086 -0.00110 -0.01263
Pt15 0.00061 -0.00084 0.00223
Pt16 -0.00140 0.00111 -0.00268
Pt17 -0.00116 0.00005 0.00008
Pt18 -0.00177 -0.00718 0.00080
Pt19 0.00027 0.00441 -0.00126
Pt20 0.00172 0.00202 0.00195
Pt21 0.00043 -0.01665 -0.01351
Pt22 0.00079 0.00235 -0.00027
Pt23 -0.00096 -0.00125 -0.00150
Pt24 -0.00261 -0.00826 -0.00730

Pt13 moved by 0.00003 0.00000 -0.01500
Tc1 -0.00098 -0.00193 -0.00152
Tc2 -0.00175 -0.00353 -0.00001
Tc3 0.00052 0.00119 -0.00079
Tc4 -0.00886 -0.00411 -0.00360
Tc5 -0.00101 -0.00020 -0.00136
Tc6 -0.00207 0.00281 -0.01023
Tc7 0.00474 0.00129 -0.00129
Tc8 -0.00356 0.00128 -0.00057
Gd1 0.02173 -0.00215 -0.01049
Gd2 -0.01370 0.00096 -0.02238
Pt1 0.00065 -0.00162 -0.00010
Pt2 0.00089 0.00143 0.00265
Pt3 -0.00116 -0.00040 -0.00073
Pt4 0.01210 -0.00127 -0.00575
Pt5 0.00485 0.00630 -0.00025
Pt6 0.00222 0.00170 0.01837
Pt7 -0.01618 -0.00035 0.00397
Pt8 0.00343 0.00034 -0.00382
Pt9 0.00087 0.00125 0.00242
Pt10 0.00103 -0.00126 -0.00428
Pt11 -0.00204 0.00371 0.00020
Pt12 -0.01628 -0.00081 0.00873
Pt13 0.00741 0.00285 0.13591
Pt14 -0.00239 -0.00094 -0.01472
Pt15 -0.00005 -0.00076 0.00206
Pt16 -0.00132 0.00123 -0.00434
Pt17 -0.00258 0.00032 -0.00071
Pt18 -0.00171 -0.00726 0.00087
Pt19 -0.00072 0.00442 -0.00324
Pt20 -0.00492 0.00193 -0.00561
Pt21 0.01473 -0.00412 -0.05027
Pt22 0.00141 0.00237 0.00086
Pt23 -0.00109 -0.00131 -0.00120
Pt24 0.00578 -0.00336 -0.02879

Pt13 moved by -0.00003 0.00000 0.01500
Tc1 -0.00239 -0.00224 0.00044
Tc2 0.00001 -0.00353 -0.00323
Tc3 0.00070 0.00122 0.00048
Tc4 0.00548 -0.00432 0.00535
Tc5 -0.00180 -0.00039 -0.00196
Tc6 0.00487 0.00275 0.00597
Tc7 0.00320 0.00153 0.00072
Tc8 0.00468 0.00139 0.00535
Gd1 -0.02061 -0.00212 0.01120
Gd2 0.01277 0.00076 0.02343
Pt1 -0.00127 -0.00162 -0.00157
Pt2 -0.00100 0.00155 0.00102
Pt3 -0.00006 -0.00018 -0.00458
Pt4 -0.01413 -0.00133 0.00869
Pt5 -0.00166 0.00630 0.00075
Pt6 0.00304 0.00150 0.01412
Pt7 0.01802 -0.00016 0.00144
Pt8 -0.00140 0.00052 0.00344
Pt9 -0.00179 0.00111 -0.00103
Pt10 -0.00454 -0.00152 0.00005
Pt11 -0.00069 0.00384 -0.00185
Pt12 0.01846 -0.00082 -0.00631
Pt13 -0.00436 0.00280 -0.13606
Pt14 -0.00037 -0.00071 -0.01056
Pt15 -0.00010 -0.00071 0.00194
Pt16 -0.00025 0.00116 -0.00043
Pt17 0.00180 0.00012 0.00095
Pt18 -0.00045 -0.00706 0.00091
Pt19 0.00129 0.00439 0.00100
Pt20 0.00293 0.00196 0.00503
Pt21 -0.01394 -0.00425 0.05648
Pt22 -0.00016 0.00249 -0.00193
Pt23 -0.00001 -0.00128 -0.00334
Pt24 -0.00626 -0.00316 0.02411

Pt14 moved by -0.01459 0.00349 0.00000
Tc1 -0.00123 -0.00199 -0.00020
Tc2 -0.00117 -0.00337 -0.00148
Tc3 0.00083 0.00094 -0.00044
Tc4 -0.00171 -0.00386 -0.00025
Tc5 -0.00360 0.00037 -0.00370
Tc6 0.00126 0.00285 -0.00214
Tc7 0.00357 0.00147 -0.00017
Tc8 0.00115 0.00116 0.00182
Gd1 -0.02989 -0.00288 0.02826
Gd2 -0.04382 0.01053 -0.01733
Pt1 -0.00055 -0.00171 -0.00021
Pt2 0.00019 0.00097 0.00255
Pt3 -0.00751 -0.00031 -0.00231
Pt4 -0.00071 -0.00110 0.00266
Pt5 0.00083 0.00631 -0.00056
Pt6 0.00878 0.00381 0.02039
Pt7 0.00000 -0.00017 0.00401
Pt8 0.00124 0.00027 0.00031
Pt9 -0.00050 0.00104 0.00036
Pt10 -0.05465 0.01086 -0.01402
Pt11 0.00044 0.00394 -0.00281
Pt12 -0.00098 -0.00095 0.00015
Pt13 -0.00067 0.00301 -0.00055
Pt14 0.17195 -0.03550 -0.02126
Pt15 -0.00029 -0.00044 0.00184
Pt16 -0.02425 0.00128 0.00850
Pt17 -0.00047 0.00025 0.00021
Pt18 -0.00150 -0.00715 0.00094
Pt19 0.00061 0.01569 0.01914
Pt20 -0.00111 0.00206 -0.00053
Pt21 0.00168 -0.00431 0.00312
Pt22 0.00277 0.00107 0.00063
Pt23 -0.00914 -0.00152 -0.02338
Pt24 -0.01156 -0.00262 -0.00353

Pt14 moved by 0.01459 -0.00349 0.00000
Tc1 -0.00211 -0.00220 -0.00081
Tc2 -0.00043 -0.00372 -0.00179
Tc3 0.00034 0.00146 0.00001
Tc4 -0.00170 -0.00455 0.00184
Tc5 0.00087 -0.00094 0.00028
Tc6 0.00141 0.00270 -0.00217
Tc7 0.00421 0.00132 -0.00034
Tc8 -0.00064 0.00151 0.00195
Gd1 0.02917 -0.00142 -0.02615
Gd2 0.04530 -0.00980 0.02012
Pt1 -0.00005 -0.00153 -0.00151
Pt2 -0.00041 0.00202 0.00125
Pt3 0.00640 -0.00025 -0.00294
Pt4 -0.00075 -0.00151 0.00013
Pt5 0.00247 0.00631 0.00098
Pt6 -0.00340 -0.00056 0.01226
Pt7 0.00207 -0.00035 0.00177
Pt8 0.00082 0.00058 -0.00077
Pt9 -0.00044 0.00132 0.00106
Pt10 0.04894 -0.01209 0.00896
Pt11 -0.00320 0.00363 0.00111
Pt12 0.00283 -0.00066 0.00209
Pt13 0.00388 0.00266 0.00137
Pt14 -0.17458 0.03339 -0.00278
Pt15 0.00008 -0.00103 0.00225
Pt16 0.02417 0.00123 -0.01449
Pt17 -0.00030 0.00020 0.00007
Pt18 -0.00062 -0.00717 0.00085
Pt19 0.00004 -0.00712 -0.02168
Pt20 -0.00104 0.00182 -0.00029
Pt21 -0.00008 -0.00407 0.00059
Pt22 -0.00152 0.00383 -0.00191
Pt23 0.00769 -0.00114 0.01813
Pt24 0.01060 -0.00388 0.00058

Pt14 moved by 0.00003 0.00000 -0.01500
Tc1 -0.00187 -0.00192 -0.00172
Tc2 -0.00106 -0.00362 -0.00431
Tc3 -0.00127 0.00121 -0.00004
Tc4 -0.00150 -0.00415 -0.00031
Tc5 -0.00050 -0.00015 -0.00583
Tc6 0.00087 0.00278 -0.00330
Tc7 0.00553 0.00130 -0.00040
Tc8 -0.00008 0.00134 0.00248
Gd1 0.02920 -0.00215 -0.01454
Gd2 -0.02188 0.00084 0.00435
Pt1 -0.00101 -0.00166 -0.00001
Pt2 0.00002 0.00154 0.00252
Pt3 -0.00140 -0.00027 -0.00102
Pt4 -0.00106 -0.00126 -0.00040
Pt5 0.00132 0.00624 -0.00075
Pt6 0.00455 0.00160 0.00854
Pt7 0.00105 -0.00026 0.00216
Pt8 0.00108 0.00035 0.00078
Pt9 -0.00138 0.00112 0.00132
Pt10 -0.00589 -0.00141 0.01672
Pt11 -0.00498 0.00375 -0.00243
Pt12 -0.00066 -0.00101 0.00003
Pt13 0.00159 0.00282 -0.00169
Pt14 -0.01096 -0.00074 0.09657
Pt15 0.00017 -0.00063 0.00190
Pt16 0.01422 0.00130 -0.00354
Pt17 -0.00044 0.00032 -0.00097
Pt18 -0.00098 -0.00730 0.00081
Pt19 0.01803 0.00449 -0.04757
Pt20 -0.00057 0.00198 -0.00051
Pt21 0.00218 -0.00412 0.00473
Pt22 0.00155 0.00225 -0.00585
Pt23 -0.02320 -0.00136 -0.04734
Pt24 -0.00068 -0.00323 -0.00038

Pt14 moved by -0.00003 0.00000 0.01500
Tc1 -0.00152 -0.00225 0.00070
Tc2 -0.00056 -0.00345 0.00109
Tc3 0.00249 0.00119 -0.00037
Tc4 -0.00193 -0.00428 0.00189
Tc5 -0.00237 -0.00042 0.00226
Tc6 0.00180 0.00278 -0.00090
Tc7 0.00233 0.00152 -0.00027
Tc8 0.00067 0.00133 0.00125
Gd1 -0.02935 -0.00213 0.01549
Gd2 0.02150 0.00088 -0.00288
Pt1 0.00040 -0.00158 -0.00174
Pt2 -0.00028 0.00144 0.00123
Pt3 0.00020 -0.00031 -0.00413
Pt4 -0.00037 -0.00135 0.00322
Pt5 0.00197 0.00637 0.00115
Pt6 0.00052 0.00160 0.02528
Pt7 0.00095 -0.00027 0.00365
Pt8 0.00099 0.00052 -0.00124
Pt9 0.00043 0.00124 0.00008
Pt10 0.00315 -0.00139 -0.02099
Pt11 0.00230 0.00380 0.00066
Pt12 0.00252 -0.00062 0.00212
Pt13 0.00163 0.00285 0.00248
Pt14 0.00861 -0.00091 -0.11687
Pt15 -0.00035 -0.00084 0.00223
Pt16 -0.01528 0.00110 -0.00139
Pt17 -0.00029 0.00012 0.00129
Pt18 -0.00119 -0.00702 0.00094
Pt19 -0.01640 0.00433 0.04307
Pt20 -0.00160 0.00190 -0.00028
Pt21 -0.00061 -0.00425 -0.00104
Pt22 -0.00039 0.00260 0.00464
Pt23 0.02032 -0.00124 0.04007
Pt24 -0.00029 -0.00328 -0.00268

Pt15 moved by -0.01459 0.00349 0.00000
Tc1 -0.01336 -0.00012 -0.02823
Tc2 -0.00684 -0.00289 -0.00525
Tc3 0.00024 0.00120 -0.00350
Tc4 -0.01162 -0.00463 -0.00034
Tc5 -0.00471 0.00062 0.00315
Tc6 -0.00621 0.00435 0.00287
Tc7 0.00715 0.00718 0.01323
Tc8 -0.00225 0.00167 0.00727
Gd1 -0.00008 -0.00213 -0.00027
Gd2 -0.00017 0.00086 0.00048
Pt1 -0.04632 0.00877 -0.01705
Pt2 0.00028 0.00127 0.00249
Pt3 -0.00092 -0.00016 -0.00243
Pt4 0.00022 -0.00134 0.00110
Pt5 0.00311 0.01637 0.00894
Pt6 0.00279 0.00149 0.01618
Pt7 0.00074 -0.00018 0.00356
Pt8 -0.00668 0.00040 -0.01840
Pt9 -0.00674 0.00013 0.00065
Pt10 -0.00171 -0.00155 -0.00275
Pt11 -0.00193 0.00357 -0.00448
Pt12 0.00058 -0.00082 0.00145
Pt13 0.00087 0.00304 0.00046
Pt14 -0.00154 -0.00049 -0.01239
Pt15 0.18809 -0.04568 0.02440
Pt16 -0.00081 0.00123 -0.00160
Pt17 -0.03273 0.00074 0.02729
Pt18 -0.05773 0.00737 -0.01734
Pt19 0.00094 0.00452 -0.00116
Pt20 -0.00438 0.00093 -0.00033
Pt21 0.00194 -0.00542 0.00348
Pt22 -0.00032 0.00433 0.00190
Pt23 0.00018 -0.00150 -0.00212
Pt24 -0.00008 -0.00316 -0.00125

Pt15 moved by 0.01459 -0.00349 0.00000
Tc1 0.01041 -0.00407 0.02841
Tc2 0.00507 -0.00421 0.00183
Tc3 0.00108 0.00120 0.00333
Tc4 0.00820 -0.00379 0.00163
Tc5 0.00178 -0.00117 -0.00635
Tc6 0.00993 0.00117 -0.00773
Tc7 0.00067 -0.00431 -0.01365
Tc8 0.00298 0.00100 -0.00366
Gd1 0.00062 -0.00215 0.00113
Gd2 -0.00017 0.00086 0.00152
Pt1 0.04318 -0.01088 0.01465
Pt2 -0.00050 0.00172 0.00124
Pt3 -0.00035 -0.00042 -0.00277
Pt4 -0.00174 -0.00123 0.00162
Pt5 -0.00004 -0.00410 -0.00832
Pt6 0.00251 0.00171 0.01635
Pt7 0.00143 -0.00036 0.00231
Pt8 0.00855 0.00044 0.01744
Pt9 0.00583 0.00220 0.00073
Pt10 -0.00181 -0.00124 -0.00137
Pt11 -0.00087 0.00399 0.00274
Pt12 0.00121 -0.00081 0.00069
Pt13 0.00223 0.00261 0.00041
Pt14 -0.00118 -0.00116 -0.01285
Pt15 -0.18794 0.04510 -0.02203
Pt16 -0.00081 0.00118 -0.00312
Pt17 0.02997 -0.00035 -0.02574
Pt18 0.05887 -0.02327 0.02024
Pt19 -0.00032 0.00430 -0.00100
Pt20 0.00207 0.00291 -0.00042
Pt21 -0.00037 -0.00295 0.00026
Pt22 0.00160 0.00055 -0.00320
Pt23 -0.00126 -0.00111 -0.00255
Pt24 -0.00083 -0.00335 -0.00179

Pt15 moved by 0.00003 0.00000 -0.01500
Tc1 -0.02324 -0.00218 -0.05713
Tc2 -0.00318 -0.00367 -0.01470
Tc3 -0.00191 0.00120 -0.00168
Tc4 0.00088 -0.00408 -0.00138
Tc5 0.00236 -0.00035 -0.00565
Tc6 0.00800 0.00280 -0.00996
Tc7 0.01200 0.00132 -0.03491
Tc8 0.00459 0.00137 -0.00189
Gd1 -0.00016 -0.00219 -0.00085
Gd2 -0.00061 0.00085 0.00117
Pt1 -0.01463 -0.00161 -0.00093
Pt2 0.00240 0.00155 0.00541
Pt3 -0.00091 -0.00035 -0.00198
Pt4 -0.00221 -0.00132 -0.00222
Pt5 0.01964 0.00626 -0.04453
Pt6 0.00241 0.00161 0.01663
Pt7 0.00057 -0.00037 0.00333
Pt8 -0.02236 0.00037 -0.03427
Pt9 -0.00370 0.00118 0.00456
Pt10 -0.00282 -0.00139 -0.00215
Pt11 -0.00574 0.00385 -0.00527
Pt12 0.00196 -0.00094 0.00105
Pt13 0.00140 0.00289 0.00051
Pt14 -0.00163 -0.00098 -0.01282
Pt15 0.02283 -0.00071 0.22426
Pt16 -0.00090 0.00123 -0.00091
Pt17 0.01412 0.00038 -0.00673
Pt18 -0.01117 -0.00708 -0.00023
Pt19 0.00052 0.00455 -0.00081
Pt20 -0.00100 0.00199 0.00247
Pt21 0.00150 -0.00420 -0.00114
Pt22 0.00250 0.00255 -0.01295
Pt23 -0.00195 -0.00132 -0.00300
Pt24 0.00043 -0.00321 -0.00129

Pt15 moved by -0.00003 0.00000 0.01500
Tc1 0.02243 -0.00201 0.06011
Tc2 0.00156 -0.00340 0.01175
Tc3 0.00323 0.00122 0.00140
Tc4 -0.00437 -0.00435 0.00283
Tc5 -0.00519 -0.00024 0.00224
Tc6 -0.00458 0.00274 0.00550
Tc7 -0.00516 0.00150 0.03698
Tc8 -0.00389 0.00131 0.00549
Gd1 0.00071 -0.00208 0.00169
Gd2 0.00027 0.00087 0.00088
Pt1 0.01403 -0.00163 -0.00045
Pt2 -0.00257 0.00144 -0.00151
Pt3 -0.00030 -0.00023 -0.00324
Pt4 0.00070 -0.00127 0.00490
Pt5 -0.01550 0.00635 0.04281
Pt6 0.00281 0.00158 0.01596
Pt7 0.00148 -0.00016 0.00252
Pt8 0.02289 0.00048 0.03206
Pt9 0.00264 0.00120 -0.00311
Pt10 -0.00070 -0.00140 -0.00196
Pt11 0.00306 0.00371 0.00366
Pt12 -0.00007 -0.00069 0.00108
Pt13 0.00175 0.00277 0.00039
Pt14 -0.00114 -0.00067 -0.01249
Pt15 -0.02423 -0.00077 -0.22332
Pt16 -0.00068 0.00117 -0.00384
Pt17 -0.01535 0.00005 0.00721
Pt18 0.00897 -0.00723 0.00178
Pt19 0.00007 0.00427 -0.00135
Pt20 -0.00126 0.00190 -0.00336
Pt21 0.00013 -0.00418 0.00485
Pt22 -0.00124 0.00231 0.01188
Pt23 0.00087 -0.00128 -0.00157
Pt24 -0.00136 -0.00331 -0.00176

Pt16 moved by -0.01459 0.00349 0.00000
Tc1 0.00217 0.00052 0.00400
Tc2 -0.00290 -0.00280 0.00411
Tc3 -0.00270 0.00155 0.00327
Tc4 -0.00157 -0.00398 0.00061
Tc5 -0.00414 0.00014 -0.00002
Tc6 0.00129 0.00266 -0.00235
Tc7 -0.00053 0.00185 -0.00040
Tc8 -0.00021 0.00121 0.00171
Gd1 -0.00444 -0.00195 0.00044
Gd2 0.00495 0.00762 0.01023
Pt1 -0.00040 -0.00177 -0.00074
Pt2 0.00037 0.00141 0.00190
Pt3 -0.05626 0.01392 -0.02160
Pt4 -0.00093 -0.00148 0.00105
Pt5 0.00204 0.00620 0.00027
Pt6 0.00145 0.00193 0.01673
Pt7 0.00139 -0.00014 0.00401
Pt8 0.00131 0.00034 -0.00049
Pt9 -0.00007 0.00074 -0.00034
Pt10 -0.00846 -0.00224 -0.00120
Pt11 -0.04222 0.00400 0.02753
Pt12 0.00029 -0.00047 0.00357
Pt13 0.00224 0.00294 -0.00014
Pt14 -0.02635 -0.00082 0.00227
Pt15 -0.00011 -0.00066 0.00194
Pt16 0.20734 -0.03522 0.00157
Pt17 -0.00063 -0.00004 0.00048
Pt18 0.00119 -0.00677 0.00044
Pt19 -0.04914 0.01562 -0.01544
Pt20 -0.00107 0.00193 -0.00095
Pt21 -0.00009 -0.00393 0.00193
Pt22 -0.01390 0.00285 -0.03000
Pt23 -0.00795 -0.00235 -0.00370
Pt24 -0.00197 -0.00279 -0.01068

Pt16 moved by 0.01459 -0.00349 0.00000
Tc1 -0.00560 -0.00471 -0.00525
Tc2 0.00132 -0.00442 -0.00709
Tc3 0.00396 0.00083 -0.00375
Tc4 -0.00184 -0.00445 0.00097
Tc5 0.00135 -0.00070 -0.00342
Tc6 0.00134 0.00288 -0.00198
Tc7 0.00844 0.00098 -0.00015
Tc8 0.00074 0.00146 0.00206
Gd1 0.00500 -0.00233 0.00056
Gd2 -0.00521 -0.00574 -0.00820
Pt1 -0.00019 -0.00148 -0.00102
Pt2 -0.00060 0.00158 0.00185
Pt3 0.05777 -0.01607 0.01735
Pt4 -0.00056 -0.00111 0.00172
Pt5 0.00125 0.00641 0.00012
Pt6 0.00374 0.00127 0.01587
Pt7 0.00071 -0.00038 0.00184
Pt8 0.00074 0.00052 0.00005
Pt9 -0.00083 0.00163 0.00185
Pt10 0.00483 -0.00055 -0.00290
Pt11 0.04238 0.00361 -0.03120
Pt12 0.00160 -0.00116 -0.00143
Pt13 0.00097 0.00272 0.00091
Pt14 0.02205 -0.00092 -0.02631
Pt15 -0.00014 -0.00082 0.00216
Pt16 -0.21012 0.03798 -0.00481
Pt17 -0.00013 0.00048 -0.00029
Pt18 -0.00339 -0.00755 0.00139
Pt19 0.04727 -0.00556 0.01259
Pt20 -0.00107 0.00195 0.00014
Pt21 0.00170 -0.00444 0.00174
Pt22 0.01459 0.00204 0.02757
Pt23 0.00677 -0.00026 -0.00095
Pt24 0.00115 -0.00372 0.00802

Pt16 moved by 0.00003 0.00000 -0.01500
Tc1 0.00028 -0.00212 -0.01695
Tc2 0.00915 -0.00358 -0.02552
Tc3 0.00252 0.00123 -0.00309
Tc4 -0.00111 -0.00418 0.00072
Tc5 -0.00581 -0.00057 -0.00622
Tc6 0.00124 0.00293 -0.00090
Tc7 0.00858 0.00142 -0.00951
Tc8 -0.00037 0.00131 0.00182
Gd1 -0.00074 -0.00204 -0.00185
Gd2 0.01011 0.00087 -0.03359
Pt1 -0.00081 -0.00155 -0.00136
Pt2 0.00025 0.00145 0.00178
Pt3 -0.02116 -0.00035 0.00049
Pt4 -0.00107 -0.00131 0.00311
Pt5 0.00122 0.00634 -0.00015
Pt6 0.00353 0.00152 0.01663
Pt7 0.00303 -0.00021 0.00632
Pt8 0.00081 0.00042 -0.00040
Pt9 -0.00130 0.00134 0.00103
Pt10 -0.00467 -0.00137 -0.00144
Pt11 0.02174 0.00370 -0.01871
Pt12 0.00162 -0.00058 -0.00563
Pt13 0.00191 0.00268 -0.00151
Pt14 0.01017 -0.00096 -0.01368
Pt15 0.00066 -0.00083 0.00355
Pt16 0.00239 0.00136 0.15843
Pt17 0.00075 0.00023 0.00444
Pt18 -0.00174 -0.00712 0.00076
Pt19 -0.01485 0.00441 0.00148
Pt20 -0.00099 0.00177 0.00002
Pt21 0.00045 -0.00426 0.00128
Pt22 -0.02391 0.00251 -0.04369
Pt23 0.00107 -0.00119 -0.00163
Pt24 -0.00294 -0.00328 -0.01603

Pt16 moved by -0.00003 0.00000 0.01500
Tc1 -0.00358 -0.00205 0.01540
Tc2 -0.01041 -0.00349 0.02075
Tc3 -0.00110 0.00118 0.00255
Tc4 -0.00228 -0.00425 0.00091
Tc5 0.00299 -0.00002 0.00268
Tc6 0.00142 0.00262 -0.00334
Tc7 -0.00075 0.00139 0.00855
Tc8 0.00083 0.00135 0.00192
Gd1 0.00137 -0.00222 0.00281
Gd2 -0.01083 0.00085 0.03695
Pt1 0.00021 -0.00169 -0.00033
Pt2 -0.00045 0.00153 0.00196
Pt3 0.02002 -0.00022 -0.00591
Pt4 -0.00039 -0.00130 -0.00037
Pt5 0.00207 0.00628 0.00054
Pt6 0.00167 0.00169 0.01594
Pt7 -0.00097 -0.00030 -0.00056
Pt8 0.00119 0.00044 -0.00004
Pt9 0.00028 0.00102 0.00047
Pt10 0.00098 -0.00143 -0.00263
Pt11 -0.02339 0.00385 0.01667
Pt12 0.00027 -0.00104 0.00788
Pt13 0.00131 0.00297 0.00239
Pt14 -0.01347 -0.00070 -0.01153
Pt15 -0.00086 -0.00064 0.00062
Pt16 -0.00354 0.00105 -0.16059
Pt17 -0.00147 0.00021 -0.00423
Pt18 -0.00047 -0.00722 0.00103
Pt19 0.01554 0.00440 -0.00335
Pt20 -0.00112 0.00213 -0.00093
Pt21 0.00115 -0.00411 0.00243
Pt22 0.02332 0.00235 0.04000
Pt23 -0.00219 -0.00139 -0.00287
Pt24 0.00264 -0.00324 0.01426

Pt17 moved by -0.01459 0.00349 0.00000
Tc1 -0.02435 -0.00031 -0.00040
Tc2 -0.01251 -0.00234 -0.00039
Tc3 -0.03886 0.00213 0.03548
Tc4 -0.00324 -0.00336 -0.00142
Tc5 -0.00545 0.01116 0.00647
Tc6 -0.00377 0.00357 -0.00178
Tc7 -0.00998 0.00208 -0.01135
Tc8 0.00062 0.00083 -0.00063
Gd1 0.00022 -0.00232 0.00047
Gd2 0.00007 0.00086 0.00152
Pt1 0.00703 0.00796 0.01157
Pt2 0.00082 0.00159 0.00366
Pt3 0.00022 -0.00049 -0.00327
Pt4 -0.00180 -0.00117 0.00216
Pt5 0.00008 0.00602 -0.00011
Pt6 0.00221 0.00179 0.01650
Pt7 0.00021 -0.00042 0.00327
Pt8 0.00430 -0.00102 -0.00067
Pt9 -0.02837 0.00926 -0.00453
Pt10 -0.00073 -0.00096 -0.00117
Pt11 -0.00623 0.00431 0.00236
Pt12 0.00047 -0.00074 0.00226
Pt13 0.00237 0.00302 -0.00172
Pt14 -0.00150 -0.00099 -0.01270
Pt15 -0.03048 -0.00015 0.01575
Pt16 -0.00104 0.00102 -0.00127
Pt17 0.18652 -0.03509 -0.00795
Pt18 -0.00674 -0.00831 -0.00008
Pt19 -0.00107 0.00415 -0.00531
Pt20 -0.01448 0.00123 -0.02103
Pt21 0.00303 -0.00443 0.00273
Pt22 -0.01752 0.00308 -0.02593
Pt23 0.00037 0.00131 -0.00113
Pt24 -0.00045 -0.00329 -0.00137

Pt17 moved by 0.01459 -0.00349 0.00000
Tc1 0.02111 -0.00398 -0.00039
Tc2 0.01090 -0.00476 -0.00277
Tc3 0.03714 0.00036 -0.03359
Tc4 -0.00009 -0.00507 0.00288
Tc5 0.00279 -0.01129 -0.00959
Tc6 0.00649 0.00203 -0.00255
Tc7 0.01922 0.00024 0.01115
Tc8 -0.00002 0.00181 0.00432
Gd1 0.00036 -0.00197 0.00041
Gd2 -0.00040 0.00085 0.00051
Pt1 -0.00787 -0.01150 -0.01266
Pt2 -0.00108 0.00141 0.00002
Pt3 -0.00146 -0.00008 -0.00196
Pt4 0.00025 -0.00145 0.00065
Pt5 0.00330 0.00659 0.00048
Pt6 0.00305 0.00142 0.01600
Pt7 0.00184 -0.00011 0.00256
Pt8 -0.00228 0.00189 0.00033
Pt9 0.02504 -0.00588 0.00543
Pt10 -0.00280 -0.00182 -0.00295
Pt11 0.00338 0.00326 -0.00404
Pt12 0.00135 -0.00091 -0.00010
Pt13 0.00078 0.00264 0.00258
Pt14 -0.00125 -0.00068 -0.01251
Pt15 0.03222 -0.00128 -0.01274
Pt16 -0.00058 0.00138 -0.00342
Pt17 -0.18538 0.03483 0.00607
Pt18 0.00479 -0.00606 0.00173
Pt19 0.00168 0.00467 0.00315
Pt20 0.01161 0.00268 0.01927
Pt21 -0.00127 -0.00392 0.00096
Pt22 0.01907 0.00183 0.02609
Pt23 -0.00132 -0.00389 -0.00364
Pt24 -0.00056 -0.00322 -0.00169

Pt17 moved by 0.00003 0.00000 -0.01500
Tc1 -0.00942 -0.00226 -0.00063
Tc2 -0.00319 -0.00350 -0.00863
Tc3 0.02954 0.00139 -0.01925
Tc4 0.00021 -0.00407 -0.00813
Tc5 0.01904 -0.00048 -0.04469
Tc6 -0.00129 0.00284 -0.00293
Tc7 -0.00303 0.00146 -0.00153
Tc8 -0.00232 0.00127 -0.00057
Gd1 0.00048 -0.00213 0.00097
Gd2 0.00029 0.00085 0.00170
Pt1 0.01056 -0.00151 -0.04757
Pt2 0.00013 0.00137 0.00357
Pt3 -0.00038 -0.00015 -0.00026
Pt4 -0.00006 -0.00125 0.00035
Pt5 0.00353 0.00633 -0.00132
Pt6 0.00193 0.00166 0.01686
Pt7 0.00087 -0.00027 0.00319
Pt8 0.00071 0.00022 -0.00343
Pt9 -0.01808 0.00104 0.00020
Pt10 -0.00213 -0.00128 -0.00345
Pt11 0.00147 0.00363 -0.00549
Pt12 0.00137 -0.00081 0.00008
Pt13 0.00167 0.00289 -0.00042
Pt14 -0.00132 -0.00095 -0.01375
Pt15 0.02759 -0.00062 -0.00495
Pt16 -0.00037 0.00129 0.00198
Pt17 -0.00822 0.00027 0.22929
Pt18 -0.00504 -0.00716 0.00189
Pt19 -0.00077 0.00441 -0.00416
Pt20 -0.02110 0.00191 -0.03309
Pt21 0.00175 -0.00425 0.00197
Pt22 -0.02883 0.00250 -0.04356
Pt23 0.00415 -0.00132 -0.01316
Pt24 0.00026 -0.00332 -0.00107

Pt17 moved by -0.00003 0.00000 0.01500
Tc1 0.00595 -0.00192 -0.00027
Tc2 0.00188 -0.00355 0.00547
Tc3 -0.03011 0.00101 0.01948
Tc4 -0.00355 -0.00437 0.00951
Tc5 -0.02232 -0.00010 0.04370
Tc6 0.00385 0.00271 -0.00145
Tc7 0.01099 0.00136 0.00129
Tc8 0.00271 0.00140 0.00417
Gd1 0.00009 -0.00215 -0.00006
Gd2 -0.00064 0.00087 0.00035
Pt1 -0.01029 -0.00173 0.04400
Pt2 -0.00038 0.00162 0.00017
Pt3 -0.00083 -0.00044 -0.00497
Pt4 -0.00147 -0.00134 0.00249
Pt5 -0.00015 0.00628 0.00161
Pt6 0.00330 0.00154 0.01574
Pt7 0.00123 -0.00025 0.00263
Pt8 0.00133 0.00063 0.00298
Pt9 0.01767 0.00132 0.00160
Pt10 -0.00135 -0.00150 -0.00069
Pt11 -0.00452 0.00393 0.00405
Pt12 0.00049 -0.00082 0.00204
Pt13 0.00151 0.00276 0.00123
Pt14 -0.00142 -0.00072 -0.01149
Pt15 -0.02708 -0.00084 0.00895
Pt16 -0.00121 0.00111 -0.00669
Pt17 0.00680 0.00019 -0.23165
Pt18 0.00285 -0.00715 -0.00009
Pt19 0.00145 0.00440 0.00205
Pt20 0.01729 0.00198 0.02987
Pt21 -0.00004 -0.00412 0.00172
Pt22 0.03253 0.00236 0.04557
Pt23 -0.00534 -0.00129 0.00866
Pt24 -0.00124 -0.00319 -0.00194

Pt18 moved by -0.01459 0.00349 0.00000
Tc1 -0.00621 0.00245 0.00553
Tc2 0.00042 -0.00113 0.00487
Tc3 -0.01070 0.00360 -0.00980
Tc4 -0.00235 -0.00392 0.00614
Tc5 -0.01883 0.00043 -0.00353
Tc6 -0.00211 0.00366 -0.00200
Tc7 -0.03087 0.00232 0.02400
Tc8 0.00000 0.00384 0.00734
Gd1 0.00026 -0.00217 0.00075
Gd2 -0.00019 0.00084 0.00077
Pt1 -0.00380 -0.00222 0.00021
Pt2 -0.00032 0.00138 0.00081
Pt3 -0.00096 -0.00017 -0.00196
Pt4 -0.00084 -0.00098 0.00108
Pt5 -0.01155 0.00555 -0.02622
Pt6 0.00220 0.00157 0.01608
Pt7 0.00201 -0.00004 0.00287
Pt8 0.00205 0.00012 -0.00304
Pt9 -0.06237 0.01733 -0.02173
Pt10 -0.00235 -0.00132 -0.00238
Pt11 -0.00315 0.00360 -0.00240
Pt12 0.00136 -0.00092 0.00092
Pt13 0.00231 0.00294 -0.00018
Pt14 -0.00185 -0.00100 -0.01251
Pt15 -0.06006 0.01563 -0.00826
Pt16 0.00147 0.00147 -0.00300
Pt17 -0.00609 -0.00079 -0.00366
Pt18 0.23828 -0.05281 0.01785
Pt19 0.00105 0.00451 -0.00072
Pt20 -0.02521 0.00203 0.01750
Pt21 0.00287 -0.00415 0.00067
Pt22 -0.00149 0.00293 0.00182
Pt23 -0.00270 -0.00140 -0.00609
Pt24 -0.00030 -0.00320 -0.00172

Pt18 moved by 0.01459 -0.00349 0.00000
Tc1 0.00280 -0.00622 -0.00685
Tc2 -0.00205 -0.00593 -0.00798
Tc3 0.01231 -0.00121 0.01027
Tc4 -0.00105 -0.00454 -0.00484
Tc5 0.01613 -0.00105 0.00040
Tc6 0.00465 0.00170 -0.00192
Tc7 0.03628 0.00051 -0.02273
Tc8 0.00057 -0.00120 -0.00371
Gd1 0.00028 -0.00211 0.00012
Gd2 -0.00013 0.00087 0.00128
Pt1 0.00293 -0.00100 -0.00202
Pt2 0.00002 0.00160 0.00291
Pt3 -0.00026 -0.00043 -0.00328
Pt4 -0.00069 -0.00159 0.00168
Pt5 0.01468 0.00705 0.02600
Pt6 0.00309 0.00163 0.01651
Pt7 0.00008 -0.00050 0.00296
Pt8 0.00007 0.00073 0.00261
Pt9 0.06453 -0.01681 0.02421
Pt10 -0.00117 -0.00146 -0.00170
Pt11 0.00036 0.00397 0.00071
Pt12 0.00053 -0.00074 0.00121
Pt13 0.00088 0.00274 0.00100
Pt14 -0.00087 -0.00064 -0.01278
Pt15 0.05645 -0.01543 0.01157
Pt16 -0.00305 0.00092 -0.00174
Pt17 0.00540 0.00129 0.00403
Pt18 -0.23941 0.03842 -0.01735
Pt19 -0.00049 0.00430 -0.00143
Pt20 0.02476 0.00191 -0.01936
Pt21 -0.00119 -0.00419 0.00299
Pt22 0.00261 0.00194 -0.00292
Pt23 0.00160 -0.00120 0.00148
Pt24 -0.00062 -0.00331 -0.00131

Pt18 moved by 0.00003 0.00000 -0.01500
Tc1 0.01898 -0.00202 -0.02837
Tc2 0.00136 -0.00352 -0.02297
Tc3 -0.00603 0.00125 -0.01576
Tc4 -0.00262 -0.00431 -0.00457
Tc5 -0.00225 -0.00022 -0.01508
Tc6 0.00829 0.00294 -0.01572
Tc7 0.01143 0.00137 -0.01603
Tc8 0.00642 0.00141 -0.01196
Gd1 0.00031 -0.00216 0.00017
Gd2 -0.00017 0.00083 0.00095
Pt1 -0.00024 -0.00170 0.00160
Pt2 -0.00124 0.00153 0.00198
Pt3 -0.00047 -0.00026 -0.00238
Pt4 0.00071 -0.00119 0.00310
Pt5 -0.02442 0.00635 -0.04950
Pt6 0.00255 0.00164 0.01663
Pt7 0.00095 -0.00022 0.00225
Pt8 -0.00091 0.00051 0.00030
Pt9 -0.01639 0.00106 0.00252
Pt10 -0.00295 -0.00142 -0.00257
Pt11 -0.00294 0.00380 -0.00383
Pt12 0.00057 -0.00092 0.00173
Pt13 0.00167 0.00272 0.00039
Pt14 -0.00130 -0.00073 -0.01269
Pt15 -0.01924 -0.00072 0.00121
Pt16 -0.00125 0.00140 -0.00253
Pt17 -0.00122 0.00019 0.00114
Pt18 0.01721 -0.00732 0.19092
Pt19 0.00132 0.00426 -0.00096
Pt20 0.01244 0.00201 -0.01113
Pt21 0.00187 -0.00432 -0.00179
Pt22 0.00220 0.00231 0.00134
Pt23 -0.00372 -0.00128 -0.00653
Pt24 -0.00093 -0.00328 -0.00185

Pt18 moved by -0.00003 0.00000 0.01500
Tc1 -0.02330 -0.00216 0.02915
Tc2 -0.00323 -0.00355 0.02033
Tc3 0.00898 0.00117 0.01766
Tc4 -0.00081 -0.00413 0.00608
Tc5 -0.00057 -0.00035 0.01174
Tc6 -0.00535 0.00261 0.01033
Tc7 -0.00478 0.00145 0.01598
Tc8 -0.00579 0.00127 0.01537
Gd1 0.00022 -0.00212 0.00071
Gd2 -0.00015 0.00089 0.00108
Pt1 -0.00047 -0.00155 -0.00333
Pt2 0.00094 0.00145 0.00173
Pt3 -0.00079 -0.00032 -0.00283
Pt4 -0.00217 -0.00140 -0.00030
Pt5 0.02576 0.00626 0.04684
Pt6 0.00271 0.00155 0.01598
Pt7 0.00115 -0.00030 0.00352
Pt8 0.00298 0.00035 -0.00076
Pt9 0.01525 0.00131 -0.00134
Pt10 -0.00061 -0.00137 -0.00153
Pt11 0.00026 0.00375 0.00225
Pt12 0.00132 -0.00071 0.00035
Pt13 0.00152 0.00295 0.00043
Pt14 -0.00145 -0.00093 -0.01256
Pt15 0.01917 -0.00076 0.00325
Pt16 -0.00035 0.00100 -0.00227
Pt17 0.00064 0.00025 -0.00085
Pt18 -0.01806 -0.00700 -0.18958
Pt19 -0.00069 0.00457 -0.00116
Pt20 -0.01377 0.00188 0.00997
Pt21 -0.00028 -0.00405 0.00526
Pt22 -0.00100 0.00254 -0.00227
Pt23 0.00269 -0.00131 0.00202
Pt24 0.00002 -0.00323 -0.00122

Pt19 moved by -0.01459 0.00349 0.00000
Tc1 -0.00543 -0.00110 0.00180
Tc2 -0.00684 -0.00192 0.00281
Tc3 -0.00951 0.00171 -0.00193
Tc4 -0.00110 -0.00416 0.00170
Tc5 -0.00613 0.00026 -0.01408
Tc6 0.00066 0.00267 -0.00370
Tc7 0.00171 0.00106 0.00571
Tc8 -0.00005 0.00151 0.00171
Gd1 -0.00125 -0.00180 0.00387
Gd2 -0.00475 0.00071 -0.01399
Pt1 -0.00027 -0.00148 -0.00016
Pt2 -0.00070 0.00148 0.00198
Pt3 -0.00256 -0.00115 -0.00028
Pt4 -0.00142 -0.00114 0.00089
Pt5 0.00169 0.00651 -0.00013
Pt6 0.00312 0.00072 0.01632
Pt7 0.00089 -0.00045 0.00283
Pt8 0.00032 0.00039 -0.00059
Pt9 -0.00210 0.00116 -0.00128
Pt10 -0.02465 -0.00160 0.01317
Pt11 -0.00588 0.00341 0.00016
Pt12 0.00182 -0.00068 0.00025
Pt13 0.00165 0.00284 -0.00058
Pt14 -0.00100 0.01060 0.00404
Pt15 0.00048 -0.00078 0.00225
Pt16 -0.04772 0.01120 -0.01688
Pt17 -0.00175 -0.00008 -0.00095
Pt18 -0.00026 -0.00703 0.00189
Pt19 0.15611 -0.04456 0.00239
Pt20 -0.00044 0.00189 -0.00093
Pt21 0.00129 -0.00418 0.00222
Pt22 0.00765 0.01484 0.01666
Pt23 -0.05385 0.01223 -0.02299
Pt24 0.00028 -0.00309 -0.00419

Pt19 moved by 0.01459 -0.00349 0.00000
Tc1 0.00227 -0.00310 -0.00282
Tc2 0.00627 -0.00512 -0.00676
Tc3 0.01074 0.00077 0.00130
Tc4 -0.00233 -0.00428 -0.00017
Tc5 0.00309 -0.00084 0.01044
Tc6 0.00197 0.00287 -0.00060
Tc7 0.00604 0.00179 -0.00625
Tc8 0.00056 0.00116 0.00201
Gd1 0.00171 -0.00246 -0.00293
Gd2 0.00445 0.00101 0.01630
Pt1 -0.00034 -0.00177 -0.00156
Pt2 0.00049 0.00151 0.00176
Pt3 0.00146 0.00055 -0.00483
Pt4 -0.00008 -0.00145 0.00186
Pt5 0.00159 0.00611 0.00052
Pt6 0.00211 0.00249 0.01625
Pt7 0.00115 -0.00007 0.00301
Pt8 0.00175 0.00047 0.00014
Pt9 0.00105 0.00120 0.00266
Pt10 0.01968 -0.00130 -0.01624
Pt11 0.00311 0.00411 -0.00194
Pt12 0.00010 -0.00094 0.00193
Pt13 0.00155 0.00280 0.00139
Pt14 -0.00151 -0.01201 -0.02939
Pt15 -0.00071 -0.00069 0.00187
Pt16 0.04869 -0.01001 0.01286
Pt17 0.00101 0.00048 0.00123
Pt18 -0.00181 -0.00729 -0.00014
Pt19 -0.15498 0.05351 -0.00431
Pt20 -0.00172 0.00200 0.00012
Pt21 0.00033 -0.00419 0.00148
Pt22 -0.00669 -0.01045 -0.01775
Pt23 0.05012 -0.01345 0.01739
Pt24 -0.00113 -0.00342 0.00117

Pt19 moved by 0.00003 0.00000 -0.01500
Tc1 0.00025 -0.00220 -0.00444
Tc2 0.00183 -0.00345 -0.00817
Tc3 0.00160 0.00132 -0.00569
Tc4 -0.00117 -0.00425 0.00045
Tc5 -0.00494 -0.00018 -0.01123
Tc6 -0.00015 0.00276 -0.00426
Tc7 0.00640 0.00132 -0.01126
Tc8 0.00017 0.00135 0.00166
Gd1 0.00253 -0.00212 -0.00375
Gd2 -0.02190 0.00078 -0.02817
Pt1 -0.00063 -0.00155 -0.00010
Pt2 0.00005 0.00164 0.00256
Pt3 0.00023 -0.00026 -0.00089
Pt4 -0.00112 -0.00132 0.00146
Pt5 0.00259 0.00629 0.00026
Pt6 0.00271 0.00151 0.01578
Pt7 0.00055 -0.00020 0.00361
Pt8 0.00125 0.00042 -0.00016
Pt9 -0.00372 0.00116 -0.00415
Pt10 0.00805 -0.00143 -0.00884
Pt11 -0.00016 0.00375 0.00268
Pt12 0.00030 -0.00086 0.00067
Pt13 0.00178 0.00288 -0.00171
Pt14 0.01907 -0.00060 -0.05681
Pt15 -0.00016 -0.00054 0.00234
Pt16 -0.01519 0.00106 -0.00020
Pt17 -0.00479 0.00014 -0.00302
Pt18 -0.00077 -0.00736 0.00097
Pt19 0.00351 0.00437 0.17708
Pt20 -0.00134 0.00209 0.00034
Pt21 0.00099 -0.00433 0.00273
Pt22 0.02311 0.00238 -0.05164
Pt23 -0.01657 -0.00132 -0.00521
Pt24 -0.00436 -0.00326 -0.00290

Pt19 moved by -0.00003 0.00000 0.01500
Tc1 -0.00351 -0.00198 0.00327
Tc2 -0.00289 -0.00361 0.00459
Tc3 -0.00047 0.00111 0.00538
Tc4 -0.00223 -0.00419 0.00112
Tc5 0.00134 -0.00041 0.00672
Tc6 0.00279 0.00279 -0.00003
Tc7 0.00158 0.00150 0.01037
Tc8 0.00029 0.00132 0.00204
Gd1 -0.00201 -0.00215 0.00469
Gd2 0.02245 0.00093 0.03144
Pt1 0.00001 -0.00170 -0.00157
Pt2 -0.00026 0.00135 0.00118
Pt3 -0.00136 -0.00032 -0.00426
Pt4 -0.00035 -0.00128 0.00131
Pt5 0.00069 0.00632 0.00013
Pt6 0.00247 0.00169 0.01691
Pt7 0.00150 -0.00032 0.00221
Pt8 0.00082 0.00043 -0.00030
Pt9 0.00271 0.00120 0.00538
Pt10 -0.01220 -0.00136 0.00490
Pt11 -0.00267 0.00380 -0.00441
Pt12 0.00163 -0.00077 0.00154
Pt13 0.00144 0.00277 0.00252
Pt14 -0.02303 -0.00104 0.03381
Pt15 -0.00008 -0.00093 0.00180
Pt16 0.01351 0.00134 -0.00503
Pt17 0.00394 0.00030 0.00319
Pt18 -0.00140 -0.00696 0.00078
Pt19 -0.00275 0.00445 -0.17819
Pt20 -0.00081 0.00180 -0.00116
Pt21 0.00065 -0.00405 0.00098
Pt22 -0.02090 0.00248 0.04796
Pt23 0.01562 -0.00128 0.00089
Pt24 0.00348 -0.00325 -0.00016

Pt20 moved by -0.01459 0.00349 0.00000
Tc1 -0.00329 -0.00203 0.00166
Tc2 -0.00077 -0.00346 -0.00139
Tc3 0.00339 0.00066 0.00614
Tc4 0.00165 0.00471 0.00625
Tc5 -0.00565 0.00013 0.00044
Tc6 -0.04196 0.01384 -0.02397
Tc7 0.00089 0.00195 -0.00401
Tc8 -0.02695 0.00216 -0.04224
Gd1 -0.00010 -0.00211 0.00069
Gd2 0.00078 0.00093 0.00164
Pt1 -0.04126 0.00788 -0.01751
Pt2 -0.00079 0.00393 0.00382
Pt3 -0.00001 -0.00022 -0.00314
Pt4 0.00170 -0.00116 0.00594
Pt5 -0.00973 0.00793 -0.00208
Pt6 0.00250 0.00172 0.01745
Pt7 -0.00202 0.00033 0.00139
Pt8 -0.04427 0.00153 0.02757
Pt9 0.00756 0.00952 0.00193
Pt10 -0.00208 -0.00134 -0.00207
Pt11 -0.00206 0.00400 -0.00109
Pt12 -0.00055 -0.00064 0.00006
Pt13 -0.00120 0.00271 -0.00341
Pt14 -0.00141 -0.00073 -0.01213
Pt15 -0.00348 -0.00207 0.00217
Pt16 -0.00076 0.00135 -0.00228
Pt17 -0.01317 -0.00063 -0.01810
Pt18 -0.02686 -0.00702 0.01405
Pt19 0.00093 0.00424 -0.00138
Pt20 0.20567 -0.04193 0.04713
Pt21 0.00214 -0.00372 -0.00015
Pt22 0.00172 0.00221 0.00027
Pt23 0.00025 -0.00130 -0.00200
Pt24 -0.00080 -0.00337 -0.00167

Pt20 moved by 0.01459 -0.00349 0.00000
Tc1 -0.00013 -0.00216 -0.00252
Tc2 -0.00093 -0.00359 -0.00180
Tc3 -0.00212 0.00181 -0.00642
Tc4 -0.00491 -0.01334 -0.00459
Tc5 0.00284 -0.00071 -0.00364
Tc6 0.04239 -0.00708 0.01889
Tc7 0.00675 0.00087 0.00357
Tc8 0.02695 0.00057 0.04402
Gd1 0.00062 -0.00216 0.00015
Gd2 -0.00109 0.00079 0.00037
Pt1 0.04321 -0.01233 0.01643
Pt2 0.00052 -0.00099 -0.00003
Pt3 -0.00122 -0.00036 -0.00207
Pt4 -0.00318 -0.00144 -0.00327
Pt5 0.01306 0.00480 0.00237
Pt6 0.00275 0.00147 0.01513
Pt7 0.00407 -0.00084 0.00446
Pt8 0.04919 -0.00065 -0.02994
Pt9 -0.00849 -0.00692 -0.00112
Pt10 -0.00148 -0.00145 -0.00204
Pt11 -0.00068 0.00356 -0.00066
Pt12 0.00250 -0.00098 0.00213
Pt13 0.00438 0.00295 0.00422
Pt14 -0.00133 -0.00093 -0.01311
Pt15 0.00314 0.00059 0.00195
Pt16 -0.00083 0.00105 -0.00249
Pt17 0.01298 0.00107 0.01925
Pt18 0.02306 -0.00733 -0.01133
Pt19 -0.00030 0.00456 -0.00079
Pt20 -0.20909 0.04560 -0.04542
Pt21 -0.00066 -0.00463 0.00369
Pt22 -0.00052 0.00264 -0.00142
Pt23 -0.00130 -0.00130 -0.00263
Pt24 -0.00013 -0.00315 -0.00136

Pt20 moved by 0.00003 0.00000 -0.01500
Tc1 -0.00125 -0.00210 -0.00355
Tc2 -0.00126 -0.00360 -0.00059
Tc3 0.00139 0.00140 -0.00789
Tc4 -0.00060 -0.00427 -0.04555
Tc5 -0.00205 -0.00039 -0.00814
Tc6 -0.00880 0.00284 -0.01039
Tc7 0.00253 0.00134 -0.00158
Tc8 -0.05311 0.00124 -0.07647
Gd1 0.00075 -0.00215 0.00075
Gd2 0.00005 0.00089 0.00156
Pt1 -0.02582 -0.00148 -0.00159
Pt2 0.00138 0.00147 -0.00830
Pt3 -0.00058 -0.00019 -0.00281
Pt4 0.00076 -0.00130 -0.00211
Pt5 0.00101 0.00625 0.00091
Pt6 0.00267 0.00168 0.01509
Pt7 0.00084 -0.00023 0.00071
Pt8 0.02253 0.00042 -0.01435
Pt9 0.01895 0.00110 -0.03261
Pt10 -0.00161 -0.00137 -0.00210
Pt11 -0.00008 0.00370 -0.00164
Pt12 0.00056 -0.00075 0.00116
Pt13 -0.00082 0.00274 -0.00495
Pt14 -0.00147 -0.00080 -0.01275
Pt15 -0.00014 -0.00072 0.00492
Pt16 -0.00135 0.00118 -0.00191
Pt17 -0.02029 0.00012 -0.03022
Pt18 0.01751 -0.00704 -0.00947
Pt19 -0.00024 0.00436 -0.00033
Pt20 0.04769 0.00188 0.25208
Pt21 -0.00006 -0.00409 0.00304
Pt22 0.00194 0.00270 0.00109
Pt23 -0.00062 -0.00146 -0.00017
Pt24 -0.00039 -0.00337 -0.00185

Pt20 moved by -0.00003 0.00000 0.01500
Tc1 -0.00216 -0.00207 0.00259
Tc2 -0.00041 -0.00347 -0.00263
Tc3 -0.00005 0.00100 0.00766
Tc4 -0.00241 -0.00415 0.04427
Tc5 -0.00071 -0.00018 0.00502
Tc6 0.01138 0.00269 0.00599
Tc7 0.00531 0.00149 0.00115
Tc8 0.04987 0.00142 0.07540
Gd1 -0.00019 -0.00212 0.00011
Gd2 -0.00039 0.00082 0.00049
Pt1 0.02468 -0.00176 -0.00069
Pt2 -0.00146 0.00151 0.01201
Pt3 -0.00066 -0.00039 -0.00238
Pt4 -0.00214 -0.00129 0.00479
Pt5 0.00255 0.00636 -0.00047
Pt6 0.00253 0.00151 0.01751
Pt7 0.00111 -0.00028 0.00486
Pt8 -0.01966 0.00043 0.01342
Pt9 -0.02098 0.00128 0.03538
Pt10 -0.00196 -0.00141 -0.00202
Pt11 -0.00269 0.00386 -0.00006
Pt12 0.00136 -0.00089 0.00103
Pt13 0.00401 0.00291 0.00567
Pt14 -0.00124 -0.00086 -0.01252
Pt15 -0.00025 -0.00075 -0.00091
Pt16 -0.00022 0.00123 -0.00286
Pt17 0.02118 0.00032 0.03276
Pt18 -0.02050 -0.00726 0.01162
Pt19 0.00086 0.00445 -0.00183
Pt20 -0.04675 0.00201 -0.24799
Pt21 0.00171 -0.00428 0.00048
Pt22 -0.00077 0.00215 -0.00219
Pt23 -0.00043 -0.00114 -0.00449
Pt24 -0.00054 -0.00314 -0.00116

Pt21 moved by -0.01459 0.00349 0.00000
Tc1 -0.00212 -0.00183 -0.00077
Tc2 -0.00075 -0.00378 -0.00148
Tc3 0.00131 0.00143 -0.00053
Tc4 -0.01661 -0.00219 -0.00144
Tc5 -0.00332 -0.00031 -0.00354
Tc6 -0.01987 0.00401 -0.01826
Tc7 0.00314 0.00217 0.00067
Tc8 -0.01496 0.00472 -0.02125
Gd1 -0.00061 -0.00187 0.00389
Gd2 -0.00073 0.00095 0.00068
Pt1 -0.00046 -0.00159 0.00013
Pt2 -0.00863 0.00067 0.00205
Pt3 -0.00017 -0.00072 -0.00301
Pt4 -0.03497 0.00539 -0.00824
Pt5 0.00744 0.02161 0.02116
Pt6 0.00387 0.00141 0.01227
Pt7 -0.05271 0.00020 0.03424
Pt8 -0.03631 0.00079 0.02074
Pt9 -0.00418 0.00111 -0.00425
Pt10 -0.00175 -0.00120 -0.00201
Pt11 -0.00112 0.00362 0.00018
Pt12 -0.01107 -0.00088 -0.02995
Pt13 0.00215 0.01522 0.01423
Pt14 -0.00046 -0.00092 -0.01127
Pt15 0.00106 -0.00193 0.00276
Pt16 -0.00167 0.00156 -0.00270
Pt17 0.00176 0.00000 0.00103
Pt18 0.00100 -0.00700 0.00196
Pt19 0.00077 0.00434 -0.00090
Pt20 0.00041 0.00233 -0.00126
Pt21 0.18797 -0.04368 -0.00220
Pt22 0.00102 0.00248 -0.00136
Pt23 -0.00035 -0.00122 -0.00165
Pt24 0.00094 -0.00488 0.00007

Pt21 moved by 0.01459 -0.00349 0.00000
Tc1 -0.00128 -0.00235 -0.00023
Tc2 -0.00099 -0.00329 -0.00173
Tc3 -0.00003 0.00098 0.00022
Tc4 0.01347 -0.00634 0.00313
Tc5 0.00045 -0.00024 0.00020
Tc6 0.02309 0.00154 0.01518
Tc7 0.00480 0.00068 -0.00128
Tc8 0.01719 -0.00269 0.02568
Gd1 0.00121 -0.00241 -0.00308
Gd2 0.00041 0.00078 0.00136
Pt1 -0.00021 -0.00165 -0.00180
Pt2 0.00856 0.00231 0.00172
Pt3 -0.00107 0.00015 -0.00227
Pt4 0.03163 -0.00714 0.01043
Pt5 -0.00374 -0.00875 -0.02090
Pt6 0.00129 0.00180 0.02023
Pt7 0.05788 -0.00058 -0.03038
Pt8 0.03614 0.00000 -0.01976
Pt9 0.00332 0.00127 0.00561
Pt10 -0.00180 -0.00159 -0.00209
Pt11 -0.00162 0.00392 -0.00186
Pt12 0.01277 -0.00086 0.03113
Pt13 0.00114 -0.00995 -0.01360
Pt14 -0.00224 -0.00073 -0.01395
Pt15 -0.00128 0.00042 0.00141
Pt16 0.00008 0.00084 -0.00206
Pt17 -0.00256 0.00044 -0.00074
Pt18 -0.00312 -0.00730 -0.00020
Pt19 -0.00016 0.00448 -0.00130
Pt20 -0.00237 0.00151 0.00051
Pt21 -0.18856 0.03543 0.00617
Pt22 0.00017 0.00236 0.00027
Pt23 -0.00069 -0.00137 -0.00289
Pt24 -0.00189 -0.00165 -0.00312

Pt21 moved by 0.00003 0.00000 -0.01500
Tc1 -0.00241 -0.00216 0.00111
Tc2 -0.00048 -0.00338 -0.00167
Tc3 -0.00043 0.00099 -0.00008
Tc4 -0.00622 -0.00420 -0.00034
Tc5 -0.00364 -0.00034 -0.00263
Tc6 -0.02962 0.00275 -0.04122
Tc7 0.00580 0.00155 -0.00188
Tc8 -0.00378 0.00128 -0.00293
Gd1 0.00304 -0.00220 -0.00306
Gd2 -0.00046 0.00089 -0.00444
Pt1 0.00094 -0.00172 -0.00235
Pt2 -0.00050 0.00161 0.00228
Pt3 -0.00127 -0.00027 -0.00152
Pt4 -0.01163 -0.00136 0.00559
Pt5 0.00959 0.00628 -0.06224
Pt6 0.00038 0.00164 0.01426
Pt7 0.03717 -0.00021 -0.01381
Pt8 0.02339 0.00058 -0.01257
Pt9 -0.00190 0.00121 -0.00496
Pt10 -0.00313 -0.00132 -0.00257
Pt11 -0.00065 0.00376 -0.00165
Pt12 -0.02606 -0.00071 -0.04221
Pt13 0.01784 0.00267 -0.05418
Pt14 -0.00008 -0.00094 -0.00972
Pt15 0.00153 -0.00065 -0.00089
Pt16 -0.00065 0.00134 -0.00295
Pt17 0.00052 0.00022 0.00022
Pt18 -0.00223 -0.00725 -0.00262
Pt19 0.00067 0.00437 -0.00021
Pt20 -0.00306 0.00201 0.00092
Pt21 -0.00458 -0.00417 0.25619
Pt22 0.00008 0.00245 -0.00028
Pt23 0.00036 -0.00137 -0.00189
Pt24 0.00144 -0.00336 -0.00569

Pt21 moved by -0.00003 0.00000 0.01500
Tc1 -0.00101 -0.00202 -0.00217
Tc2 -0.00124 -0.00368 -0.00157
Tc3 0.00169 0.00141 -0.00027
Tc4 0.00295 -0.00424 0.00182
Tc5 0.00080 -0.00024 -0.00063
Tc6 0.03436 0.00279 0.03961
Tc7 0.00211 0.00127 0.00126
Tc8 0.00432 0.00140 0.00666
Gd1 -0.00239 -0.00208 0.00397
Gd2 0.00007 0.00083 0.00636
Pt1 -0.00159 -0.00153 0.00068
Pt2 0.00026 0.00138 0.00140
Pt3 0.00004 -0.00031 -0.00369
Pt4 0.01051 -0.00123 -0.00260
Pt5 -0.00692 0.00632 0.06570
Pt6 0.00482 0.00156 0.01821
Pt7 -0.03376 -0.00031 0.01922
Pt8 -0.02230 0.00028 0.01268
Pt9 0.00096 0.00115 0.00641
Pt10 -0.00044 -0.00147 -0.00156
Pt11 -0.00209 0.00380 -0.00003
Pt12 0.02613 -0.00093 0.04160
Pt13 -0.01367 0.00298 0.05256
Pt14 -0.00262 -0.00071 -0.01550
Pt15 -0.00182 -0.00082 0.00510
Pt16 -0.00092 0.00108 -0.00181
Pt17 -0.00130 0.00022 -0.00004
Pt18 0.00020 -0.00706 0.00444
Pt19 -0.00007 0.00444 -0.00197
Pt20 0.00086 0.00188 -0.00163
Pt21 0.00469 -0.00419 -0.25339
Pt22 0.00113 0.00242 -0.00084
Pt23 -0.00142 -0.00122 -0.00268
Pt24 -0.00237 -0.00315 0.00266

Pt22 moved by -0.01459 0.00349 0.00000
Tc1 -0.05712 -0.00117 0.04182
Tc2 -0.02629 0.00196 0.00042
Tc3 -0.01624 0.00441 -0.00359
Tc4 -0.00243 -0.00409 0.00170
Tc5 -0.01033 -0.00212 -0.00412
Tc6 0.00153 0.00271 -0.00273
Tc7 0.00137 0.01434 0.00334
Tc8 -0.00021 0.00100 0.00022
Gd1 0.00011 -0.00212 0.00033
Gd2 -0.00121 0.00088 -0.00035
Pt1 -0.00325 -0.00174 -0.00218
Pt2 -0.00003 0.00165 0.00205
Pt3 -0.00144 -0.00012 -0.00629
Pt4 -0.00098 -0.00135 0.00120
Pt5 0.00101 0.00672 -0.00014
Pt6 0.00310 0.00158 0.01584
Pt7 0.00137 -0.00029 0.00350
Pt8 0.00221 0.00046 0.00020
Pt9 -0.00953 0.00146 0.00230
Pt10 -0.00336 -0.00155 0.00015
Pt11 -0.01224 0.00462 -0.00638
Pt12 0.00209 -0.00074 0.00027
Pt13 0.00147 0.00301 0.00117
Pt14 0.00085 -0.00189 -0.01166
Pt15 -0.00106 0.00113 0.00391
Pt16 -0.01483 0.00147 -0.02495
Pt17 -0.01888 0.00112 -0.03050
Pt18 -0.00302 -0.00653 0.00242
Pt19 0.00769 0.01721 0.02012
Pt20 0.00003 0.00185 0.00080
Pt21 0.00128 -0.00394 0.00135
Pt22 0.20326 -0.03532 -0.03149
Pt23 -0.04643 -0.00139 0.02086
Pt24 0.00150 -0.00324 0.00042

Pt22 moved by 0.01459 -0.00349 0.00000
Tc1 0.05820 -0.00315 -0.04591
Tc2 0.02683 -0.01024 -0.00370
Tc3 0.01744 -0.00190 0.00309
Tc4 -0.00090 -0.00434 -0.00010
Tc5 0.00652 0.00197 0.00071
Tc6 0.00115 0.00282 -0.00157
Tc7 0.00680 -0.01206 -0.00388
Tc8 0.00066 0.00166 0.00343
Gd1 0.00040 -0.00214 0.00054
Gd2 0.00094 0.00086 0.00244
Pt1 0.00256 -0.00150 0.00041
Pt2 -0.00019 0.00134 0.00169
Pt3 0.00025 -0.00047 0.00122
Pt4 -0.00057 -0.00126 0.00153
Pt5 0.00228 0.00590 0.00052
Pt6 0.00210 0.00161 0.01666
Pt7 0.00068 -0.00025 0.00237
Pt8 -0.00013 0.00041 -0.00062
Pt9 0.00849 0.00092 -0.00096
Pt10 -0.00022 -0.00125 -0.00420
Pt11 0.00933 0.00286 0.00461
Pt12 -0.00013 -0.00087 0.00192
Pt13 0.00180 0.00264 -0.00038
Pt14 -0.00360 0.00022 -0.01365
Pt15 0.00087 -0.00262 0.00034
Pt16 0.01373 0.00095 0.02104
Pt17 0.01757 -0.00072 0.02923
Pt18 0.00100 -0.00782 -0.00074
Pt19 -0.00661 -0.00802 -0.02269
Pt20 -0.00226 0.00205 -0.00170
Pt21 0.00035 -0.00441 0.00239
Pt22 -0.20573 0.04134 0.03310
Pt23 0.04282 -0.00127 -0.02377
Pt24 -0.00241 -0.00328 -0.00337

Pt22 moved by 0.00003 0.00000 -0.01500
Tc1 0.04309 -0.00202 -0.02978
Tc2 -0.01040 -0.00373 0.00993
Tc3 -0.00792 0.00107 -0.00528
Tc4 -0.00405 -0.00416 0.00149
Tc5 -0.00158 -0.00022 -0.00104
Tc6 0.00212 0.00264 -0.00337
Tc7 0.01634 0.00187 -0.04467
Tc8 0.00026 0.00147 0.00033
Gd1 0.00007 -0.00225 0.00109
Gd2 0.00003 0.00094 -0.00413
Pt1 0.00031 -0.00182 -0.00425
Pt2 -0.00017 0.00144 0.00081
Pt3 -0.00418 -0.00031 -0.00405
Pt4 -0.00009 -0.00142 0.00134
Pt5 0.00189 0.00625 -0.00138
Pt6 0.00147 0.00178 0.01535
Pt7 0.00090 -0.00023 0.00276
Pt8 0.00272 0.00051 0.00045
Pt9 0.00163 0.00116 -0.00118
Pt10 0.00091 -0.00137 -0.00338
Pt11 -0.00410 0.00370 -0.00161
Pt12 0.00025 -0.00087 0.00034
Pt13 0.00133 0.00286 0.00181
Pt14 -0.00012 -0.00121 -0.01783
Pt15 0.00258 -0.00076 -0.01046
Pt16 -0.02933 0.00127 -0.04281
Pt17 -0.02826 0.00017 -0.04598
Pt18 0.00154 -0.00702 0.00262
Pt19 0.01746 0.00455 -0.04970
Pt20 -0.00027 0.00189 0.00119
Pt21 -0.00001 -0.00405 0.00214
Pt22 -0.03294 0.00223 0.24055
Pt23 0.02599 -0.00118 -0.01238
Pt24 0.00255 -0.00319 0.00108

Pt22 moved by -0.00003 0.00000 0.01500
Tc1 -0.04416 -0.00216 0.02843
Tc2 0.00781 -0.00333 -0.01338
Tc3 0.00900 0.00135 0.00470
Tc4 0.00061 -0.00427 0.00009
Tc5 -0.00062 -0.00034 -0.00225
Tc6 0.00053 0.00290 -0.00095
Tc7 -0.00827 0.00099 0.04214
Tc8 0.00025 0.00119 0.00336
Gd1 0.00050 -0.00202 -0.00022
Gd2 -0.00028 0.00077 0.00638
Pt1 -0.00103 -0.00145 0.00239
Pt2 -0.00002 0.00154 0.00292
Pt3 0.00307 -0.00028 -0.00102
Pt4 -0.00144 -0.00118 0.00138
Pt5 0.00142 0.00635 0.00172
Pt6 0.00375 0.00142 0.01712
Pt7 0.00116 -0.00030 0.00308
Pt8 -0.00066 0.00035 -0.00084
Pt9 -0.00286 0.00120 0.00254
Pt10 -0.00456 -0.00142 -0.00068
Pt11 0.00135 0.00383 -0.00013
Pt12 0.00168 -0.00075 0.00184
Pt13 0.00186 0.00281 -0.00097
Pt14 -0.00254 -0.00045 -0.00735
Pt15 -0.00266 -0.00073 0.01437
Pt16 0.02980 0.00114 0.04089
Pt17 0.02522 0.00028 0.04314
Pt18 -0.00342 -0.00730 -0.00099
Pt19 -0.01799 0.00426 0.04992
Pt20 -0.00198 0.00200 -0.00208
Pt21 0.00162 -0.00429 0.00159
Pt22 0.03419 0.00259 -0.24120
Pt23 -0.02789 -0.00141 0.00816
Pt24 -0.00342 -0.00332 -0.00412

Pt23 moved by -0.01459 0.00349 0.00000
Tc1 -0.00555 -0.00161 -0.00041
Tc2 -0.01258 -0.00435 -0.00372
Tc3 -0.02107 0.00175 -0.03585
Tc4 -0.00229 -0.00424 0.00042
Tc5 -0.00139 0.00919 0.00566
Tc6 0.00166 0.00255 -0.00245
Tc7 -0.00021 0.00201 0.00506
Tc8 0.00020 0.00158 0.00227
Gd1 0.00155 -0.00110 0.00342
Gd2 -0.00735 0.00096 0.00078
Pt1 0.00036 -0.00112 -0.00114
Pt2 -0.00012 0.00126 0.00159
Pt3 -0.02440 -0.00077 0.01649
Pt4 -0.00069 -0.00144 0.00124
Pt5 0.00143 0.00642 -0.00022
Pt6 0.00282 0.00169 0.01643
Pt7 0.00104 -0.00030 0.00279
Pt8 0.00088 0.00056 -0.00018
Pt9 -0.00368 0.00161 0.00194
Pt10 0.00601 0.00436 0.00582
Pt11 -0.03946 0.01422 -0.02345
Pt12 0.00090 -0.00093 0.00263
Pt13 0.00204 0.00284 -0.00010
Pt14 -0.00967 -0.00096 -0.03350
Pt15 0.00066 -0.00081 0.00072
Pt16 -0.00815 0.00001 -0.00080
Pt17 0.00049 0.00288 0.00481
Pt18 -0.00320 -0.00722 -0.00220
Pt19 -0.05034 0.01650 -0.01646
Pt20 -0.00034 0.00185 -0.00046
Pt21 0.00096 -0.00416 0.00272
Pt22 -0.04260 0.00251 0.02460
Pt23 0.21273 -0.04281 0.02438
Pt24 -0.00063 -0.00295 -0.00281

Pt23 moved by 0.01459 -0.00349 0.00000
Tc1 0.00218 -0.00254 -0.00080
Tc2 0.01088 -0.00272 0.00037
Tc3 0.02194 0.00068 0.03436
Tc4 -0.00110 -0.00420 0.00115
Tc5 -0.00135 -0.00998 -0.00897
Tc6 0.00098 0.00300 -0.00182
Tc7 0.00820 0.00077 -0.00574
Tc8 0.00030 0.00109 0.00147
Gd1 -0.00101 -0.00317 -0.00252
Gd2 0.00702 0.00074 0.00137
Pt1 -0.00100 -0.00213 -0.00061
Pt2 -0.00012 0.00172 0.00212
Pt3 0.02158 0.00013 -0.02054
Pt4 -0.00079 -0.00117 0.00158
Pt5 0.00189 0.00619 0.00063
Pt6 0.00246 0.00150 0.01621
Pt7 0.00102 -0.00021 0.00304
Pt8 0.00118 0.00029 -0.00024
Pt9 0.00274 0.00076 -0.00057
Pt10 -0.00942 -0.00693 -0.01008
Pt11 0.03436 -0.00556 0.02078
Pt12 0.00096 -0.00069 -0.00050
Pt13 0.00117 0.00281 0.00093
Pt14 0.00714 -0.00068 0.00881
Pt15 -0.00084 -0.00066 0.00345
Pt16 0.00664 0.00242 -0.00389
Pt17 -0.00124 -0.00245 -0.00443
Pt18 0.00109 -0.00707 0.00405
Pt19 0.05365 -0.00912 0.01503
Pt20 -0.00185 0.00204 -0.00035
Pt21 0.00065 -0.00421 0.00095
Pt22 0.04661 0.00249 -0.02762
Pt23 -0.21555 0.04041 -0.02737
Pt24 -0.00034 -0.00358 -0.00022

Pt23 moved by 0.00003 0.00000 -0.01500
Tc1 -0.00317 -0.00204 -0.00107
Tc2 0.00226 -0.00349 0.00151
Tc3 -0.03489 0.00123 -0.05922
Tc4 -0.00254 -0.00423 0.00038
Tc5 0.00697 -0.00033 -0.05283
Tc6 0.00172 0.00265 -0.00197
Tc7 0.00516 0.00147 -0.00652
Tc8 -0.00025 0.00138 0.00135
Gd1 0.00234 -0.00218 -0.00786
Gd2 -0.00213 0.00076 -0.00272
Pt1 0.00013 -0.00164 -0.00248
Pt2 0.00014 0.00158 0.00237
Pt3 0.01461 -0.00035 -0.01026
Pt4 -0.00034 -0.00124 0.00133
Pt5 0.00057 0.00628 -0.00049
Pt6 0.00447 0.00139 0.01648
Pt7 0.00121 -0.00041 0.00382
Pt8 0.00048 0.00040 -0.00040
Pt9 -0.00061 0.00133 -0.00517
Pt10 0.00768 -0.00125 -0.02904
Pt11 -0.00856 0.00378 -0.00043
Pt12 0.00128 -0.00080 0.00436
Pt13 0.00078 0.00290 0.00146
Pt14 -0.02181 -0.00064 -0.05504
Pt15 0.00011 -0.00082 0.00133
Pt16 -0.00223 0.00128 -0.00169
Pt17 0.00092 0.00020 -0.01091
Pt18 -0.00502 -0.00735 -0.00344
Pt19 -0.02039 0.00435 -0.00443
Pt20 -0.00076 0.00195 0.00176
Pt21 0.00146 -0.00410 0.00225
Pt22 0.02424 0.00247 -0.01105
Pt23 0.02619 -0.00130 0.23109
Pt24 -0.00002 -0.00326 -0.00244

Pt23 moved by -0.00003 0.00000 0.01500
Tc1 -0.00002 -0.00215 0.00003
Tc2 -0.00390 -0.00358 -0.00481
Tc3 0.03315 0.00117 0.05533
Tc4 -0.00087 -0.00420 0.00118
Tc5 -0.00905 -0.00026 0.04715
Tc6 0.00090 0.00290 -0.00242
Tc7 0.00256 0.00136 0.00603
Tc8 0.00079 0.00130 0.00241
Gd1 -0.00189 -0.00209 0.00888
Gd2 0.00195 0.00096 0.00485
Pt1 -0.00074 -0.00161 0.00081
Pt2 -0.00035 0.00140 0.00134
Pt3 -0.01665 -0.00024 0.00538
Pt4 -0.00114 -0.00136 0.00148
Pt5 0.00272 0.00631 0.00087
Pt6 0.00075 0.00180 0.01606
Pt7 0.00083 -0.00011 0.00200
Pt8 0.00162 0.00047 -0.00005
Pt9 -0.00042 0.00104 0.00633
Pt10 -0.01186 -0.00155 0.02652
Pt11 0.00575 0.00378 -0.00131
Pt12 0.00057 -0.00083 -0.00227
Pt13 0.00242 0.00277 -0.00068
Pt14 0.02077 -0.00102 0.03237
Pt15 -0.00028 -0.00066 0.00276
Pt16 0.00054 0.00112 -0.00292
Pt17 -0.00164 0.00024 0.01092
Pt18 0.00285 -0.00697 0.00510
Pt19 0.02094 0.00447 0.00168
Pt20 -0.00141 0.00193 -0.00257
Pt21 0.00014 -0.00427 0.00146
Pt22 -0.02180 0.00239 0.00949
Pt23 -0.02628 -0.00129 -0.23289
Pt24 -0.00095 -0.00324 -0.00050

Pt24 moved by -0.01459 0.00349 0.00000
Tc1 -0.00108 -0.00218 -0.00043
Tc2 -0.00329 -0.00370 -0.00144
Tc3 0.00046 0.00187 -0.00071
Tc4 0.00055 -0.00441 0.00252
Tc5 -0.00075 -0.00055 -0.00082
Tc6 0.00138 0.00280 -0.00378
Tc7 0.00399 0.00158 -0.00116
Tc8 -0.00291 0.00158 0.00288
Gd1 -0.05487 0.01109 -0.01930
Gd2 -0.05865 0.01567 -0.01743
Pt1 -0.00041 -0.00186 -0.00181
Pt2 -0.00037 0.00162 -0.00026
Pt3 0.00066 0.00410 0.00316
Pt4 -0.00138 -0.00098 0.00261
Pt5 0.00178 0.00625 -0.00020
Pt6 -0.00845 0.00229 0.01450
Pt7 -0.00291 0.00021 0.00113
Pt8 0.00148 0.00044 -0.00078
Pt9 -0.00092 0.00127 0.00064
Pt10 -0.02391 -0.00104 0.01434
Pt11 0.00006 0.00196 0.00058
Pt12 -0.01870 -0.00129 0.01543
Pt13 0.00371 0.00786 0.00636
Pt14 -0.01240 -0.00019 -0.01283
Pt15 0.00028 -0.00053 0.00292
Pt16 -0.00239 0.00168 -0.00524
Pt17 -0.00030 0.00027 0.00089
Pt18 -0.00089 -0.00706 0.00043
Pt19 0.00099 0.00452 -0.00493
Pt20 -0.00141 0.00188 -0.00031
Pt21 0.00225 -0.00570 0.00377
Pt22 0.00255 0.00242 0.00233
Pt23 -0.00067 -0.00096 -0.00185
Pt24 0.17649 -0.04091 -0.00120

Pt24 moved by 0.01459 -0.00349 0.00000
Tc1 -0.00230 -0.00202 -0.00063
Tc2 0.00156 -0.00334 -0.00179
Tc3 0.00075 0.00055 0.00040
Tc4 -0.00388 -0.00404 -0.00091
Tc5 -0.00205 -0.00005 -0.00252
Tc6 0.00124 0.00274 -0.00053
Tc7 0.00390 0.00126 0.00054
Tc8 0.00342 0.00110 0.00087
Gd1 0.05729 -0.01643 0.02096
Gd2 0.05646 -0.01285 0.01875
Pt1 -0.00020 -0.00138 0.00009
Pt2 0.00008 0.00136 0.00406
Pt3 -0.00180 -0.00483 -0.00862
Pt4 -0.00008 -0.00160 0.00019
Pt5 0.00153 0.00636 0.00063
Pt6 0.01366 0.00092 0.01804
Pt7 0.00508 -0.00075 0.00500
Pt8 0.00056 0.00042 0.00036
Pt9 -0.00004 0.00110 0.00080
Pt10 0.02195 -0.00172 -0.01987
Pt11 -0.00276 0.00561 -0.00238
Pt12 0.01927 -0.00036 -0.01206
Pt13 -0.00063 -0.00207 -0.00539
Pt14 0.00975 -0.00149 -0.01241
Pt15 -0.00052 -0.00094 0.00120
Pt16 0.00072 0.00071 0.00017
Pt17 -0.00044 0.00016 -0.00060
Pt18 -0.00124 -0.00728 0.00134
Pt19 -0.00039 0.00431 0.00270
Pt20 -0.00075 0.00202 -0.00050
Pt21 -0.00063 -0.00268 0.00001
Pt22 -0.00135 0.00244 -0.00345
Pt23 -0.00038 -0.00164 -0.00275
Pt24 -0.17779 0.03441 -0.00167

Pt24 moved by 0.00003 0.00000 -0.01500
Tc1 -0.00160 -0.00208 -0.00021
Tc2 0.00025 -0.00348 -0.00287
Tc3 0.00027 0.00118 -0.00076
Tc4 -0.00082 -0.00424 0.00210
Tc5 -0.00139 -0.00025 -0.00174
Tc6 0.00190 0.00278 -0.00044
Tc7 0.00310 0.00134 -0.00021
Tc8 0.00108 0.00141 0.00000
Gd1 -0.01833 -0.00212 0.00664
Gd2 -0.01726 0.00081 0.00867
Pt1 -0.00121 -0.00161 -0.00200
Pt2 -0.00261 0.00143 0.00051
Pt3 0.00652 -0.00034 -0.03182
Pt4 -0.00067 -0.00119 0.00072
Pt5 0.00191 0.00633 0.00020
Pt6 0.00087 0.00167 0.01606
Pt7 -0.00881 -0.00030 -0.01060
Pt8 0.00152 0.00050 -0.00069
Pt9 -0.00096 0.00115 0.00061
Pt10 0.02354 -0.00149 -0.01696
Pt11 0.00083 0.00377 -0.00547
Pt12 0.02123 -0.00085 -0.01013
Pt13 0.00730 0.00276 -0.02521
Pt14 -0.00343 -0.00076 -0.01146
Pt15 0.00015 -0.00081 0.00228
Pt16 -0.01075 0.00117 -0.01815
Pt17 -0.00021 0.00023 0.00058
Pt18 -0.00126 -0.00706 0.00058
Pt19 -0.00245 0.00443 -0.00249
Pt20 -0.00122 0.00193 -0.00074
Pt21 0.00242 -0.00424 -0.00229
Pt22 0.00253 0.00240 0.00206
Pt23 -0.00183 -0.00123 -0.00327
Pt24 -0.00059 -0.00323 0.10651

Pt24 moved by -0.00003 0.00000 0.01500
Tc1 -0.00177 -0.00210 -0.00086
Tc2 -0.00201 -0.00358 -0.00044
Tc3 0.00093 0.00123 0.00038
Tc4 -0.00254 -0.00420 -0.00048
Tc5 -0.00146 -0.00033 -0.00155
Tc6 0.00072 0.00277 -0.00389
Tc7 0.00483 0.00148 -0.00040
Tc8 -0.00048 0.00127 0.00378
Gd1 0.01863 -0.00215 -0.00597
Gd2 0.01720 0.00091 -0.00643
Pt1 0.00062 -0.00163 0.00027
Pt2 0.00239 0.00156 0.00331
Pt3 -0.00735 -0.00023 0.02494
Pt4 -0.00078 -0.00141 0.00208
Pt5 0.00136 0.00629 0.00020
Pt6 0.00438 0.00154 0.01648
Pt7 0.01153 -0.00022 0.01757
Pt8 0.00050 0.00037 0.00023
Pt9 0.00003 0.00122 0.00081
Pt10 -0.02611 -0.00131 0.01238
Pt11 -0.00350 0.00379 0.00369
Pt12 -0.02029 -0.00079 0.01272
Pt13 -0.00452 0.00290 0.02769
Pt14 0.00073 -0.00089 -0.01376
Pt15 -0.00037 -0.00067 0.00181
Pt16 0.00849 0.00123 0.01216
Pt17 -0.00054 0.00021 -0.00029
Pt18 -0.00088 -0.00726 0.00121
Pt19 0.00305 0.00439 0.00024
Pt20 -0.00090 0.00196 -0.00005
Pt21 -0.00084 -0.00415 0.00606
Pt22 -0.00135 0.00246 -0.00314
Pt23 0.00080 -0.00136 -0.00133
Pt24 -0.00048 -0.00329 -0.10943
```

### The stretched cell

Its vectors, as rows in Å, are:

```
  0.0000   -3.9022    0.0000
 -8.1684    1.9511   -0.0107
  0.0085    0.0000  -16.6285
```

It returned this stress in GPa, positive in tension:

```
 2.8231  -0.0069  -0.0057
-0.0069   2.8227  -0.0109
-0.0057  -0.0109   2.8111
```

So its pressure is -2.8188 GPa from the relaxed cell's -0.0001, at a volume +1.20% from it. The largest force left on an atom is 14.0 meV/Å. Its displaced cells returned these forces in eV/Å, with the shifts in Å:

```
at rest
Tc1 -0.00064 -0.00215 0.00197
Tc2 -0.00091 -0.00277 -0.00269
Tc3 -0.00061 0.00001 -0.00026
Tc4 -0.00200 -0.00389 -0.00035
Tc5 -0.00140 0.00068 0.00081
Tc6 0.00124 0.00238 -0.00321
Tc7 0.00142 0.00077 0.00026
Tc8 0.00056 0.00189 0.00305
Gd1 0.00014 -0.00189 -0.00063
Gd2 0.00076 0.00073 0.00041
Pt1 0.00081 -0.00207 -0.00020
Pt2 0.00033 0.00196 0.00199
Pt3 -0.00073 -0.00089 -0.00040
Pt4 0.00011 -0.00088 0.00224
Pt5 0.00136 0.00496 -0.00051
Pt6 0.00120 0.00039 0.01396
Pt7 0.00174 -0.00166 0.00253
Pt8 -0.00033 0.00049 0.00053
Pt9 -0.00062 0.00237 0.00073
Pt10 -0.00086 -0.00029 -0.00166
Pt11 -0.00059 0.00290 -0.00251
Pt12 -0.00024 -0.00037 -0.00065
Pt13 0.00029 0.00273 0.00155
Pt14 -0.00234 -0.00035 -0.01123
Pt15 0.00036 0.00054 0.00052
Pt16 -0.00135 0.00165 -0.00164
Pt17 -0.00049 0.00078 -0.00027
Pt18 -0.00020 -0.00799 -0.00019
Pt19 0.00087 0.00402 -0.00057
Pt20 -0.00138 0.00153 -0.00134
Pt21 0.00078 -0.00332 0.00199
Pt22 0.00137 0.00164 -0.00026
Pt23 0.00081 -0.00116 -0.00243
Pt24 0.00054 -0.00277 -0.00154

Tc1 moved by -0.01459 0.00348 -0.00002
Tc1 0.21049 -0.03633 -0.02343
Tc2 -0.01957 0.00932 0.01898
Tc3 0.01030 -0.00513 -0.00536
Tc4 -0.00226 -0.00405 0.00053
Tc5 -0.02981 0.00484 -0.00399
Tc6 0.00601 0.00309 0.00057
Tc7 -0.03394 0.00927 -0.00364
Tc8 0.00025 0.00261 0.00299
Gd1 -0.00019 -0.00197 -0.00022
Gd2 0.00123 0.00041 0.00045
Pt1 -0.00199 -0.00213 -0.00223
Pt2 0.00044 0.00187 0.00117
Pt3 -0.00351 -0.00116 -0.00056
Pt4 0.00011 -0.00046 0.00233
Pt5 -0.00178 0.00527 -0.00274
Pt6 0.00066 0.00048 0.01356
Pt7 0.00239 -0.00195 0.00268
Pt8 0.00117 0.00050 -0.00082
Pt9 -0.01921 0.00339 0.00987
Pt10 -0.00070 -0.00046 -0.00157
Pt11 -0.02167 0.00350 -0.02753
Pt12 -0.00013 -0.00062 -0.00157
Pt13 0.00052 0.00252 0.00214
Pt14 -0.00212 -0.00024 -0.01174
Pt15 -0.01091 0.00234 -0.02020
Pt16 0.00262 0.00407 0.00006
Pt17 -0.02137 0.00290 -0.00723
Pt18 -0.00434 -0.00408 0.01983
Pt19 -0.00293 0.00526 0.00174
Pt20 -0.00293 0.00156 -0.00113
Pt21 0.00049 -0.00331 0.00146
Pt22 -0.05566 0.00227 0.04084
Pt23 -0.00281 -0.00081 -0.00376
Pt24 0.00112 -0.00276 -0.00149

Tc1 moved by 0.01459 -0.00348 0.00002
Tc1 -0.20607 0.03020 0.02439
Tc2 0.01693 -0.01426 -0.02354
Tc3 -0.01176 0.00515 0.00457
Tc4 -0.00181 -0.00369 -0.00129
Tc5 0.02730 -0.00362 0.00599
Tc6 -0.00366 0.00167 -0.00723
Tc7 0.03381 -0.00619 0.00401
Tc8 0.00100 0.00115 0.00319
Gd1 0.00046 -0.00180 -0.00107
Gd2 0.00028 0.00105 0.00039
Pt1 0.00365 -0.00200 0.00173
Pt2 0.00021 0.00205 0.00285
Pt3 0.00204 -0.00065 -0.00024
Pt4 0.00001 -0.00129 0.00211
Pt5 0.00458 0.00468 0.00171
Pt6 0.00173 0.00030 0.01434
Pt7 0.00111 -0.00135 0.00239
Pt8 -0.00184 0.00045 0.00182
Pt9 0.01966 0.00131 -0.00929
Pt10 -0.00102 -0.00012 -0.00167
Pt11 0.02086 0.00223 0.02337
Pt12 -0.00035 -0.00014 0.00035
Pt13 0.00005 0.00294 0.00085
Pt14 -0.00256 -0.00043 -0.01078
Pt15 0.01110 -0.00117 0.02034
Pt16 -0.00525 -0.00077 -0.00340
Pt17 0.02058 -0.00131 0.00672
Pt18 0.00407 -0.01200 -0.01965
Pt19 0.00468 0.00281 -0.00270
Pt20 0.00022 0.00149 -0.00171
Pt21 0.00110 -0.00331 0.00265
Pt22 0.05449 0.00094 -0.03866
Pt23 0.00443 -0.00154 -0.00093
Pt24 -0.00003 -0.00278 -0.00160

Tc1 moved by 0.00001 0.00000 -0.01500
Tc1 -0.02464 -0.00193 0.24858
Tc2 0.01649 -0.00254 -0.05438
Tc3 -0.00499 -0.00007 0.00370
Tc4 -0.00095 -0.00368 0.00025
Tc5 -0.01132 0.00066 0.00442
Tc6 0.00261 0.00232 -0.01485
Tc7 0.00997 0.00051 -0.00078
Tc8 0.00220 0.00171 0.00324
Gd1 -0.00031 -0.00182 0.00020
Gd2 0.00066 0.00078 0.00235
Pt1 -0.00486 -0.00202 -0.00469
Pt2 -0.00144 0.00177 -0.00095
Pt3 -0.00095 -0.00093 -0.00517
Pt4 -0.00180 -0.00078 0.00219
Pt5 0.00195 0.00493 -0.00533
Pt6 0.00142 0.00030 0.01506
Pt7 0.00198 -0.00164 0.00419
Pt8 -0.00088 0.00044 0.00065
Pt9 0.01144 0.00241 -0.00811
Pt10 -0.00214 -0.00036 -0.00374
Pt11 -0.02279 0.00298 -0.03633
Pt12 -0.00026 -0.00017 -0.00121
Pt13 0.00088 0.00273 0.00061
Pt14 -0.00201 -0.00033 -0.01208
Pt15 -0.02767 0.00039 -0.05618
Pt16 0.00291 0.00158 -0.01674
Pt17 -0.00059 0.00088 -0.00045
Pt18 0.00566 -0.00776 -0.02674
Pt19 0.00317 0.00387 -0.00439
Pt20 0.00051 0.00146 -0.00414
Pt21 0.00050 -0.00328 0.00368
Pt22 0.04367 0.00160 -0.02879
Pt23 0.00101 -0.00117 -0.00278
Pt24 0.00058 -0.00283 -0.00126

Tc1 moved by -0.00001 0.00000 0.01500
Tc1 0.02518 -0.00237 -0.24456
Tc2 -0.01878 -0.00300 0.05150
Tc3 0.00328 0.00008 -0.00446
Tc4 -0.00306 -0.00409 -0.00108
Tc5 0.00898 0.00070 -0.00269
Tc6 -0.00013 0.00244 0.00811
Tc7 -0.00731 0.00104 0.00111
Tc8 -0.00097 0.00207 0.00291
Gd1 0.00059 -0.00196 -0.00160
Gd2 0.00082 0.00067 -0.00161
Pt1 0.00643 -0.00211 0.00438
Pt2 0.00206 0.00216 0.00497
Pt3 -0.00035 -0.00086 0.00458
Pt4 0.00197 -0.00100 0.00231
Pt5 0.00078 0.00498 0.00399
Pt6 0.00095 0.00049 0.01284
Pt7 0.00154 -0.00167 0.00088
Pt8 0.00024 0.00054 0.00038
Pt9 -0.01249 0.00234 0.00945
Pt10 0.00045 -0.00021 0.00066
Pt11 0.02332 0.00282 0.03391
Pt12 -0.00024 -0.00055 -0.00004
Pt13 -0.00040 0.00271 0.00250
Pt14 -0.00273 -0.00037 -0.01035
Pt15 0.02610 0.00069 0.05372
Pt16 -0.00565 0.00175 0.01365
Pt17 -0.00043 0.00067 -0.00016
Pt18 -0.00534 -0.00819 0.02495
Pt19 -0.00133 0.00413 0.00350
Pt20 -0.00327 0.00160 0.00145
Pt21 0.00112 -0.00333 0.00038
Pt22 -0.04250 0.00168 0.02832
Pt23 0.00058 -0.00114 -0.00210
Pt24 0.00055 -0.00271 -0.00179

Tc2 moved by -0.01459 0.00348 -0.00002
Tc1 -0.01852 0.00957 0.01837
Tc2 0.17480 -0.04270 0.01865
Tc3 -0.01136 0.00245 0.00470
Tc4 -0.00254 -0.00421 -0.00247
Tc5 -0.02809 0.00178 0.00323
Tc6 0.00093 0.00277 -0.00300
Tc7 -0.01916 0.00450 -0.03326
Tc8 0.00153 0.00147 0.00353
Gd1 -0.00178 -0.00198 -0.00328
Gd2 0.00337 0.00195 0.00308
Pt1 -0.00126 -0.00206 -0.00378
Pt2 0.00036 0.00204 0.00239
Pt3 0.00030 0.00016 0.00220
Pt4 0.00037 -0.00110 0.00222
Pt5 0.00277 0.00495 -0.00001
Pt6 0.00223 0.00029 0.01413
Pt7 0.00121 -0.00149 0.00275
Pt8 -0.00096 0.00069 0.00074
Pt9 -0.00553 0.00271 0.00504
Pt10 -0.00548 0.00019 -0.00452
Pt11 -0.02895 0.01062 -0.01726
Pt12 -0.00091 -0.00045 0.00015
Pt13 0.00028 0.00267 0.00068
Pt14 -0.00255 -0.00013 -0.01101
Pt15 -0.00539 0.00108 -0.00171
Pt16 -0.00403 0.00185 0.00650
Pt17 -0.01220 0.00185 -0.00270
Pt18 0.00085 -0.00597 0.00175
Pt19 -0.00415 0.00554 0.00049
Pt20 -0.00134 0.00156 -0.00164
Pt21 0.00093 -0.00353 0.00248
Pt22 -0.02352 0.00794 -0.00848
Pt23 -0.01038 -0.00192 0.00041
Pt24 -0.00182 -0.00308 -0.00042

Tc2 moved by 0.01459 -0.00348 0.00002
Tc1 0.01792 -0.01425 -0.01566
Tc2 -0.17762 0.03736 -0.02125
Tc3 0.01142 -0.00241 -0.00642
Tc4 -0.00151 -0.00353 0.00179
Tc5 0.02568 -0.00037 -0.00180
Tc6 0.00152 0.00197 -0.00346
Tc7 0.02120 -0.00286 0.03275
Tc8 -0.00033 0.00233 0.00256
Gd1 0.00210 -0.00179 0.00207
Gd2 -0.00187 -0.00050 -0.00211
Pt1 0.00299 -0.00208 0.00347
Pt2 0.00029 0.00187 0.00155
Pt3 -0.00183 -0.00188 -0.00321
Pt4 -0.00008 -0.00065 0.00233
Pt5 0.00000 0.00497 -0.00105
Pt6 0.00015 0.00051 0.01379
Pt7 0.00226 -0.00183 0.00230
Pt8 0.00030 0.00028 0.00024
Pt9 0.00433 0.00202 -0.00354
Pt10 0.00381 -0.00084 0.00125
Pt11 0.03029 -0.00612 0.01334
Pt12 0.00038 -0.00030 -0.00142
Pt13 0.00025 0.00278 0.00244
Pt14 -0.00220 -0.00056 -0.01129
Pt15 0.00605 -0.00003 0.00278
Pt16 0.00132 0.00157 -0.01030
Pt17 0.01097 -0.00024 0.00201
Pt18 -0.00136 -0.00996 -0.00201
Pt19 0.00526 0.00261 -0.00129
Pt20 -0.00143 0.00150 -0.00109
Pt21 0.00068 -0.00310 0.00158
Pt22 0.02429 -0.00359 0.00742
Pt23 0.01191 -0.00041 -0.00517
Pt24 0.00287 -0.00247 -0.00260

Tc2 moved by 0.00001 0.00000 -0.01500
Tc1 0.02193 -0.00220 -0.05246
Tc2 0.01980 -0.00307 0.21211
Tc3 0.00759 0.00019 -0.00899
Tc4 -0.00133 -0.00398 0.00019
Tc5 0.00289 0.00050 -0.00128
Tc6 0.00074 0.00237 -0.00219
Tc7 -0.04709 0.00090 -0.06510
Tc8 0.00014 0.00202 0.00329
Gd1 -0.00230 -0.00190 -0.00485
Gd2 0.00437 0.00071 -0.00826
Pt1 -0.00254 -0.00237 -0.00408
Pt2 0.00074 0.00187 0.00228
Pt3 -0.00391 -0.00075 -0.01009
Pt4 0.00056 -0.00099 0.00112
Pt5 0.00110 0.00495 0.00157
Pt6 0.00119 0.00053 0.01376
Pt7 0.00160 -0.00166 0.00211
Pt8 -0.00003 0.00051 0.00108
Pt9 0.00048 0.00230 -0.00254
Pt10 -0.00079 -0.00051 -0.00408
Pt11 -0.01739 0.00276 -0.00741
Pt12 -0.00011 -0.00047 0.00038
Pt13 -0.00030 0.00284 0.00307
Pt14 -0.00203 -0.00023 -0.01362
Pt15 -0.00316 0.00081 -0.01230
Pt16 0.00360 0.00163 -0.01984
Pt17 0.00080 0.00073 -0.00704
Pt18 0.00618 -0.00800 -0.02084
Pt19 0.00431 0.00413 -0.00622
Pt20 -0.00106 0.00172 -0.00045
Pt21 0.00092 -0.00314 0.00201
Pt22 0.00355 0.00186 0.01055
Pt23 -0.00125 -0.00122 0.00060
Pt24 0.00078 -0.00284 -0.00246

Tc2 moved by -0.00001 0.00000 0.01500
Tc1 -0.02191 -0.00210 0.05335
Tc2 -0.02036 -0.00246 -0.21145
Tc3 -0.00782 -0.00015 0.00791
Tc4 -0.00259 -0.00378 -0.00079
Tc5 -0.00557 0.00086 0.00290
Tc6 0.00167 0.00238 -0.00425
Tc7 0.04684 0.00062 0.06173
Tc8 0.00094 0.00176 0.00279
Gd1 0.00264 -0.00187 0.00362
Gd2 -0.00295 0.00074 0.00923
Pt1 0.00411 -0.00176 0.00378
Pt2 -0.00013 0.00207 0.00167
Pt3 0.00281 -0.00105 0.00991
Pt4 -0.00033 -0.00078 0.00339
Pt5 0.00166 0.00496 -0.00263
Pt6 0.00122 0.00025 0.01418
Pt7 0.00192 -0.00165 0.00296
Pt8 -0.00059 0.00047 -0.00010
Pt9 -0.00187 0.00244 0.00401
Pt10 -0.00092 -0.00006 0.00085
Pt11 0.01612 0.00304 0.00234
Pt12 -0.00041 -0.00026 -0.00171
Pt13 0.00087 0.00261 -0.00004
Pt14 -0.00286 -0.00048 -0.00873
Pt15 0.00372 0.00027 0.01295
Pt16 -0.00632 0.00167 0.01768
Pt17 -0.00165 0.00084 0.00652
Pt18 -0.00644 -0.00796 0.01997
Pt19 -0.00271 0.00388 0.00523
Pt20 -0.00162 0.00134 -0.00220
Pt21 0.00072 -0.00347 0.00205
Pt22 -0.00134 0.00142 -0.01125
Pt23 0.00287 -0.00110 -0.00544
Pt24 0.00029 -0.00269 -0.00046

Tc3 moved by -0.01459 0.00348 -0.00002
Tc1 0.01051 -0.00720 -0.00186
Tc2 -0.01318 -0.00028 0.00522
Tc3 0.14655 -0.03499 -0.00577
Tc4 -0.00086 -0.00301 0.00178
Tc5 -0.02876 0.00847 0.00270
Tc6 -0.00197 0.00210 -0.00414
Tc7 -0.02204 0.00445 -0.00311
Tc8 0.00125 0.00192 0.00228
Gd1 -0.00002 -0.00177 -0.00102
Gd2 0.00018 0.00072 0.00068
Pt1 -0.00128 -0.00197 0.00054
Pt2 0.00029 0.00220 0.00186
Pt3 -0.00048 -0.00100 0.00256
Pt4 -0.00145 -0.00114 0.00216
Pt5 0.00159 0.00550 0.00019
Pt6 0.00108 0.00019 0.01265
Pt7 0.00149 -0.00141 0.00279
Pt8 0.00044 0.00021 -0.00118
Pt9 0.00246 0.01161 0.00802
Pt10 -0.00208 -0.00019 -0.00041
Pt11 -0.00170 0.01128 0.01013
Pt12 0.00014 -0.00016 -0.00019
Pt13 -0.00020 0.00287 0.00150
Pt14 -0.00228 -0.00087 -0.01269
Pt15 -0.00009 0.00067 -0.00185
Pt16 -0.00442 0.00204 0.00025
Pt17 -0.03506 0.00186 0.02608
Pt18 -0.01055 -0.00549 -0.00593
Pt19 -0.00858 0.00426 0.00034
Pt20 0.00139 0.00108 -0.00087
Pt21 0.00130 -0.00314 0.00104
Pt22 -0.01437 0.00456 -0.00789
Pt23 -0.01954 -0.00089 -0.03401
Pt24 0.00025 -0.00246 -0.00183

Tc3 moved by 0.01459 -0.00348 0.00002
Tc1 -0.01153 0.00306 0.00611
Tc2 0.00966 -0.00499 -0.00968
Tc3 -0.15258 0.03575 0.00555
Tc4 -0.00318 -0.00470 -0.00253
Tc5 0.02967 -0.00867 -0.00072
Tc6 0.00436 0.00266 -0.00244
Tc7 0.02428 -0.00286 0.00320
Tc8 -0.00014 0.00185 0.00386
Gd1 0.00030 -0.00199 -0.00028
Gd2 0.00134 0.00074 0.00009
Pt1 0.00298 -0.00222 -0.00081
Pt2 0.00033 0.00170 0.00207
Pt3 -0.00094 -0.00082 -0.00323
Pt4 0.00166 -0.00063 0.00239
Pt5 0.00122 0.00442 -0.00114
Pt6 0.00130 0.00060 0.01530
Pt7 0.00205 -0.00190 0.00229
Pt8 -0.00107 0.00076 0.00226
Pt9 -0.00356 -0.00715 -0.00652
Pt10 0.00033 -0.00040 -0.00297
Pt11 0.00076 -0.00510 -0.01548
Pt12 -0.00062 -0.00059 -0.00117
Pt13 0.00069 0.00259 0.00162
Pt14 -0.00248 0.00019 -0.00971
Pt15 0.00075 0.00043 0.00269
Pt16 0.00157 0.00125 -0.00339
Pt17 0.03683 -0.00013 -0.02824
Pt18 0.00998 -0.01043 0.00500
Pt19 0.01047 0.00369 -0.00120
Pt20 -0.00424 0.00194 -0.00198
Pt21 0.00037 -0.00349 0.00298
Pt22 0.01713 -0.00121 0.00709
Pt23 0.02151 -0.00131 0.03019
Pt24 0.00080 -0.00305 -0.00121

Tc3 moved by 0.00001 0.00000 -0.01500
Tc1 -0.00520 -0.00197 0.00613
Tc2 0.00471 -0.00265 -0.01105
Tc3 -0.00830 -0.00021 0.23565
Tc4 -0.00327 -0.00414 -0.00323
Tc5 -0.00405 0.00068 -0.01337
Tc6 -0.00036 0.00229 -0.01215
Tc7 -0.00355 0.00060 0.00399
Tc8 0.00136 0.00198 0.00460
Gd1 0.00061 -0.00182 0.00048
Gd2 -0.00061 0.00075 0.00086
Pt1 0.00203 -0.00192 -0.00292
Pt2 0.00044 0.00204 0.00342
Pt3 0.00426 -0.00100 -0.00669
Pt4 -0.00109 -0.00082 0.00188
Pt5 0.00276 0.00501 -0.00046
Pt6 0.00081 0.00043 0.01249
Pt7 0.00084 -0.00182 0.00163
Pt8 -0.00018 0.00052 0.00122
Pt9 0.00774 0.00245 -0.04716
Pt10 0.00038 -0.00041 -0.00622
Pt11 0.00872 0.00281 -0.04525
Pt12 0.00025 -0.00041 0.00074
Pt13 0.00004 0.00278 0.00104
Pt14 -0.00274 -0.00026 -0.01097
Pt15 -0.00284 0.00053 -0.00098
Pt16 0.00188 0.00163 -0.00415
Pt17 0.03390 0.00096 -0.01943
Pt18 -0.00852 -0.00798 -0.01434
Pt19 -0.00098 0.00405 -0.00560
Pt20 0.00489 0.00148 -0.00874
Pt21 0.00048 -0.00326 0.00219
Pt22 -0.00156 0.00151 -0.00485
Pt23 -0.03276 -0.00110 -0.05676
Pt24 -0.00009 -0.00274 -0.00200

Tc3 moved by -0.00001 0.00000 0.01500
Tc1 0.00495 -0.00233 -0.00202
Tc2 -0.00682 -0.00290 0.00586
Tc3 0.00413 0.00024 -0.23812
Tc4 -0.00081 -0.00358 0.00243
Tc5 0.00175 0.00068 0.01525
Tc6 0.00266 0.00246 0.00497
Tc7 0.00573 0.00096 -0.00339
Tc8 -0.00020 0.00179 0.00166
Gd1 -0.00034 -0.00195 -0.00182
Gd2 0.00219 0.00071 -0.00013
Pt1 -0.00028 -0.00222 0.00248
Pt2 0.00014 0.00188 0.00058
Pt3 -0.00588 -0.00080 0.00621
Pt4 0.00135 -0.00095 0.00264
Pt5 -0.00012 0.00491 -0.00059
Pt6 0.00161 0.00034 0.01545
Pt7 0.00270 -0.00150 0.00345
Pt8 -0.00046 0.00047 -0.00018
Pt9 -0.00861 0.00230 0.04689
Pt10 -0.00208 -0.00016 0.00307
Pt11 -0.01029 0.00297 0.04232
Pt12 -0.00070 -0.00032 -0.00199
Pt13 0.00041 0.00268 0.00208
Pt14 -0.00194 -0.00046 -0.01142
Pt15 0.00339 0.00057 0.00196
Pt16 -0.00477 0.00171 0.00107
Pt17 -0.03387 0.00059 0.01874
Pt18 0.00720 -0.00801 0.01233
Pt19 0.00289 0.00396 0.00453
Pt20 -0.00753 0.00158 0.00592
Pt21 0.00121 -0.00336 0.00186
Pt22 0.00452 0.00177 0.00407
Pt23 0.03675 -0.00121 0.05493
Pt24 0.00115 -0.00279 -0.00108

Tc4 moved by -0.01459 0.00348 -0.00002
Tc1 -0.00080 -0.00207 0.00305
Tc2 -0.00143 -0.00313 -0.00208
Tc3 0.00057 0.00070 -0.00146
Tc4 0.20528 -0.03902 -0.02713
Tc5 -0.00102 0.00075 0.00203
Tc6 -0.06797 0.00681 0.04720
Tc7 0.00093 0.00111 -0.00395
Tc8 -0.04014 0.01236 -0.01458
Gd1 0.00032 -0.00172 -0.00285
Gd2 0.00064 0.00080 0.00155
Pt1 -0.00326 -0.00084 -0.00577
Pt2 -0.00506 0.00814 0.01788
Pt3 -0.00114 -0.00104 0.00014
Pt4 -0.01728 0.00068 0.01334
Pt5 -0.01346 0.00490 0.00135
Pt6 0.00447 -0.00006 0.01499
Pt7 -0.01811 -0.00097 -0.01497
Pt8 -0.01359 -0.00071 -0.00500
Pt9 -0.00034 0.00140 0.00479
Pt10 -0.00004 -0.00021 -0.00299
Pt11 -0.00042 0.00286 -0.00276
Pt12 -0.00277 -0.00016 0.00060
Pt13 -0.00309 0.00330 -0.00529
Pt14 -0.00250 -0.00023 -0.01106
Pt15 -0.00873 0.00024 0.00263
Pt16 -0.00126 0.00177 -0.00108
Pt17 -0.00206 0.00156 0.00182
Pt18 -0.00085 -0.00781 -0.00097
Pt19 0.00137 0.00404 -0.00013
Pt20 0.00165 0.00993 -0.00102
Pt21 -0.01336 -0.00118 -0.00217
Pt22 0.00072 0.00178 -0.00238
Pt23 0.00029 -0.00103 -0.00322
Pt24 0.00245 -0.00295 -0.00054

Tc4 moved by 0.01459 -0.00348 0.00002
Tc1 -0.00047 -0.00223 0.00110
Tc2 -0.00039 -0.00241 -0.00335
Tc3 -0.00170 -0.00070 0.00081
Tc4 -0.20287 0.02920 0.02590
Tc5 -0.00177 0.00061 -0.00031
Tc6 0.06647 -0.00200 -0.05095
Tc7 0.00191 0.00040 0.00447
Tc8 0.03788 -0.00670 0.01970
Gd1 -0.00001 -0.00207 0.00159
Gd2 0.00091 0.00066 -0.00068
Pt1 0.00504 -0.00336 0.00586
Pt2 0.00518 -0.00424 -0.01394
Pt3 -0.00034 -0.00074 -0.00092
Pt4 0.01850 -0.00249 -0.00964
Pt5 0.01587 0.00512 -0.00235
Pt6 -0.00210 0.00088 0.01285
Pt7 0.02126 -0.00245 0.01886
Pt8 0.01377 0.00147 0.00624
Pt9 -0.00100 0.00340 -0.00336
Pt10 -0.00167 -0.00037 -0.00036
Pt11 -0.00078 0.00294 -0.00227
Pt12 0.00237 -0.00062 -0.00209
Pt13 0.00363 0.00219 0.00834
Pt14 -0.00222 -0.00048 -0.01132
Pt15 0.00960 0.00081 -0.00165
Pt16 -0.00144 0.00152 -0.00228
Pt17 0.00116 -0.00002 -0.00229
Pt18 0.00044 -0.00813 0.00061
Pt19 0.00034 0.00397 -0.00103
Pt20 -0.00433 -0.00628 -0.00143
Pt21 0.01483 -0.00552 0.00611
Pt22 0.00204 0.00151 0.00191
Pt23 0.00134 -0.00128 -0.00163
Pt24 -0.00144 -0.00259 -0.00252

Tc4 moved by 0.00001 0.00000 -0.01500
Tc1 0.00024 -0.00226 0.00270
Tc2 -0.00305 -0.00258 -0.00220
Tc3 0.00162 -0.00009 -0.00311
Tc4 -0.02740 -0.00393 0.20111
Tc5 0.00000 0.00075 0.00363
Tc6 0.04499 0.00238 -0.02112
Tc7 -0.00095 0.00086 -0.00492
Tc8 -0.01095 0.00184 -0.00742
Gd1 -0.00048 -0.00187 -0.00879
Gd2 0.00065 0.00072 0.00039
Pt1 0.00397 -0.00204 0.00300
Pt2 0.01566 0.00196 -0.03043
Pt3 -0.00036 -0.00110 -0.00004
Pt4 0.00551 -0.00091 0.00189
Pt5 0.00013 0.00509 -0.00274
Pt6 0.00241 0.00040 0.00470
Pt7 -0.03339 -0.00158 -0.04927
Pt8 -0.00195 0.00037 -0.00096
Pt9 0.00111 0.00244 -0.00678
Pt10 -0.00135 -0.00019 -0.00104
Pt11 -0.00122 0.00276 -0.00234
Pt12 0.00324 -0.00035 -0.00145
Pt13 -0.00384 0.00273 -0.00265
Pt14 -0.00312 -0.00043 -0.01203
Pt15 -0.00051 0.00042 -0.00140
Pt16 -0.00145 0.00189 -0.00147
Pt17 -0.00275 0.00087 -0.00848
Pt18 0.00493 -0.00800 -0.00503
Pt19 0.00168 0.00382 -0.00104
Pt20 0.00320 0.00165 -0.04133
Pt21 -0.00157 -0.00337 0.00131
Pt22 0.00218 0.00154 0.00046
Pt23 0.00049 -0.00096 -0.00287
Pt24 0.00237 -0.00284 -0.00029

Tc4 moved by -0.00001 0.00000 0.01500
Tc1 -0.00158 -0.00204 0.00138
Tc2 0.00123 -0.00296 -0.00318
Tc3 -0.00278 0.00010 0.00255
Tc4 0.02782 -0.00383 -0.19957
Tc5 -0.00273 0.00061 -0.00199
Tc6 -0.04374 0.00238 0.01514
Tc7 0.00384 0.00066 0.00564
Tc8 0.01093 0.00194 0.01287
Gd1 0.00073 -0.00190 0.00731
Gd2 0.00087 0.00073 0.00046
Pt1 -0.00189 -0.00209 -0.00261
Pt2 -0.01458 0.00196 0.03208
Pt3 -0.00111 -0.00069 -0.00075
Pt4 -0.00519 -0.00084 0.00278
Pt5 0.00269 0.00483 0.00166
Pt6 -0.00006 0.00039 0.02309
Pt7 0.03465 -0.00173 0.05126
Pt8 0.00067 0.00062 0.00208
Pt9 -0.00242 0.00230 0.00834
Pt10 -0.00039 -0.00040 -0.00228
Pt11 -0.00001 0.00304 -0.00266
Pt12 -0.00361 -0.00040 0.00001
Pt13 0.00438 0.00272 0.00564
Pt14 -0.00159 -0.00027 -0.01036
Pt15 0.00138 0.00066 0.00237
Pt16 -0.00126 0.00143 -0.00185
Pt17 0.00183 0.00069 0.00815
Pt18 -0.00537 -0.00797 0.00476
Pt19 0.00009 0.00420 -0.00013
Pt20 -0.00654 0.00141 0.04085
Pt21 0.00331 -0.00325 0.00274
Pt22 0.00063 0.00173 -0.00093
Pt23 0.00114 -0.00135 -0.00203
Pt24 -0.00134 -0.00270 -0.00284

Tc5 moved by -0.01459 0.00348 -0.00002
Tc1 -0.02900 0.00152 -0.00781
Tc2 -0.02779 -0.00155 0.00148
Tc3 -0.03160 0.00945 -0.00344
Tc4 -0.00159 -0.00374 0.00094
Tc5 0.15956 -0.03583 0.00988
Tc6 0.00175 0.00244 -0.00575
Tc7 0.02565 0.00078 -0.01145
Tc8 -0.00011 0.00192 0.00275
Gd1 0.00109 -0.00189 -0.00062
Gd2 -0.00165 0.00064 -0.00357
Pt1 0.00085 -0.00240 0.00126
Pt2 -0.00091 0.00183 0.00142
Pt3 -0.00301 -0.00034 0.00137
Pt4 0.00175 -0.00059 0.00294
Pt5 0.00236 0.00469 -0.00085
Pt6 0.00134 0.00043 0.01530
Pt7 0.00297 -0.00175 0.00246
Pt8 -0.00063 0.00082 0.00132
Pt9 -0.02078 0.00325 -0.03046
Pt10 0.00104 -0.00029 -0.00108
Pt11 -0.03683 0.00478 0.01872
Pt12 -0.00123 -0.00043 -0.00191
Pt13 0.00087 0.00260 0.00175
Pt14 -0.00447 0.00048 -0.01046
Pt15 -0.00269 0.00111 0.00422
Pt16 -0.00411 0.00185 -0.00549
Pt17 -0.00487 0.01040 0.01848
Pt18 -0.01663 -0.00705 -0.00116
Pt19 -0.00275 0.00446 -0.00144
Pt20 -0.00556 0.00179 -0.00193
Pt21 -0.00084 -0.00339 0.00011
Pt22 -0.00407 -0.00125 0.00012
Pt23 0.00056 0.00819 0.00442
Pt24 0.00133 -0.00295 -0.00154

Tc5 moved by 0.01459 -0.00348 0.00002
Tc1 0.02832 -0.00595 0.01195
Tc2 0.02591 -0.00401 -0.00679
Tc3 0.02679 -0.00782 0.00228
Tc4 -0.00236 -0.00398 -0.00170
Tc5 -0.15617 0.03629 -0.00883
Tc6 0.00062 0.00230 -0.00078
Tc7 -0.02284 0.00063 0.01212
Tc8 0.00112 0.00186 0.00342
Gd1 -0.00076 -0.00189 -0.00075
Gd2 0.00317 0.00081 0.00441
Pt1 0.00081 -0.00173 -0.00166
Pt2 0.00154 0.00209 0.00257
Pt3 0.00154 -0.00141 -0.00225
Pt4 -0.00153 -0.00118 0.00149
Pt5 0.00041 0.00520 -0.00025
Pt6 0.00101 0.00037 0.01266
Pt7 0.00051 -0.00157 0.00263
Pt8 0.00002 0.00013 -0.00025
Pt9 0.01911 0.00140 0.03049
Pt10 -0.00282 -0.00032 -0.00205
Pt11 0.03267 0.00087 -0.02187
Pt12 0.00080 -0.00031 0.00059
Pt13 -0.00031 0.00287 0.00131
Pt14 -0.00024 -0.00117 -0.01184
Pt15 0.00349 -0.00001 -0.00317
Pt16 0.00129 0.00142 0.00248
Pt17 0.00359 -0.00910 -0.01889
Pt18 0.01629 -0.00886 0.00043
Pt19 0.00457 0.00353 0.00044
Pt20 0.00279 0.00126 -0.00077
Pt21 0.00256 -0.00322 0.00397
Pt22 0.00721 0.00413 -0.00039
Pt23 0.00113 -0.01007 -0.00950
Pt24 -0.00022 -0.00257 -0.00151

Tc5 moved by 0.00001 0.00000 -0.01500
Tc1 -0.00566 -0.00205 0.00567
Tc2 0.00188 -0.00272 -0.00484
Tc3 0.00052 -0.00038 -0.01474
Tc4 -0.00090 -0.00396 0.00241
Tc5 0.00994 0.00082 0.21340
Tc6 -0.00221 0.00247 -0.00683
Tc7 -0.00863 0.00046 0.00914
Tc8 0.00003 0.00199 0.00584
Gd1 -0.00040 -0.00191 -0.00039
Gd2 -0.00118 0.00073 -0.00460
Pt1 0.00622 -0.00218 -0.00743
Pt2 0.00025 0.00200 0.00185
Pt3 0.00221 -0.00097 -0.00417
Pt4 -0.00008 -0.00077 0.00173
Pt5 0.00099 0.00472 0.00005
Pt6 0.00168 0.00043 0.01446
Pt7 0.00168 -0.00171 0.00231
Pt8 0.00073 0.00059 -0.00230
Pt9 -0.03890 0.00234 -0.04959
Pt10 0.00180 -0.00033 -0.00965
Pt11 0.02482 0.00300 -0.01271
Pt12 -0.00014 -0.00051 0.00017
Pt13 0.00007 0.00267 0.00184
Pt14 -0.00427 -0.00029 -0.01518
Pt15 0.00481 0.00054 -0.00325
Pt16 0.00051 0.00174 -0.00586
Pt17 0.00691 0.00084 -0.04211
Pt18 -0.00239 -0.00790 -0.01288
Pt19 -0.00867 0.00403 -0.00548
Pt20 0.00042 0.00151 -0.00770
Pt21 -0.00084 -0.00326 0.00109
Pt22 -0.00044 0.00181 -0.00002
Pt23 0.00781 -0.00107 -0.04880
Pt24 0.00143 -0.00273 -0.00143

Tc5 moved by -0.00001 0.00000 0.01500
Tc1 0.00455 -0.00222 -0.00145
Tc2 -0.00334 -0.00282 -0.00065
Tc3 -0.00288 0.00039 0.01387
Tc4 -0.00327 -0.00380 -0.00321
Tc5 -0.00872 0.00056 -0.20860
Tc6 0.00465 0.00228 0.00013
Tc7 0.01152 0.00106 -0.00865
Tc8 0.00108 0.00178 0.00029
Gd1 0.00067 -0.00186 -0.00091
Gd2 0.00272 0.00072 0.00552
Pt1 -0.00455 -0.00197 0.00701
Pt2 0.00045 0.00191 0.00215
Pt3 -0.00370 -0.00083 0.00355
Pt4 0.00037 -0.00098 0.00277
Pt5 0.00177 0.00519 -0.00108
Pt6 0.00066 0.00036 0.01344
Pt7 0.00180 -0.00160 0.00279
Pt8 -0.00136 0.00040 0.00341
Pt9 0.03501 0.00239 0.04795
Pt10 -0.00363 -0.00025 0.00644
Pt11 -0.02706 0.00279 0.00766
Pt12 -0.00035 -0.00023 -0.00145
Pt13 0.00048 0.00278 0.00124
Pt14 -0.00039 -0.00041 -0.00697
Pt15 -0.00397 0.00054 0.00420
Pt16 -0.00318 0.00157 0.00264
Pt17 -0.00731 0.00071 0.03940
Pt18 0.00188 -0.00807 0.01232
Pt19 0.01126 0.00400 0.00522
Pt20 -0.00327 0.00157 0.00485
Pt21 0.00251 -0.00336 0.00296
Pt22 0.00246 0.00148 -0.00069
Pt23 -0.00650 -0.00126 0.04546
Pt24 -0.00036 -0.00281 -0.00160

Tc6 moved by -0.01459 0.00348 -0.00002
Tc1 0.00418 -0.00171 0.00336
Tc2 -0.00117 -0.00226 -0.00315
Tc3 -0.00382 -0.00030 -0.00165
Tc4 -0.06741 0.00046 0.04135
Tc5 -0.00086 0.00063 -0.00249
Tc6 0.23153 -0.03985 -0.01459
Tc7 0.00171 0.00067 0.00319
Tc8 -0.01242 0.01485 0.00493
Gd1 0.00042 -0.00208 -0.00129
Gd2 0.00101 0.00071 0.00034
Pt1 -0.00863 -0.00242 -0.00004
Pt2 -0.00408 0.00244 0.00638
Pt3 -0.00097 -0.00092 -0.00067
Pt4 -0.01045 -0.00031 0.00156
Pt5 -0.04236 0.01311 -0.01209
Pt6 0.00074 0.00028 0.01315
Pt7 0.00040 0.00088 0.00877
Pt8 -0.01126 0.00053 0.00143
Pt9 -0.00115 0.00315 0.00586
Pt10 -0.00134 -0.00013 -0.00140
Pt11 -0.00081 0.00294 -0.00251
Pt12 0.00048 -0.00068 -0.00055
Pt13 -0.00028 0.00302 -0.00163
Pt14 -0.00233 -0.00035 -0.01158
Pt15 -0.00547 0.00214 0.00493
Pt16 -0.00124 0.00146 -0.00166
Pt17 -0.00528 0.00165 -0.00280
Pt18 -0.00352 -0.00774 0.00456
Pt19 0.00022 0.00389 -0.00209
Pt20 -0.03939 0.01021 -0.00992
Pt21 -0.01959 -0.00210 -0.02735
Pt22 0.00144 0.00195 0.00072
Pt23 0.00111 -0.00134 -0.00203
Pt24 0.00060 -0.00282 -0.00103

Tc6 moved by 0.01459 -0.00348 0.00002
Tc1 -0.00537 -0.00261 0.00070
Tc2 -0.00063 -0.00326 -0.00225
Tc3 0.00252 0.00030 0.00127
Tc4 0.06706 -0.00825 -0.04484
Tc5 -0.00194 0.00077 0.00424
Tc6 -0.23318 0.04541 0.01186
Tc7 0.00100 0.00084 -0.00242
Tc8 0.01378 -0.01171 0.00033
Gd1 -0.00016 -0.00169 0.00002
Gd2 0.00054 0.00074 0.00049
Pt1 0.01027 -0.00168 -0.00014
Pt2 0.00471 0.00150 -0.00262
Pt3 -0.00048 -0.00087 -0.00012
Pt4 0.01048 -0.00142 0.00288
Pt5 0.04299 -0.00202 0.01039
Pt6 0.00166 0.00050 0.01476
Pt7 0.00306 -0.00421 -0.00367
Pt8 0.01068 0.00039 -0.00040
Pt9 0.00049 0.00146 -0.00420
Pt10 -0.00037 -0.00045 -0.00191
Pt11 -0.00039 0.00286 -0.00254
Pt12 -0.00093 -0.00004 -0.00073
Pt13 0.00080 0.00242 0.00468
Pt14 -0.00234 -0.00036 -0.01087
Pt15 0.00569 -0.00105 -0.00363
Pt16 -0.00150 0.00185 -0.00160
Pt17 0.00420 -0.00007 0.00231
Pt18 0.00323 -0.00817 -0.00537
Pt19 0.00152 0.00414 0.00091
Pt20 0.03922 -0.00847 0.00813
Pt21 0.02113 -0.00445 0.03048
Pt22 0.00133 0.00133 -0.00126
Pt23 0.00048 -0.00098 -0.00284
Pt24 0.00046 -0.00273 -0.00206

Tc6 moved by 0.00001 0.00000 -0.01500
Tc1 0.00332 -0.00209 -0.00937
Tc2 -0.00068 -0.00282 -0.00168
Tc3 -0.00139 0.00005 -0.00856
Tc4 0.04931 -0.00374 -0.01874
Tc5 -0.00395 0.00076 -0.00264
Tc6 -0.01279 0.00218 0.20706
Tc7 0.00431 0.00072 -0.00204
Tc8 -0.00189 0.00204 -0.06288
Gd1 -0.00089 -0.00189 0.00088
Gd2 0.00145 0.00070 0.00100
Pt1 -0.00210 -0.00206 0.00066
Pt2 0.00571 0.00191 -0.00277
Pt3 -0.00079 -0.00094 -0.00038
Pt4 0.00290 -0.00096 -0.00308
Pt5 -0.00424 0.00473 -0.00207
Pt6 0.00134 0.00036 0.01449
Pt7 0.00489 -0.00194 -0.01213
Pt8 -0.00453 0.00051 0.00062
Pt9 0.00163 0.00239 -0.00560
Pt10 0.00073 -0.00030 -0.00233
Pt11 -0.00041 0.00289 -0.00067
Pt12 -0.00332 -0.00045 -0.00163
Pt13 0.00039 0.00291 -0.00628
Pt14 -0.00215 -0.00031 -0.01176
Pt15 0.00348 0.00058 -0.00630
Pt16 -0.00151 0.00172 -0.00047
Pt17 -0.00010 0.00063 -0.00092
Pt18 -0.00134 -0.00793 -0.00965
Pt19 -0.00076 0.00410 -0.00274
Pt20 -0.02224 0.00158 -0.00934
Pt21 -0.01507 -0.00312 -0.03696
Pt22 0.00115 0.00162 -0.00124
Pt23 0.00059 -0.00103 -0.00232
Pt24 -0.00106 -0.00280 -0.00016

Tc6 moved by -0.00001 0.00000 0.01500
Tc1 -0.00473 -0.00219 0.01359
Tc2 -0.00113 -0.00273 -0.00373
Tc3 0.00031 -0.00005 0.00857
Tc4 -0.05175 -0.00402 0.01750
Tc5 0.00112 0.00061 0.00432
Tc6 0.01525 0.00259 -0.20867
Tc7 -0.00162 0.00081 0.00287
Tc8 0.00369 0.00175 0.06552
Gd1 0.00114 -0.00189 -0.00215
Gd2 0.00012 0.00075 -0.00011
Pt1 0.00376 -0.00207 -0.00100
Pt2 -0.00508 0.00202 0.00652
Pt3 -0.00065 -0.00084 -0.00039
Pt4 -0.00279 -0.00079 0.00758
Pt5 0.00712 0.00518 0.00077
Pt6 0.00113 0.00043 0.01342
Pt7 -0.00129 -0.00137 0.01694
Pt8 0.00377 0.00047 0.00064
Pt9 -0.00207 0.00233 0.00830
Pt10 -0.00245 -0.00028 -0.00103
Pt11 -0.00075 0.00291 -0.00445
Pt12 0.00269 -0.00029 0.00004
Pt13 0.00011 0.00253 0.00929
Pt14 -0.00259 -0.00039 -0.01072
Pt15 -0.00328 0.00051 0.00722
Pt16 -0.00124 0.00160 -0.00284
Pt17 -0.00074 0.00092 0.00042
Pt18 0.00086 -0.00805 0.00991
Pt19 0.00259 0.00392 0.00162
Pt20 0.01929 0.00149 0.00680
Pt21 0.01455 -0.00350 0.03809
Pt22 0.00163 0.00167 0.00064
Pt23 0.00103 -0.00129 -0.00254
Pt24 0.00204 -0.00274 -0.00296

Tc7 moved by -0.01459 0.00348 -0.00002
Tc1 -0.03271 0.00503 0.01062
Tc2 -0.02067 0.00095 -0.04755
Tc3 -0.02405 0.00363 -0.00467
Tc4 -0.00251 -0.00363 -0.00267
Tc5 0.02267 0.00036 -0.00894
Tc6 0.00163 0.00234 -0.00038
Tc7 0.13961 -0.03574 0.02547
Tc8 0.00191 0.00195 0.00393
Gd1 0.00070 -0.00185 -0.00058
Gd2 0.00096 0.00070 -0.00136
Pt1 -0.00080 -0.00100 -0.00326
Pt2 -0.00009 0.00203 0.00087
Pt3 -0.00208 -0.00080 -0.00491
Pt4 0.00076 -0.00143 0.00259
Pt5 0.00456 0.00418 0.00345
Pt6 0.00083 0.00071 0.01462
Pt7 0.00057 -0.00189 0.00079
Pt8 -0.00381 0.00107 0.00148
Pt9 -0.01508 0.00201 0.00046
Pt10 0.00026 -0.00046 -0.00282
Pt11 -0.01379 0.00320 0.00051
Pt12 -0.00068 -0.00008 -0.00001
Pt13 -0.00087 0.00290 0.00227
Pt14 -0.00268 -0.00009 -0.00965
Pt15 0.00312 0.00562 0.00788
Pt16 -0.00552 0.00215 0.00279
Pt17 -0.01265 0.00080 -0.00654
Pt18 -0.03105 -0.00705 0.00607
Pt19 -0.00133 0.00355 0.00154
Pt20 -0.00369 0.00211 -0.00267
Pt21 0.00003 -0.00233 0.00365
Pt22 -0.00114 0.01398 0.01065
Pt23 -0.00311 -0.00038 -0.00129
Pt24 0.00070 -0.00255 -0.00232

Tc7 moved by 0.01459 -0.00348 0.00002
Tc1 0.03492 -0.01111 -0.00627
Tc2 0.01964 -0.00647 0.04403
Tc3 0.02231 -0.00349 0.00428
Tc4 -0.00147 -0.00415 0.00205
Tc5 -0.02559 0.00113 0.01046
Tc6 0.00089 0.00236 -0.00616
Tc7 -0.14312 0.03831 -0.02467
Tc8 -0.00077 0.00186 0.00217
Gd1 -0.00043 -0.00193 -0.00070
Gd2 0.00054 0.00076 0.00220
Pt1 0.00240 -0.00308 0.00300
Pt2 0.00072 0.00192 0.00306
Pt3 0.00061 -0.00097 0.00411
Pt4 -0.00069 -0.00032 0.00183
Pt5 -0.00184 0.00572 -0.00456
Pt6 0.00155 0.00008 0.01333
Pt7 0.00297 -0.00142 0.00423
Pt8 0.00331 -0.00012 -0.00043
Pt9 0.01400 0.00275 0.00088
Pt10 -0.00202 -0.00010 -0.00034
Pt11 0.01267 0.00255 -0.00537
Pt12 0.00027 -0.00068 -0.00127
Pt13 0.00143 0.00255 0.00080
Pt14 -0.00202 -0.00059 -0.01284
Pt15 -0.00196 -0.00510 -0.00648
Pt16 0.00279 0.00112 -0.00607
Pt17 0.01109 0.00141 0.00557
Pt18 0.03336 -0.00876 -0.00838
Pt19 0.00310 0.00448 -0.00256
Pt20 0.00085 0.00100 -0.00029
Pt21 0.00164 -0.00430 0.00043
Pt22 0.00393 -0.01048 -0.01159
Pt23 0.00460 -0.00193 -0.00367
Pt24 0.00033 -0.00299 -0.00077

Tc7 moved by 0.00001 0.00000 -0.01500
Tc1 -0.00419 -0.00255 0.00122
Tc2 -0.03328 -0.00257 -0.06422
Tc3 -0.00391 0.00011 0.00353
Tc4 -0.00640 -0.00394 -0.00571
Tc5 -0.01364 0.00077 0.00986
Tc6 0.00417 0.00235 -0.00574
Tc7 0.02497 0.00103 0.21084
Tc8 0.00160 0.00187 0.00280
Gd1 0.00045 -0.00183 -0.00041
Gd2 0.00097 0.00070 0.00050
Pt1 -0.00443 -0.00173 -0.01055
Pt2 0.00061 0.00214 0.00289
Pt3 -0.00476 -0.00089 -0.00483
Pt4 0.00046 -0.00096 0.00354
Pt5 0.00050 0.00512 -0.00850
Pt6 0.00159 0.00013 0.01306
Pt7 0.00149 -0.00162 0.00229
Pt8 -0.00142 0.00037 -0.00519
Pt9 0.00308 0.00246 -0.00002
Pt10 -0.00075 0.00001 0.00020
Pt11 -0.00218 0.00288 -0.01295
Pt12 -0.00079 -0.00006 0.00009
Pt13 0.00075 0.00266 0.00053
Pt14 -0.00229 -0.00043 -0.01146
Pt15 0.01350 0.00053 -0.03323
Pt16 -0.00164 0.00156 -0.01038
Pt17 -0.01033 0.00076 -0.00130
Pt18 0.02286 -0.00833 -0.01553
Pt19 0.00688 0.00387 -0.01029
Pt20 -0.00512 0.00139 -0.00270
Pt21 0.00183 -0.00347 0.00037
Pt22 0.00364 0.00168 -0.03891
Pt23 0.00619 -0.00129 -0.00848
Pt24 -0.00042 -0.00272 -0.00132

Tc7 moved by -0.00001 0.00000 0.01500
Tc1 0.00382 -0.00174 0.00310
Tc2 0.03433 -0.00298 0.06262
Tc3 0.00251 -0.00007 -0.00385
Tc4 0.00226 -0.00382 0.00485
Tc5 0.01061 0.00056 -0.00793
Tc6 -0.00160 0.00240 -0.00083
Tc7 -0.02606 0.00051 -0.21397
Tc8 -0.00043 0.00191 0.00330
Gd1 -0.00017 -0.00194 -0.00092
Gd2 0.00058 0.00075 0.00029
Pt1 0.00573 -0.00239 0.00973
Pt2 0.00006 0.00178 0.00108
Pt3 0.00321 -0.00092 0.00402
Pt4 -0.00030 -0.00078 0.00093
Pt5 0.00235 0.00480 0.00723
Pt6 0.00078 0.00065 0.01482
Pt7 0.00201 -0.00169 0.00272
Pt8 0.00075 0.00060 0.00598
Pt9 -0.00444 0.00230 0.00125
Pt10 -0.00091 -0.00059 -0.00345
Pt11 0.00115 0.00292 0.00771
Pt12 0.00034 -0.00068 -0.00135
Pt13 -0.00017 0.00279 0.00253
Pt14 -0.00251 -0.00029 -0.01103
Pt15 -0.01216 0.00055 0.03230
Pt16 -0.00097 0.00174 0.00733
Pt17 0.00990 0.00079 0.00108
Pt18 -0.02265 -0.00762 0.01513
Pt19 -0.00523 0.00416 0.00952
Pt20 0.00226 0.00167 -0.00006
Pt21 -0.00024 -0.00317 0.00367
Pt22 -0.00148 0.00161 0.04038
Pt23 -0.00471 -0.00101 0.00361
Pt24 0.00142 -0.00281 -0.00176

Tc8 moved by -0.01459 0.00348 -0.00002
Tc1 -0.00107 -0.00146 0.00360
Tc2 0.00003 -0.00313 -0.00313
Tc3 0.00014 0.00010 0.00050
Tc4 -0.03970 0.00491 -0.01052
Tc5 -0.00200 0.00090 0.00033
Tc6 -0.01202 0.01578 -0.00581
Tc7 0.00279 0.00069 0.00127
Tc8 0.20574 -0.03809 0.03007
Gd1 0.00179 -0.00115 0.00413
Gd2 -0.00185 0.00069 -0.00284
Pt1 -0.00775 -0.00160 -0.00489
Pt2 -0.02136 0.00339 0.01644
Pt3 -0.00092 -0.00067 -0.00066
Pt4 -0.01415 -0.00144 -0.00088
Pt5 -0.04917 0.00729 0.02791
Pt6 -0.00120 0.00094 0.01627
Pt7 0.00555 0.00194 -0.00499
Pt8 -0.01613 0.00248 -0.00022
Pt9 -0.00229 0.00263 -0.00148
Pt10 -0.00154 -0.00051 -0.00064
Pt11 -0.00075 0.00286 -0.00189
Pt12 -0.00036 -0.00016 -0.00123
Pt13 0.00203 0.00233 -0.00047
Pt14 -0.00152 -0.00038 -0.01146
Pt15 -0.00206 0.00097 0.00439
Pt16 -0.00176 0.00148 -0.00231
Pt17 0.00023 0.00020 -0.00270
Pt18 -0.00031 -0.00565 0.00551
Pt19 0.00062 0.00441 -0.00066
Pt20 -0.02658 0.00246 -0.04791
Pt21 -0.01375 0.00016 -0.00165
Pt22 0.00084 0.00130 -0.00035
Pt23 0.00073 -0.00113 -0.00290
Pt24 -0.00223 -0.00254 -0.00082

Tc8 moved by 0.01459 -0.00348 0.00002
Tc1 -0.00031 -0.00286 0.00042
Tc2 -0.00187 -0.00241 -0.00230
Tc3 -0.00126 -0.00007 -0.00098
Tc4 0.03832 -0.01440 0.01079
Tc5 -0.00087 0.00045 0.00139
Tc6 0.01423 -0.01057 -0.00015
Tc7 0.00018 0.00086 -0.00072
Tc8 -0.20515 0.04268 -0.02742
Gd1 -0.00145 -0.00262 -0.00553
Gd2 0.00337 0.00075 0.00368
Pt1 0.00936 -0.00256 0.00474
Pt2 0.02401 0.00056 -0.01397
Pt3 -0.00055 -0.00111 -0.00010
Pt4 0.01459 -0.00035 0.00532
Pt5 0.04887 0.00275 -0.02692
Pt6 0.00365 -0.00019 0.01164
Pt7 -0.00234 -0.00555 0.01044
Pt8 0.01547 -0.00144 0.00134
Pt9 0.00094 0.00207 0.00283
Pt10 -0.00018 -0.00006 -0.00265
Pt11 -0.00041 0.00293 -0.00320
Pt12 -0.00022 -0.00054 -0.00023
Pt13 -0.00147 0.00312 0.00341
Pt14 -0.00320 -0.00031 -0.01098
Pt15 0.00273 0.00013 -0.00325
Pt16 -0.00096 0.00179 -0.00103
Pt17 -0.00113 0.00138 0.00220
Pt18 -0.00002 -0.01034 -0.00598
Pt19 0.00115 0.00362 -0.00048
Pt20 0.02422 0.00062 0.04688
Pt21 0.01421 -0.00615 0.00523
Pt22 0.00189 0.00200 -0.00022
Pt23 0.00091 -0.00120 -0.00198
Pt24 0.00329 -0.00300 -0.00225

Tc8 moved by 0.00001 0.00000 -0.01500
Tc1 -0.00072 -0.00209 0.00212
Tc2 -0.00043 -0.00286 -0.00246
Tc3 -0.00146 -0.00004 0.00123
Tc4 -0.01949 -0.00392 -0.01013
Tc5 -0.00177 0.00062 0.00361
Tc6 0.00361 0.00243 -0.06562
Tc7 0.00235 0.00074 0.00003
Tc8 0.02801 0.00197 0.25804
Gd1 0.00397 -0.00191 -0.01109
Gd2 -0.00219 0.00072 -0.00483
Pt1 -0.00154 -0.00203 -0.00441
Pt2 0.02107 0.00195 -0.01565
Pt3 -0.00047 -0.00075 -0.00011
Pt4 0.00001 -0.00073 0.00474
Pt5 0.02201 0.00509 -0.01268
Pt6 0.00159 0.00038 0.01150
Pt7 0.00967 -0.00145 -0.02806
Pt8 -0.00466 0.00048 0.00223
Pt9 -0.00170 0.00247 -0.01057
Pt10 -0.00104 -0.00032 -0.00002
Pt11 -0.00071 0.00293 -0.00260
Pt12 0.00279 -0.00050 -0.00277
Pt13 -0.00307 0.00276 0.00099
Pt14 -0.00241 -0.00028 -0.01085
Pt15 0.00551 0.00044 -0.00279
Pt16 -0.00153 0.00150 -0.00185
Pt17 -0.00284 0.00087 -0.00254
Pt18 0.00533 -0.00797 -0.01291
Pt19 0.00068 0.00399 -0.00068
Pt20 -0.04106 0.00139 -0.07110
Pt21 -0.02200 -0.00362 -0.00281
Pt22 -0.00024 0.00164 -0.00192
Pt23 0.00121 -0.00113 -0.00289
Pt24 0.00154 -0.00278 -0.00315

Tc8 moved by -0.00001 0.00000 0.01500
Tc1 -0.00054 -0.00221 0.00179
Tc2 -0.00139 -0.00268 -0.00297
Tc3 0.00019 0.00006 -0.00172
Tc4 0.01571 -0.00383 0.01016
Tc5 -0.00104 0.00074 -0.00194
Tc6 -0.00134 0.00231 0.06278
Tc7 0.00056 0.00079 0.00054
Tc8 -0.03033 0.00181 -0.25909
Gd1 -0.00355 -0.00186 0.00953
Gd2 0.00366 0.00073 0.00558
Pt1 0.00310 -0.00211 0.00418
Pt2 -0.01964 0.00197 0.01923
Pt3 -0.00097 -0.00105 -0.00067
Pt4 0.00023 -0.00103 -0.00016
Pt5 -0.01999 0.00483 0.01212
Pt6 0.00088 0.00041 0.01636
Pt7 -0.00613 -0.00185 0.03199
Pt8 0.00397 0.00050 -0.00117
Pt9 0.00059 0.00228 0.01238
Pt10 -0.00063 -0.00025 -0.00330
Pt11 -0.00049 0.00288 -0.00247
Pt12 -0.00353 -0.00025 0.00120
Pt13 0.00334 0.00269 0.00159
Pt14 -0.00229 -0.00042 -0.01164
Pt15 -0.00500 0.00063 0.00393
Pt16 -0.00116 0.00181 -0.00142
Pt17 0.00193 0.00069 0.00210
Pt18 -0.00574 -0.00800 0.01263
Pt19 0.00110 0.00404 -0.00045
Pt20 0.04179 0.00168 0.07277
Pt21 0.02387 -0.00301 0.00667
Pt22 0.00296 0.00163 0.00140
Pt23 0.00041 -0.00119 -0.00196
Pt24 -0.00054 -0.00275 0.00004

Gd1 moved by -0.01459 0.00348 -0.00002
Tc1 -0.00093 -0.00213 0.00153
Tc2 -0.00283 -0.00288 -0.00511
Tc3 -0.00078 0.00012 0.00018
Tc4 -0.00183 -0.00372 -0.00096
Tc5 -0.00050 0.00062 0.00030
Tc6 0.00152 0.00213 -0.00419
Tc7 0.00199 0.00090 0.00056
Tc8 0.00222 0.00265 0.00670
Gd1 0.18425 -0.03864 -0.00195
Gd2 -0.02093 0.00058 -0.00014
Pt1 0.00078 -0.00206 -0.00004
Pt2 -0.00461 0.00182 -0.01609
Pt3 -0.00494 -0.00055 -0.01203
Pt4 -0.00514 -0.00062 -0.00064
Pt5 0.00131 0.00496 -0.00056
Pt6 -0.03683 0.00891 -0.00310
Pt7 0.00532 0.00423 0.01261
Pt8 -0.00146 0.00035 -0.00104
Pt9 -0.00068 0.00239 0.00133
Pt10 0.00523 0.00653 0.00827
Pt11 -0.00075 0.00290 -0.00187
Pt12 -0.01080 0.00116 -0.00070
Pt13 -0.02787 0.00269 0.01984
Pt14 -0.02683 -0.00098 0.01401
Pt15 0.00008 0.00049 0.00013
Pt16 -0.00565 0.00189 -0.00262
Pt17 -0.00052 0.00074 -0.00006
Pt18 -0.00029 -0.00808 -0.00019
Pt19 -0.00059 0.00421 0.00123
Pt20 -0.00174 0.00157 -0.00083
Pt21 0.00001 -0.00305 0.00441
Pt22 0.00116 0.00153 -0.00051
Pt23 0.00212 -0.00016 -0.00074
Pt24 -0.04949 0.00950 -0.01773

Gd1 moved by 0.01459 -0.00348 0.00002
Tc1 -0.00034 -0.00217 0.00243
Tc2 0.00105 -0.00267 -0.00030
Tc3 -0.00045 -0.00011 -0.00072
Tc4 -0.00217 -0.00406 0.00025
Tc5 -0.00233 0.00074 0.00132
Tc6 0.00097 0.00262 -0.00222
Tc7 0.00082 0.00063 -0.00001
Tc8 -0.00103 0.00115 -0.00061
Gd1 -0.18329 0.03461 0.00065
Gd2 0.02239 0.00084 0.00081
Pt1 0.00086 -0.00207 -0.00037
Pt2 0.00520 0.00217 0.02057
Pt3 0.00344 -0.00125 0.01097
Pt4 0.00538 -0.00115 0.00525
Pt5 0.00144 0.00497 -0.00044
Pt6 0.04078 -0.00896 0.03177
Pt7 -0.00174 -0.00739 -0.00743
Pt8 0.00079 0.00064 0.00210
Pt9 -0.00058 0.00235 0.00015
Pt10 -0.00710 -0.00723 -0.01170
Pt11 -0.00044 0.00290 -0.00320
Pt12 0.01022 -0.00189 -0.00061
Pt13 0.02731 0.00269 -0.01578
Pt14 0.02306 0.00039 -0.03759
Pt15 0.00063 0.00059 0.00090
Pt16 0.00290 0.00142 -0.00069
Pt17 -0.00045 0.00082 -0.00052
Pt18 -0.00009 -0.00791 -0.00019
Pt19 0.00241 0.00384 -0.00241
Pt20 -0.00102 0.00149 -0.00187
Pt21 0.00152 -0.00359 -0.00036
Pt22 0.00160 0.00175 -0.00004
Pt23 -0.00057 -0.00216 -0.00406
Pt24 0.04884 -0.01403 0.01396

Gd1 moved by 0.00001 0.00000 -0.01500
Tc1 -0.00020 -0.00217 0.00289
Tc2 -0.00367 -0.00287 -0.00697
Tc3 -0.00100 0.00007 0.00088
Tc4 -0.00423 -0.00386 -0.00828
Tc5 -0.00133 0.00069 0.00108
Tc6 0.00056 0.00231 -0.00170
Tc7 0.00150 0.00085 0.00052
Tc8 0.00551 0.00195 -0.00719
Gd1 -0.00178 -0.00190 0.17064
Gd2 -0.00124 0.00074 0.00345
Pt1 0.00058 -0.00210 0.00079
Pt2 -0.01412 0.00198 -0.02314
Pt3 -0.01508 -0.00090 -0.01847
Pt4 0.00059 -0.00095 -0.00236
Pt5 0.00110 0.00500 0.00020
Pt6 -0.01453 0.00034 0.01774
Pt7 0.01149 -0.00165 -0.02450
Pt8 -0.00237 0.00050 -0.00291
Pt9 -0.00096 0.00236 0.00041
Pt10 0.00643 -0.00030 -0.04118
Pt11 0.00067 0.00295 -0.00719
Pt12 -0.00254 -0.00026 -0.00236
Pt13 0.01912 0.00264 -0.00802
Pt14 0.02307 -0.00041 -0.02729
Pt15 -0.00043 0.00057 -0.00069
Pt16 -0.00100 0.00166 -0.00362
Pt17 -0.00043 0.00069 0.00029
Pt18 0.00010 -0.00801 -0.00046
Pt19 0.00440 0.00406 -0.00452
Pt20 -0.00116 0.00155 -0.00111
Pt21 0.00388 -0.00326 -0.00108
Pt22 0.00146 0.00166 0.00017
Pt23 0.00354 -0.00118 -0.01014
Pt24 -0.01792 -0.00275 0.00414

Gd1 moved by -0.00001 0.00000 0.01500
Tc1 -0.00106 -0.00213 0.00109
Tc2 0.00186 -0.00267 0.00150
Tc3 -0.00026 -0.00005 -0.00142
Tc4 0.00031 -0.00391 0.00782
Tc5 -0.00147 0.00068 0.00056
Tc6 0.00195 0.00246 -0.00473
Tc7 0.00134 0.00069 0.00002
Tc8 -0.00448 0.00184 0.01342
Gd1 0.00153 -0.00188 -0.17192
Gd2 0.00285 0.00071 -0.00254
Pt1 0.00107 -0.00203 -0.00121
Pt2 0.01566 0.00194 0.02839
Pt3 0.01294 -0.00089 0.01682
Pt4 -0.00033 -0.00081 0.00691
Pt5 0.00163 0.00493 -0.00122
Pt6 0.01705 0.00045 0.00985
Pt7 -0.00842 -0.00166 0.03062
Pt8 0.00173 0.00048 0.00403
Pt9 -0.00030 0.00238 0.00106
Pt10 -0.00780 -0.00028 0.03637
Pt11 -0.00186 0.00286 0.00200
Pt12 0.00205 -0.00048 0.00107
Pt13 -0.01922 0.00282 0.01129
Pt14 -0.02700 -0.00030 0.00463
Pt15 0.00113 0.00052 0.00172
Pt16 -0.00172 0.00165 0.00029
Pt17 -0.00055 0.00088 -0.00083
Pt18 -0.00050 -0.00797 0.00007
Pt19 -0.00254 0.00397 0.00326
Pt20 -0.00162 0.00151 -0.00158
Pt21 -0.00238 -0.00338 0.00517
Pt22 0.00128 0.00161 -0.00069
Pt23 -0.00189 -0.00115 0.00522
Pt24 0.01903 -0.00279 -0.00703

Gd2 moved by -0.01459 0.00348 -0.00002
Tc1 -0.00014 -0.00244 0.00189
Tc2 0.00166 -0.00165 0.00087
Tc3 -0.00124 -0.00011 -0.00165
Tc4 -0.00215 -0.00388 -0.00044
Tc5 -0.00382 0.00059 -0.00108
Tc6 0.00148 0.00241 -0.00258
Tc7 0.00162 0.00071 0.00046
Tc8 -0.00202 0.00196 0.00022
Gd1 -0.02150 -0.00202 -0.00258
Gd2 0.18789 -0.03351 -0.00192
Pt1 0.00054 -0.00215 -0.00039
Pt2 -0.00092 0.00201 0.00444
Pt3 -0.02520 -0.00102 0.01626
Pt4 0.00114 0.00003 0.00424
Pt5 0.00161 0.00492 -0.00039
Pt6 -0.03088 -0.00090 0.04450
Pt7 -0.00173 -0.00148 0.00077
Pt8 0.00005 0.00067 0.00059
Pt9 -0.00046 0.00253 0.00052
Pt10 -0.01136 0.00118 -0.00012
Pt11 -0.00256 0.00306 -0.00052
Pt12 0.00575 0.00521 0.00723
Pt13 -0.00291 0.00295 -0.00828
Pt14 -0.04088 0.00854 -0.03093
Pt15 0.00035 0.00062 0.00017
Pt16 0.00310 0.00712 0.00687
Pt17 -0.00026 0.00073 0.00019
Pt18 -0.00019 -0.00801 -0.00015
Pt19 -0.00230 0.00407 -0.01881
Pt20 -0.00050 0.00152 -0.00126
Pt21 0.00025 -0.00333 0.00200
Pt22 0.00043 0.00178 -0.00004
Pt23 -0.00583 -0.00109 -0.00432
Pt24 -0.04901 0.00895 -0.01578

Gd2 moved by 0.01459 -0.00348 0.00002
Tc1 -0.00111 -0.00186 0.00206
Tc2 -0.00353 -0.00390 -0.00624
Tc3 -0.00003 0.00013 0.00108
Tc4 -0.00186 -0.00389 -0.00023
Tc5 0.00101 0.00079 0.00273
Tc6 0.00099 0.00235 -0.00388
Tc7 0.00122 0.00082 0.00007
Tc8 0.00315 0.00183 0.00592
Gd1 0.02182 -0.00174 0.00143
Gd2 -0.18686 0.03530 0.00261
Pt1 0.00109 -0.00198 -0.00002
Pt2 0.00154 0.00190 -0.00039
Pt3 0.02480 -0.00068 -0.01796
Pt4 -0.00088 -0.00180 0.00023
Pt5 0.00115 0.00500 -0.00061
Pt6 0.03210 0.00153 -0.01528
Pt7 0.00523 -0.00183 0.00429
Pt8 -0.00070 0.00030 0.00043
Pt9 -0.00078 0.00220 0.00096
Pt10 0.00971 -0.00175 -0.00322
Pt11 0.00145 0.00274 -0.00460
Pt12 -0.00618 -0.00584 -0.00839
Pt13 0.00353 0.00252 0.01165
Pt14 0.03476 -0.00844 0.00771
Pt15 0.00037 0.00047 0.00088
Pt16 -0.00589 -0.00397 -0.01028
Pt17 -0.00072 0.00083 -0.00073
Pt18 -0.00018 -0.00797 -0.00023
Pt19 0.00418 0.00393 0.01717
Pt20 -0.00226 0.00155 -0.00143
Pt21 0.00136 -0.00331 0.00202
Pt22 0.00229 0.00149 -0.00049
Pt23 0.00740 -0.00122 -0.00065
Pt24 0.05184 -0.01551 0.01339

Gd2 moved by 0.00001 0.00000 -0.01500
Tc1 -0.00061 -0.00216 0.00397
Tc2 0.00180 -0.00280 -0.01151
Tc3 -0.00030 0.00003 0.00024
Tc4 -0.00086 -0.00384 -0.00039
Tc5 -0.00551 0.00071 -0.00428
Tc6 0.00116 0.00233 -0.00266
Tc7 -0.00042 0.00081 0.00037
Tc8 -0.00277 0.00186 -0.00210
Gd1 -0.00039 -0.00187 0.00233
Gd2 -0.00155 0.00075 0.16414
Pt1 0.00079 -0.00209 -0.00040
Pt2 0.00231 0.00196 0.00008
Pt3 0.01766 -0.00091 -0.00919
Pt4 0.00293 -0.00093 -0.00636
Pt5 0.00166 0.00500 0.00000
Pt6 0.02994 0.00036 -0.00311
Pt7 0.00223 -0.00168 0.00087
Pt8 -0.00054 0.00052 -0.00007
Pt9 -0.00025 0.00237 0.00117
Pt10 -0.00386 -0.00034 -0.00217
Pt11 0.00480 0.00298 -0.00612
Pt12 0.00527 -0.00032 -0.03226
Pt13 -0.01295 0.00274 -0.01539
Pt14 -0.02006 -0.00041 -0.01028
Pt15 -0.00022 0.00052 0.00064
Pt16 0.00682 0.00165 -0.03201
Pt17 0.00007 0.00072 0.00026
Pt18 -0.00042 -0.00805 -0.00031
Pt19 -0.01122 0.00405 -0.02594
Pt20 -0.00092 0.00158 -0.00080
Pt21 0.00055 -0.00326 -0.00276
Pt22 -0.00001 0.00167 -0.00506
Pt23 0.00078 -0.00120 -0.00594
Pt24 -0.01591 -0.00277 0.00505

Gd2 moved by -0.00001 0.00000 0.01500
Tc1 -0.00066 -0.00214 0.00001
Tc2 -0.00354 -0.00274 0.00598
Tc3 -0.00091 -0.00001 -0.00075
Tc4 -0.00318 -0.00393 -0.00033
Tc5 0.00266 0.00066 0.00584
Tc6 0.00133 0.00243 -0.00377
Tc7 0.00323 0.00073 0.00017
Tc8 0.00393 0.00192 0.00831
Gd1 0.00056 -0.00191 -0.00367
Gd2 0.00372 0.00070 -0.16329
Pt1 0.00086 -0.00204 -0.00001
Pt2 -0.00176 0.00197 0.00399
Pt3 -0.01848 -0.00088 0.00825
Pt4 -0.00270 -0.00083 0.01099
Pt5 0.00108 0.00492 -0.00101
Pt6 -0.02841 0.00043 0.03120
Pt7 0.00126 -0.00163 0.00423
Pt8 -0.00012 0.00046 0.00112
Pt9 -0.00100 0.00237 0.00032
Pt10 0.00214 -0.00024 -0.00119
Pt11 -0.00587 0.00282 0.00097
Pt12 -0.00611 -0.00042 0.03224
Pt13 0.01426 0.00272 0.01934
Pt14 0.01517 -0.00029 -0.01190
Pt15 0.00097 0.00056 0.00041
Pt16 -0.00913 0.00166 0.02760
Pt17 -0.00104 0.00084 -0.00082
Pt18 0.00001 -0.00793 -0.00007
Pt19 0.01222 0.00398 0.02372
Pt20 -0.00187 0.00148 -0.00190
Pt21 0.00107 -0.00337 0.00689
Pt22 0.00269 0.00161 0.00438
Pt23 0.00075 -0.00113 0.00107
Pt24 0.01687 -0.00278 -0.00829

Pt1 moved by -0.01459 0.00348 -0.00002
Tc1 -0.00353 -0.00249 -0.00347
Tc2 -0.00301 -0.00279 -0.00582
Tc3 -0.00275 0.00039 0.00088
Tc4 -0.00635 -0.00265 0.00226
Tc5 -0.00139 0.00024 0.00605
Tc6 -0.00825 0.00188 -0.00612
Tc7 0.00006 0.00218 -0.00455
Tc8 -0.00800 0.00265 0.00066
Gd1 0.00008 -0.00188 -0.00087
Gd2 0.00051 0.00065 0.00035
Pt1 0.14325 -0.04530 -0.00197
Pt2 -0.00109 0.00206 0.00403
Pt3 -0.00095 -0.00087 -0.00059
Pt4 -0.00018 -0.00128 0.00274
Pt5 -0.02539 0.00519 0.01168
Pt6 0.00114 0.00029 0.01355
Pt7 0.00064 -0.00161 -0.00110
Pt8 0.00500 0.01546 0.01493
Pt9 -0.01397 0.00242 0.01261
Pt10 -0.00110 -0.00022 -0.00155
Pt11 0.00078 0.00289 -0.00289
Pt12 0.00148 0.00012 0.00042
Pt13 0.00146 0.00253 0.00246
Pt14 -0.00251 -0.00044 -0.01181
Pt15 -0.03894 0.00886 -0.01182
Pt16 -0.00140 0.00152 -0.00196
Pt17 0.00624 0.00932 0.00823
Pt18 -0.00312 -0.00868 -0.00006
Pt19 0.00096 0.00401 -0.00096
Pt20 -0.04073 0.01103 -0.02443
Pt21 0.00064 -0.00343 0.00322
Pt22 -0.00129 0.00164 0.00031
Pt23 0.00132 -0.00071 -0.00205
Pt24 0.00041 -0.00299 -0.00234

Pt1 moved by 0.01459 -0.00348 0.00002
Tc1 0.00223 -0.00184 0.00756
Tc2 0.00126 -0.00273 0.00051
Tc3 0.00140 -0.00036 -0.00128
Tc4 0.00201 -0.00504 -0.00345
Tc5 -0.00137 0.00114 -0.00446
Tc6 0.01070 0.00289 -0.00041
Tc7 0.00306 -0.00072 0.00552
Tc8 0.00900 0.00119 0.00521
Gd1 0.00016 -0.00189 -0.00042
Gd2 0.00105 0.00081 0.00041
Pt1 -0.14174 0.04122 0.00192
Pt2 0.00169 0.00186 -0.00008
Pt3 -0.00052 -0.00091 -0.00020
Pt4 0.00034 -0.00050 0.00182
Pt5 0.02999 0.00479 -0.01379
Pt6 0.00130 0.00050 0.01437
Pt7 0.00288 -0.00169 0.00611
Pt8 -0.00584 -0.01486 -0.01361
Pt9 0.01164 0.00227 -0.01053
Pt10 -0.00065 -0.00035 -0.00177
Pt11 -0.00198 0.00291 -0.00215
Pt12 -0.00197 -0.00087 -0.00167
Pt13 -0.00086 0.00290 0.00063
Pt14 -0.00215 -0.00026 -0.01062
Pt15 0.04193 -0.00886 0.01364
Pt16 -0.00132 0.00179 -0.00132
Pt17 -0.00721 -0.00753 -0.00881
Pt18 0.00283 -0.00731 -0.00038
Pt19 0.00084 0.00402 -0.00018
Pt20 0.03531 -0.00684 0.02109
Pt21 0.00105 -0.00320 0.00072
Pt22 0.00401 0.00163 -0.00083
Pt23 0.00028 -0.00160 -0.00281
Pt24 0.00068 -0.00255 -0.00074

Pt1 moved by 0.00001 0.00000 -0.01500
Tc1 -0.00271 -0.00217 -0.00249
Tc2 -0.00456 -0.00272 -0.00655
Tc3 0.00009 0.00005 -0.00292
Tc4 -0.00838 -0.00391 0.00198
Tc5 0.00008 0.00070 -0.00638
Tc6 0.00124 0.00225 -0.00229
Tc7 -0.00139 0.00072 -0.00939
Tc8 -0.00440 0.00191 -0.00134
Gd1 0.00029 -0.00188 0.00036
Gd2 0.00058 0.00070 0.00021
Pt1 -0.00157 -0.00218 0.15150
Pt2 -0.00245 0.00195 -0.00368
Pt3 -0.00056 -0.00092 -0.00016
Pt4 0.00277 -0.00091 0.00124
Pt5 0.01682 0.00503 -0.00489
Pt6 0.00097 0.00034 0.01443
Pt7 0.00002 -0.00161 -0.00330
Pt8 0.01906 0.00063 -0.05983
Pt9 0.00825 0.00241 -0.00306
Pt10 -0.00088 -0.00031 -0.00159
Pt11 -0.00204 0.00296 -0.00103
Pt12 -0.00232 -0.00030 -0.00198
Pt13 0.00148 0.00274 0.00231
Pt14 -0.00184 -0.00030 -0.01052
Pt15 -0.01466 0.00054 0.00012
Pt16 -0.00115 0.00167 -0.00221
Pt17 0.01067 0.00078 -0.03935
Pt18 0.00096 -0.00800 0.00206
Pt19 0.00141 0.00399 0.00009
Pt20 -0.01773 0.00145 -0.00187
Pt21 0.00160 -0.00332 0.00043
Pt22 0.00016 0.00161 -0.00320
Pt23 0.00055 -0.00116 -0.00408
Pt24 -0.00034 -0.00275 -0.00263

Pt1 moved by -0.00001 0.00000 0.01500
Tc1 0.00135 -0.00214 0.00658
Tc2 0.00286 -0.00281 0.00131
Tc3 -0.00133 -0.00004 0.00247
Tc4 0.00361 -0.00385 -0.00363
Tc5 -0.00295 0.00066 0.00808
Tc6 0.00120 0.00251 -0.00395
Tc7 0.00507 0.00082 0.01089
Tc8 0.00546 0.00187 0.00724
Gd1 -0.00005 -0.00190 -0.00164
Gd2 0.00097 0.00075 0.00061
Pt1 0.00306 -0.00194 -0.15148
Pt2 0.00305 0.00198 0.00758
Pt3 -0.00089 -0.00087 -0.00063
Pt4 -0.00255 -0.00084 0.00316
Pt5 -0.01344 0.00489 0.00357
Pt6 0.00146 0.00044 0.01352
Pt7 0.00341 -0.00169 0.00827
Pt8 -0.01868 0.00035 0.05819
Pt9 -0.01002 0.00234 0.00455
Pt10 -0.00085 -0.00026 -0.00172
Pt11 0.00082 0.00285 -0.00399
Pt12 0.00185 -0.00044 0.00067
Pt13 -0.00091 0.00271 0.00073
Pt14 -0.00287 -0.00040 -0.01194
Pt15 0.01539 0.00053 0.00071
Pt16 -0.00158 0.00164 -0.00113
Pt17 -0.01245 0.00078 0.04098
Pt18 -0.00136 -0.00797 -0.00249
Pt19 0.00039 0.00404 -0.00123
Pt20 0.01493 0.00160 -0.00037
Pt21 -0.00003 -0.00330 0.00351
Pt22 0.00258 0.00166 0.00288
Pt23 0.00111 -0.00116 -0.00082
Pt24 0.00142 -0.00279 -0.00049

Pt2 moved by -0.01459 0.00348 -0.00002
Tc1 -0.00052 -0.00233 0.00036
Tc2 -0.00085 -0.00255 -0.00226
Tc3 -0.00065 0.00012 -0.00011
Tc4 -0.00706 0.00256 0.01442
Tc5 -0.00262 0.00063 0.00072
Tc6 -0.00323 0.00275 0.00208
Tc7 0.00101 0.00084 0.00050
Tc8 -0.02323 0.00332 0.02356
Gd1 -0.00482 -0.00203 -0.01534
Gd2 -0.00040 0.00074 0.00235
Pt1 -0.00058 -0.00207 -0.00285
Pt2 0.18286 -0.03673 0.00392
Pt3 -0.00123 -0.00066 -0.00128
Pt4 -0.04994 0.01014 -0.01260
Pt5 -0.00687 0.00486 0.00003
Pt6 0.00312 0.00725 0.02983
Pt7 -0.05047 0.01121 -0.00830
Pt8 -0.01250 0.00020 -0.02757
Pt9 -0.00012 0.00263 0.00066
Pt10 -0.00068 -0.00039 -0.00113
Pt11 -0.00039 0.00298 -0.00349
Pt12 -0.01057 -0.00068 0.01018
Pt13 -0.00190 0.00169 0.00238
Pt14 -0.00201 -0.00083 -0.01117
Pt15 0.00079 0.00048 0.00290
Pt16 -0.00086 0.00155 -0.00135
Pt17 0.00043 0.00081 -0.00007
Pt18 -0.00031 -0.00799 -0.00133
Pt19 0.00031 0.00403 -0.00044
Pt20 -0.00200 0.00384 -0.00011
Pt21 -0.00737 -0.00399 0.00143
Pt22 0.00139 0.00167 -0.00021
Pt23 0.00088 -0.00138 -0.00208
Pt24 0.00039 -0.00264 -0.00363

Pt2 moved by 0.01459 -0.00348 0.00002
Tc1 -0.00070 -0.00197 0.00368
Tc2 -0.00098 -0.00299 -0.00316
Tc3 -0.00055 -0.00010 -0.00037
Tc4 0.00317 -0.00989 -0.01490
Tc5 -0.00021 0.00073 0.00093
Tc6 0.00562 0.00204 -0.00842
Tc7 0.00181 0.00069 0.00005
Tc8 0.02216 0.00050 -0.01599
Gd1 0.00499 -0.00173 0.01369
Gd2 0.00208 0.00071 -0.00161
Pt1 0.00224 -0.00205 0.00252
Pt2 -0.18032 0.04024 -0.00192
Pt3 -0.00023 -0.00112 0.00050
Pt4 0.05268 -0.01318 0.01804
Pt5 0.00959 0.00504 -0.00096
Pt6 -0.00113 -0.00669 -0.00152
Pt7 0.05119 -0.01321 0.01282
Pt8 0.01180 0.00079 0.02942
Pt9 -0.00115 0.00211 0.00075
Pt10 -0.00112 -0.00019 -0.00225
Pt11 -0.00079 0.00283 -0.00159
Pt12 0.01108 0.00003 -0.01244
Pt13 0.00233 0.00375 0.00062
Pt14 -0.00269 0.00014 -0.01123
Pt15 -0.00012 0.00059 -0.00193
Pt16 -0.00182 0.00176 -0.00197
Pt17 -0.00138 0.00075 -0.00050
Pt18 -0.00007 -0.00798 0.00092
Pt19 0.00144 0.00400 -0.00068
Pt20 -0.00074 -0.00075 -0.00271
Pt21 0.00902 -0.00264 0.00269
Pt22 0.00133 0.00160 -0.00027
Pt23 0.00078 -0.00093 -0.00278
Pt24 0.00069 -0.00290 0.00058

Pt2 moved by 0.00001 0.00000 -0.01500
Tc1 -0.00146 -0.00215 -0.00094
Tc2 -0.00050 -0.00282 -0.00240
Tc3 -0.00073 -0.00001 0.00113
Tc4 0.01412 -0.00385 -0.03063
Tc5 -0.00199 0.00066 0.00068
Tc6 0.00577 0.00237 -0.00777
Tc7 0.00030 0.00081 0.00119
Tc8 0.01556 0.00183 -0.01408
Gd1 -0.01907 -0.00188 -0.02705
Gd2 0.00327 0.00074 -0.00157
Pt1 0.00295 -0.00206 -0.00574
Pt2 0.00298 0.00191 0.16302
Pt3 -0.00115 -0.00089 -0.00228
Pt4 -0.01318 -0.00080 0.00585
Pt5 0.00604 0.00488 -0.00242
Pt6 0.01636 0.00041 -0.01211
Pt7 -0.01300 -0.00176 0.00216
Pt8 -0.02100 0.00055 -0.03260
Pt9 -0.00023 0.00243 -0.00108
Pt10 -0.00123 -0.00030 -0.00324
Pt11 -0.00074 0.00292 -0.00267
Pt12 0.00571 -0.00038 -0.00790
Pt13 0.00038 0.00272 0.00209
Pt14 -0.00171 -0.00043 -0.01065
Pt15 0.00092 0.00051 0.00381
Pt16 -0.00134 0.00159 -0.00174
Pt17 0.00113 0.00073 0.00116
Pt18 -0.00118 -0.00794 -0.00018
Pt19 0.00104 0.00411 -0.00010
Pt20 0.00035 0.00155 -0.01058
Pt21 0.00105 -0.00322 0.00226
Pt22 0.00157 0.00163 -0.00098
Pt23 0.00056 -0.00119 -0.00202
Pt24 -0.00155 -0.00266 -0.00261

Pt2 moved by -0.00001 0.00000 0.01500
Tc1 0.00026 -0.00215 0.00499
Tc2 -0.00135 -0.00272 -0.00300
Tc3 -0.00049 0.00003 -0.00171
Tc4 -0.01871 -0.00391 0.03186
Tc5 -0.00080 0.00069 0.00098
Tc6 -0.00350 0.00239 0.00151
Tc7 0.00252 0.00072 -0.00062
Tc8 -0.01572 0.00195 0.02080
Gd1 0.01857 -0.00189 0.02448
Gd2 -0.00170 0.00071 0.00234
Pt1 -0.00128 -0.00206 0.00551
Pt2 -0.00240 0.00202 -0.16116
Pt3 -0.00033 -0.00090 0.00149
Pt4 0.01335 -0.00096 -0.00136
Pt5 -0.00332 0.00504 0.00150
Pt6 -0.01321 0.00038 0.03862
Pt7 0.01661 -0.00155 0.00311
Pt8 0.02177 0.00042 0.03548
Pt9 -0.00108 0.00231 0.00254
Pt10 -0.00057 -0.00027 -0.00015
Pt11 -0.00044 0.00289 -0.00237
Pt12 -0.00564 -0.00036 0.00647
Pt13 0.00007 0.00274 0.00096
Pt14 -0.00298 -0.00027 -0.01181
Pt15 -0.00014 0.00057 -0.00282
Pt16 -0.00131 0.00172 -0.00158
Pt17 -0.00207 0.00084 -0.00173
Pt18 0.00080 -0.00805 -0.00021
Pt19 0.00070 0.00392 -0.00100
Pt20 -0.00313 0.00151 0.00796
Pt21 0.00069 -0.00341 0.00171
Pt22 0.00119 0.00164 0.00050
Pt23 0.00109 -0.00113 -0.00288
Pt24 0.00256 -0.00288 -0.00042

Pt3 moved by -0.01459 0.00348 -0.00002
Tc1 -0.00337 -0.00229 0.00166
Tc2 0.00015 -0.00180 -0.00615
Tc3 -0.00047 -0.00023 0.00467
Tc4 -0.00239 -0.00393 0.00007
Tc5 -0.00363 0.00124 0.00370
Tc6 0.00097 0.00226 -0.00327
Tc7 0.00003 0.00084 -0.00367
Tc8 0.00040 0.00202 0.00328
Gd1 -0.00401 -0.00156 -0.01414
Gd2 -0.02480 0.00055 0.01844
Pt1 0.00060 -0.00206 -0.00004
Pt2 -0.00018 0.00217 0.00159
Pt3 0.15616 -0.03875 0.00635
Pt4 0.00013 -0.00088 0.00152
Pt5 0.00115 0.00497 -0.00023
Pt6 -0.00218 0.00065 0.01459
Pt7 0.00289 -0.00172 0.00283
Pt8 0.00002 0.00038 0.00006
Pt9 -0.00018 0.00243 0.00007
Pt10 -0.04607 0.01107 -0.01835
Pt11 0.00352 0.01145 0.00726
Pt12 -0.00007 -0.00023 0.00116
Pt13 0.00035 0.00213 0.00118
Pt14 -0.00933 -0.00039 -0.01203
Pt15 0.00003 0.00059 0.00018
Pt16 -0.05397 0.01584 -0.02051
Pt17 0.00028 0.00065 -0.00010
Pt18 -0.00056 -0.00784 -0.00020
Pt19 -0.00103 0.00332 -0.00006
Pt20 -0.00086 0.00164 -0.00128
Pt21 0.00124 -0.00361 0.00138
Pt22 0.00055 0.00188 -0.00365
Pt23 -0.01734 -0.00173 0.00958
Pt24 0.00199 0.00094 0.00410

Pt3 moved by 0.01459 -0.00348 0.00002
Tc1 0.00211 -0.00203 0.00225
Tc2 -0.00199 -0.00379 0.00047
Tc3 -0.00085 0.00025 -0.00523
Tc4 -0.00165 -0.00384 -0.00076
Tc5 0.00091 0.00012 -0.00207
Tc6 0.00150 0.00250 -0.00316
Tc7 0.00273 0.00069 0.00410
Tc8 0.00081 0.00176 0.00286
Gd1 0.00438 -0.00221 0.01315
Gd2 0.02519 0.00087 -0.01668
Pt1 0.00104 -0.00207 -0.00036
Pt2 0.00083 0.00176 0.00240
Pt3 -0.15763 0.03686 -0.00673
Pt4 0.00010 -0.00087 0.00298
Pt5 0.00158 0.00495 -0.00078
Pt6 0.00458 0.00012 0.01336
Pt7 0.00064 -0.00159 0.00220
Pt8 -0.00069 0.00060 0.00101
Pt9 -0.00109 0.00230 0.00146
Pt10 0.04664 -0.01300 0.01582
Pt11 -0.00472 -0.00587 -0.01250
Pt12 -0.00047 -0.00050 -0.00238
Pt13 0.00019 0.00332 0.00196
Pt14 0.00469 -0.00036 -0.01039
Pt15 0.00069 0.00050 0.00083
Pt16 0.04876 -0.01102 0.01623
Pt17 -0.00120 0.00092 -0.00044
Pt18 0.00018 -0.00813 -0.00020
Pt19 0.00280 0.00471 -0.00116
Pt20 -0.00192 0.00142 -0.00144
Pt21 0.00035 -0.00301 0.00256
Pt22 0.00209 0.00143 0.00315
Pt23 0.02032 -0.00049 -0.01536
Pt24 -0.00089 -0.00630 -0.00715

Pt3 moved by 0.00001 0.00000 -0.01500
Tc1 -0.00082 -0.00219 -0.00303
Tc2 0.00174 -0.00271 -0.01318
Tc3 0.00239 -0.00006 -0.00674
Tc4 -0.00148 -0.00396 0.00002
Tc5 0.00045 0.00058 -0.00303
Tc6 0.00097 0.00241 -0.00322
Tc7 -0.00330 0.00073 -0.00424
Tc8 0.00030 0.00193 0.00334
Gd1 -0.01138 -0.00185 -0.01784
Gd2 0.01815 0.00075 -0.00821
Pt1 0.00064 -0.00194 0.00004
Pt2 -0.00053 0.00207 0.00013
Pt3 0.00572 -0.00086 0.12072
Pt4 0.00001 -0.00093 0.00275
Pt5 0.00157 0.00496 -0.00060
Pt6 0.00085 0.00029 0.01180
Pt7 0.00113 -0.00166 0.00102
Pt8 0.00051 0.00039 0.00098
Pt9 -0.00077 0.00239 -0.00044
Pt10 -0.01760 -0.00023 0.00121
Pt11 0.00073 0.00294 -0.04472
Pt12 0.00147 -0.00030 -0.00206
Pt13 -0.00018 0.00272 0.00357
Pt14 -0.00218 -0.00031 -0.00967
Pt15 0.00053 0.00058 0.00105
Pt16 -0.01954 0.00152 0.00121
Pt17 -0.00112 0.00079 0.00203
Pt18 0.00041 -0.00795 0.00007
Pt19 0.00298 0.00399 0.00079
Pt20 -0.00192 0.00147 -0.00150
Pt21 0.00041 -0.00336 0.00304
Pt22 -0.00247 0.00166 -0.00152
Pt23 0.01742 -0.00115 -0.00918
Pt24 0.00493 -0.00270 -0.02456

Pt3 moved by -0.00001 0.00000 0.01500
Tc1 -0.00049 -0.00211 0.00671
Tc2 -0.00387 -0.00283 0.00683
Tc3 -0.00355 0.00008 0.00616
Tc4 -0.00253 -0.00380 -0.00068
Tc5 -0.00324 0.00077 0.00469
Tc6 0.00152 0.00235 -0.00323
Tc7 0.00598 0.00080 0.00460
Tc8 0.00085 0.00186 0.00278
Gd1 0.01222 -0.00192 0.01745
Gd2 -0.01710 0.00069 0.00922
Pt1 0.00098 -0.00219 -0.00043
Pt2 0.00124 0.00185 0.00391
Pt3 -0.00725 -0.00092 -0.12009
Pt4 0.00020 -0.00083 0.00169
Pt5 0.00115 0.00496 -0.00043
Pt6 0.00152 0.00050 0.01615
Pt7 0.00237 -0.00165 0.00405
Pt8 -0.00118 0.00059 0.00007
Pt9 -0.00046 0.00235 0.00191
Pt10 0.01558 -0.00035 -0.00493
Pt11 -0.00128 0.00286 0.03706
Pt12 -0.00200 -0.00043 0.00086
Pt13 0.00075 0.00274 -0.00040
Pt14 -0.00246 -0.00039 -0.01277
Pt15 0.00019 0.00050 -0.00004
Pt16 0.01692 0.00177 -0.00413
Pt17 0.00016 0.00078 -0.00260
Pt18 -0.00084 -0.00802 -0.00041
Pt19 -0.00129 0.00405 -0.00201
Pt20 -0.00083 0.00158 -0.00121
Pt21 0.00115 -0.00327 0.00093
Pt22 0.00524 0.00163 0.00110
Pt23 -0.01531 -0.00117 0.00416
Pt24 -0.00432 -0.00284 0.02304

Pt4 moved by -0.01459 0.00348 -0.00002
Tc1 -0.00064 -0.00197 0.00013
Tc2 -0.00067 -0.00295 -0.00225
Tc3 -0.00218 -0.00024 -0.00150
Tc4 -0.02057 -0.00224 0.00526
Tc5 0.00030 0.00126 0.00060
Tc6 -0.00929 0.00286 -0.00032
Tc7 0.00217 0.00019 0.00064
Tc8 -0.01386 0.00154 0.00298
Gd1 -0.00512 -0.00166 -0.00020
Gd2 0.00180 0.00171 0.00320
Pt1 0.00053 -0.00247 0.00244
Pt2 -0.05240 0.01419 -0.01146
Pt3 -0.00072 -0.00092 -0.00047
Pt4 0.15974 -0.04162 0.00864
Pt5 -0.00937 0.00523 -0.01600
Pt6 -0.00943 0.00007 -0.01083
Pt7 -0.00230 -0.00271 0.00426
Pt8 0.00480 0.01577 0.01710
Pt9 -0.00007 0.00212 0.00006
Pt10 -0.00055 -0.00044 -0.00109
Pt11 -0.00089 0.00295 -0.00171
Pt12 0.00154 0.00513 0.01323
Pt13 -0.01432 0.00349 0.01144
Pt14 -0.00235 -0.00020 -0.01134
Pt15 0.00118 0.00059 -0.00093
Pt16 -0.00154 0.00143 -0.00193
Pt17 -0.00135 0.00101 0.00033
Pt18 -0.00027 -0.00769 0.00133
Pt19 0.00030 0.00412 -0.00102
Pt20 0.00082 0.00172 -0.00005
Pt21 -0.02752 0.00168 -0.00720
Pt22 0.00121 0.00162 0.00036
Pt23 0.00098 -0.00114 -0.00219
Pt24 0.00006 -0.00243 -0.00149

Pt4 moved by 0.01459 -0.00348 0.00002
Tc1 -0.00063 -0.00232 0.00384
Tc2 -0.00114 -0.00259 -0.00316
Tc3 0.00092 0.00026 0.00091
Tc4 0.01517 -0.00553 -0.00516
Tc5 -0.00311 0.00011 0.00108
Tc6 0.01168 0.00188 -0.00587
Tc7 0.00072 0.00131 -0.00015
Tc8 0.01481 0.00226 0.00327
Gd1 0.00543 -0.00208 -0.00111
Gd2 -0.00026 -0.00028 -0.00228
Pt1 0.00108 -0.00161 -0.00275
Pt2 0.05027 -0.00895 0.01445
Pt3 -0.00074 -0.00086 -0.00032
Pt4 -0.15895 0.03929 -0.00404
Pt5 0.01273 0.00473 0.01596
Pt6 0.01187 0.00063 0.03804
Pt7 0.00577 -0.00061 0.00075
Pt8 -0.00502 -0.01449 -0.01602
Pt9 -0.00132 0.00261 0.00134
Pt10 -0.00120 -0.00013 -0.00222
Pt11 -0.00030 0.00286 -0.00333
Pt12 -0.00226 -0.00613 -0.01493
Pt13 0.01594 0.00197 -0.00907
Pt14 -0.00238 -0.00051 -0.01114
Pt15 -0.00046 0.00048 0.00194
Pt16 -0.00116 0.00188 -0.00137
Pt17 0.00043 0.00057 -0.00086
Pt18 -0.00013 -0.00829 -0.00167
Pt19 0.00145 0.00390 -0.00010
Pt20 -0.00363 0.00136 -0.00261
Pt21 0.03111 -0.00907 0.01166
Pt22 0.00149 0.00165 -0.00085
Pt23 0.00070 -0.00117 -0.00265
Pt24 0.00113 -0.00312 -0.00157

Pt4 moved by 0.00001 0.00000 -0.01500
Tc1 -0.00044 -0.00186 0.00192
Tc2 -0.00100 -0.00287 -0.00382
Tc3 -0.00070 0.00007 -0.00063
Tc4 0.00953 -0.00390 -0.00076
Tc5 -0.00066 0.00073 0.00031
Tc6 0.00058 0.00240 -0.00845
Tc7 0.00174 0.00052 0.00159
Tc8 -0.00262 0.00192 0.00548
Gd1 -0.00291 -0.00184 -0.00532
Gd2 0.00291 0.00078 -0.00833
Pt1 0.00131 -0.00195 -0.00111
Pt2 -0.01547 0.00177 0.00572
Pt3 -0.00148 -0.00089 0.00015
Pt4 0.00657 -0.00081 0.17512
Pt5 -0.01228 0.00503 -0.02172
Pt6 -0.02102 0.00028 -0.03086
Pt7 0.00076 -0.00157 0.00182
Pt8 0.01246 0.00036 -0.06038
Pt9 -0.00204 0.00220 0.00116
Pt10 -0.00013 -0.00031 0.00161
Pt11 -0.00010 0.00290 -0.00198
Pt12 0.02019 -0.00032 -0.02683
Pt13 0.00883 0.00276 -0.00464
Pt14 -0.00122 -0.00030 -0.01261
Pt15 0.00020 0.00051 -0.00287
Pt16 -0.00169 0.00160 -0.00017
Pt17 0.00039 0.00087 -0.00125
Pt18 -0.00053 -0.00794 0.00154
Pt19 0.00046 0.00402 -0.00034
Pt20 0.00297 0.00153 -0.00453
Pt21 -0.00790 -0.00326 0.00551
Pt22 0.00114 0.00161 -0.00027
Pt23 0.00061 -0.00110 -0.00282
Pt24 0.00153 -0.00290 -0.00224

Pt4 moved by -0.00001 0.00000 0.01500
Tc1 -0.00080 -0.00244 0.00204
Tc2 -0.00085 -0.00266 -0.00154
Tc3 -0.00049 -0.00005 0.00013
Tc4 -0.01409 -0.00386 0.00012
Tc5 -0.00218 0.00063 0.00135
Tc6 0.00190 0.00236 0.00221
Tc7 0.00109 0.00103 -0.00102
Tc8 0.00374 0.00187 0.00058
Gd1 0.00311 -0.00193 0.00395
Gd2 -0.00126 0.00067 0.00901
Pt1 0.00030 -0.00218 0.00081
Pt2 0.01606 0.00216 -0.00149
Pt3 0.00002 -0.00090 -0.00092
Pt4 -0.00589 -0.00096 -0.17057
Pt5 0.01614 0.00489 0.02217
Pt6 0.02182 0.00051 0.05603
Pt7 0.00274 -0.00174 0.00322
Pt8 -0.01384 0.00062 0.06428
Pt9 0.00079 0.00254 0.00030
Pt10 -0.00162 -0.00026 -0.00490
Pt11 -0.00109 0.00290 -0.00311
Pt12 -0.02000 -0.00043 0.02369
Pt13 -0.00785 0.00270 0.00758
Pt14 -0.00350 -0.00039 -0.00980
Pt15 0.00054 0.00059 0.00392
Pt16 -0.00102 0.00171 -0.00315
Pt17 -0.00134 0.00069 0.00066
Pt18 0.00013 -0.00805 -0.00196
Pt19 0.00134 0.00401 -0.00080
Pt20 -0.00575 0.00153 0.00187
Pt21 0.00962 -0.00336 -0.00153
Pt22 0.00161 0.00166 -0.00022
Pt23 0.00105 -0.00121 -0.00203
Pt24 -0.00040 -0.00264 -0.00086

Pt5 moved by -0.01459 0.00348 -0.00002
Tc1 -0.00383 -0.00176 0.00260
Tc2 0.00045 -0.00291 -0.00295
Tc3 -0.00046 0.00041 0.00113
Tc4 -0.01648 -0.00394 -0.00179
Tc5 -0.00041 0.00044 0.00052
Tc6 -0.04018 0.00942 -0.00835
Tc7 0.00466 0.00004 -0.00066
Tc8 -0.04675 0.00414 0.02232
Gd1 0.00007 -0.00199 -0.00092
Gd2 0.00100 0.00068 0.00070
Pt1 -0.02775 -0.00193 0.01509
Pt2 -0.00788 0.00194 0.00648
Pt3 -0.00093 -0.00084 -0.00020
Pt4 -0.01123 -0.00070 -0.01203
Pt5 0.19855 -0.03402 -0.01168
Pt6 0.00206 0.00045 0.01411
Pt7 0.00340 -0.00175 0.00125
Pt8 -0.03271 0.00742 -0.00869
Pt9 -0.00094 0.00293 0.00008
Pt10 -0.00045 -0.00030 -0.00105
Pt11 -0.00051 0.00284 -0.00337
Pt12 -0.00123 -0.00067 -0.00180
Pt13 0.00095 0.00231 0.00443
Pt14 -0.00303 -0.00030 -0.01144
Pt15 0.00189 0.00942 0.01591
Pt16 -0.00108 0.00159 -0.00209
Pt17 -0.00216 0.00068 0.00143
Pt18 -0.01189 -0.00858 -0.02168
Pt19 0.00102 0.00420 0.00038
Pt20 -0.01200 0.00280 -0.00199
Pt21 0.00595 0.00995 0.00889
Pt22 0.00073 0.00201 -0.00007
Pt23 0.00056 -0.00116 -0.00332
Pt24 0.00063 -0.00282 -0.00122

Pt5 moved by 0.01459 -0.00348 0.00002
Tc1 0.00250 -0.00252 0.00146
Tc2 -0.00226 -0.00264 -0.00242
Tc3 -0.00076 -0.00037 -0.00165
Tc4 0.01279 -0.00390 0.00079
Tc5 -0.00237 0.00093 0.00116
Tc6 0.04517 -0.00583 0.00263
Tc7 -0.00178 0.00150 0.00123
Tc8 0.05129 -0.00033 -0.01842
Gd1 0.00024 -0.00179 -0.00038
Gd2 0.00053 0.00077 0.00015
Pt1 0.02765 -0.00227 -0.01430
Pt2 0.00856 0.00199 -0.00265
Pt3 -0.00053 -0.00096 -0.00060
Pt4 0.01090 -0.00110 0.01570
Pt5 -0.19852 0.04459 0.01150
Pt6 0.00037 0.00033 0.01384
Pt7 0.00004 -0.00157 0.00395
Pt8 0.03027 -0.00565 0.00934
Pt9 -0.00028 0.00179 0.00131
Pt10 -0.00125 -0.00028 -0.00224
Pt11 -0.00069 0.00296 -0.00169
Pt12 0.00077 -0.00007 0.00047
Pt13 -0.00042 0.00312 -0.00146
Pt14 -0.00167 -0.00040 -0.01108
Pt15 -0.00089 -0.00812 -0.01472
Pt16 -0.00162 0.00173 -0.00119
Pt17 0.00111 0.00089 -0.00202
Pt18 0.01172 -0.00731 0.02213
Pt19 0.00073 0.00383 -0.00151
Pt20 0.00920 0.00019 -0.00058
Pt21 -0.00433 -0.01689 -0.00486
Pt22 0.00202 0.00127 -0.00045
Pt23 0.00106 -0.00117 -0.00155
Pt24 0.00043 -0.00272 -0.00184

Pt5 moved by 0.00001 0.00000 -0.01500
Tc1 -0.00293 -0.00240 -0.00257
Tc2 -0.00039 -0.00277 -0.00061
Tc3 0.00013 0.00009 -0.00015
Tc4 -0.00008 -0.00389 -0.00257
Tc5 -0.00171 0.00065 0.00139
Tc6 -0.01026 0.00244 -0.00454
Tc7 0.00549 0.00083 -0.00752
Tc8 0.02926 0.00176 -0.00953
Gd1 0.00008 -0.00186 0.00006
Gd2 0.00086 0.00067 0.00091
Pt1 0.01359 -0.00214 -0.00430
Pt2 0.00081 0.00201 0.00003
Pt3 -0.00045 -0.00091 -0.00048
Pt4 -0.01682 -0.00082 -0.02036
Pt5 -0.01178 0.00495 0.19547
Pt6 0.00209 0.00035 0.01458
Pt7 0.00564 -0.00162 0.00054
Pt8 -0.00855 0.00041 0.00839
Pt9 -0.00419 0.00239 -0.00287
Pt10 -0.00058 -0.00031 -0.00065
Pt11 -0.00023 0.00302 -0.00279
Pt12 0.00054 -0.00032 -0.00396
Pt13 0.00055 0.00279 0.00140
Pt14 -0.00312 -0.00025 -0.01212
Pt15 0.00783 0.00058 -0.03671
Pt16 -0.00133 0.00157 -0.00192
Pt17 -0.00091 0.00074 -0.00174
Pt18 -0.02329 -0.00786 -0.04268
Pt19 0.00058 0.00389 -0.00054
Pt20 -0.00362 0.00156 -0.00066
Pt21 0.02105 -0.00340 -0.05700
Pt22 0.00117 0.00169 -0.00176
Pt23 0.00039 -0.00116 -0.00321
Pt24 0.00016 -0.00268 -0.00152

Pt5 moved by -0.00001 0.00000 0.01500
Tc1 0.00175 -0.00190 0.00676
Tc2 -0.00145 -0.00276 -0.00481
Tc3 -0.00127 -0.00006 -0.00028
Tc4 -0.00390 -0.00388 0.00183
Tc5 -0.00107 0.00071 0.00026
Tc6 0.01277 0.00233 -0.00168
Tc7 -0.00278 0.00070 0.00822
Tc8 -0.02709 0.00202 0.01527
Gd1 0.00020 -0.00192 -0.00137
Gd2 0.00066 0.00078 -0.00009
Pt1 -0.01258 -0.00199 0.00417
Pt2 -0.00026 0.00191 0.00397
Pt3 -0.00100 -0.00088 -0.00031
Pt4 0.01595 -0.00093 0.02353
Pt5 0.01272 0.00497 -0.19824
Pt6 0.00030 0.00044 0.01334
Pt7 -0.00213 -0.00169 0.00450
Pt8 0.00826 0.00057 -0.00718
Pt9 0.00303 0.00235 0.00439
Pt10 -0.00112 -0.00026 -0.00268
Pt11 -0.00097 0.00279 -0.00232
Pt12 -0.00108 -0.00041 0.00262
Pt13 0.00004 0.00267 0.00162
Pt14 -0.00158 -0.00044 -0.01037
Pt15 -0.00772 0.00050 0.03990
Pt16 -0.00137 0.00173 -0.00135
Pt17 -0.00012 0.00082 0.00113
Pt18 0.02486 -0.00812 0.04532
Pt19 0.00118 0.00413 -0.00062
Pt20 0.00063 0.00150 -0.00205
Pt21 -0.01857 -0.00324 0.05843
Pt22 0.00160 0.00158 0.00124
Pt23 0.00122 -0.00117 -0.00160
Pt24 0.00090 -0.00285 -0.00154

Pt6 moved by -0.01459 0.00348 -0.00002
Tc1 -0.00112 -0.00188 0.00226
Tc2 0.00013 -0.00285 -0.00276
Tc3 -0.00077 -0.00034 -0.00070
Tc4 0.00127 -0.00454 0.00084
Tc5 -0.00122 0.00089 0.00131
Tc6 0.00077 0.00225 -0.00309
Tc7 0.00103 0.00097 0.00072
Tc8 -0.00184 0.00272 0.00341
Gd1 -0.03951 0.00745 -0.01635
Gd2 -0.03002 -0.00039 0.02809
Pt1 0.00077 -0.00206 -0.00045
Pt2 0.00249 0.00909 0.01659
Pt3 -0.00405 -0.00044 -0.00069
Pt4 -0.01044 -0.00115 -0.01825
Pt5 0.00224 0.00498 0.00041
Pt6 0.14465 -0.02236 0.01188
Pt7 -0.01291 -0.00183 0.01002
Pt8 -0.00153 0.00070 -0.00052
Pt9 0.00007 0.00229 0.00027
Pt10 -0.00089 -0.00086 -0.00119
Pt11 0.00010 0.00286 -0.00061
Pt12 -0.03676 0.00719 -0.01277
Pt13 -0.00617 0.00247 0.00125
Pt14 0.00281 0.00031 -0.01074
Pt15 0.00048 0.00054 0.00046
Pt16 -0.00232 0.00174 -0.00088
Pt17 -0.00094 0.00087 -0.00103
Pt18 -0.00061 -0.00804 -0.00024
Pt19 0.00153 0.00322 -0.00041
Pt20 -0.00140 0.00160 -0.00121
Pt21 0.00193 -0.00365 -0.00012
Pt22 0.00162 0.00154 -0.00107
Pt23 0.00088 -0.00107 -0.00098
Pt24 -0.01028 -0.00220 -0.00344

Pt6 moved by 0.01459 -0.00348 0.00002
Tc1 -0.00013 -0.00241 0.00176
Tc2 -0.00196 -0.00269 -0.00266
Tc3 -0.00048 0.00035 0.00010
Tc4 -0.00520 -0.00323 -0.00155
Tc5 -0.00163 0.00049 0.00034
Tc6 0.00170 0.00251 -0.00332
Tc7 0.00180 0.00057 -0.00019
Tc8 0.00289 0.00107 0.00272
Gd1 0.03812 -0.01034 0.01438
Gd2 0.03294 0.00193 -0.02862
Pt1 0.00088 -0.00207 0.00000
Pt2 -0.00180 -0.00497 -0.01210
Pt3 0.00262 -0.00135 -0.00009
Pt4 0.01088 -0.00057 0.02347
Pt5 0.00057 0.00495 -0.00135
Pt6 -0.14286 0.02328 0.01532
Pt7 0.01548 -0.00157 -0.00420
Pt8 0.00089 0.00030 0.00163
Pt9 -0.00132 0.00245 0.00118
Pt10 -0.00084 0.00028 -0.00230
Pt11 -0.00132 0.00295 -0.00444
Pt12 0.03796 -0.00917 0.01240
Pt13 0.00669 0.00297 0.00188
Pt14 -0.00763 -0.00098 -0.01175
Pt15 0.00023 0.00055 0.00059
Pt16 -0.00042 0.00155 -0.00242
Pt17 -0.00005 0.00068 0.00048
Pt18 0.00022 -0.00794 -0.00016
Pt19 0.00028 0.00482 -0.00077
Pt20 -0.00138 0.00148 -0.00152
Pt21 -0.00036 -0.00298 0.00423
Pt22 0.00115 0.00171 0.00054
Pt23 0.00071 -0.00125 -0.00389
Pt24 0.01139 -0.00335 0.00032

Pt6 moved by 0.00001 0.00000 -0.01500
Tc1 -0.00099 -0.00201 0.00310
Tc2 -0.00074 -0.00282 -0.00293
Tc3 -0.00196 0.00007 -0.00174
Tc4 -0.00089 -0.00387 -0.00948
Tc5 -0.00008 0.00060 0.00134
Tc6 0.00043 0.00238 -0.00267
Tc7 0.00208 0.00081 -0.00063
Tc8 0.00289 0.00187 0.00067
Gd1 -0.01777 -0.00189 0.00350
Gd2 0.03194 0.00069 -0.01681
Pt1 0.00041 -0.00200 0.00024
Pt2 0.01613 0.00191 -0.02258
Pt3 -0.00010 -0.00088 -0.00255
Pt4 -0.02416 -0.00090 -0.03974
Pt5 0.00153 0.00504 0.00009
Pt6 -0.00114 0.00057 0.08663
Pt7 0.01010 -0.00152 0.00413
Pt8 0.00094 0.00043 0.00058
Pt9 -0.00077 0.00221 0.00116
Pt10 -0.00364 -0.00042 -0.00224
Pt11 0.00040 0.00290 -0.00004
Pt12 -0.01122 -0.00049 0.01506
Pt13 -0.00149 0.00272 0.00354
Pt14 0.00099 -0.00021 -0.00946
Pt15 0.00021 0.00045 0.00087
Pt16 -0.00096 0.00163 -0.00164
Pt17 -0.00032 0.00082 0.00015
Pt18 -0.00027 -0.00796 0.00015
Pt19 0.00047 0.00407 -0.00122
Pt20 0.00003 0.00155 -0.00264
Pt21 -0.00319 -0.00337 -0.00027
Pt22 0.00087 0.00166 -0.00089
Pt23 0.00119 -0.00120 -0.00210
Pt24 -0.00092 -0.00281 -0.00157

Pt6 moved by -0.00001 0.00000 0.01500
Tc1 -0.00025 -0.00229 0.00088
Tc2 -0.00108 -0.00272 -0.00251
Tc3 0.00073 -0.00004 0.00122
Tc4 -0.00312 -0.00389 0.00891
Tc5 -0.00275 0.00077 0.00032
Tc6 0.00209 0.00239 -0.00374
Tc7 0.00073 0.00073 0.00113
Tc8 -0.00187 0.00191 0.00552
Gd1 0.01804 -0.00188 -0.00438
Gd2 -0.02957 0.00076 0.01750
Pt1 0.00123 -0.00213 -0.00067
Pt2 -0.01615 0.00202 0.02815
Pt3 -0.00138 -0.00091 0.00180
Pt4 0.02600 -0.00085 0.04715
Pt5 0.00121 0.00488 -0.00115
Pt6 0.00264 0.00021 -0.06273
Pt7 -0.00693 -0.00180 0.00100
Pt8 -0.00159 0.00055 0.00056
Pt9 -0.00051 0.00253 0.00028
Pt10 0.00181 -0.00017 -0.00114
Pt11 -0.00157 0.00291 -0.00503
Pt12 0.01033 -0.00024 -0.01655
Pt13 0.00200 0.00274 -0.00047
Pt14 -0.00563 -0.00049 -0.01383
Pt15 0.00054 0.00063 0.00019
Pt16 -0.00171 0.00168 -0.00162
Pt17 -0.00063 0.00074 -0.00070
Pt18 -0.00015 -0.00801 -0.00054
Pt19 0.00134 0.00396 0.00008
Pt20 -0.00285 0.00152 -0.00003
Pt21 0.00479 -0.00327 0.00431
Pt22 0.00186 0.00161 0.00038
Pt23 0.00041 -0.00112 -0.00276
Pt24 0.00197 -0.00273 -0.00151

Pt7 moved by -0.01459 0.00348 -0.00002
Tc1 -0.00001 -0.00245 0.00218
Tc2 -0.00144 -0.00267 -0.00283
Tc3 -0.00088 0.00028 -0.00111
Tc4 -0.02149 -0.00306 -0.03294
Tc5 -0.00020 0.00050 0.00076
Tc6 -0.00010 0.00498 -0.00009
Tc7 0.00026 0.00065 -0.00001
Tc8 0.00449 0.00573 0.01054
Gd1 0.00361 0.00383 0.00898
Gd2 -0.00269 0.00092 0.00083
Pt1 -0.00033 -0.00200 -0.00194
Pt2 -0.04918 0.01348 -0.01203
Pt3 0.00037 -0.00102 -0.00099
Pt4 -0.00387 -0.00187 0.00133
Pt5 0.00305 0.00493 0.00332
Pt6 -0.01262 0.00017 0.02188
Pt7 0.20847 -0.04223 0.01084
Pt8 -0.00113 0.00084 -0.00087
Pt9 -0.00014 0.00243 0.00107
Pt10 -0.00102 0.00025 -0.00038
Pt11 -0.00065 0.00295 -0.00201
Pt12 -0.00626 -0.00105 -0.00112
Pt13 -0.05651 0.01870 -0.01479
Pt14 -0.00313 -0.00033 -0.01131
Pt15 -0.00006 0.00054 0.00008
Pt16 -0.00111 0.00176 0.00022
Pt17 -0.00130 0.00068 -0.00057
Pt18 0.00064 -0.00787 -0.00024
Pt19 0.00076 0.00389 -0.00106
Pt20 -0.00427 0.00211 -0.00137
Pt21 -0.05311 -0.00312 0.03534
Pt22 0.00174 0.00156 -0.00040
Pt23 0.00070 -0.00127 -0.00219
Pt24 -0.00260 -0.00226 -0.00912

Pt7 moved by 0.01459 -0.00348 0.00002
Tc1 -0.00129 -0.00186 0.00175
Tc2 -0.00035 -0.00285 -0.00253
Tc3 -0.00034 -0.00027 0.00062
Tc4 0.01778 -0.00477 0.03338
Tc5 -0.00261 0.00088 0.00085
Tc6 0.00255 -0.00019 -0.00618
Tc7 0.00260 0.00087 0.00052
Tc8 -0.00336 -0.00179 -0.00468
Gd1 -0.00345 -0.00778 -0.01032
Gd2 0.00428 0.00055 -0.00011
Pt1 0.00190 -0.00213 0.00139
Pt2 0.05247 -0.01094 0.01679
Pt3 -0.00185 -0.00076 0.00021
Pt4 0.00418 0.00017 0.00331
Pt5 -0.00033 0.00500 -0.00421
Pt6 0.01582 0.00069 0.00538
Pt7 -0.20261 0.03881 -0.00784
Pt8 0.00051 0.00011 0.00209
Pt9 -0.00112 0.00230 0.00041
Pt10 -0.00070 -0.00083 -0.00294
Pt11 -0.00051 0.00285 -0.00302
Pt12 0.00583 0.00028 -0.00023
Pt13 0.05426 -0.01167 0.01695
Pt14 -0.00155 -0.00036 -0.01115
Pt15 0.00078 0.00055 0.00097
Pt16 -0.00160 0.00154 -0.00355
Pt17 0.00034 0.00089 0.00008
Pt18 -0.00101 -0.00812 -0.00019
Pt19 0.00101 0.00414 -0.00009
Pt20 0.00143 0.00096 -0.00136
Pt21 0.05146 -0.00360 -0.02931
Pt22 0.00097 0.00170 -0.00011
Pt23 0.00092 -0.00105 -0.00268
Pt24 0.00360 -0.00329 0.00580

Pt7 moved by 0.00001 0.00000 -0.01500
Tc1 -0.00048 -0.00212 0.00365
Tc2 -0.00065 -0.00270 -0.00313
Tc3 -0.00034 0.00001 -0.00116
Tc4 -0.01836 -0.00387 -0.04894
Tc5 -0.00150 0.00070 0.00059
Tc6 0.00758 0.00240 -0.01744
Tc7 -0.00036 0.00073 0.00004
Tc8 -0.00735 0.00184 -0.02600
Gd1 0.01064 -0.00187 -0.02872
Gd2 -0.00106 0.00071 -0.00128
Pt1 -0.00282 -0.00204 -0.00591
Pt2 -0.01050 0.00195 0.00148
Pt3 -0.00040 -0.00092 -0.00194
Pt4 0.00195 -0.00087 0.00157
Pt5 -0.00005 0.00492 -0.00249
Pt6 0.00873 0.00038 0.01547
Pt7 0.01055 -0.00171 0.16003
Pt8 -0.00310 0.00057 0.00038
Pt9 -0.00101 0.00221 0.00151
Pt10 -0.00088 -0.00031 -0.00737
Pt11 -0.00071 0.00290 -0.00249
Pt12 -0.00241 -0.00037 0.00009
Pt13 -0.01859 0.00268 0.00224
Pt14 -0.00150 -0.00036 -0.01218
Pt15 0.00090 0.00056 0.00100
Pt16 -0.00028 0.00169 0.00172
Pt17 -0.00004 0.00083 0.00017
Pt18 -0.00025 -0.00790 -0.00091
Pt19 0.00076 0.00400 0.00003
Pt20 -0.00298 0.00152 -0.00320
Pt21 0.03152 -0.00328 -0.01359
Pt22 0.00197 0.00164 -0.00032
Pt23 0.00064 -0.00120 -0.00150
Pt24 0.00039 -0.00271 -0.01140

Pt7 moved by -0.00001 0.00000 0.01500
Tc1 -0.00079 -0.00218 0.00033
Tc2 -0.00116 -0.00284 -0.00228
Tc3 -0.00085 0.00000 0.00066
Tc4 0.01629 -0.00390 0.05158
Tc5 -0.00134 0.00067 0.00107
Tc6 -0.00527 0.00235 0.01163
Tc7 0.00320 0.00081 0.00047
Tc8 0.00848 0.00194 0.03410
Gd1 -0.01005 -0.00191 0.02641
Gd2 0.00255 0.00074 0.00209
Pt1 0.00456 -0.00209 0.00567
Pt2 0.01115 0.00198 0.00243
Pt3 -0.00104 -0.00087 0.00109
Pt4 -0.00166 -0.00089 0.00297
Pt5 0.00273 0.00500 0.00148
Pt6 -0.00588 0.00041 0.01234
Pt7 -0.00807 -0.00159 -0.15963
Pt8 0.00232 0.00040 0.00060
Pt9 -0.00020 0.00254 -0.00004
Pt10 -0.00085 -0.00026 0.00391
Pt11 -0.00047 0.00291 -0.00256
Pt12 0.00191 -0.00038 -0.00141
Pt13 0.01907 0.00277 0.00113
Pt14 -0.00320 -0.00034 -0.01030
Pt15 -0.00019 0.00052 -0.00002
Pt16 -0.00240 0.00162 -0.00496
Pt17 -0.00093 0.00073 -0.00075
Pt18 -0.00014 -0.00808 0.00052
Pt19 0.00101 0.00403 -0.00120
Pt20 0.00021 0.00155 0.00073
Pt21 -0.03101 -0.00335 0.01795
Pt22 0.00075 0.00163 -0.00020
Pt23 0.00097 -0.00112 -0.00333
Pt24 0.00031 -0.00282 0.00753

Pt8 moved by -0.01459 0.00348 -0.00002
Tc1 0.00090 -0.00212 0.00149
Tc2 -0.00154 -0.00263 -0.00243
Tc3 0.00017 -0.00003 -0.00014
Tc4 -0.01641 -0.00489 -0.00180
Tc5 -0.00171 0.00092 0.00183
Tc6 -0.00989 0.00251 -0.00723
Tc7 -0.00223 0.00115 -0.00075
Tc8 -0.01533 0.00395 -0.00123
Gd1 -0.00099 -0.00199 -0.00266
Gd2 0.00116 0.00094 0.00018
Pt1 0.00627 0.01334 0.01817
Pt2 -0.01187 0.00180 -0.01927
Pt3 -0.00038 -0.00098 0.00045
Pt4 0.00482 0.01396 0.01496
Pt5 -0.02918 0.01109 -0.00836
Pt6 -0.00002 0.00059 0.01521
Pt7 0.00086 -0.00134 -0.00014
Pt8 0.15421 -0.03759 -0.00954
Pt9 -0.00276 0.00280 0.00203
Pt10 -0.00097 -0.00033 -0.00206
Pt11 -0.00057 0.00287 -0.00333
Pt12 0.00153 -0.00101 0.00043
Pt13 -0.00109 0.00258 0.00382
Pt14 -0.00210 -0.00043 -0.01102
Pt15 -0.00592 0.00059 -0.01838
Pt16 -0.00112 0.00164 -0.00191
Pt17 0.00276 -0.00060 -0.00034
Pt18 0.00083 -0.00827 -0.00215
Pt19 0.00017 0.00384 -0.00031
Pt20 -0.04462 0.00246 0.01724
Pt21 -0.02923 -0.00281 0.02018
Pt22 0.00244 0.00167 0.00121
Pt23 0.00074 -0.00103 -0.00300
Pt24 0.00108 -0.00268 -0.00114

Pt8 moved by 0.01459 -0.00348 0.00002
Tc1 -0.00210 -0.00217 0.00256
Tc2 -0.00025 -0.00291 -0.00297
Tc3 -0.00144 0.00006 -0.00040
Tc4 0.01100 -0.00257 0.00071
Tc5 -0.00101 0.00046 -0.00015
Tc6 0.01201 0.00228 0.00086
Tc7 0.00498 0.00035 0.00133
Tc8 0.01625 -0.00008 0.00717
Gd1 0.00123 -0.00179 0.00135
Gd2 0.00040 0.00051 0.00061
Pt1 -0.00459 -0.01710 -0.01831
Pt2 0.01238 0.00212 0.02242
Pt3 -0.00109 -0.00080 -0.00124
Pt4 -0.00495 -0.01608 -0.01051
Pt5 0.03380 -0.00201 0.00797
Pt6 0.00241 0.00019 0.01272
Pt7 0.00252 -0.00196 0.00517
Pt8 -0.15407 0.03897 0.01022
Pt9 0.00142 0.00195 -0.00062
Pt10 -0.00074 -0.00025 -0.00125
Pt11 -0.00060 0.00294 -0.00168
Pt12 -0.00191 0.00024 -0.00164
Pt13 0.00164 0.00286 -0.00076
Pt14 -0.00261 -0.00026 -0.01149
Pt15 0.00696 0.00052 0.02006
Pt16 -0.00158 0.00167 -0.00139
Pt17 -0.00375 0.00217 -0.00031
Pt18 -0.00119 -0.00770 0.00174
Pt19 0.00155 0.00420 -0.00085
Pt20 0.03937 0.00055 -0.01822
Pt21 0.03274 -0.00376 -0.01756
Pt22 0.00033 0.00159 -0.00172
Pt23 0.00088 -0.00130 -0.00185
Pt24 0.00002 -0.00287 -0.00195

Pt8 moved by 0.00001 0.00000 -0.01500
Tc1 -0.00198 -0.00220 0.00212
Tc2 -0.00063 -0.00272 -0.00209
Tc3 -0.00240 -0.00006 0.00043
Tc4 -0.00772 -0.00377 -0.00202
Tc5 -0.00056 0.00075 -0.00203
Tc6 0.00221 0.00248 -0.00313
Tc7 0.00242 0.00082 -0.00527
Tc8 -0.00023 0.00179 0.00475
Gd1 -0.00149 -0.00190 -0.00414
Gd2 0.00085 0.00071 -0.00018
Pt1 0.01504 -0.00224 -0.05783
Pt2 -0.02985 0.00196 -0.03312
Pt3 -0.00121 -0.00088 0.00006
Pt4 0.01751 -0.00098 -0.06152
Pt5 -0.00808 0.00488 0.00715
Pt6 0.00012 0.00045 0.01397
Pt7 0.00019 -0.00167 0.00238
Pt8 -0.01023 0.00071 0.22213
Pt9 0.00187 0.00243 -0.00037
Pt10 -0.00036 -0.00031 -0.00171
Pt11 -0.00087 0.00297 -0.00353
Pt12 -0.00003 -0.00041 -0.00315
Pt13 0.00107 0.00276 -0.00195
Pt14 -0.00189 -0.00039 -0.01044
Pt15 -0.01482 0.00057 -0.02829
Pt16 -0.00160 0.00159 -0.00180
Pt17 -0.00091 0.00069 -0.00340
Pt18 -0.00286 -0.00804 0.00041
Pt19 0.00063 0.00413 -0.00048
Pt20 0.02442 0.00153 -0.01370
Pt21 0.01889 -0.00328 -0.00926
Pt22 0.00178 0.00156 0.00041
Pt23 0.00085 -0.00117 -0.00253
Pt24 -0.00011 -0.00275 -0.00188

Pt8 moved by -0.00001 0.00000 0.01500
Tc1 0.00075 -0.00211 0.00186
Tc2 -0.00116 -0.00282 -0.00327
Tc3 0.00117 0.00008 -0.00097
Tc4 0.00377 -0.00400 0.00102
Tc5 -0.00221 0.00061 0.00368
Tc6 0.00028 0.00228 -0.00311
Tc7 0.00041 0.00072 0.00590
Tc8 0.00141 0.00199 0.00135
Gd1 0.00173 -0.00188 0.00280
Gd2 0.00069 0.00074 0.00101
Pt1 -0.01439 -0.00188 0.06019
Pt2 0.02867 0.00197 0.03496
Pt3 -0.00024 -0.00091 -0.00084
Pt4 -0.01667 -0.00078 0.06313
Pt5 0.01047 0.00504 -0.00841
Pt6 0.00230 0.00035 0.01395
Pt7 0.00324 -0.00164 0.00259
Pt8 0.01066 0.00027 -0.22031
Pt9 -0.00319 0.00230 0.00179
Pt10 -0.00138 -0.00027 -0.00159
Pt11 -0.00030 0.00284 -0.00149
Pt12 -0.00036 -0.00034 0.00174
Pt13 -0.00048 0.00269 0.00502
Pt14 -0.00281 -0.00031 -0.01200
Pt15 0.01692 0.00051 0.03125
Pt16 -0.00110 0.00172 -0.00150
Pt17 -0.00009 0.00087 0.00291
Pt18 0.00246 -0.00793 -0.00074
Pt19 0.00111 0.00390 -0.00064
Pt20 -0.02816 0.00154 0.01136
Pt21 -0.01649 -0.00335 0.01286
Pt22 0.00099 0.00171 -0.00096
Pt23 0.00079 -0.00115 -0.00233
Pt24 0.00122 -0.00279 -0.00121

Pt9 moved by -0.01459 0.00348 -0.00002
Tc1 -0.02094 -0.00091 0.01424
Tc2 -0.00593 -0.00273 -0.00164
Tc3 0.00239 0.00976 0.00762
Tc4 -0.00157 -0.00470 0.00125
Tc5 -0.02129 0.00130 -0.03473
Tc6 0.00011 0.00305 -0.00161
Tc7 -0.01308 0.00048 0.00401
Tc8 -0.00107 0.00208 0.00188
Gd1 0.00010 -0.00179 -0.00096
Gd2 0.00091 0.00079 0.00077
Pt1 -0.01155 -0.00197 0.00845
Pt2 0.00082 0.00221 0.00239
Pt3 -0.00030 -0.00092 -0.00055
Pt4 0.00075 -0.00091 0.00091
Pt5 0.00103 0.00548 -0.00398
Pt6 0.00189 0.00029 0.01387
Pt7 0.00223 -0.00159 0.00221
Pt8 -0.00241 0.00081 0.00294
Pt9 0.17016 -0.04319 0.01887
Pt10 -0.00075 -0.00020 -0.00108
Pt11 -0.00097 0.00575 0.00130
Pt12 -0.00076 -0.00041 -0.00204
Pt13 -0.00027 0.00256 0.00285
Pt14 -0.00237 -0.00042 -0.01208
Pt15 -0.00550 -0.00038 -0.00255
Pt16 -0.00107 0.00149 -0.00239
Pt17 -0.02264 0.00699 -0.01581
Pt18 -0.06099 0.00889 -0.01573
Pt19 -0.00071 0.00392 -0.00342
Pt20 0.00572 0.00850 0.01661
Pt21 -0.00262 -0.00335 0.00074
Pt22 -0.00734 0.00206 0.00211
Pt23 -0.00228 -0.00053 -0.00241
Pt24 0.00029 -0.00241 -0.00202

Pt9 moved by 0.01459 -0.00348 0.00002
Tc1 0.01780 -0.00353 -0.00900
Tc2 0.00407 -0.00281 -0.00395
Tc3 -0.00371 -0.00931 -0.00814
Tc4 -0.00233 -0.00311 -0.00213
Tc5 0.01872 0.00003 0.03726
Tc6 0.00185 0.00180 -0.00520
Tc7 0.01599 0.00111 -0.00324
Tc8 0.00220 0.00167 0.00418
Gd1 0.00016 -0.00198 -0.00032
Gd2 0.00063 0.00065 0.00004
Pt1 0.01406 -0.00213 -0.00929
Pt2 -0.00019 0.00174 0.00160
Pt3 -0.00116 -0.00086 -0.00023
Pt4 -0.00061 -0.00085 0.00357
Pt5 0.00172 0.00448 0.00306
Pt6 0.00050 0.00049 0.01404
Pt7 0.00125 -0.00171 0.00293
Pt8 0.00182 0.00018 -0.00194
Pt9 -0.16841 0.04654 -0.01891
Pt10 -0.00095 -0.00039 -0.00223
Pt11 -0.00024 0.00007 -0.00642
Pt12 0.00028 -0.00033 0.00079
Pt13 0.00081 0.00288 0.00022
Pt14 -0.00229 -0.00027 -0.01038
Pt15 0.00591 0.00151 0.00345
Pt16 -0.00164 0.00180 -0.00087
Pt17 0.02374 -0.00624 0.01595
Pt18 0.05739 -0.02301 0.01429
Pt19 0.00238 0.00413 0.00222
Pt20 -0.00894 -0.00550 -0.01871
Pt21 0.00442 -0.00331 0.00326
Pt22 0.01001 0.00118 -0.00240
Pt23 0.00395 -0.00180 -0.00244
Pt24 0.00079 -0.00313 -0.00105

Pt9 moved by 0.00001 0.00000 -0.01500
Tc1 0.00871 -0.00222 -0.00658
Tc2 0.00348 -0.00286 -0.00602
Tc3 0.00660 -0.00001 -0.04594
Tc4 0.00223 -0.00389 -0.00799
Tc5 -0.03133 0.00074 -0.04629
Tc6 0.00611 0.00242 -0.01093
Tc7 0.00127 0.00095 -0.00026
Tc8 -0.00172 0.00184 -0.00859
Gd1 0.00073 -0.00194 -0.00097
Gd2 0.00054 0.00073 0.00082
Pt1 0.01296 -0.00213 -0.00403
Pt2 0.00031 0.00204 0.00016
Pt3 -0.00144 -0.00092 -0.00156
Pt4 -0.00058 -0.00084 0.00265
Pt5 0.00079 0.00498 -0.00412
Pt6 0.00075 0.00046 0.01441
Pt7 0.00210 -0.00156 0.00332
Pt8 0.00102 0.00043 -0.00057
Pt9 0.01756 0.00251 0.19332
Pt10 -0.00078 -0.00028 -0.00018
Pt11 0.00171 0.00294 -0.01334
Pt12 -0.00013 -0.00043 -0.00251
Pt13 0.00033 0.00262 0.00322
Pt14 -0.00272 -0.00037 -0.01094
Pt15 0.00038 0.00058 0.00423
Pt16 -0.00235 0.00150 -0.00122
Pt17 -0.00490 0.00056 -0.00119
Pt18 -0.02196 -0.00793 0.00209
Pt19 -0.00080 0.00409 -0.00513
Pt20 -0.00037 0.00156 -0.03102
Pt21 -0.00400 -0.00335 -0.00334
Pt22 0.00289 0.00154 -0.00207
Pt23 0.00214 -0.00115 -0.00775
Pt24 0.00048 -0.00260 -0.00170

Pt9 moved by -0.00001 0.00000 0.01500
Tc1 -0.01098 -0.00206 0.01097
Tc2 -0.00531 -0.00268 0.00052
Tc3 -0.00846 -0.00001 0.04811
Tc4 -0.00618 -0.00388 0.00714
Tc5 0.03121 0.00063 0.05126
Tc6 -0.00427 0.00234 0.00298
Tc7 0.00161 0.00057 0.00102
Tc8 0.00271 0.00195 0.01437
Gd1 -0.00046 -0.00183 -0.00032
Gd2 0.00099 0.00071 -0.00003
Pt1 -0.01081 -0.00200 0.00357
Pt2 0.00037 0.00189 0.00378
Pt3 -0.00001 -0.00087 0.00080
Pt4 0.00071 -0.00091 0.00179
Pt5 0.00204 0.00494 0.00314
Pt6 0.00166 0.00033 0.01353
Pt7 0.00137 -0.00175 0.00177
Pt8 -0.00168 0.00055 0.00159
Pt9 -0.02069 0.00222 -0.19573
Pt10 -0.00097 -0.00030 -0.00313
Pt11 -0.00302 0.00286 0.00857
Pt12 -0.00031 -0.00032 0.00122
Pt13 0.00021 0.00283 -0.00013
Pt14 -0.00195 -0.00033 -0.01150
Pt15 0.00019 0.00051 -0.00333
Pt16 -0.00036 0.00182 -0.00209
Pt17 0.00395 0.00100 0.00050
Pt18 0.02199 -0.00804 -0.00193
Pt19 0.00258 0.00394 0.00414
Pt20 -0.00184 0.00151 0.02689
Pt21 0.00558 -0.00327 0.00729
Pt22 -0.00007 0.00174 0.00154
Pt23 -0.00040 -0.00116 0.00309
Pt24 0.00060 -0.00293 -0.00139

Pt10 moved by -0.01459 0.00348 -0.00002
Tc1 -0.00049 -0.00243 0.00077
Tc2 -0.00554 -0.00223 -0.00267
Tc3 -0.00182 0.00007 0.00099
Tc4 -0.00119 -0.00383 -0.00087
Tc5 0.00050 0.00079 0.00341
Tc6 0.00073 0.00242 -0.00165
Tc7 0.00257 0.00068 0.00030
Tc8 -0.00009 0.00176 0.00287
Gd1 0.00634 0.00507 0.00629
Gd2 -0.00972 0.00226 -0.00248
Pt1 0.00054 -0.00218 -0.00020
Pt2 0.00054 0.00192 0.00166
Pt3 -0.04823 0.01171 -0.01689
Pt4 0.00045 -0.00111 0.00302
Pt5 0.00177 0.00495 -0.00024
Pt6 0.00121 0.00002 0.01144
Pt7 0.00157 -0.00121 0.00248
Pt8 -0.00045 0.00044 0.00104
Pt9 -0.00051 0.00256 0.00083
Pt10 0.14423 -0.03576 -0.01024
Pt11 -0.00665 0.00250 -0.01573
Pt12 0.00154 -0.00026 -0.00337
Pt13 -0.00075 0.00289 0.00389
Pt14 -0.04919 0.00946 -0.01302
Pt15 0.00037 0.00059 -0.00043
Pt16 -0.00777 0.00108 -0.00429
Pt17 0.00049 0.00106 -0.00066
Pt18 -0.00077 -0.00821 -0.00139
Pt19 -0.01640 0.00398 0.00589
Pt20 -0.00173 0.00170 -0.00134
Pt21 0.00077 -0.00307 0.00076
Pt22 0.00024 0.00180 0.00227
Pt23 0.00806 0.00314 0.00631
Pt24 -0.02061 -0.00255 0.02124

Pt10 moved by 0.01459 -0.00348 0.00002
Tc1 -0.00075 -0.00190 0.00325
Tc2 0.00375 -0.00326 -0.00289
Tc3 0.00061 -0.00005 -0.00145
Tc4 -0.00281 -0.00394 0.00011
Tc5 -0.00340 0.00056 -0.00187
Tc6 0.00175 0.00234 -0.00474
Tc7 0.00025 0.00086 0.00027
Tc8 0.00122 0.00202 0.00326
Gd1 -0.00599 -0.00869 -0.00747
Gd2 0.01129 -0.00082 0.00335
Pt1 0.00108 -0.00196 -0.00018
Pt2 0.00008 0.00202 0.00229
Pt3 0.04453 -0.01216 0.01546
Pt4 -0.00017 -0.00066 0.00156
Pt5 0.00098 0.00498 -0.00079
Pt6 0.00116 0.00075 0.01669
Pt7 0.00193 -0.00209 0.00252
Pt8 -0.00022 0.00054 0.00005
Pt9 -0.00075 0.00220 0.00064
Pt10 -0.14580 0.03543 0.00705
Pt11 0.00525 0.00330 0.00984
Pt12 -0.00206 -0.00048 0.00211
Pt13 0.00125 0.00257 -0.00077
Pt14 0.04673 -0.01166 -0.00892
Pt15 0.00039 0.00049 0.00147
Pt16 0.00511 0.00223 0.00092
Pt17 -0.00144 0.00050 0.00008
Pt18 0.00037 -0.00776 0.00095
Pt19 0.01963 0.00408 -0.00798
Pt20 -0.00110 0.00137 -0.00137
Pt21 0.00080 -0.00356 0.00322
Pt22 0.00262 0.00148 -0.00288
Pt23 -0.00653 -0.00570 -0.01087
Pt24 0.02024 -0.00303 -0.02289

Pt10 moved by 0.00001 0.00000 -0.01500
Tc1 -0.00062 -0.00220 -0.00022
Tc2 -0.00385 -0.00273 -0.00522
Tc3 0.00065 -0.00001 -0.00495
Tc4 -0.00336 -0.00385 0.00024
Tc5 -0.00094 0.00057 -0.00726
Tc6 0.00149 0.00235 -0.00388
Tc7 0.00017 0.00086 0.00206
Tc8 0.00160 0.00185 0.00470
Gd1 0.01026 -0.00185 -0.03864
Gd2 0.00237 0.00077 -0.00011
Pt1 0.00096 -0.00195 -0.00013
Pt2 0.00088 0.00189 0.00048
Pt3 -0.01823 -0.00092 0.00291
Pt4 0.00070 -0.00088 0.00552
Pt5 0.00200 0.00503 0.00052
Pt6 0.00181 0.00050 0.01350
Pt7 0.00307 -0.00162 -0.00305
Pt8 -0.00073 0.00050 0.00046
Pt9 -0.00001 0.00241 0.00222
Pt10 -0.00917 -0.00031 0.09750
Pt11 -0.01500 0.00295 -0.02121
Pt12 -0.00357 -0.00041 0.00055
Pt13 0.00236 0.00268 -0.00074
Pt14 -0.01182 -0.00035 0.00587
Pt15 -0.00033 0.00044 0.00033
Pt16 -0.00057 0.00169 -0.00069
Pt17 0.00027 0.00083 -0.00159
Pt18 -0.00053 -0.00787 -0.00060
Pt19 0.01357 0.00390 -0.00635
Pt20 -0.00142 0.00151 -0.00129
Pt21 0.00087 -0.00339 0.00151
Pt22 0.00363 0.00165 -0.00160
Pt23 0.00748 -0.00117 -0.02546
Pt24 0.01603 -0.00286 -0.01541

Pt10 moved by -0.00001 0.00000 0.01500
Tc1 -0.00070 -0.00211 0.00419
Tc2 0.00205 -0.00281 -0.00029
Tc3 -0.00197 0.00003 0.00434
Tc4 -0.00067 -0.00392 -0.00100
Tc5 -0.00190 0.00080 0.00883
Tc6 0.00097 0.00240 -0.00258
Tc7 0.00269 0.00068 -0.00159
Tc8 -0.00045 0.00194 0.00143
Gd1 -0.01039 -0.00192 0.03892
Gd2 -0.00086 0.00068 0.00087
Pt1 0.00068 -0.00218 -0.00027
Pt2 -0.00025 0.00204 0.00357
Pt3 0.01686 -0.00087 -0.00323
Pt4 -0.00045 -0.00087 -0.00100
Pt5 0.00074 0.00490 -0.00152
Pt6 0.00062 0.00029 0.01460
Pt7 0.00040 -0.00169 0.00823
Pt8 0.00009 0.00048 0.00057
Pt9 -0.00121 0.00232 -0.00073
Pt10 0.00900 -0.00027 -0.09999
Pt11 0.01273 0.00286 0.01454
Pt12 0.00299 -0.00033 -0.00180
Pt13 -0.00182 0.00277 0.00387
Pt14 0.00677 -0.00036 -0.02823
Pt15 0.00103 0.00065 0.00064
Pt16 -0.00212 0.00162 -0.00261
Pt17 -0.00126 0.00073 0.00106
Pt18 0.00015 -0.00810 0.00022
Pt19 -0.01118 0.00413 0.00478
Pt20 -0.00136 0.00156 -0.00138
Pt21 0.00070 -0.00324 0.00246
Pt22 -0.00089 0.00162 0.00112
Pt23 -0.00516 -0.00115 0.01919
Pt24 -0.01585 -0.00267 0.01278

Pt11 moved by -0.01459 0.00348 -0.00002
Tc1 -0.02214 -0.00141 -0.02118
Tc2 -0.03151 0.00629 -0.01934
Tc3 -0.00212 0.00781 0.00891
Tc4 -0.00186 -0.00409 -0.00093
Tc5 -0.03483 0.00248 0.02498
Tc6 0.00106 0.00259 -0.00305
Tc7 -0.01190 0.00101 -0.00141
Tc8 0.00043 0.00195 0.00295
Gd1 0.00002 -0.00181 0.00057
Gd2 -0.00133 0.00072 0.00562
Pt1 0.00220 -0.00208 -0.00159
Pt2 0.00052 0.00202 0.00184
Pt3 0.00340 0.00782 0.00040
Pt4 -0.00017 -0.00067 0.00270
Pt5 0.00141 0.00467 -0.00017
Pt6 0.00188 0.00024 0.01490
Pt7 0.00166 -0.00167 0.00243
Pt8 -0.00024 0.00065 0.00023
Pt9 -0.00092 0.00545 0.00307
Pt10 -0.00670 -0.00053 -0.01489
Pt11 0.19259 -0.03593 -0.00040
Pt12 -0.00017 -0.00031 -0.00021
Pt13 -0.00010 0.00253 0.00097
Pt14 -0.00067 -0.00011 -0.01434
Pt15 0.00001 0.00041 -0.00369
Pt16 -0.04215 0.00186 0.01898
Pt17 -0.00465 0.00118 0.00215
Pt18 -0.00188 -0.00823 -0.00154
Pt19 -0.00317 0.00379 0.00076
Pt20 -0.00207 0.00157 -0.00010
Pt21 0.00108 -0.00344 0.00262
Pt22 -0.00843 0.00223 -0.00285
Pt23 -0.03110 0.00731 -0.00871
Pt24 0.00185 -0.00429 0.00032

Pt11 moved by 0.01459 -0.00348 0.00002
Tc1 0.02034 -0.00291 0.02381
Tc2 0.02768 -0.01070 0.01324
Tc3 0.00042 -0.00820 -0.00951
Tc4 -0.00214 -0.00368 0.00019
Tc5 0.03473 -0.00119 -0.02539
Tc6 0.00139 0.00218 -0.00340
Tc7 0.01460 0.00055 0.00186
Tc8 0.00072 0.00183 0.00318
Gd1 0.00029 -0.00196 -0.00186
Gd2 0.00277 0.00073 -0.00471
Pt1 -0.00055 -0.00204 0.00121
Pt2 0.00012 0.00190 0.00214
Pt3 -0.00482 -0.00932 -0.00144
Pt4 0.00034 -0.00110 0.00173
Pt5 0.00134 0.00524 -0.00083
Pt6 0.00050 0.00054 0.01298
Pt7 0.00183 -0.00162 0.00266
Pt8 -0.00035 0.00034 0.00082
Pt9 -0.00031 -0.00075 -0.00148
Pt10 0.00514 0.00003 0.01214
Pt11 -0.19331 0.04180 -0.00272
Pt12 -0.00030 -0.00043 -0.00102
Pt13 0.00068 0.00291 0.00208
Pt14 -0.00395 -0.00061 -0.00801
Pt15 0.00068 0.00066 0.00464
Pt16 0.03682 0.00138 -0.02082
Pt17 0.00383 0.00034 -0.00282
Pt18 0.00148 -0.00770 0.00125
Pt19 0.00476 0.00425 -0.00185
Pt20 -0.00071 0.00150 -0.00258
Pt21 0.00054 -0.00317 0.00137
Pt22 0.01139 0.00110 0.00220
Pt23 0.03482 -0.01064 0.00436
Pt24 -0.00077 -0.00124 -0.00340

Pt11 moved by 0.00001 0.00000 -0.01500
Tc1 -0.02775 -0.00208 -0.03443
Tc2 -0.01650 -0.00271 -0.00770
Tc3 0.01281 0.00009 -0.04524
Tc4 -0.00226 -0.00392 -0.00020
Tc5 0.02032 0.00089 -0.00962
Tc6 0.00127 0.00232 -0.00134
Tc7 0.00428 0.00094 -0.01009
Tc8 0.00122 0.00188 0.00301
Gd1 0.00083 -0.00197 -0.00518
Gd2 0.00283 0.00076 -0.00312
Pt1 0.00042 -0.00219 0.00131
Pt2 -0.00063 0.00199 0.00184
Pt3 0.00915 -0.00072 -0.04020
Pt4 0.00089 -0.00106 0.00279
Pt5 0.00052 0.00502 -0.00074
Pt6 0.00314 0.00042 0.01643
Pt7 0.00228 -0.00156 0.00258
Pt8 -0.00112 0.00067 -0.00050
Pt9 0.00339 0.00237 -0.01034
Pt10 -0.01347 -0.00014 -0.01871
Pt11 0.00104 0.00281 0.21017
Pt12 -0.00091 -0.00038 -0.00205
Pt13 -0.00078 0.00274 0.00250
Pt14 -0.00414 -0.00045 -0.01276
Pt15 -0.00325 0.00052 -0.00399
Pt16 0.02611 0.00162 -0.01882
Pt17 0.00245 0.00066 -0.00450
Pt18 -0.00171 -0.00821 -0.00307
Pt19 0.00152 0.00398 0.00294
Pt20 -0.00153 0.00161 -0.00211
Pt21 0.00168 -0.00328 0.00093
Pt22 -0.00376 0.00150 -0.00091
Pt23 -0.02065 -0.00130 -0.00282
Pt24 0.00229 -0.00285 -0.00605

Pt11 moved by -0.00001 0.00000 0.01500
Tc1 0.02447 -0.00221 0.03581
Tc2 0.01487 -0.00283 0.00206
Tc3 -0.01367 -0.00006 0.04232
Tc4 -0.00174 -0.00384 -0.00052
Tc5 -0.02156 0.00046 0.01075
Tc6 0.00127 0.00244 -0.00511
Tc7 -0.00190 0.00059 0.01056
Tc8 -0.00012 0.00190 0.00315
Gd1 -0.00051 -0.00180 0.00402
Gd2 -0.00140 0.00069 0.00398
Pt1 0.00125 -0.00196 -0.00165
Pt2 0.00131 0.00192 0.00214
Pt3 -0.01137 -0.00107 0.04156
Pt4 -0.00069 -0.00070 0.00166
Pt5 0.00222 0.00488 -0.00027
Pt6 -0.00080 0.00037 0.01144
Pt7 0.00119 -0.00174 0.00251
Pt8 0.00049 0.00032 0.00153
Pt9 -0.00459 0.00236 0.01157
Pt10 0.01272 -0.00045 0.01704
Pt11 -0.00060 0.00299 -0.21246
Pt12 0.00040 -0.00036 0.00076
Pt13 0.00137 0.00270 0.00057
Pt14 -0.00040 -0.00026 -0.00960
Pt15 0.00391 0.00056 0.00497
Pt16 -0.02994 0.00168 0.01572
Pt17 -0.00318 0.00090 0.00373
Pt18 0.00124 -0.00774 0.00255
Pt19 0.00012 0.00404 -0.00410
Pt20 -0.00127 0.00145 -0.00055
Pt21 -0.00007 -0.00332 0.00306
Pt22 0.00649 0.00177 0.00041
Pt23 0.02170 -0.00101 -0.00261
Pt24 -0.00123 -0.00269 0.00300

Pt12 moved by -0.01459 0.00348 -0.00002
Tc1 -0.00049 -0.00222 0.00193
Tc2 -0.00157 -0.00293 -0.00254
Tc3 -0.00027 0.00008 0.00021
Tc4 -0.00456 -0.00353 0.00302
Tc5 -0.00247 0.00042 0.00095
Tc6 0.00189 0.00195 -0.00612
Tc7 0.00098 0.00125 -0.00035
Tc8 0.00043 0.00178 0.00627
Gd1 -0.01035 -0.00025 -0.00293
Gd2 0.00674 0.00604 0.00586
Pt1 0.00256 -0.00154 -0.00226
Pt2 -0.01117 0.00155 0.00784
Pt3 -0.00051 -0.00077 0.00126
Pt4 0.00221 0.00482 0.02171
Pt5 0.00039 0.00472 0.00026
Pt6 -0.03705 0.00916 0.00319
Pt7 -0.00428 -0.00230 0.00040
Pt8 0.00144 -0.00010 0.00070
Pt9 -0.00109 0.00260 0.00082
Pt10 0.00095 -0.00012 -0.00487
Pt11 -0.00049 0.00307 -0.00316
Pt12 0.13508 -0.03265 0.00464
Pt13 -0.04896 0.01458 -0.01347
Pt14 -0.00332 -0.00054 -0.01236
Pt15 -0.00007 0.00038 0.00141
Pt16 -0.00190 0.00204 -0.00117
Pt17 -0.00091 0.00058 0.00008
Pt18 0.00031 -0.00811 -0.00056
Pt19 0.00164 0.00411 -0.00111
Pt20 -0.00287 0.00182 -0.00169
Pt21 -0.01022 -0.00309 -0.02122
Pt22 0.00245 0.00179 -0.00078
Pt23 0.00064 -0.00136 -0.00190
Pt24 -0.01516 -0.00324 0.01593

Pt12 moved by 0.01459 -0.00348 0.00002
Tc1 -0.00079 -0.00209 0.00204
Tc2 -0.00024 -0.00258 -0.00288
Tc3 -0.00096 -0.00006 -0.00074
Tc4 0.00055 -0.00418 -0.00363
Tc5 -0.00035 0.00094 0.00068
Tc6 0.00053 0.00279 -0.00031
Tc7 0.00184 0.00027 0.00089
Tc8 0.00070 0.00196 0.00007
Gd1 0.01061 -0.00351 0.00159
Gd2 -0.00514 -0.00479 -0.00511
Pt1 -0.00090 -0.00259 0.00183
Pt2 0.01048 0.00232 -0.00319
Pt3 -0.00090 -0.00103 -0.00208
Pt4 -0.00152 -0.00622 -0.01728
Pt5 0.00237 0.00521 -0.00129
Pt6 0.03768 -0.00715 0.02410
Pt7 0.00780 -0.00100 0.00462
Pt8 -0.00203 0.00107 0.00037
Pt9 -0.00018 0.00213 0.00062
Pt10 -0.00268 -0.00046 0.00149
Pt11 -0.00067 0.00272 -0.00188
Pt12 -0.13716 0.03194 -0.00656
Pt13 0.05216 -0.01059 0.01741
Pt14 -0.00137 -0.00013 -0.01015
Pt15 0.00081 0.00071 -0.00036
Pt16 -0.00083 0.00127 -0.00205
Pt17 -0.00010 0.00097 -0.00064
Pt18 -0.00070 -0.00785 0.00016
Pt19 0.00018 0.00392 -0.00002
Pt20 0.00006 0.00125 -0.00102
Pt21 0.01220 -0.00355 0.02624
Pt22 0.00028 0.00147 0.00034
Pt23 0.00094 -0.00095 -0.00303
Pt24 0.01734 -0.00223 -0.02021

Pt12 moved by 0.00001 0.00000 -0.01500
Tc1 -0.00166 -0.00232 0.00138
Tc2 -0.00012 -0.00283 -0.00164
Tc3 -0.00011 0.00001 0.00107
Tc4 -0.00066 -0.00394 -0.00110
Tc5 -0.00270 0.00068 0.00164
Tc6 0.00136 0.00240 -0.00400
Tc7 0.00207 0.00069 0.00099
Tc8 0.00011 0.00193 0.00110
Gd1 0.00011 -0.00189 -0.00235
Gd2 0.00901 0.00070 -0.03247
Pt1 0.00191 -0.00209 -0.00149
Pt2 0.01170 0.00209 -0.00505
Pt3 0.00113 -0.00085 -0.00188
Pt4 0.01427 -0.00082 -0.02221
Pt5 0.00019 0.00495 -0.00381
Pt6 -0.01169 0.00033 0.02995
Pt7 0.00130 -0.00171 0.00330
Pt8 0.00069 0.00029 -0.00189
Pt9 -0.00207 0.00236 -0.00113
Pt10 -0.00366 -0.00029 -0.00052
Pt11 -0.00015 0.00297 -0.00390
Pt12 0.00437 -0.00042 0.10452
Pt13 -0.01126 0.00280 0.00849
Pt14 -0.00304 -0.00035 -0.01158
Pt15 0.00075 0.00060 0.00039
Pt16 0.00088 0.00161 -0.00789
Pt17 0.00059 0.00082 -0.00114
Pt18 -0.00037 -0.00789 0.00050
Pt19 0.00007 0.00398 -0.00060
Pt20 -0.00240 0.00156 -0.00125
Pt21 -0.02685 -0.00333 -0.03489
Pt22 0.00043 0.00170 -0.00115
Pt23 0.00252 -0.00114 0.00082
Pt24 0.01329 -0.00263 -0.01221

Pt12 moved by -0.00001 0.00000 0.01500
Tc1 0.00040 -0.00198 0.00255
Tc2 -0.00171 -0.00272 -0.00372
Tc3 -0.00111 0.00001 -0.00166
Tc4 -0.00340 -0.00382 0.00036
Tc5 -0.00013 0.00068 0.00002
Tc6 0.00116 0.00237 -0.00233
Tc7 0.00082 0.00085 -0.00045
Tc8 0.00112 0.00185 0.00508
Gd1 0.00019 -0.00188 0.00107
Gd2 -0.00711 0.00075 0.03203
Pt1 -0.00024 -0.00204 0.00115
Pt2 -0.01164 0.00184 0.00930
Pt3 -0.00253 -0.00094 0.00105
Pt4 -0.01479 -0.00094 0.02832
Pt5 0.00252 0.00498 0.00277
Pt6 0.01421 0.00046 -0.00167
Pt7 0.00223 -0.00160 0.00180
Pt8 -0.00135 0.00069 0.00300
Pt9 0.00084 0.00238 0.00260
Pt10 0.00198 -0.00029 -0.00287
Pt11 -0.00102 0.00283 -0.00110
Pt12 -0.00671 -0.00032 -0.10865
Pt13 0.01160 0.00265 -0.00568
Pt14 -0.00163 -0.00035 -0.01088
Pt15 -0.00002 0.00048 0.00064
Pt16 -0.00355 0.00169 0.00448
Pt17 -0.00159 0.00074 0.00058
Pt18 -0.00003 -0.00809 -0.00090
Pt19 0.00168 0.00405 -0.00067
Pt20 -0.00040 0.00150 -0.00138
Pt21 0.03032 -0.00330 0.04133
Pt22 0.00226 0.00157 0.00068
Pt23 -0.00089 -0.00118 -0.00564
Pt24 -0.01148 -0.00291 0.00878

Pt13 moved by -0.01459 0.00348 -0.00002
Tc1 -0.00043 -0.00246 0.00260
Tc2 -0.00087 -0.00273 -0.00331
Tc3 -0.00104 0.00017 -0.00046
Tc4 -0.00532 -0.00331 -0.00429
Tc5 -0.00083 0.00050 0.00062
Tc6 0.00074 0.00285 -0.00317
Tc7 0.00035 0.00122 0.00072
Tc8 0.00229 0.00133 0.00013
Gd1 -0.02687 -0.00189 0.01752
Gd2 -0.00249 0.00096 -0.01296
Pt1 0.00194 -0.00234 0.00096
Pt2 -0.00184 0.00075 0.00217
Pt3 -0.00066 -0.00152 -0.00089
Pt4 -0.01546 0.00008 0.01068
Pt5 0.00202 0.00441 -0.00023
Pt6 -0.00521 0.00025 0.01226
Pt7 -0.05233 0.01274 -0.01529
Pt8 -0.00169 0.00035 0.00127
Pt9 -0.00118 0.00217 0.00083
Pt10 -0.00186 -0.00015 0.00034
Pt11 -0.00095 0.00279 -0.00354
Pt12 -0.05210 0.01287 -0.01221
Pt13 0.16483 -0.03906 0.00799
Pt14 -0.00436 -0.00006 -0.01106
Pt15 -0.00013 0.00066 0.00040
Pt16 -0.00073 0.00174 -0.00120
Pt17 0.00016 0.00098 -0.00012
Pt18 0.00040 -0.00801 -0.00010
Pt19 0.00092 0.00398 -0.00030
Pt20 -0.00393 0.00142 -0.00356
Pt21 0.00122 0.00752 0.01486
Pt22 0.00122 0.00171 -0.00050
Pt23 0.00118 -0.00122 -0.00323
Pt24 0.00300 0.00124 0.00306

Pt13 moved by 0.01459 -0.00348 0.00002
Tc1 -0.00086 -0.00185 0.00136
Tc2 -0.00094 -0.00279 -0.00213
Tc3 -0.00016 -0.00015 -0.00008
Tc4 0.00139 -0.00450 0.00371
Tc5 -0.00200 0.00085 0.00099
Tc6 0.00174 0.00190 -0.00334
Tc7 0.00252 0.00031 -0.00020
Tc8 -0.00113 0.00250 0.00637
Gd1 0.02833 -0.00187 -0.01978
Gd2 0.00395 0.00049 0.01356
Pt1 -0.00034 -0.00179 -0.00135
Pt2 0.00247 0.00317 0.00187
Pt3 -0.00081 -0.00028 -0.00001
Pt4 0.01471 -0.00181 -0.00551
Pt5 0.00072 0.00552 -0.00070
Pt6 0.00760 0.00058 0.01565
Pt7 0.05842 -0.01766 0.02141
Pt8 0.00103 0.00062 -0.00021
Pt9 -0.00009 0.00256 0.00066
Pt10 0.00014 -0.00044 -0.00373
Pt11 -0.00022 0.00299 -0.00144
Pt12 0.04906 -0.01221 0.01011
Pt13 -0.16481 0.04452 -0.00507
Pt14 -0.00037 -0.00062 -0.01142
Pt15 0.00087 0.00044 0.00062
Pt16 -0.00195 0.00156 -0.00205
Pt17 -0.00111 0.00060 -0.00041
Pt18 -0.00080 -0.00797 -0.00028
Pt19 0.00085 0.00404 -0.00088
Pt20 0.00117 0.00164 0.00091
Pt21 0.00056 -0.01392 -0.01083
Pt22 0.00150 0.00156 0.00003
Pt23 0.00045 -0.00109 -0.00166
Pt24 -0.00189 -0.00688 -0.00619

Pt13 moved by 0.00001 0.00000 -0.01500
Tc1 0.00005 -0.00201 0.00102
Tc2 -0.00181 -0.00276 -0.00116
Tc3 -0.00067 -0.00001 -0.00076
Tc4 -0.00898 -0.00382 -0.00442
Tc5 -0.00116 0.00074 0.00111
Tc6 -0.00192 0.00240 -0.01099
Tc7 0.00216 0.00063 -0.00072
Tc8 -0.00121 0.00186 0.00320
Gd1 0.01874 -0.00190 -0.01038
Gd2 -0.00968 0.00083 -0.01736
Pt1 0.00174 -0.00205 0.00062
Pt2 0.00126 0.00189 0.00252
Pt3 -0.00115 -0.00099 0.00156
Pt4 0.01043 -0.00086 -0.00378
Pt5 0.00434 0.00492 -0.00057
Pt6 0.00092 0.00049 0.01594
Pt7 -0.01463 -0.00171 0.00291
Pt8 0.00201 0.00045 -0.00293
Pt9 0.00075 0.00245 0.00240
Pt10 0.00158 -0.00017 -0.00402
Pt11 -0.00117 0.00284 -0.00154
Pt12 -0.01595 -0.00038 0.00656
Pt13 0.00664 0.00275 0.11476
Pt14 -0.00308 -0.00050 -0.01321
Pt15 0.00049 0.00050 0.00041
Pt16 -0.00172 0.00170 -0.00343
Pt17 -0.00251 0.00088 -0.00112
Pt18 -0.00092 -0.00805 -0.00021
Pt19 -0.00013 0.00402 -0.00252
Pt20 -0.00485 0.00154 -0.00606
Pt21 0.01271 -0.00322 -0.04305
Pt22 0.00201 0.00159 0.00109
Pt23 0.00029 -0.00114 -0.00146
Pt24 0.00542 -0.00289 -0.02441

Pt13 moved by -0.00001 0.00000 0.01500
Tc1 -0.00135 -0.00229 0.00292
Tc2 0.00000 -0.00278 -0.00427
Tc3 -0.00054 0.00002 0.00028
Tc4 0.00499 -0.00394 0.00388
Tc5 -0.00165 0.00062 0.00051
Tc6 0.00455 0.00237 0.00459
Tc7 0.00071 0.00090 0.00127
Tc8 0.00282 0.00192 0.00379
Gd1 -0.01793 -0.00187 0.00894
Gd2 0.01073 0.00062 0.01737
Pt1 -0.00013 -0.00208 -0.00096
Pt2 -0.00052 0.00203 0.00139
Pt3 -0.00029 -0.00079 -0.00241
Pt4 -0.01068 -0.00090 0.00843
Pt5 -0.00170 0.00499 -0.00036
Pt6 0.00151 0.00030 0.01193
Pt7 0.01796 -0.00158 0.00179
Pt8 -0.00269 0.00053 0.00404
Pt9 -0.00198 0.00228 -0.00095
Pt10 -0.00327 -0.00040 0.00059
Pt11 0.00000 0.00297 -0.00347
Pt12 0.01576 -0.00037 -0.00761
Pt13 -0.00630 0.00270 -0.11265
Pt14 -0.00166 -0.00019 -0.00927
Pt15 0.00030 0.00058 0.00052
Pt16 -0.00098 0.00161 0.00013
Pt17 0.00151 0.00068 0.00053
Pt18 0.00052 -0.00793 -0.00018
Pt19 0.00186 0.00401 0.00131
Pt20 0.00223 0.00153 0.00358
Pt21 -0.01186 -0.00341 0.04938
Pt22 0.00074 0.00168 -0.00155
Pt23 0.00132 -0.00118 -0.00337
Pt24 -0.00396 -0.00265 0.01986

Pt14 moved by -0.01459 0.00348 -0.00002
Tc1 -0.00040 -0.00203 0.00235
Tc2 -0.00102 -0.00259 -0.00236
Tc3 -0.00047 -0.00026 -0.00071
Tc4 -0.00211 -0.00359 -0.00108
Tc5 -0.00352 0.00137 -0.00114
Tc6 0.00126 0.00244 -0.00302
Tc7 0.00099 0.00090 0.00044
Tc8 0.00139 0.00176 0.00299
Gd1 -0.02535 -0.00260 0.02426
Gd2 -0.03626 0.00886 -0.01638
Pt1 0.00064 -0.00212 0.00029
Pt2 0.00067 0.00147 0.00265
Pt3 -0.00769 -0.00085 -0.00028
Pt4 0.00014 -0.00071 0.00336
Pt5 0.00068 0.00496 -0.00127
Pt6 0.00644 0.00099 0.01721
Pt7 0.00098 -0.00155 0.00334
Pt8 -0.00009 0.00034 0.00097
Pt9 -0.00068 0.00224 0.00037
Pt10 -0.04983 0.01116 -0.01114
Pt11 0.00101 0.00305 -0.00432
Pt12 -0.00123 -0.00057 -0.00132
Pt13 -0.00174 0.00286 0.00089
Pt14 0.15484 -0.03120 -0.01968
Pt15 0.00023 0.00080 0.00022
Pt16 -0.02415 0.00188 0.00799
Pt17 -0.00067 0.00075 -0.00011
Pt18 -0.00060 -0.00800 -0.00016
Pt19 0.00053 0.01531 0.01998
Pt20 -0.00148 0.00165 -0.00153
Pt21 0.00155 -0.00345 0.00333
Pt22 0.00349 0.00032 0.00068
Pt23 -0.00763 -0.00139 -0.02318
Pt24 -0.00991 -0.00220 -0.00363

Pt14 moved by 0.01459 -0.00348 0.00002
Tc1 -0.00086 -0.00229 0.00166
Tc2 -0.00066 -0.00296 -0.00310
Tc3 -0.00080 0.00028 0.00012
Tc4 -0.00191 -0.00415 0.00038
Tc5 0.00078 -0.00001 0.00268
Tc6 0.00123 0.00232 -0.00343
Tc7 0.00171 0.00061 0.00019
Tc8 -0.00025 0.00202 0.00314
Gd1 0.02454 -0.00121 -0.02441
Gd2 0.03936 -0.00824 0.01791
Pt1 0.00099 -0.00201 -0.00070
Pt2 0.00000 0.00245 0.00138
Pt3 0.00631 -0.00091 -0.00053
Pt4 0.00010 -0.00105 0.00117
Pt5 0.00207 0.00496 0.00028
Pt6 -0.00398 -0.00020 0.01083
Pt7 0.00252 -0.00175 0.00168
Pt8 -0.00056 0.00063 0.00006
Pt9 -0.00057 0.00249 0.00111
Pt10 0.04601 -0.01024 0.00697
Pt11 -0.00221 0.00278 -0.00072
Pt12 0.00071 -0.00015 0.00006
Pt13 0.00232 0.00259 0.00221
Pt14 -0.15935 0.03003 -0.00145
Pt15 0.00050 0.00030 0.00080
Pt16 0.02292 0.00152 -0.01248
Pt17 -0.00031 0.00081 -0.00042
Pt18 0.00025 -0.00798 -0.00022
Pt19 0.00126 -0.00753 -0.02156
Pt20 -0.00130 0.00141 -0.00117
Pt21 0.00002 -0.00319 0.00070
Pt22 -0.00070 0.00299 -0.00137
Pt23 0.00890 -0.00100 0.01764
Pt24 0.01096 -0.00332 0.00061

Pt14 moved by 0.00001 0.00000 -0.01500
Tc1 -0.00110 -0.00197 0.00114
Tc2 -0.00072 -0.00288 -0.00516
Tc3 -0.00214 -0.00001 -0.00004
Tc4 -0.00186 -0.00380 -0.00118
Tc5 -0.00070 0.00076 -0.00341
Tc6 0.00089 0.00243 -0.00368
Tc7 0.00300 0.00063 0.00001
Tc8 0.00035 0.00187 0.00344
Gd1 0.02638 -0.00190 -0.01656
Gd2 -0.01911 0.00071 0.00098
Pt1 0.00019 -0.00210 0.00050
Pt2 0.00036 0.00197 0.00257
Pt3 -0.00156 -0.00086 0.00119
Pt4 0.00003 -0.00087 0.00086
Pt5 0.00116 0.00488 -0.00139
Pt6 0.00166 0.00041 0.01655
Pt7 0.00163 -0.00165 0.00159
Pt8 -0.00009 0.00046 0.00130
Pt9 -0.00152 0.00232 0.00101
Pt10 -0.00266 -0.00034 0.01526
Pt11 -0.00383 0.00290 -0.00412
Pt12 -0.00144 -0.00054 -0.00104
Pt13 0.00048 0.00273 -0.00043
Pt14 -0.01160 -0.00026 0.08998
Pt15 0.00078 0.00062 0.00040
Pt16 0.01209 0.00171 -0.00259
Pt17 -0.00050 0.00085 -0.00117
Pt18 -0.00015 -0.00811 -0.00054
Pt19 0.01887 0.00413 -0.04563
Pt20 -0.00112 0.00155 -0.00141
Pt21 0.00196 -0.00324 0.00494
Pt22 0.00218 0.00151 -0.00527
Pt23 -0.02226 -0.00118 -0.04735
Pt24 0.00034 -0.00274 -0.00075

Pt14 moved by -0.00001 0.00000 0.01500
Tc1 -0.00020 -0.00233 0.00287
Tc2 -0.00097 -0.00266 -0.00025
Tc3 0.00093 0.00003 -0.00049
Tc4 -0.00217 -0.00396 0.00049
Tc5 -0.00216 0.00061 0.00480
Tc6 0.00160 0.00234 -0.00264
Tc7 -0.00022 0.00090 0.00044
Tc8 0.00085 0.00191 0.00265
Gd1 -0.02673 -0.00188 0.01536
Gd2 0.02058 0.00074 -0.00064
Pt1 0.00143 -0.00203 -0.00092
Pt2 0.00030 0.00195 0.00141
Pt3 0.00010 -0.00093 -0.00190
Pt4 0.00023 -0.00089 0.00367
Pt5 0.00156 0.00504 0.00036
Pt6 0.00062 0.00038 0.01219
Pt7 0.00180 -0.00167 0.00347
Pt8 -0.00055 0.00052 -0.00026
Pt9 0.00025 0.00242 0.00045
Pt10 0.00157 -0.00024 -0.01885
Pt11 0.00268 0.00291 -0.00096
Pt12 0.00091 -0.00020 -0.00035
Pt13 0.00010 0.00273 0.00351
Pt14 0.00749 -0.00043 -0.10699
Pt15 -0.00002 0.00047 0.00065
Pt16 -0.01432 0.00159 -0.00090
Pt17 -0.00043 0.00070 0.00069
Pt18 -0.00024 -0.00787 0.00011
Pt19 -0.01615 0.00390 0.04218
Pt20 -0.00169 0.00151 -0.00126
Pt21 -0.00042 -0.00339 -0.00097
Pt22 0.00051 0.00177 0.00464
Pt23 0.02210 -0.00114 0.03982
Pt24 0.00067 -0.00279 -0.00236

Pt15 moved by -0.01459 0.00348 -0.00002
Tc1 -0.01138 -0.00019 -0.02360
Tc2 -0.00663 -0.00215 -0.00623
Tc3 -0.00102 0.00002 -0.00320
Tc4 -0.01119 -0.00424 -0.00138
Tc5 -0.00447 0.00154 0.00513
Tc6 -0.00391 0.00383 -0.00018
Tc7 0.00384 0.00590 0.01280
Tc8 -0.00175 0.00224 0.00812
Gd1 -0.00013 -0.00190 -0.00141
Gd2 0.00073 0.00075 -0.00018
Pt1 -0.04078 0.00739 -0.01517
Pt2 0.00076 0.00178 0.00252
Pt3 -0.00107 -0.00079 -0.00023
Pt4 0.00089 -0.00094 0.00207
Pt5 0.00273 0.01374 0.00708
Pt6 0.00133 0.00031 0.01381
Pt7 0.00139 -0.00161 0.00308
Pt8 -0.00688 0.00051 -0.01517
Pt9 -0.00634 0.00129 0.00081
Pt10 -0.00090 -0.00040 -0.00230
Pt11 -0.00098 0.00264 -0.00601
Pt12 -0.00067 -0.00038 -0.00030
Pt13 -0.00025 0.00287 0.00168
Pt14 -0.00248 -0.00007 -0.01086
Pt15 0.17045 -0.04009 0.02308
Pt16 -0.00137 0.00162 -0.00089
Pt17 -0.02936 0.00134 0.02424
Pt18 -0.05214 0.00535 -0.01705
Pt19 0.00129 0.00417 -0.00055
Pt20 -0.00460 0.00049 -0.00134
Pt21 0.00177 -0.00443 0.00353
Pt22 0.00067 0.00337 0.00186
Pt23 0.00149 -0.00137 -0.00242
Pt24 0.00098 -0.00263 -0.00132

Pt15 moved by 0.01459 -0.00348 0.00002
Tc1 0.01051 -0.00412 0.02876
Tc2 0.00477 -0.00342 0.00063
Tc3 -0.00013 0.00000 0.00285
Tc4 0.00716 -0.00352 0.00041
Tc5 0.00156 -0.00016 -0.00341
Tc6 0.00731 0.00090 -0.00672
Tc7 -0.00110 -0.00432 -0.01208
Tc8 0.00308 0.00153 -0.00213
Gd1 0.00040 -0.00188 0.00011
Gd2 0.00078 0.00070 0.00096
Pt1 0.04006 -0.01048 0.01411
Pt2 -0.00010 0.00215 0.00146
Pt3 -0.00044 -0.00100 -0.00054
Pt4 -0.00070 -0.00080 0.00238
Pt5 -0.00015 -0.00413 -0.00791
Pt6 0.00112 0.00047 0.01409
Pt7 0.00219 -0.00171 0.00203
Pt8 0.00603 0.00046 0.01578
Pt9 0.00513 0.00341 0.00063
Pt10 -0.00080 -0.00018 -0.00103
Pt11 -0.00024 0.00317 0.00094
Pt12 0.00013 -0.00037 -0.00102
Pt13 0.00074 0.00257 0.00148
Pt14 -0.00222 -0.00062 -0.01159
Pt15 -0.16937 0.04202 -0.02371
Pt16 -0.00136 0.00169 -0.00238
Pt17 0.02655 0.00016 -0.02361
Pt18 0.05483 -0.02279 0.01770
Pt19 0.00049 0.00387 -0.00057
Pt20 0.00168 0.00252 -0.00130
Pt21 -0.00024 -0.00219 0.00051
Pt22 0.00213 -0.00007 -0.00254
Pt23 0.00012 -0.00096 -0.00253
Pt24 0.00011 -0.00291 -0.00175

Pt15 moved by 0.00001 0.00000 -0.01500
Tc1 -0.02022 -0.00226 -0.05101
Tc2 -0.00317 -0.00289 -0.01521
Tc3 -0.00291 0.00003 -0.00170
Tc4 0.00019 -0.00378 -0.00230
Tc5 0.00239 0.00064 -0.00295
Tc6 0.00600 0.00243 -0.01005
Tc7 0.00831 0.00063 -0.03123
Tc8 0.00459 0.00189 -0.00037
Gd1 -0.00027 -0.00193 -0.00187
Gd2 0.00039 0.00071 0.00053
Pt1 -0.01225 -0.00204 -0.00034
Pt2 0.00285 0.00202 0.00538
Pt3 -0.00107 -0.00095 0.00016
Pt4 -0.00137 -0.00086 -0.00118
Pt5 0.01756 0.00490 -0.03977
Pt6 0.00111 0.00039 0.01431
Pt7 0.00127 -0.00172 0.00305
Pt8 -0.02077 0.00043 -0.03005
Pt9 -0.00378 0.00232 0.00453
Pt10 -0.00183 -0.00028 -0.00181
Pt11 -0.00480 0.00303 -0.00696
Pt12 0.00064 -0.00054 -0.00079
Pt13 0.00015 0.00277 0.00153
Pt14 -0.00270 -0.00044 -0.01137
Pt15 0.02349 0.00052 0.20327
Pt16 -0.00142 0.00166 -0.00033
Pt17 0.01182 0.00092 -0.00623
Pt18 -0.00947 -0.00786 -0.00171
Pt19 0.00115 0.00415 -0.00029
Pt20 -0.00112 0.00159 0.00140
Pt21 0.00148 -0.00330 -0.00056
Pt22 0.00302 0.00174 -0.01180
Pt23 -0.00059 -0.00121 -0.00296
Pt24 0.00133 -0.00273 -0.00133

Pt15 moved by -0.00001 0.00000 0.01500
Tc1 0.02138 -0.00205 0.05888
Tc2 0.00146 -0.00264 0.01004
Tc3 0.00176 0.00000 0.00124
Tc4 -0.00427 -0.00397 0.00147
Tc5 -0.00520 0.00071 0.00450
Tc6 -0.00284 0.00233 0.00347
Tc7 -0.00647 0.00090 0.03430
Tc8 -0.00328 0.00189 0.00635
Gd1 0.00054 -0.00185 0.00055
Gd2 0.00113 0.00074 0.00030
Pt1 0.01385 -0.00209 0.00025
Pt2 -0.00214 0.00191 -0.00125
Pt3 -0.00037 -0.00084 -0.00094
Pt4 0.00156 -0.00089 0.00560
Pt5 -0.01402 0.00502 0.03683
Pt6 0.00125 0.00039 0.01363
Pt7 0.00221 -0.00159 0.00204
Pt8 0.01871 0.00054 0.02948
Pt9 0.00241 0.00242 -0.00303
Pt10 0.00012 -0.00029 -0.00151
Pt11 0.00369 0.00278 0.00200
Pt12 -0.00111 -0.00021 -0.00054
Pt13 0.00036 0.00268 0.00164
Pt14 -0.00205 -0.00025 -0.01113
Pt15 -0.02391 0.00056 -0.20544
Pt16 -0.00129 0.00165 -0.00297
Pt17 -0.01321 0.00062 0.00587
Pt18 0.00907 -0.00810 0.00110
Pt19 0.00060 0.00388 -0.00083
Pt20 -0.00177 0.00147 -0.00416
Pt21 0.00011 -0.00333 0.00459
Pt22 -0.00025 0.00153 0.01132
Pt23 0.00221 -0.00112 -0.00191
Pt24 -0.00025 -0.00280 -0.00175

Pt16 moved by -0.01459 0.00348 -0.00002
Tc1 0.00325 0.00022 0.00607
Tc2 -0.00349 -0.00271 0.00220
Tc3 -0.00358 0.00040 0.00292
Tc4 -0.00189 -0.00366 -0.00050
Tc5 -0.00407 0.00102 0.00252
Tc6 0.00138 0.00229 -0.00338
Tc7 -0.00275 0.00124 -0.00003
Tc8 0.00018 0.00177 0.00293
Gd1 -0.00415 -0.00169 -0.00024
Gd2 0.00528 0.00631 0.00814
Pt1 0.00078 -0.00222 -0.00001
Pt2 0.00082 0.00188 0.00199
Pt3 -0.05078 0.01195 -0.01767
Pt4 -0.00007 -0.00104 0.00193
Pt5 0.00164 0.00488 -0.00047
Pt6 0.00027 0.00066 0.01435
Pt7 0.00199 -0.00158 0.00357
Pt8 -0.00012 0.00041 0.00031
Pt9 -0.00039 0.00193 -0.00015
Pt10 -0.00741 -0.00109 -0.00090
Pt11 -0.03872 0.00313 0.02377
Pt12 -0.00078 -0.00005 0.00150
Pt13 0.00090 0.00280 0.00116
Pt14 -0.02667 -0.00016 0.00218
Pt15 0.00037 0.00060 0.00046
Pt16 0.18868 -0.03000 -0.00043
Pt17 -0.00068 0.00053 0.00024
Pt18 0.00198 -0.00761 -0.00062
Pt19 -0.04299 0.01379 -0.01354
Pt20 -0.00146 0.00155 -0.00185
Pt21 -0.00013 -0.00309 0.00205
Pt22 -0.01101 0.00206 -0.02613
Pt23 -0.00640 -0.00221 -0.00398
Pt24 0.00002 -0.00233 -0.00837

Pt16 moved by 0.01459 -0.00348 0.00002
Tc1 -0.00460 -0.00452 -0.00227
Tc2 0.00185 -0.00297 -0.00742
Tc3 0.00241 -0.00040 -0.00355
Tc4 -0.00212 -0.00409 -0.00021
Tc5 0.00129 0.00035 -0.00101
Tc6 0.00107 0.00247 -0.00309
Tc7 0.00557 0.00030 0.00060
Tc8 0.00097 0.00200 0.00322
Gd1 0.00442 -0.00210 -0.00093
Gd2 -0.00371 -0.00473 -0.00730
Pt1 0.00086 -0.00191 -0.00042
Pt2 -0.00016 0.00205 0.00199
Pt3 0.05188 -0.01518 0.01779
Pt4 0.00029 -0.00071 0.00256
Pt5 0.00110 0.00504 -0.00055
Pt6 0.00209 0.00012 0.01360
Pt7 0.00151 -0.00174 0.00151
Pt8 -0.00055 0.00056 0.00076
Pt9 -0.00082 0.00280 0.00171
Pt10 0.00559 0.00053 -0.00238
Pt11 0.04029 0.00272 -0.03071
Pt12 0.00032 -0.00070 -0.00282
Pt13 -0.00032 0.00265 0.00191
Pt14 0.02039 -0.00061 -0.02347
Pt15 0.00032 0.00048 0.00058
Pt16 -0.19248 0.03367 -0.00140
Pt17 -0.00030 0.00103 -0.00086
Pt18 -0.00241 -0.00837 0.00026
Pt19 0.04250 -0.00464 0.01177
Pt20 -0.00131 0.00151 -0.00083
Pt21 0.00170 -0.00353 0.00194
Pt22 0.01325 0.00125 0.02441
Pt23 0.00793 -0.00012 -0.00098
Pt24 0.00117 -0.00321 0.00560

Pt16 moved by 0.00001 0.00000 -0.01500
Tc1 0.00118 -0.00222 -0.01344
Tc2 0.00796 -0.00281 -0.02218
Tc3 0.00136 0.00004 -0.00294
Tc4 -0.00136 -0.00383 -0.00014
Tc5 -0.00552 0.00049 -0.00352
Tc6 0.00125 0.00252 -0.00200
Tc7 0.00594 0.00076 -0.00876
Tc8 -0.00013 0.00184 0.00284
Gd1 -0.00079 -0.00179 -0.00257
Gd2 0.00944 0.00071 -0.02882
Pt1 0.00050 -0.00200 -0.00072
Pt2 0.00065 0.00194 0.00191
Pt3 -0.01953 -0.00094 0.00216
Pt4 -0.00017 -0.00090 0.00373
Pt5 0.00090 0.00496 -0.00080
Pt6 0.00195 0.00030 0.01396
Pt7 0.00368 -0.00159 0.00584
Pt8 -0.00060 0.00052 0.00038
Pt9 -0.00142 0.00251 0.00120
Pt10 -0.00358 -0.00028 -0.00069
Pt11 0.02043 0.00284 -0.02000
Pt12 0.00028 -0.00015 -0.00679
Pt13 0.00071 0.00260 -0.00020
Pt14 0.00788 -0.00047 -0.01205
Pt15 0.00111 0.00044 0.00187
Pt16 -0.00087 0.00183 0.13649
Pt17 0.00051 0.00080 0.00406
Pt18 -0.00075 -0.00793 -0.00041
Pt19 -0.01294 0.00395 0.00191
Pt20 -0.00129 0.00138 -0.00100
Pt21 0.00048 -0.00339 0.00154
Pt22 -0.01955 0.00173 -0.03766
Pt23 0.00221 -0.00106 -0.00190
Pt24 0.00008 -0.00280 -0.01128

Pt16 moved by -0.00001 0.00000 0.01500
Tc1 -0.00238 -0.00207 0.01696
Tc2 -0.00936 -0.00274 0.01535
Tc3 -0.00241 -0.00001 0.00227
Tc4 -0.00263 -0.00393 -0.00052
Tc5 0.00275 0.00087 0.00498
Tc6 0.00124 0.00224 -0.00438
Tc7 -0.00319 0.00077 0.00896
Tc8 0.00121 0.00194 0.00327
Gd1 0.00113 -0.00198 0.00135
Gd2 -0.00826 0.00074 0.03080
Pt1 0.00113 -0.00212 0.00035
Pt2 0.00003 0.00199 0.00208
Pt3 0.01820 -0.00084 -0.00317
Pt4 0.00042 -0.00086 0.00074
Pt5 0.00182 0.00496 -0.00023
Pt6 0.00042 0.00049 0.01397
Pt7 -0.00021 -0.00170 -0.00084
Pt8 -0.00009 0.00046 0.00068
Pt9 0.00007 0.00222 0.00034
Pt10 0.00175 -0.00032 -0.00260
Pt11 -0.02052 0.00297 0.01455
Pt12 -0.00075 -0.00058 0.00558
Pt13 -0.00011 0.00285 0.00336
Pt14 -0.01311 -0.00023 -0.01036
Pt15 -0.00038 0.00064 -0.00078
Pt16 -0.00145 0.00148 -0.13699
Pt17 -0.00146 0.00076 -0.00465
Pt18 0.00032 -0.00806 0.00001
Pt19 0.01475 0.00408 -0.00283
Pt20 -0.00145 0.00169 -0.00179
Pt21 0.00109 -0.00324 0.00249
Pt22 0.02064 0.00155 0.03478
Pt23 -0.00063 -0.00125 -0.00290
Pt24 0.00142 -0.00274 0.00918

Pt17 moved by -0.01459 0.00348 -0.00002
Tc1 -0.02162 -0.00042 0.00200
Tc2 -0.01241 -0.00165 -0.00149
Tc3 -0.03801 0.00086 0.03369
Tc4 -0.00356 -0.00305 -0.00267
Tc5 -0.00550 0.01092 0.00777
Tc6 -0.00350 0.00317 -0.00289
Tc7 -0.00977 0.00064 -0.00939
Tc8 0.00130 0.00133 0.00069
Gd1 0.00009 -0.00206 -0.00056
Gd2 0.00101 0.00073 0.00096
Pt1 0.00741 0.00621 0.01128
Pt2 0.00123 0.00205 0.00354
Pt3 0.00000 -0.00107 -0.00103
Pt4 -0.00082 -0.00072 0.00308
Pt5 -0.00024 0.00474 -0.00090
Pt6 0.00078 0.00060 0.01408
Pt7 0.00090 -0.00182 0.00295
Pt8 0.00291 -0.00088 0.00020
Pt9 -0.02492 0.00954 -0.00376
Pt10 0.00014 0.00013 -0.00093
Pt11 -0.00486 0.00343 0.00025
Pt12 -0.00061 -0.00038 0.00040
Pt13 0.00090 0.00292 -0.00041
Pt14 -0.00258 -0.00055 -0.01127
Pt15 -0.02672 0.00103 0.01215
Pt16 -0.00155 0.00147 -0.00065
Pt17 0.16924 -0.02994 -0.00988
Pt18 -0.00527 -0.00912 -0.00099
Pt19 -0.00050 0.00391 -0.00439
Pt20 -0.01381 0.00090 -0.01951
Pt21 0.00291 -0.00352 0.00265
Pt22 -0.01474 0.00215 -0.02240
Pt23 0.00165 0.00128 -0.00120
Pt24 0.00054 -0.00283 -0.00137

Pt17 moved by 0.01459 -0.00348 0.00002
Tc1 0.02049 -0.00399 0.00223
Tc2 0.01071 -0.00393 -0.00386
Tc3 0.03396 -0.00076 -0.03208
Tc4 -0.00038 -0.00470 0.00185
Tc5 0.00281 -0.00914 -0.00592
Tc6 0.00603 0.00164 -0.00358
Tc7 0.01377 0.00050 0.01030
Tc8 -0.00008 0.00242 0.00538
Gd1 0.00022 -0.00172 -0.00072
Gd2 0.00052 0.00071 -0.00016
Pt1 -0.00602 -0.01060 -0.01110
Pt2 -0.00061 0.00189 0.00039
Pt3 -0.00146 -0.00071 0.00022
Pt4 0.00098 -0.00106 0.00144
Pt5 0.00307 0.00518 -0.00014
Pt6 0.00162 0.00020 0.01379
Pt7 0.00257 -0.00150 0.00211
Pt8 -0.00360 0.00187 0.00096
Pt9 0.02146 -0.00388 0.00479
Pt10 -0.00185 -0.00069 -0.00239
Pt11 0.00357 0.00239 -0.00526
Pt12 0.00010 -0.00038 -0.00169
Pt13 -0.00038 0.00253 0.00355
Pt14 -0.00214 -0.00016 -0.01116
Pt15 0.02923 0.00008 -0.01210
Pt16 -0.00119 0.00185 -0.00257
Pt17 -0.16826 0.03077 0.00726
Pt18 0.00509 -0.00691 0.00047
Pt19 0.00226 0.00411 0.00325
Pt20 0.01035 0.00218 0.01592
Pt21 -0.00121 -0.00309 0.00135
Pt22 0.01779 0.00117 0.02303
Pt23 0.00009 -0.00357 -0.00385
Pt24 0.00048 -0.00271 -0.00171

Pt17 moved by 0.00001 0.00000 -0.01500
Tc1 -0.00786 -0.00220 0.00192
Tc2 -0.00313 -0.00281 -0.00945
Tc3 0.02652 0.00015 -0.01908
Tc4 0.00019 -0.00372 -0.00876
Tc5 0.01760 0.00053 -0.03883
Tc6 -0.00142 0.00244 -0.00393
Tc7 -0.00472 0.00089 -0.00075
Tc8 -0.00202 0.00183 0.00067
Gd1 0.00039 -0.00190 -0.00006
Gd2 0.00122 0.00072 0.00096
Pt1 0.01005 -0.00202 -0.04121
Pt2 0.00050 0.00184 0.00343
Pt3 -0.00052 -0.00076 0.00192
Pt4 0.00072 -0.00084 0.00134
Pt5 0.00319 0.00498 -0.00200
Pt6 0.00042 0.00045 0.01440
Pt7 0.00142 -0.00166 0.00298
Pt8 -0.00039 0.00031 -0.00263
Pt9 -0.01671 0.00227 0.00007
Pt10 -0.00119 -0.00021 -0.00300
Pt11 0.00181 0.00280 -0.00652
Pt12 0.00013 -0.00036 -0.00153
Pt13 0.00044 0.00277 0.00072
Pt14 -0.00222 -0.00041 -0.01215
Pt15 0.02532 0.00067 -0.00557
Pt16 -0.00077 0.00175 0.00272
Pt17 -0.00988 0.00077 0.20699
Pt18 -0.00392 -0.00805 0.00072
Pt19 -0.00018 0.00401 -0.00357
Pt20 -0.01868 0.00150 -0.02992
Pt21 0.00180 -0.00341 0.00233
Pt22 -0.02455 0.00163 -0.03861
Pt23 0.00499 -0.00118 -0.01250
Pt24 0.00143 -0.00281 -0.00110

Pt17 moved by -0.00001 0.00000 0.01500
Tc1 0.00648 -0.00210 0.00222
Tc2 0.00171 -0.00272 0.00411
Tc3 -0.02945 -0.00014 0.01910
Tc4 -0.00414 -0.00405 0.00786
Tc5 -0.02088 0.00082 0.04267
Tc6 0.00381 0.00232 -0.00259
Tc7 0.00765 0.00064 0.00162
Tc8 0.00304 0.00195 0.00532
Gd1 -0.00009 -0.00188 -0.00119
Gd2 0.00028 0.00073 -0.00012
Pt1 -0.00762 -0.00211 0.03912
Pt2 0.00013 0.00209 0.00055
Pt3 -0.00093 -0.00103 -0.00272
Pt4 -0.00053 -0.00091 0.00324
Pt5 -0.00038 0.00493 0.00088
Pt6 0.00195 0.00033 0.01355
Pt7 0.00209 -0.00165 0.00207
Pt8 -0.00028 0.00066 0.00368
Pt9 0.01595 0.00246 0.00177
Pt10 -0.00046 -0.00036 -0.00035
Pt11 -0.00327 0.00301 0.00171
Pt12 -0.00062 -0.00038 0.00019
Pt13 0.00011 0.00268 0.00237
Pt14 -0.00251 -0.00030 -0.01029
Pt15 -0.02395 0.00042 0.00652
Pt16 -0.00194 0.00156 -0.00598
Pt17 0.00840 0.00081 -0.21004
Pt18 0.00352 -0.00792 -0.00110
Pt19 0.00201 0.00402 0.00248
Pt20 0.01440 0.00157 0.02500
Pt21 -0.00013 -0.00321 0.00168
Pt22 0.02953 0.00164 0.04093
Pt23 -0.00347 -0.00115 0.00770
Pt24 -0.00041 -0.00272 -0.00195

Pt18 moved by -0.01459 0.00348 -0.00002
Tc1 -0.00495 0.00169 0.00714
Tc2 0.00030 -0.00052 0.00346
Tc3 -0.01073 0.00228 -0.00755
Tc4 -0.00263 -0.00362 0.00452
Tc5 -0.01783 0.00149 -0.00122
Tc6 -0.00216 0.00258 -0.00415
Tc7 -0.03200 0.00154 0.02335
Tc8 0.00046 0.00426 0.00837
Gd1 0.00004 -0.00190 -0.00035
Gd2 0.00076 0.00070 0.00022
Pt1 -0.00227 -0.00266 0.00088
Pt2 0.00015 0.00187 0.00101
Pt3 -0.00109 -0.00076 0.00020
Pt4 0.00003 -0.00055 0.00191
Pt5 -0.01055 0.00417 -0.02428
Pt6 0.00081 0.00038 0.01391
Pt7 0.00260 -0.00148 0.00247
Pt8 0.00072 0.00023 -0.00203
Pt9 -0.05836 0.01740 -0.02018
Pt10 -0.00136 -0.00028 -0.00200
Pt11 -0.00226 0.00272 -0.00390
Pt12 0.00028 -0.00053 -0.00085
Pt13 0.00091 0.00284 0.00087
Pt14 -0.00281 -0.00050 -0.01117
Pt15 -0.05470 0.01553 -0.00893
Pt16 0.00082 0.00195 -0.00218
Pt17 -0.00562 -0.00023 -0.00382
Pt18 0.22007 -0.04926 0.01590
Pt19 0.00157 0.00411 -0.00044
Pt20 -0.02166 0.00166 0.01368
Pt21 0.00267 -0.00327 0.00100
Pt22 -0.00073 0.00209 0.00192
Pt23 -0.00120 -0.00126 -0.00605
Pt24 0.00072 -0.00270 -0.00169

Pt18 moved by 0.01459 -0.00348 0.00002
Tc1 0.00359 -0.00561 -0.00337
Tc2 -0.00202 -0.00502 -0.00877
Tc3 0.00989 -0.00229 0.00777
Tc4 -0.00139 -0.00417 -0.00550
Tc5 0.01513 -0.00017 0.00302
Tc6 0.00455 0.00202 -0.00194
Tc7 0.03246 0.00000 -0.02103
Tc8 0.00074 -0.00051 -0.00236
Gd1 0.00021 -0.00187 -0.00094
Gd2 0.00077 0.00075 0.00061
Pt1 0.00365 -0.00144 -0.00138
Pt2 0.00043 0.00206 0.00296
Pt3 -0.00036 -0.00105 -0.00101
Pt4 0.00016 -0.00119 0.00257
Pt5 0.01313 0.00574 0.02270
Pt6 0.00162 0.00041 0.01404
Pt7 0.00092 -0.00185 0.00261
Pt8 -0.00132 0.00074 0.00310
Pt9 0.06003 -0.01440 0.02267
Pt10 -0.00034 -0.00030 -0.00129
Pt11 0.00105 0.00309 -0.00114
Pt12 -0.00073 -0.00025 -0.00048
Pt13 -0.00036 0.00262 0.00224
Pt14 -0.00189 -0.00018 -0.01132
Pt15 0.05223 -0.01289 0.00924
Pt16 -0.00353 0.00136 -0.00111
Pt17 0.00469 0.00185 0.00338
Pt18 -0.21938 0.03320 -0.01767
Pt19 0.00016 0.00392 -0.00068
Pt20 0.02039 0.00146 -0.01728
Pt21 -0.00103 -0.00333 0.00298
Pt22 0.00337 0.00120 -0.00241
Pt23 0.00282 -0.00106 0.00117
Pt24 0.00037 -0.00282 -0.00138

Pt18 moved by 0.00001 0.00000 -0.01500
Tc1 0.01927 -0.00205 -0.02299
Tc2 0.00099 -0.00277 -0.02282
Tc3 -0.00543 0.00004 -0.01256
Tc4 -0.00284 -0.00396 -0.00529
Tc5 -0.00217 0.00078 -0.01179
Tc6 0.00652 0.00255 -0.01348
Tc7 0.00824 0.00072 -0.01480
Tc8 0.00657 0.00197 -0.00986
Gd1 0.00012 -0.00192 -0.00090
Gd2 0.00081 0.00070 0.00028
Pt1 0.00092 -0.00211 0.00207
Pt2 -0.00086 0.00199 0.00199
Pt3 -0.00073 -0.00085 -0.00015
Pt4 0.00167 -0.00082 0.00401
Pt5 -0.02201 0.00498 -0.04595
Pt6 0.00117 0.00044 0.01433
Pt7 0.00174 -0.00165 0.00179
Pt8 -0.00230 0.00057 0.00109
Pt9 -0.01613 0.00224 0.00264
Pt10 -0.00208 -0.00033 -0.00206
Pt11 -0.00198 0.00294 -0.00528
Pt12 -0.00062 -0.00047 0.00002
Pt13 0.00035 0.00264 0.00154
Pt14 -0.00232 -0.00029 -0.01155
Pt15 -0.01740 0.00055 -0.00072
Pt16 -0.00178 0.00181 -0.00188
Pt17 -0.00116 0.00074 0.00065
Pt18 0.01739 -0.00814 0.17095
Pt19 0.00193 0.00392 -0.00048
Pt20 0.00952 0.00157 -0.01067
Pt21 0.00182 -0.00340 -0.00151
Pt22 0.00278 0.00153 0.00160
Pt23 -0.00213 -0.00114 -0.00648
Pt24 0.00013 -0.00278 -0.00173

Pt18 moved by -0.00001 0.00000 0.01500
Tc1 -0.02147 -0.00225 0.02867
Tc2 -0.00293 -0.00277 0.01798
Tc3 0.00577 -0.00001 0.01410
Tc4 -0.00120 -0.00381 0.00451
Tc5 -0.00064 0.00059 0.01341
Tc6 -0.00380 0.00222 0.00608
Tc7 -0.00663 0.00081 0.01587
Tc8 -0.00532 0.00182 0.01567
Gd1 0.00014 -0.00186 -0.00037
Gd2 0.00074 0.00075 0.00052
Pt1 0.00062 -0.00202 -0.00247
Pt2 0.00144 0.00194 0.00196
Pt3 -0.00076 -0.00094 -0.00063
Pt4 -0.00143 -0.00093 0.00050
Pt5 0.02293 0.00494 0.04205
Pt6 0.00123 0.00034 0.01363
Pt7 0.00178 -0.00166 0.00322
Pt8 0.00166 0.00040 -0.00005
Pt9 0.01472 0.00249 -0.00138
Pt10 0.00035 -0.00025 -0.00124
Pt11 0.00086 0.00285 0.00034
Pt12 0.00017 -0.00027 -0.00138
Pt13 0.00021 0.00282 0.00157
Pt14 -0.00241 -0.00041 -0.01090
Pt15 0.01824 0.00053 0.00210
Pt16 -0.00094 0.00150 -0.00146
Pt17 0.00035 0.00081 -0.00118
Pt18 -0.01641 -0.00784 -0.17181
Pt19 -0.00015 0.00412 -0.00062
Pt20 -0.01156 0.00150 0.00765
Pt21 -0.00027 -0.00322 0.00530
Pt22 -0.00006 0.00174 -0.00195
Pt23 0.00381 -0.00118 0.00168
Pt24 0.00097 -0.00275 -0.00136

Pt19 moved by -0.01459 0.00348 -0.00002
Tc1 -0.00441 -0.00120 0.00422
Tc2 -0.00504 -0.00116 0.00034
Tc3 -0.01009 0.00047 -0.00230
Tc4 -0.00151 -0.00386 0.00044
Tc5 -0.00515 0.00125 -0.00902
Tc6 0.00060 0.00232 -0.00486
Tc7 -0.00090 0.00027 0.00620
Tc8 0.00024 0.00203 0.00285
Gd1 -0.00140 -0.00164 0.00275
Gd2 -0.00248 0.00076 -0.01092
Pt1 0.00090 -0.00193 0.00031
Pt2 -0.00024 0.00196 0.00213
Pt3 -0.00261 -0.00171 0.00174
Pt4 -0.00046 -0.00069 0.00182
Pt5 0.00151 0.00514 -0.00077
Pt6 0.00181 -0.00047 0.01352
Pt7 0.00160 -0.00181 0.00243
Pt8 -0.00097 0.00047 0.00027
Pt9 -0.00220 0.00236 -0.00095
Pt10 -0.01951 -0.00041 0.01086
Pt11 -0.00458 0.00261 -0.00188
Pt12 0.00050 -0.00031 -0.00141
Pt13 0.00033 0.00272 0.00058
Pt14 -0.00261 0.01118 0.00568
Pt15 0.00072 0.00055 0.00076
Pt16 -0.04293 0.01034 -0.01478
Pt17 -0.00188 0.00056 -0.00134
Pt18 0.00055 -0.00788 0.00082
Pt19 0.13627 -0.04122 -0.00101
Pt20 -0.00078 0.00146 -0.00180
Pt21 0.00129 -0.00333 0.00243
Pt22 0.00784 0.01313 0.01578
Pt23 -0.04578 0.01061 -0.02103
Pt24 0.00135 -0.00258 -0.00385

Pt19 moved by 0.01459 -0.00348 0.00002
Tc1 0.00333 -0.00313 -0.00020
Tc2 0.00432 -0.00436 -0.00642
Tc3 0.00889 -0.00038 0.00151
Tc4 -0.00253 -0.00390 -0.00119
Tc5 0.00211 0.00011 0.01037
Tc6 0.00186 0.00244 -0.00156
Tc7 0.00356 0.00129 -0.00562
Tc8 0.00089 0.00175 0.00325
Gd1 0.00158 -0.00212 -0.00396
Gd2 0.00405 0.00070 0.01195
Pt1 0.00071 -0.00221 -0.00070
Pt2 0.00090 0.00197 0.00184
Pt3 0.00127 -0.00009 -0.00242
Pt4 0.00066 -0.00106 0.00267
Pt5 0.00122 0.00479 -0.00025
Pt6 0.00058 0.00126 0.01440
Pt7 0.00187 -0.00149 0.00266
Pt8 0.00033 0.00051 0.00079
Pt9 0.00084 0.00236 0.00239
Pt10 0.01653 -0.00027 -0.01325
Pt11 0.00337 0.00316 -0.00326
Pt12 -0.00093 -0.00042 0.00014
Pt13 0.00024 0.00272 0.00252
Pt14 -0.00187 -0.01162 -0.02822
Pt15 -0.00001 0.00053 0.00030
Pt16 0.04255 -0.00812 0.01218
Pt17 0.00093 0.00097 0.00080
Pt18 -0.00086 -0.00809 -0.00125
Pt19 -0.13411 0.04938 0.00015
Pt20 -0.00201 0.00161 -0.00090
Pt21 0.00029 -0.00330 0.00159
Pt22 -0.00535 -0.01030 -0.01630
Pt23 0.04498 -0.01171 0.01522
Pt24 -0.00021 -0.00296 0.00078

Pt19 moved by 0.00001 0.00000 -0.01500
Tc1 0.00167 -0.00226 -0.00201
Tc2 0.00036 -0.00268 -0.00860
Tc3 0.00019 0.00016 -0.00530
Tc4 -0.00156 -0.00396 -0.00082
Tc5 -0.00271 0.00073 -0.00505
Tc6 -0.00031 0.00236 -0.00540
Tc7 0.00356 0.00075 -0.00977
Tc8 0.00046 0.00193 0.00292
Gd1 0.00201 -0.00189 -0.00450
Gd2 -0.01735 0.00067 -0.02390
Pt1 0.00041 -0.00201 0.00049
Pt2 0.00049 0.00211 0.00245
Pt3 -0.00011 -0.00090 0.00104
Pt4 -0.00036 -0.00090 0.00248
Pt5 0.00234 0.00499 -0.00047
Pt6 0.00133 0.00029 0.01337
Pt7 0.00125 -0.00161 0.00315
Pt8 -0.00005 0.00049 0.00060
Pt9 -0.00355 0.00238 -0.00398
Pt10 0.00602 -0.00031 -0.00714
Pt11 0.00070 0.00289 0.00099
Pt12 -0.00079 -0.00039 -0.00059
Pt13 0.00061 0.00277 -0.00036
Pt14 0.01849 -0.00018 -0.05405
Pt15 0.00040 0.00070 0.00080
Pt16 -0.01441 0.00149 0.00052
Pt17 -0.00447 0.00069 -0.00334
Pt18 -0.00013 -0.00820 -0.00014
Pt19 0.00008 0.00400 0.16040
Pt20 -0.00160 0.00165 -0.00055
Pt21 0.00101 -0.00343 0.00280
Pt22 0.02239 0.00161 -0.04759
Pt23 -0.01329 -0.00121 -0.00573
Pt24 -0.00308 -0.00275 -0.00268

Pt19 moved by -0.00001 0.00000 0.01500
Tc1 -0.00285 -0.00205 0.00587
Tc2 -0.00154 -0.00286 0.00286
Tc3 -0.00149 -0.00013 0.00482
Tc4 -0.00245 -0.00381 0.00009
Tc5 -0.00080 0.00062 0.00564
Tc6 0.00278 0.00240 -0.00103
Tc7 -0.00067 0.00078 0.01005
Tc8 0.00063 0.00186 0.00315
Gd1 -0.00175 -0.00189 0.00328
Gd2 0.01960 0.00078 0.02576
Pt1 0.00120 -0.00212 -0.00083
Pt2 0.00018 0.00182 0.00154
Pt3 -0.00124 -0.00089 -0.00175
Pt4 0.00059 -0.00086 0.00202
Pt5 0.00039 0.00493 -0.00056
Pt6 0.00101 0.00049 0.01467
Pt7 0.00223 -0.00169 0.00192
Pt8 -0.00060 0.00048 0.00044
Pt9 0.00223 0.00236 0.00529
Pt10 -0.00824 -0.00027 0.00399
Pt11 -0.00197 0.00290 -0.00606
Pt12 0.00035 -0.00035 -0.00067
Pt13 -0.00001 0.00267 0.00346
Pt14 -0.02443 -0.00051 0.03375
Pt15 0.00030 0.00039 0.00027
Pt16 0.01164 0.00182 -0.00423
Pt17 0.00342 0.00087 0.00271
Pt18 -0.00027 -0.00778 -0.00028
Pt19 0.00187 0.00403 -0.16056
Pt20 -0.00118 0.00141 -0.00214
Pt21 0.00059 -0.00320 0.00122
Pt22 -0.01871 0.00167 0.04465
Pt23 0.01499 -0.00111 0.00107
Pt24 0.00420 -0.00278 -0.00041

Pt20 moved by -0.01459 0.00348 -0.00002
Tc1 -0.00224 -0.00210 0.00393
Tc2 -0.00084 -0.00270 -0.00247
Tc3 0.00219 -0.00051 0.00582
Tc4 0.00103 0.00409 0.00432
Tc5 -0.00555 0.00109 0.00266
Tc6 -0.03905 0.01251 -0.02383
Tc7 -0.00098 0.00131 -0.00322
Tc8 -0.02515 0.00262 -0.03823
Gd1 -0.00024 -0.00187 -0.00044
Gd2 0.00166 0.00077 0.00085
Pt1 -0.03600 0.00639 -0.01580
Pt2 -0.00034 0.00419 0.00369
Pt3 -0.00022 -0.00087 -0.00090
Pt4 0.00233 -0.00072 0.00645
Pt5 -0.00918 0.00648 -0.00264
Pt6 0.00120 0.00053 0.01537
Pt7 -0.00110 -0.00105 0.00099
Pt8 -0.04100 0.00153 0.02521
Pt9 0.00674 0.00956 0.00113
Pt10 -0.00121 -0.00023 -0.00169
Pt11 -0.00124 0.00306 -0.00269
Pt12 -0.00169 -0.00015 -0.00162
Pt13 -0.00229 0.00255 -0.00190
Pt14 -0.00245 -0.00023 -0.01095
Pt15 -0.00291 -0.00077 0.00083
Pt16 -0.00140 0.00183 -0.00154
Pt17 -0.01234 0.00002 -0.01597
Pt18 -0.02191 -0.00782 0.01044
Pt19 0.00148 0.00386 -0.00080
Pt20 0.18605 -0.03790 0.04611
Pt21 0.00235 -0.00285 0.00013
Pt22 0.00255 0.00140 0.00066
Pt23 0.00153 -0.00115 -0.00220
Pt24 0.00019 -0.00285 -0.00170

Pt20 moved by 0.01459 -0.00348 0.00002
Tc1 0.00090 -0.00221 0.00023
Tc2 -0.00094 -0.00282 -0.00292
Tc3 -0.00337 0.00058 -0.00627
Tc4 -0.00491 -0.01203 -0.00498
Tc5 0.00274 0.00026 -0.00093
Tc6 0.03944 -0.00662 0.01666
Tc7 0.00357 0.00023 0.00390
Tc8 0.02579 0.00122 0.04246
Gd1 0.00049 -0.00190 -0.00088
Gd2 -0.00012 0.00068 -0.00006
Pt1 0.04003 -0.01162 0.01600
Pt2 0.00095 -0.00031 0.00033
Pt3 -0.00124 -0.00091 0.00013
Pt4 -0.00210 -0.00105 -0.00203
Pt5 0.01194 0.00356 0.00151
Pt6 0.00119 0.00024 0.01258
Pt7 0.00459 -0.00224 0.00409
Pt8 0.04298 -0.00053 -0.02589
Pt9 -0.00800 -0.00462 -0.00022
Pt10 -0.00053 -0.00035 -0.00163
Pt11 0.00006 0.00275 -0.00239
Pt12 0.00127 -0.00059 0.00034
Pt13 0.00284 0.00290 0.00501
Pt14 -0.00226 -0.00046 -0.01149
Pt15 0.00351 0.00184 0.00023
Pt16 -0.00132 0.00148 -0.00177
Pt17 0.01189 0.00153 0.01625
Pt18 0.02008 -0.00816 -0.01002
Pt19 0.00029 0.00416 -0.00034
Pt20 -0.19004 0.04075 -0.04630
Pt21 -0.00090 -0.00374 0.00373
Pt22 0.00018 0.00186 -0.00121
Pt23 0.00012 -0.00117 -0.00272
Pt24 0.00089 -0.00269 -0.00138

Pt20 moved by 0.00001 0.00000 -0.01500
Tc1 -0.00035 -0.00216 -0.00077
Tc2 -0.00118 -0.00282 -0.00182
Tc3 0.00006 0.00019 -0.00754
Tc4 -0.00160 -0.00397 -0.04282
Tc5 -0.00198 0.00058 -0.00537
Tc6 -0.00803 0.00245 -0.01135
Tc7 0.00015 0.00072 -0.00097
Tc8 -0.04991 0.00182 -0.07120
Gd1 0.00067 -0.00190 -0.00041
Gd2 0.00086 0.00076 0.00096
Pt1 -0.02277 -0.00196 -0.00122
Pt2 0.00174 0.00194 -0.00729
Pt3 -0.00063 -0.00079 -0.00052
Pt4 0.00148 -0.00087 -0.00099
Pt5 0.00077 0.00494 0.00021
Pt6 0.00137 0.00048 0.01268
Pt7 0.00170 -0.00160 0.00044
Pt8 0.01831 0.00048 -0.01223
Pt9 0.01706 0.00229 -0.02761
Pt10 -0.00085 -0.00024 -0.00162
Pt11 0.00065 0.00283 -0.00330
Pt12 -0.00055 -0.00027 -0.00057
Pt13 -0.00203 0.00265 -0.00331
Pt14 -0.00253 -0.00034 -0.01131
Pt15 0.00026 0.00054 0.00325
Pt16 -0.00188 0.00164 -0.00126
Pt17 -0.01795 0.00066 -0.02669
Pt18 0.01539 -0.00791 -0.00918
Pt19 0.00041 0.00397 0.00023
Pt20 0.04725 0.00148 0.22949
Pt21 -0.00007 -0.00325 0.00295
Pt22 0.00279 0.00188 0.00143
Pt23 0.00077 -0.00134 -0.00045
Pt24 0.00064 -0.00289 -0.00182

Pt20 moved by -0.00001 0.00000 0.01500
Tc1 -0.00096 -0.00214 0.00483
Tc2 -0.00058 -0.00272 -0.00357
Tc3 -0.00118 -0.00018 0.00713
Tc4 -0.00206 -0.00378 0.03938
Tc5 -0.00076 0.00078 0.00718
Tc6 0.01042 0.00230 0.00479
Tc7 0.00261 0.00081 0.00167
Tc8 0.04744 0.00196 0.07269
Gd1 -0.00039 -0.00188 -0.00088
Gd2 0.00066 0.00069 -0.00014
Pt1 0.02391 -0.00217 0.00029
Pt2 -0.00096 0.00198 0.01124
Pt3 -0.00084 -0.00100 -0.00024
Pt4 -0.00116 -0.00088 0.00541
Pt5 0.00222 0.00497 -0.00118
Pt6 0.00099 0.00031 0.01529
Pt7 0.00167 -0.00170 0.00438
Pt8 -0.01820 0.00049 0.01283
Pt9 -0.01932 0.00246 0.03028
Pt10 -0.00090 -0.00033 -0.00171
Pt11 -0.00187 0.00298 -0.00174
Pt12 0.00010 -0.00047 -0.00070
Pt13 0.00259 0.00279 0.00633
Pt14 -0.00216 -0.00035 -0.01116
Pt15 0.00031 0.00053 -0.00231
Pt16 -0.00082 0.00168 -0.00205
Pt17 0.01848 0.00090 0.02825
Pt18 -0.01651 -0.00805 0.00913
Pt19 0.00136 0.00406 -0.00136
Pt20 -0.04702 0.00159 -0.22727
Pt21 0.00169 -0.00337 0.00089
Pt22 -0.00010 0.00139 -0.00194
Pt23 0.00089 -0.00098 -0.00448
Pt24 0.00045 -0.00264 -0.00124

Pt21 moved by -0.01459 0.00348 -0.00002
Tc1 -0.00091 -0.00195 0.00172
Tc2 -0.00078 -0.00300 -0.00265
Tc3 -0.00012 0.00022 -0.00061
Tc4 -0.01603 -0.00204 -0.00268
Tc5 -0.00312 0.00062 -0.00085
Tc6 -0.01885 0.00358 -0.01712
Tc7 0.00056 0.00147 0.00131
Tc8 -0.01256 0.00485 -0.01887
Gd1 -0.00060 -0.00164 0.00236
Gd2 0.00023 0.00078 0.00013
Pt1 0.00063 -0.00201 0.00061
Pt2 -0.00781 0.00124 0.00215
Pt3 -0.00031 -0.00128 -0.00077
Pt4 -0.03006 0.00491 -0.00656
Pt5 0.00671 0.01862 0.01865
Pt6 0.00234 0.00022 0.01007
Pt7 -0.04903 -0.00126 0.03197
Pt8 -0.03231 0.00090 0.01834
Pt9 -0.00412 0.00226 -0.00395
Pt10 -0.00090 -0.00011 -0.00156
Pt11 -0.00032 0.00276 -0.00167
Pt12 -0.01156 -0.00033 -0.02895
Pt13 0.00067 0.01327 0.01330
Pt14 -0.00158 -0.00047 -0.01007
Pt15 0.00136 -0.00063 0.00121
Pt16 -0.00224 0.00200 -0.00193
Pt17 0.00157 0.00062 0.00070
Pt18 0.00170 -0.00782 0.00083
Pt19 0.00136 0.00393 -0.00035
Pt20 0.00032 0.00196 -0.00218
Pt21 0.17118 -0.03797 0.00059
Pt22 0.00168 0.00169 -0.00109
Pt23 0.00104 -0.00108 -0.00192
Pt24 0.00185 -0.00432 -0.00016

Pt21 moved by 0.01459 -0.00348 0.00002
Tc1 -0.00040 -0.00235 0.00232
Tc2 -0.00103 -0.00254 -0.00276
Tc3 -0.00106 -0.00021 0.00013
Tc4 0.01228 -0.00582 0.00206
Tc5 0.00027 0.00076 0.00244
Tc6 0.02189 0.00118 0.01185
Tc7 0.00231 0.00009 -0.00077
Tc8 0.01529 -0.00167 0.02566
Gd1 0.00092 -0.00214 -0.00370
Gd2 0.00131 0.00067 0.00068
Pt1 0.00095 -0.00212 -0.00097
Pt2 0.00861 0.00267 0.00184
Pt3 -0.00116 -0.00051 -0.00008
Pt4 0.02856 -0.00591 0.01054
Pt5 -0.00360 -0.00848 -0.01976
Pt6 -0.00003 0.00058 0.01781
Pt7 0.05548 -0.00191 -0.02877
Pt8 0.02968 0.00003 -0.01602
Pt9 0.00296 0.00249 0.00536
Pt10 -0.00083 -0.00047 -0.00176
Pt11 -0.00086 0.00303 -0.00335
Pt12 0.01092 -0.00052 0.02672
Pt13 0.00001 -0.00816 -0.01042
Pt14 -0.00311 -0.00022 -0.01236
Pt15 -0.00065 0.00168 -0.00011
Pt16 -0.00048 0.00130 -0.00137
Pt17 -0.00258 0.00093 -0.00123
Pt18 -0.00206 -0.00814 -0.00124
Pt19 0.00039 0.00411 -0.00081
Pt20 -0.00293 0.00106 -0.00044
Pt21 -0.17191 0.03146 0.00374
Pt22 0.00103 0.00157 0.00059
Pt23 0.00062 -0.00124 -0.00291
Pt24 -0.00079 -0.00122 -0.00293

Pt21 moved by 0.00001 0.00000 -0.01500
Tc1 -0.00129 -0.00222 0.00364
Tc2 -0.00041 -0.00263 -0.00273
Tc3 -0.00161 -0.00011 -0.00010
Tc4 -0.00619 -0.00387 -0.00112
Tc5 -0.00341 0.00061 -0.00011
Tc6 -0.02745 0.00237 -0.03946
Tc7 0.00311 0.00089 -0.00139
Tc8 -0.00293 0.00181 -0.00167
Gd1 0.00263 -0.00194 -0.00375
Gd2 0.00074 0.00075 -0.00447
Pt1 0.00207 -0.00213 -0.00171
Pt2 -0.00031 0.00207 0.00223
Pt3 -0.00133 -0.00086 0.00067
Pt4 -0.00942 -0.00098 0.00589
Pt5 0.00822 0.00496 -0.05681
Pt6 -0.00104 0.00043 0.01163
Pt7 0.03566 -0.00160 -0.01343
Pt8 0.01869 0.00062 -0.01027
Pt9 -0.00191 0.00236 -0.00456
Pt10 -0.00212 -0.00023 -0.00214
Pt11 0.00004 0.00287 -0.00357
Pt12 -0.02540 -0.00022 -0.04006
Pt13 0.01397 0.00261 -0.04578
Pt14 -0.00102 -0.00045 -0.00826
Pt15 0.00189 0.00058 -0.00201
Pt16 -0.00127 0.00176 -0.00213
Pt17 0.00018 0.00081 0.00001
Pt18 -0.00117 -0.00809 -0.00358
Pt19 0.00131 0.00400 0.00022
Pt20 -0.00325 0.00160 -0.00026
Pt21 -0.00193 -0.00330 0.23259
Pt22 0.00087 0.00169 0.00001
Pt23 0.00168 -0.00127 -0.00181
Pt24 0.00242 -0.00288 -0.00570

Pt21 moved by -0.00001 0.00000 0.01500
Tc1 -0.00003 -0.00208 0.00034
Tc2 -0.00139 -0.00290 -0.00269
Tc3 0.00044 0.00012 -0.00043
Tc4 0.00230 -0.00390 0.00032
Tc5 0.00058 0.00075 0.00177
Tc6 0.03191 0.00238 0.03560
Tc7 -0.00027 0.00065 0.00191
Tc8 0.00414 0.00197 0.00780
Gd1 -0.00226 -0.00183 0.00249
Gd2 0.00073 0.00070 0.00517
Pt1 -0.00048 -0.00200 0.00136
Pt2 0.00094 0.00187 0.00169
Pt3 -0.00013 -0.00093 -0.00144
Pt4 0.00998 -0.00078 -0.00116
Pt5 -0.00607 0.00495 0.05864
Pt6 0.00340 0.00036 0.01621
Pt7 -0.03090 -0.00171 0.01811
Pt8 -0.02021 0.00035 0.01184
Pt9 0.00067 0.00236 0.00607
Pt10 0.00038 -0.00035 -0.00119
Pt11 -0.00123 0.00293 -0.00144
Pt12 0.02324 -0.00052 0.03616
Pt13 -0.01252 0.00284 0.04664
Pt14 -0.00366 -0.00024 -0.01416
Pt15 -0.00124 0.00051 0.00314
Pt16 -0.00144 0.00156 -0.00118
Pt17 -0.00116 0.00075 -0.00064
Pt18 0.00090 -0.00788 0.00322
Pt19 0.00045 0.00402 -0.00136
Pt20 0.00042 0.00147 -0.00232
Pt21 0.00203 -0.00331 -0.22951
Pt22 0.00185 0.00159 -0.00053
Pt23 -0.00003 -0.00104 -0.00304
Pt24 -0.00133 -0.00265 0.00262

Pt22 moved by -0.01459 0.00348 -0.00002
Tc1 -0.05349 -0.00129 0.04240
Tc2 -0.02383 0.00206 -0.00039
Tc3 -0.01640 0.00297 -0.00327
Tc4 -0.00262 -0.00371 0.00042
Tc5 -0.00744 -0.00182 -0.00067
Tc6 0.00122 0.00236 -0.00345
Tc7 -0.00105 0.01251 0.00273
Tc8 0.00003 0.00160 0.00146
Gd1 -0.00008 -0.00190 -0.00056
Gd2 -0.00017 0.00077 -0.00090
Pt1 -0.00189 -0.00212 -0.00140
Pt2 0.00038 0.00209 0.00218
Pt3 -0.00147 -0.00064 -0.00409
Pt4 -0.00005 -0.00093 0.00201
Pt5 0.00073 0.00539 -0.00075
Pt6 0.00141 0.00034 0.01344
Pt7 0.00213 -0.00167 0.00314
Pt8 0.00072 0.00045 0.00095
Pt9 -0.00938 0.00264 0.00216
Pt10 -0.00212 -0.00040 0.00056
Pt11 -0.01051 0.00367 -0.00752
Pt12 0.00087 -0.00029 -0.00154
Pt13 0.00019 0.00288 0.00218
Pt14 -0.00021 -0.00142 -0.01041
Pt15 -0.00037 0.00222 0.00213
Pt16 -0.01329 0.00195 -0.02085
Pt17 -0.01693 0.00154 -0.02731
Pt18 -0.00217 -0.00750 0.00115
Pt19 0.00771 0.01594 0.01918
Pt20 -0.00021 0.00144 -0.00004
Pt21 0.00116 -0.00312 0.00154
Pt22 0.18581 -0.03200 -0.03296
Pt23 -0.04072 -0.00124 0.01806
Pt24 0.00207 -0.00276 0.00041

Pt22 moved by 0.01459 -0.00348 0.00002
Tc1 0.05654 -0.00314 -0.04134
Tc2 0.02422 -0.00875 -0.00507
Tc3 0.01511 -0.00285 0.00261
Tc4 -0.00131 -0.00405 -0.00113
Tc5 0.00383 0.00349 0.00224
Tc6 0.00126 0.00238 -0.00299
Tc7 0.00411 -0.01147 -0.00214
Tc8 0.00105 0.00217 0.00458
Gd1 0.00032 -0.00186 -0.00072
Gd2 0.00174 0.00069 0.00176
Pt1 0.00343 -0.00200 0.00096
Pt2 0.00028 0.00185 0.00181
Pt3 0.00006 -0.00115 0.00342
Pt4 0.00023 -0.00084 0.00245
Pt5 0.00199 0.00454 -0.00030
Pt6 0.00093 0.00043 0.01441
Pt7 0.00133 -0.00165 0.00196
Pt8 -0.00135 0.00053 0.00014
Pt9 0.00804 0.00211 -0.00076
Pt10 0.00039 -0.00019 -0.00382
Pt11 0.00918 0.00206 0.00240
Pt12 -0.00126 -0.00043 0.00028
Pt13 0.00043 0.00256 0.00092
Pt14 -0.00452 0.00073 -0.01209
Pt15 0.00111 -0.00116 -0.00096
Pt16 0.01104 0.00137 0.01834
Pt17 0.01545 -0.00001 0.02537
Pt18 0.00191 -0.00850 -0.00165
Pt19 -0.00547 -0.00757 -0.02069
Pt20 -0.00264 0.00163 -0.00274
Pt21 0.00045 -0.00349 0.00251
Pt22 -0.18686 0.03646 0.03507
Pt23 0.03999 -0.00114 -0.02142
Pt24 -0.00099 -0.00278 -0.00341

Pt22 moved by 0.00001 0.00000 -0.01500
Tc1 0.04140 -0.00208 -0.02673
Tc2 -0.00950 -0.00293 0.00809
Tc3 -0.00839 -0.00014 -0.00484
Tc4 -0.00421 -0.00384 0.00034
Tc5 -0.00086 0.00078 0.00117
Tc6 0.00222 0.00226 -0.00416
Tc7 0.01306 0.00108 -0.04027
Tc8 0.00054 0.00203 0.00138
Gd1 -0.00011 -0.00198 -0.00022
Gd2 0.00105 0.00079 -0.00422
Pt1 0.00131 -0.00219 -0.00330
Pt2 0.00036 0.00193 0.00125
Pt3 -0.00417 -0.00090 -0.00164
Pt4 0.00068 -0.00101 0.00220
Pt5 0.00157 0.00491 -0.00204
Pt6 0.00040 0.00059 0.01328
Pt7 0.00160 -0.00161 0.00248
Pt8 0.00119 0.00054 0.00124
Pt9 0.00153 0.00225 -0.00109
Pt10 0.00174 -0.00030 -0.00299
Pt11 -0.00320 0.00281 -0.00321
Pt12 -0.00081 -0.00046 -0.00156
Pt13 0.00000 0.00274 0.00289
Pt14 -0.00133 -0.00067 -0.01615
Pt15 0.00269 0.00052 -0.01113
Pt16 -0.02635 0.00172 -0.03658
Pt17 -0.02482 0.00078 -0.04144
Pt18 0.00221 -0.00779 0.00151
Pt19 0.01694 0.00413 -0.04555
Pt20 -0.00049 0.00148 0.00029
Pt21 -0.00006 -0.00321 0.00229
Pt22 -0.03401 0.00144 0.21935
Pt23 0.02427 -0.00097 -0.01145
Pt24 0.00353 -0.00272 0.00079

Pt22 moved by -0.00001 0.00000 0.01500
Tc1 -0.04046 -0.00223 0.03038
Tc2 0.00693 -0.00261 -0.01367
Tc3 0.00705 0.00017 0.00409
Tc4 0.00019 -0.00391 -0.00104
Tc5 -0.00143 0.00060 0.00050
Tc6 0.00024 0.00250 -0.00228
Tc7 -0.01006 0.00050 0.03902
Tc8 0.00060 0.00174 0.00469
Gd1 0.00040 -0.00179 -0.00108
Gd2 0.00055 0.00065 0.00521
Pt1 0.00018 -0.00196 0.00278
Pt2 0.00032 0.00200 0.00273
Pt3 0.00282 -0.00090 0.00098
Pt4 -0.00050 -0.00076 0.00225
Pt5 0.00119 0.00500 0.00096
Pt6 0.00196 0.00020 0.01455
Pt7 0.00187 -0.00170 0.00260
Pt8 -0.00184 0.00044 -0.00013
Pt9 -0.00306 0.00248 0.00252
Pt10 -0.00356 -0.00027 -0.00028
Pt11 0.00202 0.00297 -0.00188
Pt12 0.00039 -0.00028 0.00027
Pt13 0.00054 0.00272 0.00025
Pt14 -0.00330 -0.00003 -0.00624
Pt15 -0.00186 0.00056 0.01199
Pt16 0.02549 0.00159 0.03586
Pt17 0.02181 0.00079 0.03810
Pt18 -0.00234 -0.00819 -0.00204
Pt19 -0.01623 0.00389 0.04671
Pt20 -0.00239 0.00159 -0.00307
Pt21 0.00163 -0.00338 0.00174
Pt22 0.03666 0.00180 -0.21953
Pt23 -0.02342 -0.00134 0.00691
Pt24 -0.00241 -0.00282 -0.00387

Pt23 moved by -0.01459 0.00348 -0.00002
Tc1 -0.00425 -0.00172 0.00213
Tc2 -0.01204 -0.00354 -0.00476
Tc3 -0.02124 0.00049 -0.03470
Tc4 -0.00256 -0.00391 -0.00073
Tc5 -0.00170 0.00951 0.00768
Tc6 0.00155 0.00221 -0.00345
Tc7 -0.00244 0.00136 0.00556
Tc8 0.00051 0.00209 0.00344
Gd1 0.00146 -0.00092 0.00201
Gd2 -0.00585 0.00080 0.00047
Pt1 0.00134 -0.00154 -0.00048
Pt2 0.00037 0.00174 0.00172
Pt3 -0.02022 -0.00142 0.01603
Pt4 0.00023 -0.00096 0.00204
Pt5 0.00116 0.00508 -0.00091
Pt6 0.00130 0.00048 0.01438
Pt7 0.00166 -0.00168 0.00239
Pt8 -0.00040 0.00058 0.00057
Pt9 -0.00379 0.00280 0.00194
Pt10 0.00650 0.00429 0.00440
Pt11 -0.03467 0.01221 -0.02356
Pt12 -0.00036 -0.00045 0.00100
Pt13 0.00067 0.00272 0.00105
Pt14 -0.01052 -0.00052 -0.03255
Pt15 0.00110 0.00047 -0.00080
Pt16 -0.00852 0.00048 -0.00026
Pt17 0.00031 0.00327 0.00388
Pt18 -0.00219 -0.00811 -0.00307
Pt19 -0.04326 0.01454 -0.01401
Pt20 -0.00073 0.00144 -0.00136
Pt21 0.00099 -0.00328 0.00285
Pt22 -0.03766 0.00176 0.02200
Pt23 0.19276 -0.03779 0.02788
Pt24 0.00050 -0.00245 -0.00275

Pt23 moved by 0.01459 -0.00348 0.00002
Tc1 0.00297 -0.00254 0.00171
Tc2 0.01025 -0.00200 -0.00077
Tc3 0.01968 -0.00045 0.03306
Tc4 -0.00144 -0.00386 0.00000
Tc5 -0.00103 -0.00834 -0.00606
Tc6 0.00091 0.00256 -0.00296
Tc7 0.00535 0.00014 -0.00510
Tc8 0.00061 0.00170 0.00267
Gd1 -0.00120 -0.00285 -0.00327
Gd2 0.00738 0.00063 0.00044
Pt1 0.00026 -0.00259 0.00006
Pt2 0.00027 0.00219 0.00223
Pt3 0.01738 -0.00042 -0.01579
Pt4 -0.00001 -0.00080 0.00250
Pt5 0.00160 0.00483 -0.00010
Pt6 0.00113 0.00031 0.01360
Pt7 0.00183 -0.00162 0.00268
Pt8 -0.00025 0.00038 0.00050
Pt9 0.00254 0.00194 -0.00051
Pt10 -0.00812 -0.00468 -0.00784
Pt11 0.03128 -0.00539 0.01763
Pt12 -0.00012 -0.00028 -0.00232
Pt13 -0.00009 0.00272 0.00206
Pt14 0.00601 -0.00016 0.01068
Pt15 -0.00034 0.00062 0.00190
Pt16 0.00588 0.00286 -0.00298
Pt17 -0.00128 -0.00173 -0.00433
Pt18 0.00185 -0.00785 0.00273
Pt19 0.04751 -0.00778 0.01354
Pt20 -0.00209 0.00163 -0.00133
Pt21 0.00059 -0.00334 0.00114
Pt22 0.04300 0.00165 -0.02425
Pt23 -0.19283 0.03563 -0.03122
Pt24 0.00054 -0.00310 -0.00032

Pt23 moved by 0.00001 0.00000 -0.01500
Tc1 -0.00200 -0.00213 0.00166
Tc2 0.00201 -0.00275 0.00027
Tc3 -0.03498 0.00008 -0.05783
Tc4 -0.00283 -0.00389 -0.00079
Tc5 0.00613 0.00058 -0.04746
Tc6 0.00162 0.00227 -0.00314
Tc7 0.00257 0.00082 -0.00572
Tc8 0.00011 0.00193 0.00259
Gd1 0.00180 -0.00193 -0.00826
Gd2 -0.00107 0.00061 -0.00306
Pt1 0.00119 -0.00212 -0.00181
Pt2 0.00071 0.00200 0.00241
Pt3 0.01172 -0.00097 -0.00690
Pt4 0.00038 -0.00077 0.00187
Pt5 0.00044 0.00488 -0.00133
Pt6 0.00263 0.00022 0.01427
Pt7 0.00194 -0.00181 0.00345
Pt8 -0.00090 0.00048 0.00043
Pt9 -0.00062 0.00251 -0.00481
Pt10 0.00774 -0.00017 -0.02328
Pt11 -0.00735 0.00290 -0.00263
Pt12 0.00033 -0.00038 0.00255
Pt13 -0.00050 0.00280 0.00249
Pt14 -0.02239 -0.00016 -0.05353
Pt15 0.00043 0.00051 -0.00001
Pt16 -0.00292 0.00173 -0.00108
Pt17 0.00090 0.00076 -0.01049
Pt18 -0.00394 -0.00813 -0.00434
Pt19 -0.01772 0.00401 -0.00424
Pt20 -0.00114 0.00154 0.00067
Pt21 0.00131 -0.00321 0.00263
Pt22 0.02226 0.00168 -0.00964
Pt23 0.03130 -0.00115 0.21750
Pt24 0.00084 -0.00273 -0.00244

Pt23 moved by -0.00001 0.00000 0.01500
Tc1 0.00089 -0.00217 0.00232
Tc2 -0.00374 -0.00280 -0.00578
Tc3 0.03087 -0.00007 0.05385
Tc4 -0.00119 -0.00387 0.00006
Tc5 -0.00826 0.00077 0.04680
Tc6 0.00084 0.00249 -0.00337
Tc7 0.00009 0.00073 0.00637
Tc8 0.00104 0.00186 0.00353
Gd1 -0.00161 -0.00185 0.00711
Gd2 0.00274 0.00084 0.00396
Pt1 0.00043 -0.00202 0.00145
Pt2 -0.00004 0.00191 0.00155
Pt3 -0.01390 -0.00082 0.00645
Pt4 -0.00015 -0.00100 0.00267
Pt5 0.00229 0.00503 0.00029
Pt6 -0.00027 0.00057 0.01361
Pt7 0.00151 -0.00150 0.00162
Pt8 0.00029 0.00051 0.00062
Pt9 -0.00073 0.00224 0.00604
Pt10 -0.01004 -0.00041 0.02137
Pt11 0.00605 0.00291 -0.00243
Pt12 -0.00082 -0.00036 -0.00391
Pt13 0.00108 0.00265 0.00058
Pt14 0.01938 -0.00054 0.03365
Pt15 0.00032 0.00058 0.00104
Pt16 0.00012 0.00158 -0.00208
Pt17 -0.00184 0.00080 0.00971
Pt18 0.00354 -0.00785 0.00382
Pt19 0.01947 0.00403 0.00257
Pt20 -0.00167 0.00153 -0.00336
Pt21 0.00025 -0.00341 0.00140
Pt22 -0.01839 0.00159 0.00871
Pt23 -0.02877 -0.00116 -0.21964
Pt24 0.00019 -0.00279 -0.00055

Pt24 moved by -0.01459 0.00348 -0.00002
Tc1 -0.00009 -0.00223 0.00202
Tc2 -0.00322 -0.00294 -0.00246
Tc3 -0.00081 0.00060 -0.00085
Tc4 -0.00002 -0.00404 0.00147
Tc5 -0.00063 0.00047 0.00167
Tc6 0.00132 0.00241 -0.00472
Tc7 0.00158 0.00094 -0.00065
Tc8 -0.00221 0.00208 0.00407
Gd1 -0.04816 0.00941 -0.01828
Gd2 -0.05053 0.01339 -0.01589
Pt1 0.00068 -0.00229 -0.00106
Pt2 0.00014 0.00207 -0.00001
Pt3 0.00074 0.00258 0.00393
Pt4 -0.00041 -0.00053 0.00323
Pt5 0.00147 0.00490 -0.00087
Pt6 -0.00963 0.00104 0.01256
Pt7 -0.00133 -0.00117 0.00267
Pt8 0.00018 0.00050 -0.00011
Pt9 -0.00094 0.00250 0.00065
Pt10 -0.02054 0.00002 0.01318
Pt11 0.00069 0.00121 -0.00084
Pt12 -0.01705 -0.00087 0.01191
Pt13 0.00268 0.00685 0.00619
Pt14 -0.01275 0.00024 -0.01140
Pt15 0.00080 0.00073 0.00129
Pt16 -0.00199 0.00207 -0.00242
Pt17 -0.00043 0.00080 0.00064
Pt18 0.00000 -0.00791 -0.00061
Pt19 0.00164 0.00416 -0.00415
Pt20 -0.00175 0.00144 -0.00123
Pt21 0.00213 -0.00477 0.00389
Pt22 0.00289 0.00162 0.00263
Pt23 0.00081 -0.00080 -0.00214
Pt24 0.15475 -0.03448 -0.00429

Pt24 moved by 0.01459 -0.00348 0.00002
Tc1 -0.00120 -0.00208 0.00197
Tc2 0.00141 -0.00258 -0.00297
Tc3 -0.00041 -0.00058 0.00037
Tc4 -0.00392 -0.00373 -0.00217
Tc5 -0.00216 0.00088 -0.00006
Tc6 0.00113 0.00234 -0.00172
Tc7 0.00124 0.00061 0.00116
Tc8 0.00335 0.00172 0.00205
Gd1 0.05017 -0.01412 0.01772
Gd2 0.05033 -0.01099 0.01604
Pt1 0.00095 -0.00183 0.00066
Pt2 0.00046 0.00185 0.00405
Pt3 -0.00211 -0.00448 -0.00496
Pt4 0.00067 -0.00121 0.00129
Pt5 0.00128 0.00502 -0.00012
Pt6 0.01200 -0.00025 0.01536
Pt7 0.00491 -0.00216 0.00263
Pt8 -0.00085 0.00048 0.00119
Pt9 -0.00032 0.00224 0.00084
Pt10 0.02026 -0.00058 -0.01783
Pt11 -0.00184 0.00461 -0.00430
Pt12 0.01543 0.00011 -0.01209
Pt13 -0.00222 -0.00130 -0.00293
Pt14 0.00811 -0.00095 -0.01106
Pt15 -0.00009 0.00036 -0.00024
Pt16 -0.00080 0.00123 -0.00111
Pt17 -0.00053 0.00075 -0.00117
Pt18 -0.00037 -0.00809 0.00020
Pt19 0.00011 0.00389 0.00295
Pt20 -0.00105 0.00163 -0.00147
Pt21 -0.00056 -0.00186 0.00020
Pt22 -0.00017 0.00165 -0.00314
Pt23 0.00083 -0.00153 -0.00275
Pt24 -0.15405 0.02895 0.00139

Pt24 moved by 0.00001 0.00000 -0.01500
Tc1 -0.00059 -0.00214 0.00225
Tc2 0.00023 -0.00271 -0.00373
Tc3 -0.00094 0.00001 -0.00073
Tc4 -0.00098 -0.00389 0.00093
Tc5 -0.00142 0.00071 0.00091
Tc6 0.00174 0.00235 -0.00183
Tc7 0.00062 0.00070 0.00048
Tc8 0.00136 0.00195 0.00147
Gd1 -0.01622 -0.00187 0.00486
Gd2 -0.01412 0.00067 0.00716
Pt1 0.00000 -0.00206 -0.00127
Pt2 -0.00184 0.00191 0.00093
Pt3 0.00525 -0.00098 -0.02494
Pt4 0.00019 -0.00079 0.00157
Pt5 0.00168 0.00497 -0.00050
Pt6 -0.00071 0.00046 0.01392
Pt7 -0.00568 -0.00169 -0.00649
Pt8 0.00008 0.00055 0.00018
Pt9 -0.00113 0.00234 0.00058
Pt10 0.02231 -0.00037 -0.01600
Pt11 0.00136 0.00289 -0.00709
Pt12 0.01790 -0.00040 -0.01091
Pt13 0.00487 0.00266 -0.01983
Pt14 -0.00451 -0.00029 -0.01040
Pt15 0.00057 0.00049 0.00072
Pt16 -0.00879 0.00163 -0.01236
Pt17 -0.00032 0.00078 0.00016
Pt18 -0.00032 -0.00788 -0.00037
Pt19 -0.00150 0.00405 -0.00175
Pt20 -0.00155 0.00150 -0.00163
Pt21 0.00219 -0.00335 -0.00212
Pt22 0.00330 0.00160 0.00209
Pt23 -0.00040 -0.00111 -0.00339
Pt24 -0.00263 -0.00270 0.08711

Pt24 moved by -0.00001 0.00000 0.01500
Tc1 -0.00070 -0.00216 0.00172
Tc2 -0.00205 -0.00283 -0.00173
Tc3 -0.00031 0.00001 0.00019
Tc4 -0.00301 -0.00388 -0.00162
Tc5 -0.00141 0.00065 0.00074
Tc6 0.00070 0.00241 -0.00463
Tc7 0.00224 0.00083 0.00003
Tc8 -0.00015 0.00184 0.00467
Gd1 0.01630 -0.00191 -0.00631
Gd2 0.01585 0.00078 -0.00619
Pt1 0.00165 -0.00207 0.00087
Pt2 0.00251 0.00202 0.00312
Pt3 -0.00635 -0.00081 0.02265
Pt4 0.00006 -0.00097 0.00295
Pt5 0.00103 0.00495 -0.00052
Pt6 0.00312 0.00033 0.01398
Pt7 0.00966 -0.00162 0.01244
Pt8 -0.00078 0.00043 0.00086
Pt9 -0.00011 0.00240 0.00089
Pt10 -0.02307 -0.00021 0.01217
Pt11 -0.00248 0.00292 0.00197
Pt12 -0.01927 -0.00035 0.01007
Pt13 -0.00467 0.00279 0.02444
Pt14 -0.00018 -0.00040 -0.01202
Pt15 0.00015 0.00060 0.00030
Pt16 0.00555 0.00167 0.00810
Pt17 -0.00066 0.00078 -0.00069
Pt18 -0.00006 -0.00810 -0.00001
Pt19 0.00325 0.00399 0.00053
Pt20 -0.00121 0.00156 -0.00105
Pt21 -0.00064 -0.00328 0.00620
Pt22 -0.00060 0.00167 -0.00256
Pt23 0.00208 -0.00121 -0.00150
Pt24 0.00355 -0.00284 -0.09007
```

### The modes' shifts

Each relaxed mode's eigenvector was applied to the two cells' dynamical matrices, which gives its frequency in each to first order and keeps the modes paired. The bulk modulus from the two cells is 5.8442/0.02400 = 243.5 GPa. For the highest mode the slope is (267.49 − 260.55)/5.8442 = 1.19 cm⁻¹ per GPa, and its Grüneisen parameter, the modulus times the slope over the frequency, is 243.5 × 1.19/264.0 = 1.10. An error bar is half the difference between the slopes from squeezing and from stretching, so it holds both the noise and the curvature.

| cm⁻¹ | Symmetry | Squeezed | Stretched | Slope (cm⁻¹ per GPa) | Grüneisen parameter | Kinetic energy and motion |
| --- | --- | --- | --- | --- | --- | --- |
| 41.02 | A′ | 43.37 | 38.90 | 0.77 ± 0.02 | 4.55 | Pt 85% |
| 47.99 | A″ | 50.21 | 45.91 | 0.73 ± 0.01 | 3.73 | Pt 87% |
| 48.24 | A′ | 49.66 | 46.86 | 0.48 ± 0.01 | 2.42 | Pt 82% |
| 53.37 | A″ | 54.87 | 51.90 | 0.51 ± 0.02 | 2.32 | Pt 81% |
| 56.73 | A′ | 62.47 | 51.69 | 1.84 ± 0.06 | 7.92 | Pt 90% |
| 67.71 | A′ | 70.00 | 65.91 | 0.70 ± 0.07 | 2.52 | Pt 98% |
| 74.16 | A′ | 76.92 | 71.69 | 0.89 ± 0.02 | 2.94 | Pt 92% |
| 77.89 | A′ | 81.35 | 74.56 | 1.16 ± 0.02 | 3.63 | Pt 86% |
| 80.69 | A′ | 84.22 | 77.30 | 1.18 ± 0.02 | 3.57 | Pt 90% |
| 81.62 | A′ | 84.30 | 79.12 | 0.89 ± 0.01 | 2.65 | Pt 92% |
| 82.42 | A″ | 86.57 | 78.64 | 1.36 ± 0.02 | 4.01 | Pt 90% |
| 85.30 | A′ | 88.02 | 82.63 | 0.92 ± 0.03 | 2.63 | Pt 89% |
| 87.73 | A′ | 90.54 | 85.02 | 0.95 ± 0.02 | 2.62 | Pt 94% |
| 88.42 | A′ | 91.33 | 85.64 | 0.97 ± 0.02 | 2.68 | Pt 87% |
| 89.61 | A″ | 92.56 | 86.70 | 1.00 ± 0.03 | 2.73 | Pt 90% |
| 90.23 | A′ | 93.01 | 87.56 | 0.93 ± 0.02 | 2.52 | Pt 89% |
| 93.50 | A′ | 95.88 | 91.18 | 0.80 ± 0.02 | 2.09 | Pt 92% |
| 93.63 | A″ | 96.51 | 90.79 | 0.98 ± 0.03 | 2.54 | Pt 91% |
| 94.28 | A″ | 97.38 | 91.25 | 1.05 ± 0.03 | 2.71 | Pt 91% |
| 95.67 | A′ | 98.90 | 92.54 | 1.09 ± 0.03 | 2.77 | Pt 85% |
| 97.24 | A″ | 100.65 | 93.92 | 1.15 ± 0.03 | 2.88 | Pt 91% |
| 100.03 | A″ | 103.14 | 97.01 | 1.05 ± 0.03 | 2.55 | Pt 90% |
| 100.31 | A′ | 103.20 | 97.52 | 0.97 ± 0.02 | 2.36 | Pt 89% |
| 102.03 | A′ | 104.94 | 99.20 | 0.98 ± 0.03 | 2.34 | Pt 94% |
| 102.55 | A″ | 105.63 | 99.55 | 1.04 ± 0.03 | 2.47 | Pt 95% |
| 103.72 | A′ | 106.82 | 100.72 | 1.04 ± 0.02 | 2.45 | Pt 93% |
| 105.25 | A′ | 108.50 | 102.08 | 1.10 ± 0.03 | 2.54 | Pt 93% |
| 106.31 | A′ | 109.30 | 103.37 | 1.01 ± 0.03 | 2.32 | Pt 85% |
| 108.12 | A″ | 111.66 | 104.68 | 1.19 ± 0.03 | 2.69 | Pt 86% |
| 109.28 | A′ | 112.73 | 105.91 | 1.17 ± 0.03 | 2.60 | Pt 93% |
| 109.76 | A″ | 113.19 | 106.40 | 1.16 ± 0.03 | 2.58 | Pt 93% |
| 111.69 | A′ | 115.17 | 108.26 | 1.18 ± 0.04 | 2.58 | Pt 96% |
| 113.92 | A′ | 116.93 | 110.95 | 1.02 ± 0.03 | 2.19 | Pt 84% |
| 114.49 | A″ | 117.98 | 111.06 | 1.18 ± 0.04 | 2.52 | Pt 89% |
| 116.73 | A″ | 120.38 | 113.11 | 1.24 ± 0.04 | 2.59 | Pt 95% |
| 117.14 | A′ | 120.66 | 113.68 | 1.19 ± 0.04 | 2.48 | Pt 95% |
| 120.55 | A′ | 123.90 | 117.26 | 1.14 ± 0.04 | 2.30 | Pt 91% |
| 121.04 | A″ | 124.37 | 117.76 | 1.13 ± 0.04 | 2.28 | Pt 95% |
| 123.32 | A′ | 126.39 | 120.29 | 1.04 ± 0.03 | 2.06 | Pt 92% |
| 124.71 | A′ | 128.16 | 121.32 | 1.17 ± 0.03 | 2.29 | Pt 93% |
| 126.98 | A″ | 130.40 | 123.63 | 1.16 ± 0.03 | 2.22 | Pt 77% |
| 128.07 | A′ | 131.46 | 124.71 | 1.16 ± 0.04 | 2.20 | Pt 92% |
| 129.45 | A″ | 132.79 | 126.12 | 1.14 ± 0.04 | 2.15 | Pt 92% |
| 130.50 | A′ | 133.83 | 127.22 | 1.13 ± 0.04 | 2.11 | Pt 91% |
| 132.85 | A′ | 136.57 | 129.20 | 1.26 ± 0.04 | 2.31 | Pt 93% |
| 135.66 | A′ | 139.72 | 131.70 | 1.37 ± 0.04 | 2.46 | Pt 93% |
| 136.55 | A′ | 139.80 | 133.37 | 1.10 ± 0.03 | 1.96 | Pt 79%, Tc 20% |
| 137.64 | A″ | 141.09 | 134.27 | 1.17 ± 0.03 | 2.06 | Tc 52%, Pt 46% |
| 138.79 | A′ | 142.41 | 135.24 | 1.23 ± 0.04 | 2.15 | Pt 79%, Tc 18% |
| 140.90 | A′ | 144.73 | 137.15 | 1.30 ± 0.03 | 2.24 | Pt 89% |
| 141.74 | A′ | 145.41 | 138.14 | 1.24 ± 0.04 | 2.14 | Pt 89% |
| 142.51 | A″ | 146.18 | 138.88 | 1.25 ± 0.04 | 2.13 | Pt 84% |
| 143.64 | A′ | 147.01 | 140.33 | 1.14 ± 0.03 | 1.94 | Pt 82%, Tc 16% |
| 146.52 | A′ | 149.89 | 143.20 | 1.15 ± 0.04 | 1.90 | Pt 75%, Tc 19% |
| 147.72 | A′ | 151.53 | 143.99 | 1.29 ± 0.04 | 2.13 | Pt 73%, Tc 21% |
| 148.03 | A″ | 152.81 | 143.34 | 1.62 ± 0.05 | 2.66 | Pt 59%, Gd 33% |
| 150.10 | A′ | 153.57 | 146.68 | 1.18 ± 0.04 | 1.91 | Pt 91% |
| 150.13 | A″ | 154.65 | 145.68 | 1.54 ± 0.05 | 2.49 | Pt 64%, Gd 27% |
| 151.26 | A″ | 155.17 | 147.38 | 1.33 ± 0.05 | 2.15 | Pt 51%, Tc 42% |
| 154.77 | A′ | 158.83 | 150.80 | 1.37 ± 0.04 | 2.16 | Pt 90% |
| 155.79 | A″ | 160.05 | 151.60 | 1.44 ± 0.05 | 2.26 | Pt 88% |
| 157.31 | A′ | 161.27 | 153.43 | 1.34 ± 0.04 | 2.08 | Pt 81%, Tc 16% |
| 158.96 | A′ | 163.20 | 154.77 | 1.44 ± 0.05 | 2.21 | Pt 78% |
| 159.38 | A″ | 164.21 | 154.61 | 1.64 ± 0.05 | 2.51 | Pt 54%, Tc 31% |
| 159.84 | A′ | 163.77 | 155.97 | 1.33 ± 0.04 | 2.03 | Pt 84% |
| 161.25 | A′ | 165.43 | 157.12 | 1.42 ± 0.05 | 2.15 | Pt 81% |
| 161.57 | A″ | 166.34 | 156.90 | 1.61 ± 0.04 | 2.43 | Pt 80% |
| 163.84 | A′ | 168.25 | 159.51 | 1.50 ± 0.05 | 2.22 | Pt 72%, Gd 18% |
| 164.72 | A′ | 169.29 | 160.22 | 1.55 ± 0.05 | 2.29 | Pt 60%, Gd 29% |
| 165.55 | A′ | 170.60 | 160.55 | 1.72 ± 0.06 | 2.53 | Pt 54%, Gd 42% |
| 166.63 | A″ | 171.03 | 162.31 | 1.49 ± 0.04 | 2.18 | Pt 83% |
| 168.74 | A″ | 173.23 | 164.28 | 1.53 ± 0.05 | 2.21 | Pt 71%, Tc 28% |
| 168.74 | A′ | 172.82 | 164.71 | 1.39 ± 0.05 | 2.00 | Pt 60%, Tc 37% |
| 170.69 | A′ | 175.89 | 165.57 | 1.77 ± 0.05 | 2.52 | Gd 65%, Pt 29% |
| 170.93 | A″ | 176.10 | 165.83 | 1.76 ± 0.05 | 2.50 | Pt 75%, Gd 22% |
| 172.22 | A″ | 177.12 | 167.38 | 1.67 ± 0.05 | 2.36 | Pt 86% |
| 172.86 | A′ | 177.51 | 168.26 | 1.58 ± 0.05 | 2.23 | Pt 53%, Tc 31%, Gd 16% |
| 174.40 | A′ | 178.96 | 169.89 | 1.55 ± 0.05 | 2.17 | Pt 76% |
| 177.36 | A′ | 182.05 | 172.76 | 1.59 ± 0.05 | 2.18 | Pt 66%, Tc 25% |
| 180.21 | A′ | 185.62 | 174.87 | 1.84 ± 0.06 | 2.49 | Pt 65%, Gd 25% |
| 181.85 | A′ | 186.42 | 177.35 | 1.55 ± 0.05 | 2.08 | Pt 84% |
| 185.33 | A′ | 189.12 | 181.62 | 1.28 ± 0.04 | 1.69 | Tc 61%, Pt 38% |
| 186.77 | A″ | 190.29 | 183.30 | 1.20 ± 0.04 | 1.56 | Tc 84%, Pt 15% |
| 188.37 | A″ | 191.85 | 184.96 | 1.18 ± 0.04 | 1.52 | Tc 89% |
| 188.67 | A′ | 193.12 | 184.29 | 1.51 ± 0.05 | 1.95 | Tc 75%, Pt 25% |
| 195.96 | A′ | 199.83 | 192.13 | 1.32 ± 0.04 | 1.64 | Tc 80%, Pt 20% |
| 196.38 | A″ | 200.10 | 192.68 | 1.27 ± 0.05 | 1.57 | Tc 88% |
| 197.50 | A′ | 200.83 | 194.23 | 1.13 ± 0.03 | 1.39 | Tc 70%, Pt 30% |
| 206.46 | A′ | 210.92 | 202.06 | 1.52 ± 0.05 | 1.79 | Tc 70%, Pt 29% |
| 211.01 | A″ | 214.28 | 207.69 | 1.13 ± 0.05 | 1.30 | Tc 97% |
| 214.45 | A′ | 218.50 | 210.41 | 1.38 ± 0.05 | 1.57 | Tc 82%, Pt 18% |
| 216.08 | A″ | 219.79 | 212.37 | 1.27 ± 0.05 | 1.43 | Tc 96% |
| 216.33 | A′ | 220.11 | 212.61 | 1.28 ± 0.04 | 1.44 | Tc 87% |
| 221.25 | A′ | 224.75 | 217.83 | 1.18 ± 0.03 | 1.30 | Tc 87% |
| 224.79 | A′ | 227.94 | 221.68 | 1.07 ± 0.04 | 1.16 | Tc 86% |
| 231.08 | A′ | 234.71 | 227.51 | 1.23 ± 0.04 | 1.30 | Tc 89% |
| 239.49 | A′ | 242.82 | 236.22 | 1.13 ± 0.03 | 1.15 | Tc 95% |
| 256.84 | A′ | 260.25 | 253.45 | 1.16 ± 0.04 | 1.10 | Tc 95% |
| 264.00 | A′ | 267.49 | 260.55 | 1.19 ± 0.04 | 1.10 | Tc 95% |

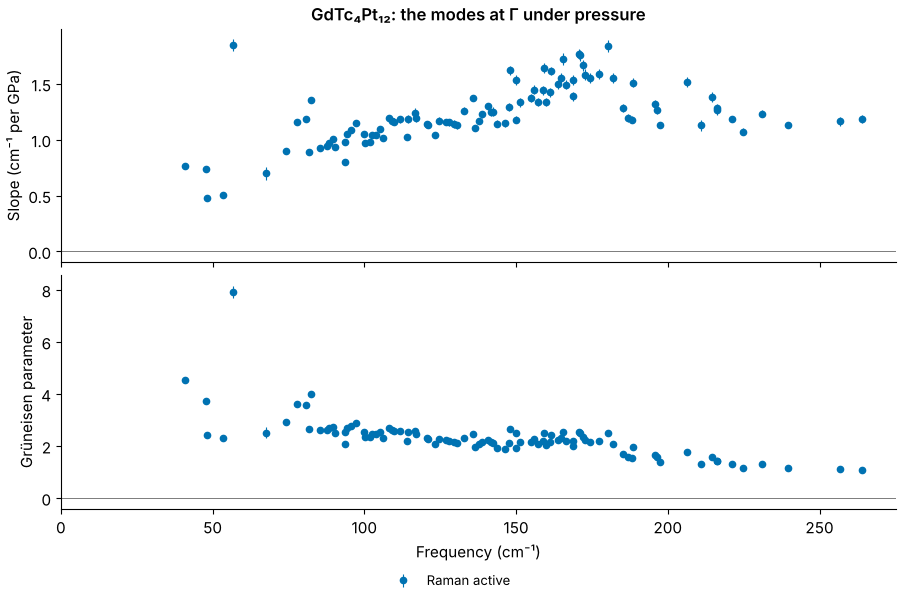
The slope with pressure (top) and the Grüneisen parameter (bottom) of each mode at Γ of ordering F1-1 (Cm). An error bar is half the difference between the slopes from squeezing and from stretching.

The error bars are numerical, and rounded up. They leave out the functional's own error, which is usually the larger, and all effects of temperature.

```
Our DFT code, r²SCAN+rVV10+U with spin, the stress and forces of a strained cell: 34 atoms (Cm at rest), 10×5×3 k-points, 500 eV, 76 s (median of 12 runs) on one NVIDIA H100 GPU
Our DFT code, r²SCAN+rVV10+U with spin, the forces in the squeezed cell: 34 atoms (Cm at rest), 9×5×2 k-points, 500 eV, 12 s (median of 137 runs) on one NVIDIA H100 GPU
Our DFT code, r²SCAN+rVV10+U with spin, the forces in the stretched cell: 34 atoms (Cm at rest), 9×5×2 k-points, 500 eV, 12 s (median of 137 runs) on one NVIDIA H100 GPU
```

## Molecular dynamics of GdTc4Pt12, polymorph F1

Classical molecular dynamics in a learned interatomic potential, by velocity Verlet with stochastic rescaling of the velocities and of the cell, which sample the constant-temperature, constant-pressure ensemble. It asks whether the structure survives heat, where it melts, and how its atoms move. The nuclei are classical, which overstates the heat capacity and the expansion of light or stiffly bound atoms near room temperature, and understates their motion. The potential has no explicit electrons or spins. The runs last tens of picoseconds in small boxes, so surviving them shows that nothing happens quickly, and says nothing of slow decomposition.

Polymorph F1 has several orderings. Those run were F1-1 (67%) and F1-45 (30%), with the shares that they stand for at 300 K, by which the averages are weighted. No run is long enough for the orderings to come to equilibrium, so each keeps the one that it began with unless atoms are seen to move.

### Ordering F1-1

#### The box

Relaxed again in the learned potential, the cell has 34 atoms, with a = 3.904, b = 8.360 and c = 16.472 Å, α = 90.1°, β = 90.0° and γ = 103.5°. Its volume is 15.373 Å³ per atom, 0.3% less than in r²SCAN+rVV10. This is the smallest cell with its shortest edges, and all directions below refer to it.

| Atom | Element | x | y | z |
| --- | --- | --- | --- | --- |
| 1 | Tc | 0.0619 | 0.1238 | 0.4110 |
| 2 | Tc | 0.5828 | 0.1656 | 0.3093 |
| 3 | Tc | 0.4345 | 0.8691 | 0.3845 |
| 4 | Tc | 0.8580 | 0.7160 | 0.7280 |
| 5 | Tc | 0.8265 | 0.6530 | 0.3597 |
| 6 | Tc | 0.9934 | 0.9868 | 0.6485 |
| 7 | Tc | 0.6705 | 0.3409 | 0.4384 |
| 8 | Tc | 0.4647 | 0.9295 | 0.7494 |
| 9 | Gd | 0.4074 | 0.8148 | 0.9979 |
| 10 | Gd | 0.6460 | 0.2921 | 0.0584 |
| 11 | Pt | 0.7603 | 0.5205 | 0.5861 |
| 12 | Pt | 0.3238 | 0.6477 | 0.8402 |
| 13 | Pt | 0.4972 | 0.9944 | 0.1568 |
| 14 | Pt | 0.7084 | 0.4168 | 0.8112 |
| 15 | Pt | 0.6097 | 0.2194 | 0.6710 |
| 16 | Pt | 0.7874 | 0.5748 | 0.9601 |
| 17 | Pt | 0.9413 | 0.8826 | 0.8683 |
| 18 | Pt | 0.2331 | 0.4661 | 0.6983 |
| 19 | Pt | 0.9149 | 0.8299 | 0.4962 |
| 20 | Pt | 0.8819 | 0.7638 | 0.1252 |
| 21 | Pt | 0.9690 | 0.9380 | 0.2745 |
| 22 | Pt | 0.1713 | 0.3426 | 0.9287 |
| 23 | Pt | 0.5559 | 0.1118 | 0.8992 |
| 24 | Pt | 0.2656 | 0.5312 | 0.1003 |
| 25 | Pt | 0.1423 | 0.2845 | 0.5537 |
| 26 | Pt | 0.1129 | 0.2258 | 0.1875 |
| 27 | Pt | 0.2920 | 0.5840 | 0.4692 |
| 28 | Pt | 0.5276 | 0.0553 | 0.5252 |
| 29 | Pt | 0.7327 | 0.4654 | 0.2157 |
| 30 | Pt | 0.3793 | 0.7586 | 0.6145 |
| 31 | Pt | 0.0853 | 0.1706 | 0.7842 |
| 32 | Pt | 0.2019 | 0.4038 | 0.3292 |
| 33 | Pt | 0.3485 | 0.6970 | 0.2468 |
| 34 | Pt | 0.0268 | 0.0537 | 0.0288 |

It was repeated 4×2×1 times, which gives 272 atoms and a box 15.2 Å wide at its narrowest. The time step was 3 fs, set by the lightest atom.

#### Heating until it flows

Three independent runs began at 100 K and were heated at 20 K/ps at zero pressure, with the cell free to change size and shape. The first run's table has every element. Each row is a mean over 2 ps. An element's order is the projection of its 20 strongest Bragg amplitudes on those of the crystal at rest, Re Σ F(hkl) F₀(hkl)* / Σ |F₀(hkl)|². Vibration lowers it gently, and melting takes it to 0. Its move is the mean squared shift, in Å², of its atoms' mean positions since two rows before. The order counts as lost from where its mean over the atoms stays under 0.25, which sliding layers or turning groups can bring about too. The box flows from where every element's move stays over 1.5 Å².

| T (K) | Enthalpy (meV/atom) | V (Å³/atom) | Tc order | Gd order | Pt order | Mean order | Tc move | Gd move | Pt move |
| --- | --- | --- | --- | --- | --- | --- | --- | --- | --- |
| 120 | 0.0 | 15.405 | 1.00 | 1.00 | 0.99 | 0.99 | 0.00 | 0.00 | 0.00 |
| 160 | 10.3 | 15.441 | 0.99 | 1.00 | 0.99 | 0.99 | 0.00 | 0.00 | 0.00 |
| 199 | 20.4 | 15.456 | 0.99 | 1.00 | 0.98 | 0.99 | 0.00 | 0.00 | 0.00 |
| 239 | 31.0 | 15.454 | 0.99 | 1.00 | 0.98 | 0.98 | 0.00 | 0.00 | 0.00 |
| 279 | 41.3 | 15.488 | 0.99 | 0.99 | 0.97 | 0.98 | 0.00 | 0.00 | 0.00 |
| 319 | 51.4 | 15.507 | 0.99 | 0.99 | 0.97 | 0.98 | 0.00 | 0.00 | 0.00 |
| 358 | 63.8 | 15.525 | 0.99 | 0.99 | 0.96 | 0.97 | 0.00 | 0.00 | 0.00 |
| 398 | 76.7 | 15.551 | 0.99 | 0.99 | 0.96 | 0.97 | 0.00 | 0.00 | 0.00 |
| 438 | 83.0 | 15.552 | 0.99 | 0.99 | 0.96 | 0.97 | 0.00 | 0.00 | 0.00 |
| 478 | 88.9 | 15.555 | 0.98 | 0.99 | 0.96 | 0.97 | 0.00 | 0.00 | 0.00 |
| 518 | 104.0 | 15.559 | 0.98 | 0.99 | 0.95 | 0.96 | 0.00 | 0.00 | 0.00 |
| 557 | 117.1 | 15.605 | 0.98 | 0.99 | 0.95 | 0.96 | 0.00 | 0.00 | 0.00 |
| 597 | 128.4 | 15.621 | 0.98 | 0.99 | 0.94 | 0.95 | 0.00 | 0.00 | 0.00 |
| 637 | 139.6 | 15.655 | 0.98 | 0.99 | 0.94 | 0.95 | 0.00 | 0.00 | 0.00 |
| 677 | 151.8 | 15.678 | 0.97 | 0.99 | 0.93 | 0.95 | 0.00 | 0.00 | 0.00 |
| 716 | 165.1 | 15.674 | 0.97 | 0.98 | 0.93 | 0.94 | 0.00 | 0.00 | 0.00 |
| 756 | 170.6 | 15.684 | 0.97 | 0.98 | 0.93 | 0.94 | 0.00 | 0.00 | 0.00 |
| 796 | 184.7 | 15.719 | 0.97 | 0.98 | 0.92 | 0.94 | 0.00 | 0.00 | 0.00 |
| 836 | 192.4 | 15.734 | 0.97 | 0.98 | 0.92 | 0.94 | 0.00 | 0.00 | 0.00 |
| 876 | 195.6 | 15.721 | 0.97 | 0.98 | 0.92 | 0.94 | 0.00 | 0.00 | 0.00 |
| 915 | 209.4 | 15.746 | 0.96 | 0.98 | 0.91 | 0.93 | 0.00 | 0.00 | 0.00 |
| 955 | 219.4 | 15.767 | 0.96 | 0.98 | 0.91 | 0.92 | 0.00 | 0.00 | 0.00 |
| 995 | 240.8 | 15.787 | 0.96 | 0.98 | 0.90 | 0.92 | 0.00 | 0.00 | 0.00 |
| 1035 | 248.0 | 15.827 | 0.96 | 0.97 | 0.89 | 0.91 | 0.00 | 0.00 | 0.00 |
| 1074 | 247.8 | 15.839 | 0.96 | 0.98 | 0.89 | 0.91 | 0.00 | 0.00 | 0.00 |
| 1114 | 264.5 | 15.859 | 0.95 | 0.97 | 0.88 | 0.91 | 0.00 | 0.00 | 0.00 |
| 1154 | 287.3 | 15.914 | 0.95 | 0.97 | 0.87 | 0.90 | 0.00 | 0.00 | 0.00 |
| 1194 | 287.2 | 15.890 | 0.95 | 0.97 | 0.88 | 0.90 | 0.00 | 0.00 | 0.00 |
| 1234 | 312.3 | 15.954 | 0.95 | 0.97 | 0.87 | 0.89 | 0.00 | 0.00 | 0.00 |
| 1273 | 293.9 | 15.898 | 0.95 | 0.97 | 0.88 | 0.90 | 0.00 | 0.00 | 0.00 |
| 1313 | 319.4 | 15.965 | 0.94 | 0.96 | 0.86 | 0.89 | 0.00 | 0.00 | 0.00 |
| 1353 | 329.9 | 15.930 | 0.94 | 0.97 | 0.87 | 0.89 | 0.00 | 0.00 | 0.00 |
| 1393 | 346.0 | 15.972 | 0.94 | 0.96 | 0.86 | 0.88 | 0.00 | 0.00 | 0.00 |
| 1433 | 364.1 | 16.045 | 0.94 | 0.96 | 0.84 | 0.87 | 0.00 | 0.00 | 0.00 |
| 1472 | 382.8 | 16.078 | 0.93 | 0.96 | 0.84 | 0.87 | 0.00 | 0.00 | 0.00 |
| 1512 | 388.3 | 16.053 | 0.93 | 0.96 | 0.83 | 0.86 | 0.00 | 0.00 | 0.00 |
| 1552 | 405.0 | 16.123 | 0.93 | 0.95 | 0.83 | 0.86 | 0.00 | 0.00 | 0.00 |
| 1592 | 409.6 | 16.151 | 0.92 | 0.96 | 0.82 | 0.86 | 0.00 | 0.00 | 0.00 |
| 1631 | 430.2 | 16.197 | 0.92 | 0.96 | 0.80 | 0.84 | 0.00 | 0.00 | 0.00 |
| 1671 | 448.3 | 16.259 | 0.92 | 0.94 | 0.80 | 0.83 | 0.00 | 0.00 | 0.00 |
| 1711 | 469.9 | 16.232 | 0.92 | 0.94 | 0.79 | 0.83 | 0.00 | 0.01 | 0.00 |
| 1751 | 460.4 | 16.207 | 0.91 | 0.95 | 0.81 | 0.84 | 0.00 | 0.01 | 0.00 |
| 1791 | 452.6 | 16.175 | 0.92 | 0.94 | 0.80 | 0.83 | 0.00 | 0.01 | 0.00 |
| 1830 | 493.3 | 16.278 | 0.91 | 0.94 | 0.78 | 0.82 | 0.00 | 0.01 | 0.01 |
| 1870 | 489.5 | 16.284 | 0.91 | 0.94 | 0.78 | 0.82 | 0.00 | 0.01 | 0.01 |
| 1910 | 513.4 | 16.365 | 0.90 | 0.93 | 0.77 | 0.81 | 0.00 | 0.02 | 0.01 |
| 1950 | 540.2 | 16.389 | 0.90 | 0.93 | 0.75 | 0.80 | 0.00 | 0.01 | 0.01 |
| 1989 | 552.7 | 16.363 | 0.89 | 0.94 | 0.76 | 0.80 | 0.00 | 0.01 | 0.01 |
| 2029 | 557.2 | 16.435 | 0.88 | 0.94 | 0.74 | 0.79 | 0.01 | 0.01 | 0.01 |
| 2069 | 603.4 | 16.544 | 0.88 | 0.93 | 0.72 | 0.77 | 0.00 | 0.01 | 0.01 |
| 2109 | 582.4 | 16.485 | 0.88 | 0.93 | 0.72 | 0.77 | 0.00 | 0.01 | 0.01 |
| 2149 | 610.4 | 16.596 | 0.87 | 0.93 | 0.71 | 0.76 | 0.01 | 0.01 | 0.01 |
| 2188 | 590.6 | 16.524 | 0.88 | 0.93 | 0.71 | 0.77 | 0.00 | 0.02 | 0.01 |
| 2228 | 624.1 | 16.605 | 0.87 | 0.93 | 0.69 | 0.75 | 0.01 | 0.02 | 0.01 |
| 2268 | 635.4 | 16.600 | 0.86 | 0.90 | 0.68 | 0.74 | 0.01 | 0.02 | 0.01 |
| 2308 | 645.7 | 16.651 | 0.87 | 0.90 | 0.68 | 0.74 | 0.01 | 0.03 | 0.02 |
| 2347 | 650.5 | 16.620 | 0.85 | 0.91 | 0.68 | 0.73 | 0.01 | 0.02 | 0.01 |
| 2387 | 683.8 | 16.732 | 0.82 | 0.90 | 0.65 | 0.70 | 0.01 | 0.03 | 0.02 |
| 2427 | 674.1 | 16.689 | 0.85 | 0.90 | 0.66 | 0.72 | 0.01 | 0.01 | 0.02 |
| 2467 | 702.1 | 16.812 | 0.84 | 0.90 | 0.62 | 0.69 | 0.01 | 0.05 | 0.03 |
| 2507 | 677.6 | 16.689 | 0.84 | 0.90 | 0.65 | 0.71 | 0.01 | 0.04 | 0.03 |
| 2546 | 699.5 | 16.790 | 0.84 | 0.90 | 0.65 | 0.71 | 0.01 | 0.04 | 0.03 |
| 2586 | 727.3 | 16.902 | 0.82 | 0.90 | 0.62 | 0.68 | 0.01 | 0.04 | 0.02 |
| 2626 | 766.3 | 16.953 | 0.82 | 0.87 | 0.58 | 0.66 | 0.01 | 0.04 | 0.03 |
| 2666 | 800.0 | 17.054 | 0.79 | 0.85 | 0.56 | 0.63 | 0.02 | 0.10 | 0.05 |
| 2705 | 867.0 | 17.429 | 0.58 | 0.61 | 0.31 | 0.39 | 0.44 | 1.13 | 0.64 |
| 2745 | 1015.9 | 18.054 | 0.18 | 0.30 | 0.05 | 0.10 | 2.29 | 3.65 | 3.02 |
| 2785 | 1034.1 | 18.075 | 0.07 | 0.23 | 0.01 | 0.03 | 7.69 | 8.05 | 7.06 |
| 2825 | 1067.0 | 18.166 | 0.04 | 0.09 | 0.01 | 0.02 | 9.87 | 7.10 | 9.67 |
| 2865 | 1099.8 | 18.274 | 0.02 | 0.07 | 0.00 | 0.01 | 10.82 | 9.00 | 11.59 |
| 2904 | 1089.5 | 18.182 | 0.02 | 0.03 | 0.00 | 0.01 | 11.07 | 9.06 | 11.59 |
| 2944 | 1138.0 | 18.396 | 0.03 | 0.08 | -0.01 | 0.01 | 11.54 | 6.92 | 10.19 |

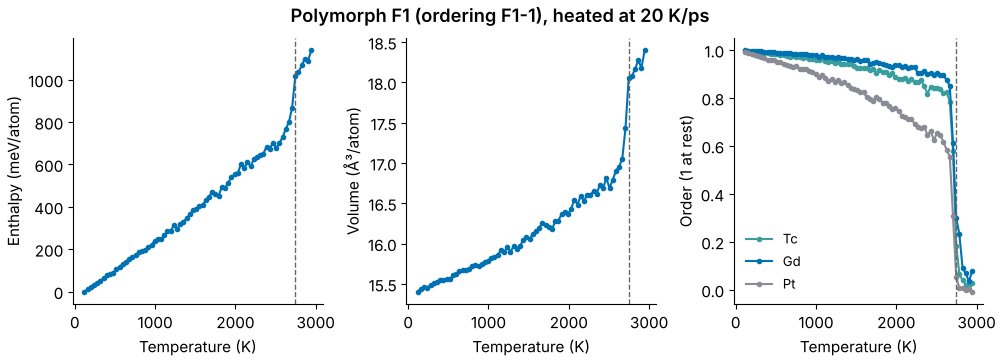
The enthalpy (from the first point), volume and each element's order as polymorph F1 (ordering F1-1) is heated at 20 K/ps in the learned potential. The dashed line, at 2745 K, is where the order's mean over the atoms falls under 0.25 for good.

Heated at 20 K/ps, the crystal lost its order at about 2745 K and flowed from there. A perfect crystal with no surface superheats at this rate, so it would melt below where it flowed.

Another run, with the order's mean over the atoms, and the least move among the elements:

| T (K) | Enthalpy (meV/atom) | V (Å³/atom) | Mean order | Move |
| --- | --- | --- | --- | --- |
| 120 | 0.0 | 15.421 | 0.99 | 0.00 |
| 160 | 10.2 | 15.429 | 0.99 | 0.00 |
| 199 | 19.3 | 15.444 | 0.99 | 0.00 |
| 239 | 32.3 | 15.468 | 0.98 | 0.00 |
| 279 | 43.7 | 15.471 | 0.98 | 0.00 |
| 319 | 52.4 | 15.501 | 0.98 | 0.00 |
| 358 | 62.1 | 15.503 | 0.97 | 0.00 |
| 398 | 71.9 | 15.511 | 0.97 | 0.00 |
| 438 | 79.9 | 15.521 | 0.97 | 0.00 |
| 478 | 91.0 | 15.576 | 0.96 | 0.00 |
| 518 | 102.0 | 15.567 | 0.96 | 0.00 |
| 557 | 113.5 | 15.602 | 0.96 | 0.00 |
| 597 | 123.6 | 15.619 | 0.95 | 0.00 |
| 637 | 136.1 | 15.638 | 0.95 | 0.00 |
| 677 | 151.2 | 15.649 | 0.95 | 0.00 |
| 716 | 157.8 | 15.682 | 0.94 | 0.00 |
| 756 | 168.6 | 15.697 | 0.94 | 0.00 |
| 796 | 176.8 | 15.710 | 0.94 | 0.00 |
| 836 | 191.9 | 15.713 | 0.94 | 0.00 |
| 876 | 200.4 | 15.733 | 0.93 | 0.00 |
| 915 | 211.9 | 15.754 | 0.93 | 0.00 |
| 955 | 226.4 | 15.771 | 0.92 | 0.00 |
| 995 | 241.2 | 15.791 | 0.92 | 0.00 |
| 1035 | 248.7 | 15.786 | 0.91 | 0.00 |
| 1074 | 249.2 | 15.844 | 0.91 | 0.00 |
| 1114 | 255.7 | 15.820 | 0.91 | 0.00 |
| 1154 | 278.4 | 15.862 | 0.91 | 0.00 |
| 1194 | 304.4 | 15.954 | 0.89 | 0.00 |
| 1234 | 299.1 | 15.935 | 0.90 | 0.00 |
| 1273 | 317.3 | 15.979 | 0.89 | 0.00 |
| 1313 | 334.7 | 15.966 | 0.88 | 0.00 |
| 1353 | 336.5 | 16.003 | 0.88 | 0.00 |
| 1393 | 344.0 | 15.972 | 0.88 | 0.00 |
| 1433 | 365.5 | 16.077 | 0.87 | 0.00 |
| 1472 | 383.7 | 16.063 | 0.86 | 0.00 |
| 1512 | 392.3 | 16.080 | 0.85 | 0.00 |
| 1552 | 391.6 | 16.080 | 0.87 | 0.00 |
| 1592 | 399.3 | 16.076 | 0.86 | 0.00 |
| 1631 | 409.8 | 16.139 | 0.85 | 0.00 |
| 1671 | 452.7 | 16.224 | 0.83 | 0.00 |
| 1711 | 448.9 | 16.174 | 0.84 | 0.00 |
| 1751 | 470.7 | 16.229 | 0.83 | 0.00 |
| 1791 | 482.8 | 16.303 | 0.83 | 0.00 |
| 1830 | 469.7 | 16.211 | 0.83 | 0.00 |
| 1870 | 496.3 | 16.314 | 0.82 | 0.00 |
| 1910 | 519.1 | 16.329 | 0.81 | 0.00 |
| 1950 | 520.4 | 16.313 | 0.80 | 0.00 |
| 1989 | 539.8 | 16.353 | 0.80 | 0.00 |
| 2029 | 549.9 | 16.436 | 0.79 | 0.00 |
| 2069 | 564.8 | 16.442 | 0.78 | 0.00 |
| 2109 | 565.1 | 16.497 | 0.77 | 0.00 |
| 2149 | 568.6 | 16.450 | 0.78 | 0.00 |
| 2188 | 603.3 | 16.585 | 0.74 | 0.01 |
| 2228 | 593.3 | 16.537 | 0.75 | 0.00 |
| 2268 | 632.8 | 16.634 | 0.73 | 0.01 |
| 2308 | 640.3 | 16.609 | 0.74 | 0.01 |
| 2347 | 637.3 | 16.621 | 0.74 | 0.01 |
| 2387 | 685.5 | 16.750 | 0.69 | 0.01 |
| 2427 | 700.7 | 16.843 | 0.67 | 0.01 |
| 2467 | 740.2 | 16.939 | 0.64 | 0.01 |
| 2507 | 762.0 | 17.063 | 0.60 | 0.02 |
| 2546 | 824.9 | 17.262 | 0.51 | 0.07 |
| 2586 | 892.7 | 17.629 | 0.30 | 0.40 |
| 2626 | 968.2 | 17.950 | 0.08 | 2.18 |
| 2666 | 992.7 | 18.012 | 0.01 | 6.25 |
| 2705 | 1020.2 | 18.178 | 0.01 | 7.46 |
| 2745 | 1055.0 | 18.282 | 0.01 | 6.39 |
| 2785 | 1054.9 | 18.208 | 0.01 | 6.76 |

Another run, with the order's mean over the atoms, and the least move among the elements:

| T (K) | Enthalpy (meV/atom) | V (Å³/atom) | Mean order | Move |
| --- | --- | --- | --- | --- |
| 120 | 0.0 | 15.419 | 0.99 | 0.00 |
| 160 | 8.8 | 15.440 | 0.99 | 0.00 |
| 199 | 20.3 | 15.448 | 0.99 | 0.00 |
| 239 | 30.7 | 15.473 | 0.98 | 0.00 |
| 279 | 42.0 | 15.483 | 0.98 | 0.00 |
| 319 | 51.2 | 15.504 | 0.98 | 0.00 |
| 358 | 62.4 | 15.507 | 0.97 | 0.00 |
| 398 | 72.6 | 15.544 | 0.97 | 0.00 |
| 438 | 81.0 | 15.537 | 0.97 | 0.00 |
| 478 | 94.6 | 15.548 | 0.96 | 0.00 |
| 518 | 107.3 | 15.585 | 0.96 | 0.00 |
| 557 | 120.6 | 15.588 | 0.96 | 0.00 |
| 597 | 128.7 | 15.641 | 0.96 | 0.00 |
| 637 | 136.9 | 15.639 | 0.95 | 0.00 |
| 677 | 147.6 | 15.645 | 0.95 | 0.00 |
| 716 | 155.6 | 15.655 | 0.95 | 0.00 |
| 756 | 166.3 | 15.681 | 0.94 | 0.00 |
| 796 | 180.4 | 15.708 | 0.94 | 0.00 |
| 836 | 189.9 | 15.689 | 0.93 | 0.00 |
| 876 | 194.0 | 15.723 | 0.93 | 0.00 |
| 915 | 208.4 | 15.791 | 0.92 | 0.00 |
| 955 | 222.8 | 15.789 | 0.92 | 0.00 |
| 995 | 230.5 | 15.800 | 0.92 | 0.00 |
| 1035 | 240.7 | 15.805 | 0.91 | 0.00 |
| 1074 | 259.7 | 15.848 | 0.91 | 0.00 |
| 1114 | 265.5 | 15.864 | 0.91 | 0.00 |
| 1154 | 274.9 | 15.860 | 0.91 | 0.00 |
| 1194 | 288.4 | 15.897 | 0.90 | 0.00 |
| 1234 | 287.5 | 15.898 | 0.90 | 0.00 |
| 1273 | 309.2 | 15.921 | 0.89 | 0.00 |
| 1313 | 314.3 | 15.921 | 0.89 | 0.00 |
| 1353 | 330.3 | 15.976 | 0.89 | 0.00 |
| 1393 | 352.0 | 15.983 | 0.88 | 0.00 |
| 1433 | 360.9 | 16.048 | 0.88 | 0.00 |
| 1472 | 363.9 | 16.029 | 0.87 | 0.00 |
| 1512 | 391.5 | 16.068 | 0.86 | 0.00 |
| 1552 | 395.2 | 16.089 | 0.86 | 0.00 |
| 1592 | 393.3 | 16.084 | 0.86 | 0.00 |
| 1631 | 409.5 | 16.113 | 0.86 | 0.00 |
| 1671 | 423.9 | 16.162 | 0.85 | 0.00 |
| 1711 | 429.2 | 16.139 | 0.84 | 0.00 |
| 1751 | 440.4 | 16.182 | 0.84 | 0.00 |
| 1791 | 473.5 | 16.217 | 0.83 | 0.00 |
| 1830 | 482.6 | 16.254 | 0.83 | 0.00 |
| 1870 | 504.3 | 16.312 | 0.81 | 0.00 |
| 1910 | 502.4 | 16.279 | 0.82 | 0.00 |
| 1950 | 517.0 | 16.341 | 0.81 | 0.00 |
| 1989 | 531.7 | 16.334 | 0.79 | 0.00 |
| 2029 | 559.7 | 16.375 | 0.80 | 0.00 |
| 2069 | 542.5 | 16.370 | 0.80 | 0.00 |
| 2109 | 586.0 | 16.542 | 0.76 | 0.01 |
| 2149 | 587.8 | 16.465 | 0.77 | 0.00 |
| 2188 | 585.3 | 16.491 | 0.79 | 0.00 |
| 2228 | 608.5 | 16.576 | 0.76 | 0.01 |
| 2268 | 625.0 | 16.594 | 0.76 | 0.01 |
| 2308 | 625.0 | 16.613 | 0.75 | 0.01 |
| 2347 | 689.0 | 16.784 | 0.69 | 0.01 |
| 2387 | 677.8 | 16.718 | 0.71 | 0.01 |
| 2427 | 656.4 | 16.688 | 0.73 | 0.01 |
| 2467 | 694.5 | 16.774 | 0.71 | 0.01 |
| 2507 | 758.9 | 16.936 | 0.65 | 0.01 |
| 2546 | 756.2 | 16.990 | 0.64 | 0.02 |
| 2586 | 742.3 | 16.916 | 0.67 | 0.02 |
| 2626 | 768.9 | 16.935 | 0.68 | 0.02 |
| 2666 | 772.9 | 16.945 | 0.64 | 0.02 |
| 2705 | 768.4 | 16.983 | 0.66 | 0.01 |
| 2745 | 820.8 | 17.161 | 0.59 | 0.03 |
| 2785 | 907.4 | 17.468 | 0.42 | 0.25 |
| 2825 | 1054.3 | 18.199 | 0.05 | 2.97 |
| 2865 | 1047.5 | 18.103 | 0.01 | 6.59 |
| 2904 | 1059.7 | 18.144 | 0.02 | 8.71 |
| 2944 | 1129.4 | 18.430 | 0.02 | 5.82 |
| 2984 | 1123.9 | 18.431 | 0.01 | 6.39 |

Read in the same way, the runs give:

| Run | Order lost (K) | Flows (K) |
| --- | --- | --- |
| 1 | 2745 | 2745 |
| 2 | 2626 | 2626 |
| 3 | 2825 | 2825 |

Over 3 independent heating runs the order was lost at 2732 ± 58 K. That error is the runs' scatter, and leaves out the potential's own. It is the standard error of the mean, or half the step between rows if that is larger.

#### The crystal beside its own melt

A second copy of the box was melted, and cooled to 1950 K. That melt and the crystal were each followed there for 8 ps at zero pressure. The enthalpy is from the crystal at rest. Errors are from five blocks, and are doubled, since blocks so short are correlated.

|  | Enthalpy (meV/atom) | V (Å³/atom) |
| --- | --- | --- |
| Crystal | 554.3 ± 12.2 | 16.345 ± 0.032 |
| Melt | 790.6 ± 8.2 | 17.392 ± 0.037 |

So the heat of melting at that temperature is 790.6 − 554.3 = 236 ± 15 meV per atom, and the volume changes by 17.392/16.345 − 1 = 6%. A melt that is thick at that temperature may not have had time to settle, which those errors leave out.

A surface takes away the barrier to melting, so such a melt was stacked on a slab of the crystal 33.8 Å thick, cut across the c axis where that leaves the least dipole. That gave 816 atoms, 52.7 Å long, with two interfaces of 264 Å². Copies settled for 4 ps at each temperature and then ran for 40 ps at zero pressure. Melting takes up heat and freezing gives it out, so the enthalpy shows which side grows. The table has it in meV per atom, from the mean of each run's first three values.

| Time (ps) | 1560 K | 1750 K | 1950 K | 2140 K | 2340 K | 2530 K |
| --- | --- | --- | --- | --- | --- | --- |
| 1 | 3.4 | 7.8 | -0.7 | -1.7 | 5.1 | -28.8 |
| 3 | 1.6 | -4.3 | -8.9 | -7.2 | -5.8 | -0.5 |
| 5 | -5.0 | -3.5 | 9.6 | 8.9 | 0.7 | 29.3 |
| 7 | -0.2 | -11.7 | 21.7 | 7.4 | 16.0 | 66.0 |
| 9 | -6.1 | -18.9 | -1.8 | -6.1 | 29.1 | 57.1 |
| 11 | -7.6 | -2.8 | -20.4 | 4.2 | 19.4 | 74.6 |
| 13 | -7.7 | -11.0 | -12.1 | 11.3 | 2.1 | 62.5 |
| 15 | 0.3 | 0.0 | -5.6 | 24.9 | -12.2 | 51.9 |
| 17 | -5.7 | 3.7 | -1.4 | 10.7 | 28.0 | 33.2 |
| 19 | -15.2 | -2.5 | -16.6 | 21.3 | 24.4 | 62.3 |
| 21 | -11.8 | 4.2 | -9.3 | 4.8 | 44.4 | 65.3 |
| 23 | -6.7 | 3.4 | -6.8 | 11.5 | 58.9 | 50.1 |
| 25 | -15.8 | -4.9 | -8.4 | 17.7 | 40.5 | 42.9 |
| 27 | -21.2 | 1.4 | 0.2 | 21.4 | 24.1 | 58.0 |
| 29 | -18.1 | 6.0 | -20.7 | 10.4 | 35.9 | 64.9 |
| 31 | -14.1 | -6.7 | -21.5 | 4.9 | 46.0 | 42.1 |
| 33 | -9.8 | -8.9 | -21.1 | 0.4 | 62.5 | 63.3 |
| 35 | -18.1 | -1.1 | -14.1 | 0.8 | 60.4 | 51.9 |
| 37 | -10.6 | -10.7 | -10.0 | 18.3 | 68.8 | 65.5 |
| 39 | -20.7 | -7.5 | -8.2 | -2.7 | 70.7 | 50.1 |

The mean of the last three values, over the heat of melting of 236 meV per atom, is the run's rise, which is about the share of the box that melted between those times. It misses what melted sooner, so it can be small in a hot run whose slab has gone. Its error is from the scatter between successive values, taken 1.6 times since they are correlated. The table also gives the share of each element's atoms in the slab that ended within 1.5 Å of where they began, and the share of the melt's atoms within 0.7 Å of the crystal's lattice, carried on beyond its faces, at the start and at the end. A run melts if its rise is over 6% and over twice its error. If instead no element kept 30% of its places, its slab counts as gone, by melting while it settled, provided that a colder run melted. Otherwise it has only left its places, as sliding would do too. It grows if half the melt ends on the lattice, or if the enthalpy fell by 6% and the share on the lattice rose by 10 points, since a cold melt also gives out heat by relaxing.

| T (K) | Rise (%) | Tc kept (%) | Gd kept (%) | Pt kept (%) | Melt on the lattice (%) | Verdict |
| --- | --- | --- | --- | --- | --- | --- |
| 1560 | -7 ± 2 | 100 | 84 | 97 | 9 to 19 | grows |
| 1750 | -3 ± 3 | 100 | 72 | 96 | 12 to 16 | steady |
| 1950 | -5 ± 4 | 100 | 62 | 93 | 13 to 13 | steady |
| 2140 | 2 ± 4 | 100 | 50 | 85 | 18 to 11 | steady |
| 2340 | 28 ± 6 | 63 | 44 | 49 | 6 to 12 | melts |
| 2530 | 24 ± 7 | 1 | 0 | 0 | 7 to 4 | melts |

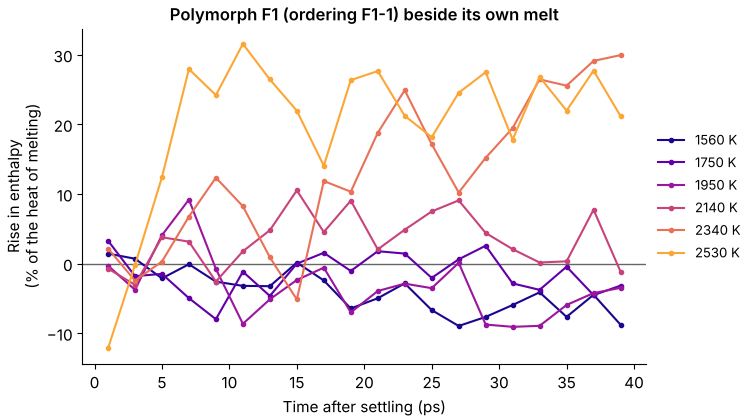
The enthalpy of a box of polymorph F1 (ordering F1-1) and its melt against time, at 6 temperatures, from each run's start and as a share of the heat of melting. A rising line is melting, and a falling one is growth or a relaxing melt. A level line is a slab that neither melts nor grows, or one that has already gone.

Beside its own melt it grew at 1560 K and melted from 2340 K, so the potential's melting point lies between the two. A complex crystal grows far more slowly than it melts, and a slab this thin can melt a little below the bulk. This is melting to a liquid of the same composition, and a real sample may first split into other compounds, which takes longer than any of these runs.

#### Runs at fixed temperatures

Independent runs began from the crystal at rest. Each settled for 10 ps and was measured for 20 ps at zero pressure, and then ran for 20 ps in its mean cell with a weak thermostat, so that the vibrations are undisturbed. The temperatures were chosen from the runs above. The enthalpy is measured from the crystal at rest, and errors are from five blocks.

| T set (K) | T found (K) | Enthalpy (meV/atom) | V (Å³/atom) | a (Å) | b (Å) | c (Å) | α (°) | β (°) | γ (°) |
| --- | --- | --- | --- | --- | --- | --- | --- | --- | --- |
| 300 | 300 | 78.4 ± 0.6 | 15.495 ± 0.003 | 3.913 ± 0.002 | 8.384 ± 0.005 | 16.512 ± 0.005 | 90.08 ± 0.03 | 90.03 ± 0.02 | 103.49 ± 0.02 |
| 750 | 748 | 198.8 ± 1.6 | 15.685 ± 0.004 | 3.934 ± 0.003 | 8.418 ± 0.006 | 16.566 ± 0.015 | 90.11 ± 0.04 | 89.99 ± 0.04 | 103.55 ± 0.05 |
| 1225 | 1202 | 325.0 ± 5.7 | 15.892 ± 0.014 | 3.959 ± 0.003 | 8.437 ± 0.009 | 16.643 ± 0.016 | 90.17 ± 0.07 | 90.03 ± 0.02 | 103.57 ± 0.07 |
| 1700 | 1677 | 465.9 ± 2.4 | 16.164 ± 0.006 | 3.990 ± 0.004 | 8.487 ± 0.013 | 16.704 ± 0.024 | 90.21 ± 0.06 | 89.99 ± 0.13 | 103.63 ± 0.12 |
| 2150 | 2164 | 626.1 ± 10.5 | 16.517 ± 0.028 | 4.020 ± 0.006 | 8.534 ± 0.016 | 16.857 ± 0.019 | 90.07 ± 0.12 | 90.12 ± 0.10 | 103.75 ± 0.04 |

A run that is still changing shows a drift. These are successive tenths of each measured stretch, as the enthalpy in meV per atom and V in Å³ per atom.

| Tenth | 300 K | 750 K | 1225 K | 1700 K | 2150 K |
| --- | --- | --- | --- | --- | --- |
| 1 | 77.6, 15.497 | 195.9, 15.678 | 339.1, 15.884 | 471.8, 16.184 | 588.5, 16.408 |
| 2 | 78.3, 15.506 | 194.1, 15.670 | 347.4, 15.993 | 456.6, 16.143 | 592.7, 16.433 |
| 3 | 81.3, 15.504 | 194.1, 15.681 | 324.8, 15.877 | 470.6, 16.182 | 599.2, 16.435 |
| 4 | 76.6, 15.500 | 197.9, 15.677 | 321.0, 15.846 | 454.5, 16.146 | 632.5, 16.560 |
| 5 | 77.9, 15.489 | 202.2, 15.692 | 328.9, 15.909 | 468.5, 16.202 | 659.2, 16.615 |
| 6 | 79.5, 15.483 | 206.0, 15.677 | 322.7, 15.871 | 482.2, 16.162 | 638.7, 16.540 |
| 7 | 82.0, 15.497 | 202.4, 15.694 | 305.0, 15.862 | 465.3, 16.182 | 646.8, 16.602 |
| 8 | 78.1, 15.479 | 197.9, 15.695 | 309.3, 15.866 | 461.5, 16.154 | 637.4, 16.537 |
| 9 | 77.1, 15.496 | 200.9, 15.703 | 326.1, 15.914 | 468.4, 16.133 | 629.4, 16.453 |
| 10 | 75.9, 15.494 | 196.7, 15.687 | 326.4, 15.901 | 459.6, 16.152 | 637.0, 16.591 |

Straight lines were put through the runs at 300, 750, 1225, 1700 and 2150 K. They take the two coldest runs, and further ones for as long as the framework stands, no element diffuses and the relaxed frame stays within 3 meV per atom of the coldest's (below). A line's slope is Σ (T − T̄) y / Σ (T − T̄)², where T is the temperature found and Σ (T − T̄)² = 2169477 K². With y = ln V, the volume's expansion is 73.700/2169477 = 34 ± 2 × 10⁻⁶/K. The same for a, b and c gives 15 ± 1, 9 ± 1 and 11 ± 1 × 10⁻⁶/K. With y the enthalpy in meV, the heat capacity is 635193/2169477 = 0.2928 meV/K per atom, or 3.40 ± 0.08 k. The errors are from the blocks' errors, or from the points' scatter about the line where that is larger. These are means over that range with classical nuclei, and a classical harmonic crystal has exactly 3 k.

#### Whether it survives

The last frame of each run was relaxed at 0 K, cell and all. A crystal that only vibrated returns to its starting energy, one that gathered defects ends above it, and an end below it is a lower structure or distortion that this box can hold. The framework counts as standing if the order's mean over the atoms is over 0.2 and some element's is over 0.3.

| T (K) | Tc order | Gd order | Pt order | Mean order | Relaxed energy (meV/atom) | Relaxed V (Å³/atom) | Atoms off their sites |
| --- | --- | --- | --- | --- | --- | --- | --- |
| 300 | 0.99 | 0.99 | 0.97 | 0.98 | 0.0 | 15.373 | 0 |
| 750 | 0.97 | 0.98 | 0.92 | 0.94 | 0.0 | 15.373 | 0 |
| 1225 | 0.95 | 0.97 | 0.88 | 0.90 | 0.0 | 15.372 | 0 |
| 1700 | 0.92 | 0.95 | 0.81 | 0.85 | 0.0 | 15.373 | 0 |
| 2150 | 0.88 | 0.93 | 0.73 | 0.78 | 0.0 | 15.373 | 0 |

The framework stood for 50 ps at 300, 750, 1225, 1700 and 2150 K. Relaxed at 0 K, the last frame from 300, 750, 1225, 1700 and 2150 K returned to the starting structure. No element's own diffusion was resolved while the framework stood.

#### Thermal motion

The atoms' paths were followed over the last 40 ps of each run.

The mean squared displacement of Tc, in Å²:

| Time (ps) | 300 K | 750 K | 1225 K | 1700 K | 2150 K |
| --- | --- | --- | --- | --- | --- |
| 0.05 | 0.015 | 0.038 | 0.061 | 0.088 | 0.113 |
| 0.10 | 0.027 | 0.070 | 0.117 | 0.178 | 0.245 |
| 0.15 | 0.018 | 0.051 | 0.092 | 0.158 | 0.246 |
| 0.26 | 0.022 | 0.057 | 0.096 | 0.155 | 0.240 |
| 0.46 | 0.017 | 0.048 | 0.084 | 0.143 | 0.234 |
| 0.77 | 0.018 | 0.047 | 0.081 | 0.133 | 0.213 |
| 1.33 | 0.018 | 0.048 | 0.083 | 0.141 | 0.224 |
| 2.29 | 0.018 | 0.048 | 0.084 | 0.137 | 0.222 |
| 3.98 | 0.018 | 0.050 | 0.082 | 0.141 | 0.225 |
| 6.02 | 0.018 | 0.049 | 0.083 | 0.140 | 0.225 |
| 8.01 | 0.018 | 0.048 | 0.083 | 0.144 | 0.225 |
| 10.00 | 0.018 | 0.050 | 0.083 | 0.136 | 0.226 |
| 11.98 | 0.019 | 0.047 | 0.086 | 0.141 | 0.228 |
| 13.97 | 0.018 | 0.051 | 0.085 | 0.136 | 0.228 |
| 16.01 | 0.018 | 0.049 | 0.083 | 0.136 | 0.219 |

The mean squared displacement of Gd, in Å²:

| Time (ps) | 300 K | 750 K | 1225 K | 1700 K | 2150 K |
| --- | --- | --- | --- | --- | --- |
| 0.05 | 0.011 | 0.026 | 0.041 | 0.060 | 0.079 |
| 0.10 | 0.026 | 0.066 | 0.105 | 0.159 | 0.214 |
| 0.15 | 0.027 | 0.073 | 0.120 | 0.194 | 0.278 |
| 0.26 | 0.030 | 0.080 | 0.128 | 0.212 | 0.308 |
| 0.46 | 0.025 | 0.068 | 0.111 | 0.194 | 0.333 |
| 0.77 | 0.019 | 0.050 | 0.091 | 0.163 | 0.298 |
| 1.33 | 0.020 | 0.059 | 0.105 | 0.185 | 0.310 |
| 2.29 | 0.023 | 0.061 | 0.105 | 0.183 | 0.304 |
| 3.98 | 0.021 | 0.063 | 0.107 | 0.185 | 0.322 |
| 6.02 | 0.023 | 0.063 | 0.099 | 0.190 | 0.317 |
| 8.01 | 0.023 | 0.061 | 0.110 | 0.168 | 0.296 |
| 10.00 | 0.021 | 0.063 | 0.104 | 0.190 | 0.311 |
| 11.98 | 0.024 | 0.063 | 0.105 | 0.171 | 0.330 |
| 13.97 | 0.020 | 0.061 | 0.103 | 0.175 | 0.336 |
| 16.01 | 0.023 | 0.065 | 0.102 | 0.177 | 0.312 |

The mean squared displacement of Pt, in Å²:

| Time (ps) | 300 K | 750 K | 1225 K | 1700 K | 2150 K |
| --- | --- | --- | --- | --- | --- |
| 0.05 | 0.009 | 0.022 | 0.035 | 0.050 | 0.065 |
| 0.10 | 0.025 | 0.063 | 0.099 | 0.145 | 0.192 |
| 0.15 | 0.032 | 0.084 | 0.136 | 0.208 | 0.288 |
| 0.26 | 0.025 | 0.070 | 0.122 | 0.209 | 0.331 |
| 0.46 | 0.022 | 0.060 | 0.101 | 0.168 | 0.285 |
| 0.77 | 0.020 | 0.053 | 0.091 | 0.152 | 0.261 |
| 1.33 | 0.021 | 0.057 | 0.099 | 0.166 | 0.278 |
| 2.29 | 0.021 | 0.058 | 0.100 | 0.165 | 0.274 |
| 3.98 | 0.020 | 0.058 | 0.100 | 0.166 | 0.280 |
| 6.02 | 0.022 | 0.060 | 0.097 | 0.166 | 0.278 |
| 8.01 | 0.022 | 0.057 | 0.100 | 0.165 | 0.275 |
| 10.00 | 0.021 | 0.058 | 0.098 | 0.166 | 0.278 |
| 11.98 | 0.022 | 0.059 | 0.100 | 0.162 | 0.279 |
| 13.97 | 0.021 | 0.060 | 0.098 | 0.165 | 0.274 |
| 16.01 | 0.021 | 0.059 | 0.103 | 0.162 | 0.268 |

U is the variance of an atom's position along one direction, for the atoms that kept to one site, with their mean position over each picosecond within 1 Å of it, and B = 8π²U is the thermal factor that diffraction would measure. Their errors are from the scatter among copies of one site, and from how far the run was off its temperature, and are doubled, since the copies don't move independently. The counts and the furthest move compare an atom's mean position in the last picosecond with that in the first, so they leave out vibration and fast turning. D is a sixth of the slope of the mean squared displacement, between a tenth and four tenths of the run. It is resolved if it's over three times its error, from resampling the atoms, and ten atoms went beyond 2 Å, or if it's over twice its error and five went beyond 6 Å. The element then diffuses if two went beyond 6 Å, and otherwise D is an upper limit. Short of that, it changes place if any atom went beyond 2 Å, and strays if over a quarter of its atoms didn't keep to one site. Otherwise it vibrates, off its site if half its atoms ended over 0.5 Å from any.

| T (K) | Element | Atoms | Kept one site | Median from a site (Å) | U (Å²) | B (Å²) | Over 2 Å | Over 6 Å | Furthest (Å) | D (cm²/s) | Verdict |
| --- | --- | --- | --- | --- | --- | --- | --- | --- | --- | --- | --- |
| 300 | Tc | 64 | 64 | 0.01 | 0.0030 ± 0.0001 | 0.24 ± 0.01 | 0 | 0 | 0.0 | not resolved | vibrates |
| 300 | Gd | 16 | 16 | 0.01 | 0.0037 ± 0.0001 | 0.30 ± 0.01 | 0 | 0 | 0.0 | not resolved | vibrates |
| 300 | Pt | 192 | 192 | 0.01 | 0.0035 ± 0.0001 | 0.28 ± 0.01 | 0 | 0 | 0.1 | not resolved | vibrates |
| 750 | Tc | 64 | 64 | 0.02 | 0.0081 ± 0.0001 | 0.64 ± 0.01 | 0 | 0 | 0.1 | not resolved | vibrates |
| 750 | Gd | 16 | 16 | 0.03 | 0.0103 ± 0.0004 | 0.82 ± 0.03 | 0 | 0 | 0.1 | not resolved | vibrates |
| 750 | Pt | 192 | 192 | 0.02 | 0.0098 ± 0.0001 | 0.77 ± 0.01 | 0 | 0 | 0.1 | not resolved | vibrates |
| 1225 | Tc | 64 | 64 | 0.03 | 0.0141 ± 0.0005 | 1.11 ± 0.04 | 0 | 0 | 0.1 | not resolved | vibrates |
| 1225 | Gd | 16 | 16 | 0.04 | 0.0174 ± 0.0009 | 1.37 ± 0.07 | 0 | 0 | 0.1 | not resolved | vibrates |
| 1225 | Pt | 192 | 192 | 0.03 | 0.0166 ± 0.0006 | 1.31 ± 0.05 | 0 | 0 | 0.1 | not resolved | vibrates |
| 1700 | Tc | 64 | 64 | 0.05 | 0.0232 ± 0.0007 | 1.83 ± 0.05 | 0 | 0 | 0.1 | not resolved | vibrates |
| 1700 | Gd | 16 | 16 | 0.05 | 0.0302 ± 0.0013 | 2.39 ± 0.10 | 0 | 0 | 0.1 | not resolved | vibrates |
| 1700 | Pt | 192 | 192 | 0.06 | 0.0277 ± 0.0008 | 2.18 ± 0.06 | 0 | 0 | 0.2 | not resolved | vibrates |
| 2150 | Tc | 64 | 64 | 0.07 | 0.0368 ± 0.0007 | 2.90 ± 0.05 | 0 | 0 | 0.2 | not resolved | vibrates |
| 2150 | Gd | 16 | 16 | 0.10 | 0.0508 ± 0.0019 | 4.01 ± 0.15 | 0 | 0 | 0.3 | not resolved | vibrates |
| 2150 | Pt | 192 | 192 | 0.08 | 0.0455 ± 0.0007 | 3.59 ± 0.06 | 0 | 0 | 0.4 | not resolved | vibrates |

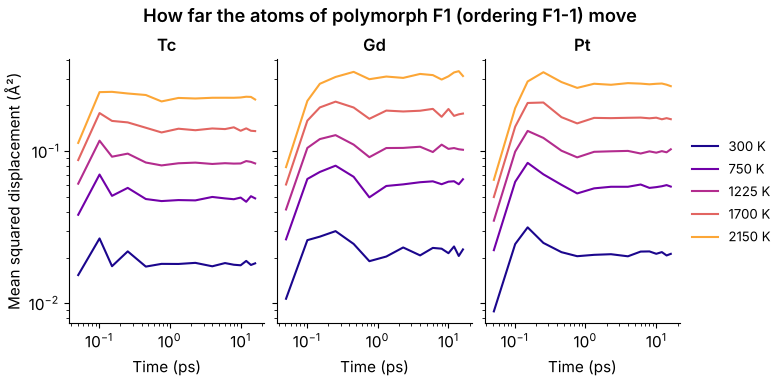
Each element's mean squared displacement against time in polymorph F1 (ordering F1-1), with no defects put in. A level line is bounded motion, such as vibration or a group's turning, and one that keeps rising is hopping, diffusion or the sliding of layers or chains.

#### Radial distributions

g(r) is the density of one element's atoms at a distance r from another's, over their mean density. It was gathered in the mean cell in steps of 0.05 Å, and is printed in steps of 0.1 Å from the first that isn't empty.

At 300 K:

| r (Å) | Tc–Tc | Tc–Gd | Tc–Pt | Gd–Gd | Gd–Pt | Pt–Pt |
| --- | --- | --- | --- | --- | --- | --- |
| 2.45 | 0.90 | 0 | 0 | 0 | 0 | 0 |
| 2.55 | 7.95 | 0 | 0.42 | 0 | 0 | 0.06 |
| 2.65 | 10.89 | 0 | 4.03 | 0 | 0.32 | 2.13 |
| 2.75 | 5.30 | 0 | 7.55 | 0 | 4.10 | 7.42 |
| 2.85 | 2.69 | 0 | 4.59 | 0 | 9.10 | 5.91 |
| 2.95 | 1.34 | 0 | 1.46 | 0 | 8.27 | 1.98 |
| 3.05 | 0.25 | 0 | 0.16 | 0 | 2.89 | 0.55 |
| 3.15 | 0.01 | 0 | 0.01 | 0 | 0.35 | 0.21 |
| 3.25 | 0 | 0 | 0 | 0 | 0.01 | 0.10 |
| 3.35 | 0 | 0 | 0 | 0 | 0 | 0.04 |
| 3.45 | 0 | 0 | 0 | 0 | 0 | 0.01 |
| 3.55 | 0 | 0 | 0.03 | 0 | 0 | 0 |
| 3.65 | 0.01 | 0 | 0.18 | 0.20 | 0 | 0.07 |
| 3.75 | 0.55 | 0 | 0.46 | 2.64 | 0.02 | 0.55 |
| 3.85 | 3.01 | 0 | 0.85 | 10.57 | 0.15 | 1.70 |
| 3.95 | 4.20 | 0 | 0.88 | 15.50 | 0.40 | 1.84 |
| 4.05 | 1.73 | 0.13 | 0.47 | 8.73 | 0.42 | 0.70 |
| 4.15 | 0.54 | 0.81 | 0.21 | 2.53 | 0.47 | 0.20 |
| 4.25 | 0.07 | 1.31 | 0.06 | 0.21 | 0.46 | 0.14 |
| 4.35 | 0 | 0.60 | 0.01 | 0 | 0.15 | 0.16 |
| 4.45 | 0.02 | 0.07 | 0.07 | 0 | 0.01 | 0.11 |
| 4.55 | 0.47 | 0 | 0.63 | 0.13 | 0.01 | 0.15 |
| 4.65 | 2.08 | 0 | 2.57 | 2.11 | 0.20 | 1.03 |
| 4.75 | 3.15 | 0.10 | 4.81 | 7.10 | 1.27 | 3.01 |
| 4.85 | 2.96 | 0.73 | 4.10 | 7.06 | 4.05 | 3.60 |
| 4.95 | 1.39 | 0.97 | 1.76 | 1.71 | 5.46 | 1.89 |
| 5.05 | 0.23 | 0.34 | 0.49 | 0.11 | 3.20 | 0.82 |
| 5.15 | 0.01 | 0.02 | 0.16 | 0 | 0.77 | 0.62 |
| 5.25 | 0 | 0 | 0.13 | 0 | 0.08 | 0.42 |
| 5.35 | 0.08 | 0 | 0.57 | 0.09 | 0.01 | 0.43 |
| 5.45 | 0.64 | 0 | 1.36 | 1.20 | 0.13 | 1.11 |
| 5.55 | 1.47 | 0.05 | 1.55 | 4.87 | 0.52 | 1.41 |
| 5.65 | 1.46 | 0.69 | 0.93 | 5.53 | 0.98 | 0.80 |
| 5.75 | 0.48 | 2.03 | 0.36 | 1.59 | 1.17 | 0.44 |
| 5.85 | 0.08 | 1.78 | 0.08 | 0.05 | 0.59 | 0.35 |
| 5.95 | 0.53 | 0.77 | 0.13 | 0 | 0.12 | 0.39 |

At 750 K:

| r (Å) | Tc–Tc | Tc–Gd | Tc–Pt | Gd–Gd | Gd–Pt | Pt–Pt |
| --- | --- | --- | --- | --- | --- | --- |
| 2.25 | 0.01 | 0 | 0 | 0 | 0 | 0 |
| 2.35 | 0.22 | 0 | 0 | 0 | 0 | 0 |
| 2.45 | 2.32 | 0 | 0.09 | 0 | 0.01 | 0.02 |
| 2.55 | 6.92 | 0 | 1.14 | 0 | 0.10 | 0.56 |
| 2.65 | 8.38 | 0 | 4.11 | 0 | 1.13 | 2.97 |
| 2.75 | 5.79 | 0 | 5.73 | 0 | 4.07 | 5.46 |
| 2.85 | 3.32 | 0 | 4.28 | 0 | 7.31 | 4.92 |
| 2.95 | 1.61 | 0 | 2.11 | 0 | 6.82 | 2.75 |
| 3.05 | 0.70 | 0 | 0.70 | 0 | 3.93 | 1.11 |
| 3.15 | 0.19 | 0 | 0.15 | 0 | 1.36 | 0.42 |
| 3.25 | 0.01 | 0 | 0.02 | 0 | 0.32 | 0.15 |
| 3.35 | 0 | 0 | 0 | 0 | 0.06 | 0.07 |
| 3.45 | 0 | 0 | 0.02 | 0 | 0 | 0.05 |
| 3.55 | 0.02 | 0 | 0.08 | 0.26 | 0 | 0.07 |
| 3.65 | 0.20 | 0 | 0.22 | 1.78 | 0.02 | 0.24 |
| 3.75 | 1.04 | 0 | 0.48 | 4.84 | 0.08 | 0.67 |
| 3.85 | 2.37 | 0 | 0.68 | 7.55 | 0.15 | 1.24 |
| 3.95 | 2.76 | 0.08 | 0.72 | 10.04 | 0.27 | 1.33 |
| 4.05 | 2.34 | 0.27 | 0.52 | 9.45 | 0.38 | 0.93 |
| 4.15 | 1.09 | 0.65 | 0.29 | 4.60 | 0.44 | 0.49 |
| 4.25 | 0.32 | 0.85 | 0.12 | 1.50 | 0.37 | 0.22 |
| 4.35 | 0.04 | 0.71 | 0.08 | 0.52 | 0.25 | 0.15 |
| 4.45 | 0.16 | 0.26 | 0.25 | 0.19 | 0.13 | 0.19 |
| 4.55 | 0.71 | 0.10 | 0.98 | 0.97 | 0.16 | 0.45 |
| 4.65 | 1.80 | 0.04 | 2.38 | 2.45 | 0.59 | 1.24 |
| 4.75 | 2.59 | 0.18 | 3.66 | 4.65 | 1.65 | 2.29 |
| 4.85 | 2.60 | 0.52 | 3.51 | 4.35 | 3.06 | 2.70 |
| 4.95 | 1.63 | 0.71 | 2.27 | 3.87 | 3.85 | 2.17 |
| 5.05 | 0.65 | 0.47 | 1.08 | 1.57 | 3.32 | 1.30 |
| 5.15 | 0.19 | 0.18 | 0.42 | 0.25 | 1.73 | 0.75 |
| 5.25 | 0.07 | 0.06 | 0.31 | 0 | 0.61 | 0.55 |
| 5.35 | 0.22 | 0.02 | 0.65 | 0.43 | 0.17 | 0.62 |
| 5.45 | 0.60 | 0.04 | 1.08 | 1.60 | 0.20 | 0.95 |
| 5.55 | 1.08 | 0.23 | 1.22 | 3.72 | 0.46 | 1.09 |
| 5.65 | 1.20 | 0.78 | 0.98 | 4.19 | 0.77 | 0.89 |
| 5.75 | 0.81 | 1.36 | 0.55 | 2.49 | 0.89 | 0.61 |
| 5.85 | 0.45 | 1.51 | 0.29 | 0.86 | 0.74 | 0.48 |
| 5.95 | 0.94 | 1.02 | 0.32 | 0.12 | 0.53 | 0.64 |

At 1225 K:

| r (Å) | Tc–Tc | Tc–Gd | Tc–Pt | Gd–Gd | Gd–Pt | Pt–Pt |
| --- | --- | --- | --- | --- | --- | --- |
| 2.25 | 0.05 | 0 | 0 | 0 | 0 | 0 |
| 2.35 | 0.63 | 0 | 0.01 | 0 | 0 | 0 |
| 2.45 | 2.74 | 0 | 0.28 | 0 | 0.02 | 0.12 |
| 2.55 | 6.05 | 0 | 1.63 | 0 | 0.29 | 1.02 |
| 2.65 | 7.35 | 0 | 3.88 | 0 | 1.65 | 2.98 |
| 2.75 | 5.72 | 0 | 4.79 | 0 | 3.93 | 4.55 |
| 2.85 | 3.58 | 0 | 3.95 | 0 | 5.90 | 4.33 |
| 2.95 | 1.97 | 0 | 2.33 | 0 | 5.87 | 2.82 |
| 3.05 | 0.91 | 0 | 1.08 | 0 | 4.03 | 1.51 |
| 3.15 | 0.40 | 0 | 0.39 | 0 | 2.26 | 0.70 |
| 3.25 | 0.11 | 0 | 0.10 | 0 | 0.86 | 0.30 |
| 3.35 | 0.06 | 0 | 0.03 | 0 | 0.26 | 0.13 |
| 3.45 | 0.03 | 0 | 0.04 | 0.23 | 0.06 | 0.10 |
| 3.55 | 0.14 | 0 | 0.10 | 0.78 | 0.05 | 0.15 |
| 3.65 | 0.39 | 0.01 | 0.26 | 2.05 | 0.05 | 0.33 |
| 3.75 | 1.05 | 0.01 | 0.45 | 3.73 | 0.12 | 0.64 |
| 3.85 | 1.93 | 0.02 | 0.60 | 7.28 | 0.17 | 0.98 |
| 3.95 | 2.30 | 0.12 | 0.61 | 7.83 | 0.26 | 1.13 |
| 4.05 | 2.13 | 0.23 | 0.52 | 7.80 | 0.30 | 0.95 |
| 4.15 | 1.40 | 0.62 | 0.33 | 5.80 | 0.33 | 0.61 |
| 4.25 | 0.59 | 0.73 | 0.19 | 3.16 | 0.33 | 0.33 |
| 4.35 | 0.24 | 0.57 | 0.19 | 1.54 | 0.28 | 0.23 |
| 4.45 | 0.29 | 0.39 | 0.44 | 1.30 | 0.23 | 0.29 |
| 4.55 | 0.80 | 0.20 | 1.12 | 1.27 | 0.33 | 0.64 |
| 4.65 | 1.53 | 0.11 | 2.15 | 2.77 | 0.74 | 1.23 |
| 4.75 | 2.25 | 0.19 | 3.01 | 4.11 | 1.51 | 1.92 |
| 4.85 | 2.36 | 0.42 | 3.05 | 3.79 | 2.42 | 2.23 |
| 4.95 | 1.65 | 0.61 | 2.43 | 2.87 | 3.10 | 2.04 |
| 5.05 | 0.98 | 0.47 | 1.43 | 1.42 | 3.01 | 1.49 |
| 5.15 | 0.41 | 0.29 | 0.75 | 0.87 | 2.16 | 0.96 |
| 5.25 | 0.23 | 0.09 | 0.51 | 0.44 | 1.23 | 0.73 |
| 5.35 | 0.31 | 0.05 | 0.65 | 0.75 | 0.57 | 0.71 |
| 5.45 | 0.56 | 0.12 | 0.94 | 1.31 | 0.38 | 0.90 |
| 5.55 | 0.89 | 0.31 | 1.05 | 2.79 | 0.45 | 0.96 |
| 5.65 | 0.99 | 0.68 | 0.92 | 3.21 | 0.64 | 0.88 |
| 5.75 | 0.87 | 1.11 | 0.71 | 2.74 | 0.77 | 0.70 |
| 5.85 | 0.77 | 1.25 | 0.45 | 1.54 | 0.70 | 0.63 |
| 5.95 | 0.99 | 1.05 | 0.47 | 0.89 | 0.69 | 0.73 |

At 1700 K:

| r (Å) | Tc–Tc | Tc–Gd | Tc–Pt | Gd–Gd | Gd–Pt | Pt–Pt |
| --- | --- | --- | --- | --- | --- | --- |
| 2.15 | 0.02 | 0 | 0 | 0 | 0 | 0 |
| 2.25 | 0.23 | 0 | 0 | 0 | 0 | 0 |
| 2.35 | 1.18 | 0 | 0.07 | 0 | 0.01 | 0.03 |
| 2.45 | 3.02 | 0 | 0.59 | 0 | 0.09 | 0.32 |
| 2.55 | 5.25 | 0 | 1.96 | 0 | 0.61 | 1.38 |
| 2.65 | 6.04 | 0 | 3.53 | 0 | 1.97 | 2.87 |
| 2.75 | 5.10 | 0 | 4.07 | 0 | 3.51 | 3.88 |
| 2.85 | 3.90 | 0 | 3.50 | 0 | 5.16 | 3.66 |
| 2.95 | 2.24 | 0 | 2.37 | 0 | 4.85 | 2.78 |
| 3.05 | 1.39 | 0 | 1.38 | 0 | 3.88 | 1.69 |
| 3.15 | 0.81 | 0 | 0.69 | 0 | 2.58 | 1.00 |
| 3.25 | 0.32 | 0 | 0.30 | 0 | 1.51 | 0.54 |
| 3.35 | 0.18 | 0 | 0.13 | 0.15 | 0.65 | 0.30 |
| 3.45 | 0.11 | 0 | 0.09 | 0.60 | 0.29 | 0.22 |
| 3.55 | 0.20 | 0.01 | 0.16 | 1.19 | 0.14 | 0.26 |
| 3.65 | 0.54 | 0.02 | 0.29 | 2.38 | 0.09 | 0.39 |
| 3.75 | 1.03 | 0.04 | 0.41 | 4.20 | 0.11 | 0.60 |
| 3.85 | 1.51 | 0.07 | 0.50 | 5.27 | 0.16 | 0.79 |
| 3.95 | 1.96 | 0.19 | 0.53 | 7.33 | 0.21 | 0.90 |
| 4.05 | 1.90 | 0.33 | 0.46 | 6.42 | 0.28 | 0.84 |
| 4.15 | 1.43 | 0.41 | 0.39 | 5.54 | 0.32 | 0.67 |
| 4.25 | 0.97 | 0.49 | 0.30 | 3.40 | 0.30 | 0.49 |
| 4.35 | 0.53 | 0.58 | 0.34 | 3.01 | 0.31 | 0.39 |
| 4.45 | 0.56 | 0.41 | 0.62 | 1.83 | 0.37 | 0.45 |
| 4.55 | 0.88 | 0.28 | 1.17 | 1.99 | 0.48 | 0.74 |
| 4.65 | 1.35 | 0.25 | 1.91 | 2.32 | 0.91 | 1.18 |
| 4.75 | 1.90 | 0.27 | 2.47 | 2.57 | 1.41 | 1.61 |
| 4.85 | 1.87 | 0.36 | 2.62 | 2.94 | 2.00 | 1.89 |
| 4.95 | 1.72 | 0.36 | 2.26 | 2.69 | 2.47 | 1.83 |
| 5.05 | 1.12 | 0.45 | 1.72 | 2.52 | 2.52 | 1.52 |
| 5.15 | 0.70 | 0.30 | 1.12 | 1.62 | 2.18 | 1.16 |
| 5.25 | 0.50 | 0.24 | 0.80 | 1.05 | 1.58 | 0.95 |
| 5.35 | 0.38 | 0.12 | 0.76 | 1.17 | 0.97 | 0.86 |
| 5.45 | 0.57 | 0.18 | 0.87 | 1.48 | 0.68 | 0.88 |
| 5.55 | 0.77 | 0.39 | 0.92 | 2.19 | 0.60 | 0.90 |
| 5.65 | 0.84 | 0.66 | 0.86 | 2.48 | 0.62 | 0.84 |
| 5.75 | 0.93 | 0.90 | 0.75 | 2.58 | 0.71 | 0.76 |
| 5.85 | 0.95 | 1.06 | 0.60 | 1.99 | 0.72 | 0.78 |
| 5.95 | 1.13 | 1.09 | 0.61 | 1.07 | 0.76 | 0.84 |

At 2150 K:

| r (Å) | Tc–Tc | Tc–Gd | Tc–Pt | Gd–Gd | Gd–Pt | Pt–Pt |
| --- | --- | --- | --- | --- | --- | --- |
| 2.15 | 0.07 | 0 | 0 | 0 | 0 | 0 |
| 2.25 | 0.48 | 0 | 0.02 | 0 | 0 | 0.01 |
| 2.35 | 1.55 | 0 | 0.20 | 0 | 0.02 | 0.09 |
| 2.45 | 3.30 | 0 | 0.88 | 0 | 0.21 | 0.56 |
| 2.55 | 4.73 | 0 | 2.16 | 0 | 0.80 | 1.60 |
| 2.65 | 5.28 | 0 | 3.23 | 0 | 1.95 | 2.80 |
| 2.75 | 4.52 | 0 | 3.46 | 0 | 3.30 | 3.30 |
| 2.85 | 3.63 | 0 | 3.06 | 0 | 4.09 | 3.18 |
| 2.95 | 2.59 | 0 | 2.31 | 0 | 4.13 | 2.52 |
| 3.05 | 1.61 | 0 | 1.53 | 0 | 3.77 | 1.79 |
| 3.15 | 0.99 | 0 | 0.92 | 0 | 2.89 | 1.19 |
| 3.25 | 0.58 | 0 | 0.56 | 0.16 | 1.85 | 0.79 |
| 3.35 | 0.43 | 0 | 0.31 | 0.45 | 1.13 | 0.50 |
| 3.45 | 0.36 | 0 | 0.22 | 1.10 | 0.63 | 0.38 |
| 3.55 | 0.42 | 0 | 0.23 | 1.62 | 0.36 | 0.38 |
| 3.65 | 0.63 | 0.01 | 0.29 | 2.78 | 0.24 | 0.46 |
| 3.75 | 1.01 | 0.04 | 0.36 | 3.81 | 0.15 | 0.57 |
| 3.85 | 1.21 | 0.12 | 0.45 | 4.30 | 0.17 | 0.69 |
| 3.95 | 1.51 | 0.14 | 0.46 | 5.23 | 0.17 | 0.75 |
| 4.05 | 1.55 | 0.24 | 0.45 | 5.45 | 0.22 | 0.74 |
| 4.15 | 1.42 | 0.29 | 0.41 | 5.60 | 0.29 | 0.68 |
| 4.25 | 1.12 | 0.43 | 0.42 | 3.95 | 0.31 | 0.57 |
| 4.35 | 0.88 | 0.44 | 0.52 | 4.40 | 0.37 | 0.57 |
| 4.45 | 0.88 | 0.44 | 0.76 | 3.11 | 0.46 | 0.64 |
| 4.55 | 1.04 | 0.35 | 1.20 | 2.59 | 0.55 | 0.81 |
| 4.65 | 1.36 | 0.36 | 1.67 | 2.69 | 0.86 | 1.11 |
| 4.75 | 1.50 | 0.30 | 2.04 | 2.05 | 1.24 | 1.39 |
| 4.85 | 1.59 | 0.34 | 2.22 | 2.42 | 1.71 | 1.60 |
| 4.95 | 1.51 | 0.36 | 2.04 | 2.70 | 1.95 | 1.59 |
| 5.05 | 1.25 | 0.37 | 1.73 | 1.99 | 2.08 | 1.42 |
| 5.15 | 0.93 | 0.33 | 1.40 | 1.72 | 2.02 | 1.26 |
| 5.25 | 0.71 | 0.27 | 1.12 | 1.26 | 1.72 | 1.12 |
| 5.35 | 0.60 | 0.22 | 0.98 | 1.55 | 1.43 | 1.01 |
| 5.45 | 0.63 | 0.24 | 0.90 | 1.21 | 1.04 | 0.93 |
| 5.55 | 0.71 | 0.40 | 0.89 | 1.85 | 0.91 | 0.90 |
| 5.65 | 0.78 | 0.54 | 0.84 | 1.82 | 0.73 | 0.87 |
| 5.75 | 0.86 | 0.70 | 0.77 | 2.00 | 0.77 | 0.84 |
| 5.85 | 1.04 | 0.83 | 0.70 | 2.13 | 0.72 | 0.84 |
| 5.95 | 1.24 | 0.97 | 0.71 | 1.39 | 0.80 | 0.87 |

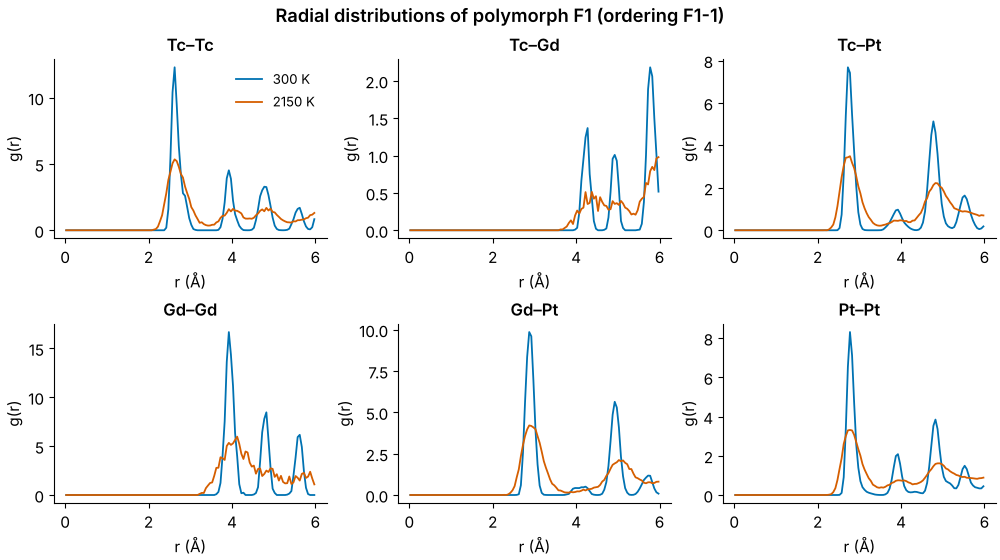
The radial distribution of each pair of elements in polymorph F1 (ordering F1-1), at 300 and 2150 K.

The number of neighbours is the integral of 4πr²ρ g(r) out to the minimum after the first peak, on the finer steps. A peak under 0.8 doesn't count, and a pair is left out unless g(r), smoothed, then falls to under 1 and under 0.6 of the peak within the range gathered.

| T (K) | Pair | Peak (Å) | Height | Minimum (Å) | Of the second round the first | Of the first round the second |
| --- | --- | --- | --- | --- | --- | --- |
| 300 | Tc–Tc | 2.62 | 12.3 | 3.30 | 4.00 | 4.00 |
| 750 | Tc–Tc | 2.62 | 8.7 | 3.40 | 4.00 | 4.00 |
| 1225 | Tc–Tc | 2.62 | 7.6 | 3.45 | 4.00 | 4.00 |
| 1700 | Tc–Tc | 2.62 | 6.4 | 3.45 | 4.01 | 4.01 |
| 2150 | Tc–Tc | 2.62 | 5.3 | 3.50 | 4.03 | 4.03 |
| 300 | Tc–Gd | 4.28 | 1.4 | 4.60 | 0.25 | 1.00 |
| 750 | Tc–Gd | 4.28 | 0.9 | 4.65 | 0.25 | 1.00 |
| 300 | Tc–Pt | 2.73 | 7.7 | 3.35 | 8.00 | 2.67 |
| 750 | Tc–Pt | 2.73 | 5.7 | 3.40 | 8.00 | 2.67 |
| 1225 | Tc–Pt | 2.78 | 4.8 | 3.40 | 8.00 | 2.67 |
| 1700 | Tc–Pt | 2.73 | 4.1 | 3.45 | 8.02 | 2.67 |
| 2150 | Tc–Pt | 2.78 | 3.5 | 3.50 | 8.04 | 2.68 |
| 300 | Gd–Gd | 3.93 | 16.7 | 4.45 | 3.00 | 3.00 |
| 750 | Gd–Gd | 3.98 | 11.5 | 4.45 | 3.00 | 3.00 |
| 300 | Gd–Pt | 2.88 | 9.9 | 3.45 | 12.00 | 1.00 |
| 750 | Gd–Pt | 2.88 | 7.6 | 3.55 | 12.00 | 1.00 |
| 1225 | Gd–Pt | 2.93 | 6.2 | 3.60 | 12.03 | 1.00 |
| 1700 | Gd–Pt | 2.83 | 5.3 | 3.70 | 12.09 | 1.01 |
| 2150 | Gd–Pt | 2.88 | 4.2 | 3.85 | 12.29 | 1.02 |
| 300 | Pt–Pt | 2.78 | 8.3 | 3.50 | 8.33 | 8.33 |
| 750 | Pt–Pt | 2.78 | 5.8 | 3.50 | 8.33 | 8.33 |
| 1225 | Pt–Pt | 2.78 | 4.6 | 3.45 | 8.30 | 8.30 |
| 1700 | Pt–Pt | 2.78 | 4.0 | 3.50 | 8.33 | 8.33 |
| 2150 | Pt–Pt | 2.78 | 3.3 | 3.55 | 8.38 | 8.38 |

#### Vibrational spectra

Each element's spectrum is the power of the Fourier transform of its velocities, in overlapping windows of 4 ps, with the frequencies corrected for the time step. For comparison the 816 harmonic modes of the same box were found at 0 K by finite displacements, up to 7.5 THz, and none is imaginary beyond 0.3i THz. The difference between the two is from expansion and anharmonic motion.

The spectrum of Tc in 1/THz, smoothed by a Gaussian of σ = 0.15 THz, up to 8.4 THz and without the empty rows:

| THz | Harmonic | 300 K | 750 K | 1225 K | 1700 K | 2150 K |
| --- | --- | --- | --- | --- | --- | --- |
| 0.12 | 0.004 | 0.000 | 0.000 | 0.000 | 0.000 | 0.000 |
| 0.38 | 0.000 | 0.000 | 0.000 | 0.000 | 0.001 | 0.002 |
| 0.62 | 0.000 | 0.000 | 0.001 | 0.001 | 0.002 | 0.005 |
| 0.88 | 0.000 | 0.001 | 0.002 | 0.004 | 0.006 | 0.013 |
| 1.12 | 0.002 | 0.005 | 0.008 | 0.011 | 0.016 | 0.025 |
| 1.38 | 0.011 | 0.011 | 0.017 | 0.019 | 0.026 | 0.035 |
| 1.62 | 0.016 | 0.017 | 0.022 | 0.024 | 0.031 | 0.043 |
| 1.88 | 0.019 | 0.024 | 0.024 | 0.029 | 0.040 | 0.054 |
| 2.12 | 0.023 | 0.028 | 0.029 | 0.038 | 0.054 | 0.070 |
| 2.38 | 0.028 | 0.034 | 0.039 | 0.051 | 0.066 | 0.087 |
| 2.62 | 0.039 | 0.044 | 0.054 | 0.063 | 0.076 | 0.103 |
| 2.88 | 0.051 | 0.054 | 0.068 | 0.074 | 0.088 | 0.117 |
| 3.12 | 0.060 | 0.063 | 0.073 | 0.083 | 0.104 | 0.135 |
| 3.38 | 0.061 | 0.069 | 0.075 | 0.092 | 0.131 | 0.162 |
| 3.62 | 0.060 | 0.078 | 0.093 | 0.115 | 0.158 | 0.183 |
| 3.88 | 0.078 | 0.093 | 0.130 | 0.151 | 0.180 | 0.194 |
| 4.12 | 0.117 | 0.123 | 0.171 | 0.183 | 0.201 | 0.206 |
| 4.38 | 0.157 | 0.169 | 0.203 | 0.207 | 0.221 | 0.217 |
| 4.62 | 0.198 | 0.206 | 0.224 | 0.226 | 0.230 | 0.225 |
| 4.88 | 0.227 | 0.236 | 0.236 | 0.243 | 0.231 | 0.230 |
| 5.12 | 0.251 | 0.267 | 0.261 | 0.269 | 0.250 | 0.240 |
| 5.38 | 0.281 | 0.284 | 0.296 | 0.304 | 0.282 | 0.250 |
| 5.62 | 0.268 | 0.321 | 0.333 | 0.327 | 0.298 | 0.245 |
| 5.88 | 0.357 | 0.370 | 0.365 | 0.326 | 0.285 | 0.223 |
| 6.12 | 0.359 | 0.386 | 0.344 | 0.298 | 0.246 | 0.189 |
| 6.38 | 0.417 | 0.332 | 0.275 | 0.245 | 0.191 | 0.152 |
| 6.62 | 0.281 | 0.238 | 0.209 | 0.185 | 0.139 | 0.119 |
| 6.88 | 0.212 | 0.191 | 0.157 | 0.125 | 0.098 | 0.090 |
| 7.12 | 0.210 | 0.168 | 0.097 | 0.076 | 0.067 | 0.067 |
| 7.38 | 0.176 | 0.098 | 0.048 | 0.045 | 0.047 | 0.052 |
| 7.62 | 0.030 | 0.030 | 0.027 | 0.031 | 0.035 | 0.043 |
| 7.88 | 0.001 | 0.010 | 0.018 | 0.024 | 0.029 | 0.035 |
| 8.12 | 0.000 | 0.007 | 0.014 | 0.019 | 0.025 | 0.028 |
| 8.38 | 0.000 | 0.005 | 0.012 | 0.016 | 0.021 | 0.023 |

The spectrum of Gd in 1/THz, smoothed by a Gaussian of σ = 0.15 THz, up to 8.4 THz and without the empty rows:

| THz | Harmonic | 300 K | 750 K | 1225 K | 1700 K | 2150 K |
| --- | --- | --- | --- | --- | --- | --- |
| 0.12 | 0.007 | 0.000 | 0.000 | 0.000 | 0.001 | 0.002 |
| 0.38 | 0.000 | 0.000 | 0.001 | 0.001 | 0.003 | 0.008 |
| 0.62 | 0.000 | 0.001 | 0.002 | 0.004 | 0.010 | 0.025 |
| 0.88 | 0.000 | 0.005 | 0.011 | 0.017 | 0.031 | 0.059 |
| 1.12 | 0.012 | 0.027 | 0.049 | 0.055 | 0.080 | 0.092 |
| 1.38 | 0.069 | 0.071 | 0.106 | 0.095 | 0.120 | 0.108 |
| 1.62 | 0.126 | 0.095 | 0.122 | 0.106 | 0.120 | 0.113 |
| 1.88 | 0.098 | 0.089 | 0.098 | 0.102 | 0.119 | 0.124 |
| 2.12 | 0.077 | 0.096 | 0.097 | 0.110 | 0.135 | 0.145 |
| 2.38 | 0.103 | 0.124 | 0.128 | 0.133 | 0.148 | 0.153 |
| 2.62 | 0.130 | 0.145 | 0.159 | 0.151 | 0.158 | 0.146 |
| 2.88 | 0.161 | 0.155 | 0.158 | 0.155 | 0.161 | 0.143 |
| 3.12 | 0.155 | 0.150 | 0.141 | 0.149 | 0.150 | 0.161 |
| 3.38 | 0.142 | 0.135 | 0.126 | 0.137 | 0.145 | 0.195 |
| 3.62 | 0.113 | 0.129 | 0.119 | 0.136 | 0.154 | 0.231 |
| 3.88 | 0.104 | 0.128 | 0.127 | 0.160 | 0.195 | 0.279 |
| 4.12 | 0.116 | 0.140 | 0.158 | 0.221 | 0.280 | 0.370 |
| 4.38 | 0.149 | 0.212 | 0.239 | 0.330 | 0.389 | 0.446 |
| 4.62 | 0.239 | 0.338 | 0.391 | 0.482 | 0.478 | 0.402 |
| 4.88 | 0.417 | 0.528 | 0.571 | 0.564 | 0.444 | 0.271 |
| 5.12 | 0.746 | 0.658 | 0.589 | 0.433 | 0.283 | 0.158 |
| 5.38 | 0.749 | 0.494 | 0.360 | 0.213 | 0.140 | 0.096 |
| 5.62 | 0.254 | 0.194 | 0.125 | 0.085 | 0.074 | 0.064 |
| 5.88 | 0.019 | 0.041 | 0.038 | 0.039 | 0.043 | 0.044 |
| 6.12 | 0.003 | 0.011 | 0.018 | 0.024 | 0.027 | 0.033 |
| 6.38 | 0.001 | 0.006 | 0.012 | 0.018 | 0.018 | 0.026 |
| 6.62 | 0.001 | 0.004 | 0.009 | 0.013 | 0.015 | 0.021 |
| 6.88 | 0.000 | 0.003 | 0.007 | 0.011 | 0.014 | 0.016 |
| 7.12 | 0.000 | 0.003 | 0.006 | 0.009 | 0.012 | 0.013 |
| 7.38 | 0.000 | 0.003 | 0.005 | 0.008 | 0.010 | 0.010 |
| 7.62 | 0.000 | 0.002 | 0.004 | 0.006 | 0.008 | 0.008 |
| 7.88 | 0.000 | 0.002 | 0.004 | 0.006 | 0.007 | 0.006 |
| 8.12 | 0.000 | 0.001 | 0.004 | 0.005 | 0.005 | 0.005 |
| 8.38 | 0.000 | 0.001 | 0.003 | 0.004 | 0.004 | 0.004 |

The spectrum of Pt in 1/THz, smoothed by a Gaussian of σ = 0.15 THz, up to 8.4 THz and without the empty rows:

| THz | Harmonic | 300 K | 750 K | 1225 K | 1700 K | 2150 K |
| --- | --- | --- | --- | --- | --- | --- |
| 0.12 | 0.008 | 0.000 | 0.000 | 0.000 | 0.001 | 0.002 |
| 0.38 | 0.001 | 0.000 | 0.001 | 0.001 | 0.003 | 0.006 |
| 0.62 | 0.000 | 0.001 | 0.002 | 0.004 | 0.008 | 0.020 |
| 0.88 | 0.000 | 0.004 | 0.008 | 0.015 | 0.026 | 0.051 |
| 1.12 | 0.010 | 0.021 | 0.034 | 0.045 | 0.066 | 0.096 |
| 1.38 | 0.050 | 0.054 | 0.077 | 0.081 | 0.109 | 0.138 |
| 1.62 | 0.090 | 0.086 | 0.105 | 0.109 | 0.137 | 0.171 |
| 1.88 | 0.106 | 0.116 | 0.120 | 0.138 | 0.180 | 0.218 |
| 2.12 | 0.126 | 0.153 | 0.157 | 0.189 | 0.249 | 0.278 |
| 2.38 | 0.181 | 0.213 | 0.227 | 0.264 | 0.302 | 0.317 |
| 2.62 | 0.263 | 0.282 | 0.308 | 0.320 | 0.325 | 0.322 |
| 2.88 | 0.342 | 0.333 | 0.358 | 0.352 | 0.326 | 0.302 |
| 3.12 | 0.368 | 0.349 | 0.350 | 0.347 | 0.304 | 0.268 |
| 3.38 | 0.347 | 0.330 | 0.305 | 0.304 | 0.274 | 0.240 |
| 3.62 | 0.291 | 0.300 | 0.273 | 0.270 | 0.249 | 0.225 |
| 3.88 | 0.277 | 0.268 | 0.265 | 0.248 | 0.226 | 0.207 |
| 4.12 | 0.257 | 0.247 | 0.257 | 0.229 | 0.206 | 0.187 |
| 4.38 | 0.242 | 0.243 | 0.232 | 0.207 | 0.188 | 0.170 |
| 4.62 | 0.233 | 0.228 | 0.198 | 0.188 | 0.168 | 0.149 |
| 4.88 | 0.209 | 0.204 | 0.178 | 0.171 | 0.143 | 0.124 |
| 5.12 | 0.202 | 0.184 | 0.161 | 0.137 | 0.112 | 0.100 |
| 5.38 | 0.179 | 0.137 | 0.115 | 0.095 | 0.086 | 0.079 |
| 5.62 | 0.079 | 0.079 | 0.071 | 0.067 | 0.066 | 0.063 |
| 5.88 | 0.039 | 0.047 | 0.050 | 0.051 | 0.052 | 0.051 |
| 6.12 | 0.028 | 0.035 | 0.038 | 0.039 | 0.041 | 0.040 |
| 6.38 | 0.027 | 0.026 | 0.027 | 0.029 | 0.031 | 0.031 |
| 6.62 | 0.017 | 0.017 | 0.019 | 0.021 | 0.023 | 0.025 |
| 6.88 | 0.008 | 0.011 | 0.014 | 0.015 | 0.017 | 0.019 |
| 7.12 | 0.006 | 0.009 | 0.010 | 0.011 | 0.013 | 0.015 |
| 7.38 | 0.006 | 0.006 | 0.007 | 0.008 | 0.011 | 0.013 |
| 7.62 | 0.001 | 0.003 | 0.005 | 0.007 | 0.009 | 0.011 |
| 7.88 | 0.000 | 0.002 | 0.004 | 0.005 | 0.007 | 0.009 |
| 8.12 | 0.000 | 0.001 | 0.003 | 0.005 | 0.006 | 0.007 |
| 8.38 | 0.000 | 0.001 | 0.003 | 0.004 | 0.005 | 0.006 |

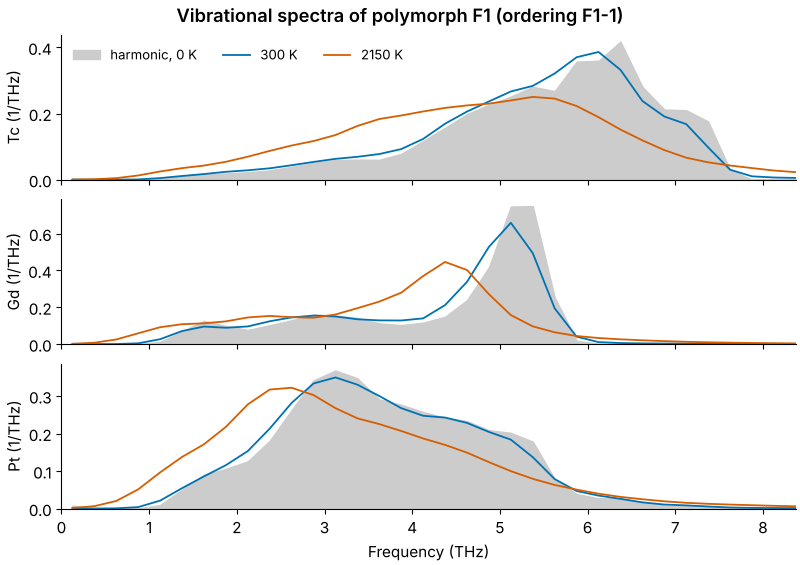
Each element's vibrational spectrum in polymorph F1 (ordering F1-1), from its velocities at 300 and 2150 K, over the harmonic spectrum of the same box at 0 K (grey). Each curve has an area of 1.

Each element's mean frequency is the first moment of its spectrum before smoothing, from 0.2 THz to a quarter above the highest harmonic mode. Broad tails count in it, so it can rise while the peaks fall. The table has it in THz, with the error from the scatter between parts of the run, and its change from the harmonic one.

| Element | Harmonic | 300 K | 750 K | 1225 K | 1700 K | 2150 K |
| --- | --- | --- | --- | --- | --- | --- |
| Tc | 5.54 | 5.44 ± 0.03 (−1.9%) | 5.27 ± 0.01 (−4.8%) | 5.16 ± 0.01 (−6.8%) | 4.98 ± 0.02 (−10.1%) | 4.79 ± 0.02 (−13.6%) |
| Gd | 4.30 | 4.24 ± 0.03 (−1.3%) | 4.13 ± 0.06 (−3.9%) | 4.06 ± 0.02 (−5.6%) | 3.88 ± 0.02 (−9.6%) | 3.75 ± 0.04 (−12.8%) |
| Pt | 3.68 | 3.66 ± 0.01 (−0.7%) | 3.59 ± 0.02 (−2.6%) | 3.52 ± 0.01 (−4.4%) | 3.41 ± 0.01 (−7.4%) | 3.30 ± 0.01 (−10.5%) |

### Ordering F1-45

#### The box

Relaxed again in the learned potential, the cell has 34 atoms, with a = 3.913, b = 8.345 and c = 16.462 Å, α = 90.0°, β = 90.0° and γ = 103.6°. Its volume is 15.369 Å³ per atom, 0.3% less than in r²SCAN+rVV10. This is the smallest cell with its shortest edges, and all directions below refer to it.

| Atom | Element | x | y | z |
| --- | --- | --- | --- | --- |
| 1 | Pt | 0.0509 | 0.1018 | 0.4136 |
| 2 | Pt | 0.7628 | 0.5256 | 0.5867 |
| 3 | Pt | 0.3187 | 0.6373 | 0.8398 |
| 4 | Pt | 0.4952 | 0.9903 | 0.1575 |
| 5 | Pt | 0.7043 | 0.4086 | 0.8079 |
| 6 | Pt | 0.6130 | 0.2260 | 0.6694 |
| 7 | Pt | 0.7862 | 0.5723 | 0.9575 |
| 8 | Pt | 0.9385 | 0.8770 | 0.8693 |
| 9 | Pt | 0.5798 | 0.1596 | 0.3025 |
| 10 | Tc | 0.2399 | 0.4798 | 0.6975 |
| 11 | Tc | 0.9073 | 0.8146 | 0.4994 |
| 12 | Pt | 0.8814 | 0.7628 | 0.1282 |
| 13 | Tc | 0.4361 | 0.8721 | 0.3847 |
| 14 | Tc | 0.9627 | 0.9253 | 0.2744 |
| 15 | Tc | 0.8479 | 0.6958 | 0.7247 |
| 16 | Pt | 0.1705 | 0.3410 | 0.9306 |
| 17 | Gd | 0.4065 | 0.8131 | 0.9980 |
| 18 | Pt | 0.5552 | 0.1104 | 0.8991 |
| 19 | Pt | 0.2656 | 0.5311 | 0.0990 |
| 20 | Tc | 0.8286 | 0.6572 | 0.3593 |
| 21 | Tc | 0.9872 | 0.9743 | 0.6406 |
| 22 | Pt | 0.1437 | 0.2874 | 0.5590 |
| 23 | Pt | 0.1105 | 0.2209 | 0.1871 |
| 24 | Pt | 0.2947 | 0.5894 | 0.4689 |
| 25 | Pt | 0.5211 | 0.0421 | 0.5288 |
| 26 | Pt | 0.6743 | 0.3486 | 0.4427 |
| 27 | Pt | 0.7317 | 0.4635 | 0.2152 |
| 28 | Pt | 0.4659 | 0.9318 | 0.7511 |
| 29 | Tc | 0.3797 | 0.7594 | 0.6128 |
| 30 | Pt | 0.0860 | 0.1720 | 0.7824 |
| 31 | Pt | 0.2029 | 0.4058 | 0.3294 |
| 32 | Pt | 0.3484 | 0.6968 | 0.2478 |
| 33 | Pt | 0.0258 | 0.0515 | 0.0275 |
| 34 | Gd | 0.6449 | 0.2898 | 0.0586 |

It was repeated 4×2×1 times, which gives 272 atoms and a box 15.2 Å wide at its narrowest. The time step was 3 fs, set by the lightest atom.

#### Heating until it flows

Three independent runs began at 100 K and were heated at 20 K/ps at zero pressure, with the cell free to change size and shape. The first run's table has every element. Each row is a mean over 2 ps. An element's order is the projection of its 20 strongest Bragg amplitudes on those of the crystal at rest, Re Σ F(hkl) F₀(hkl)* / Σ |F₀(hkl)|². Vibration lowers it gently, and melting takes it to 0. Its move is the mean squared shift, in Å², of its atoms' mean positions since two rows before. The order counts as lost from where its mean over the atoms stays under 0.25, which sliding layers or turning groups can bring about too. The box flows from where every element's move stays over 1.5 Å².

| T (K) | Enthalpy (meV/atom) | V (Å³/atom) | Pt order | Tc order | Gd order | Mean order | Pt move | Tc move | Gd move |
| --- | --- | --- | --- | --- | --- | --- | --- | --- | --- |
| 120 | 0.0 | 15.418 | 0.99 | 1.00 | 1.00 | 0.99 | 0.00 | 0.00 | 0.00 |
| 160 | 11.0 | 15.430 | 0.99 | 0.99 | 1.00 | 0.99 | 0.00 | 0.00 | 0.00 |
| 199 | 22.2 | 15.445 | 0.98 | 0.99 | 1.00 | 0.98 | 0.00 | 0.00 | 0.00 |
| 239 | 32.4 | 15.470 | 0.98 | 0.99 | 1.00 | 0.98 | 0.00 | 0.00 | 0.00 |
| 279 | 41.0 | 15.473 | 0.97 | 0.99 | 0.99 | 0.98 | 0.00 | 0.00 | 0.00 |
| 319 | 51.6 | 15.494 | 0.97 | 0.99 | 0.99 | 0.97 | 0.00 | 0.00 | 0.00 |
| 358 | 62.1 | 15.524 | 0.96 | 0.99 | 0.99 | 0.97 | 0.00 | 0.00 | 0.00 |
| 398 | 71.0 | 15.530 | 0.96 | 0.99 | 0.99 | 0.97 | 0.00 | 0.00 | 0.00 |
| 438 | 86.3 | 15.555 | 0.96 | 0.98 | 0.99 | 0.96 | 0.00 | 0.00 | 0.00 |
| 478 | 96.8 | 15.583 | 0.95 | 0.98 | 0.99 | 0.96 | 0.00 | 0.00 | 0.00 |
| 518 | 106.6 | 15.570 | 0.95 | 0.98 | 0.99 | 0.96 | 0.00 | 0.00 | 0.00 |
| 557 | 118.9 | 15.607 | 0.95 | 0.98 | 0.99 | 0.96 | 0.00 | 0.00 | 0.00 |
| 597 | 127.8 | 15.646 | 0.94 | 0.97 | 0.99 | 0.95 | 0.00 | 0.00 | 0.00 |
| 637 | 136.9 | 15.627 | 0.93 | 0.97 | 0.99 | 0.95 | 0.00 | 0.00 | 0.00 |
| 677 | 147.6 | 15.658 | 0.93 | 0.97 | 0.99 | 0.94 | 0.00 | 0.00 | 0.00 |
| 716 | 157.0 | 15.672 | 0.93 | 0.97 | 0.99 | 0.94 | 0.00 | 0.00 | 0.00 |
| 756 | 169.9 | 15.696 | 0.91 | 0.97 | 0.98 | 0.93 | 0.00 | 0.00 | 0.00 |
| 796 | 175.5 | 15.714 | 0.92 | 0.97 | 0.98 | 0.93 | 0.00 | 0.00 | 0.00 |
| 836 | 187.0 | 15.700 | 0.91 | 0.97 | 0.98 | 0.93 | 0.00 | 0.00 | 0.00 |
| 876 | 194.4 | 15.733 | 0.91 | 0.97 | 0.98 | 0.93 | 0.00 | 0.00 | 0.00 |
| 915 | 214.4 | 15.754 | 0.90 | 0.96 | 0.98 | 0.92 | 0.00 | 0.00 | 0.00 |
| 955 | 224.1 | 15.796 | 0.90 | 0.96 | 0.98 | 0.92 | 0.00 | 0.00 | 0.00 |
| 995 | 227.4 | 15.803 | 0.89 | 0.96 | 0.98 | 0.91 | 0.00 | 0.00 | 0.00 |
| 1035 | 241.0 | 15.801 | 0.89 | 0.95 | 0.97 | 0.91 | 0.00 | 0.00 | 0.00 |
| 1074 | 246.8 | 15.792 | 0.89 | 0.95 | 0.97 | 0.91 | 0.00 | 0.00 | 0.00 |
| 1114 | 261.9 | 15.856 | 0.88 | 0.95 | 0.97 | 0.90 | 0.00 | 0.00 | 0.00 |
| 1154 | 277.8 | 15.853 | 0.87 | 0.94 | 0.97 | 0.90 | 0.00 | 0.00 | 0.00 |
| 1194 | 294.5 | 15.897 | 0.87 | 0.95 | 0.97 | 0.89 | 0.00 | 0.00 | 0.00 |
| 1234 | 298.5 | 15.934 | 0.86 | 0.95 | 0.97 | 0.89 | 0.00 | 0.00 | 0.00 |
| 1273 | 299.8 | 15.950 | 0.86 | 0.94 | 0.97 | 0.88 | 0.00 | 0.00 | 0.00 |
| 1313 | 315.0 | 15.933 | 0.85 | 0.94 | 0.97 | 0.88 | 0.00 | 0.00 | 0.00 |
| 1353 | 335.6 | 15.956 | 0.85 | 0.94 | 0.97 | 0.88 | 0.00 | 0.00 | 0.00 |
| 1393 | 343.9 | 15.996 | 0.84 | 0.94 | 0.97 | 0.87 | 0.00 | 0.00 | 0.00 |
| 1433 | 374.9 | 16.091 | 0.82 | 0.92 | 0.96 | 0.85 | 0.00 | 0.00 | 0.00 |
| 1472 | 380.7 | 16.085 | 0.82 | 0.93 | 0.96 | 0.86 | 0.00 | 0.00 | 0.00 |
| 1512 | 391.3 | 16.069 | 0.82 | 0.92 | 0.96 | 0.85 | 0.00 | 0.00 | 0.00 |
| 1552 | 397.4 | 16.087 | 0.81 | 0.93 | 0.96 | 0.85 | 0.00 | 0.00 | 0.00 |
| 1592 | 404.3 | 16.132 | 0.81 | 0.92 | 0.96 | 0.85 | 0.00 | 0.00 | 0.00 |
| 1631 | 420.9 | 16.100 | 0.79 | 0.92 | 0.96 | 0.83 | 0.00 | 0.00 | 0.00 |
| 1671 | 415.0 | 16.164 | 0.78 | 0.92 | 0.95 | 0.83 | 0.00 | 0.00 | 0.01 |
| 1711 | 424.6 | 16.146 | 0.79 | 0.92 | 0.96 | 0.83 | 0.00 | 0.00 | 0.00 |
| 1751 | 454.6 | 16.164 | 0.80 | 0.92 | 0.96 | 0.83 | 0.01 | 0.00 | 0.01 |
| 1791 | 461.9 | 16.189 | 0.79 | 0.91 | 0.96 | 0.83 | 0.00 | 0.00 | 0.00 |
| 1830 | 473.9 | 16.286 | 0.76 | 0.90 | 0.94 | 0.81 | 0.01 | 0.00 | 0.01 |
| 1870 | 476.5 | 16.239 | 0.77 | 0.91 | 0.95 | 0.81 | 0.01 | 0.00 | 0.00 |
| 1910 | 505.8 | 16.359 | 0.74 | 0.90 | 0.93 | 0.79 | 0.00 | 0.00 | 0.01 |
| 1950 | 520.0 | 16.361 | 0.74 | 0.90 | 0.94 | 0.79 | 0.01 | 0.00 | 0.01 |
| 1989 | 529.2 | 16.363 | 0.73 | 0.90 | 0.93 | 0.78 | 0.01 | 0.00 | 0.01 |
| 2029 | 551.1 | 16.432 | 0.72 | 0.89 | 0.93 | 0.78 | 0.01 | 0.00 | 0.01 |
| 2069 | 565.3 | 16.451 | 0.70 | 0.89 | 0.92 | 0.75 | 0.01 | 0.00 | 0.02 |
| 2109 | 576.2 | 16.499 | 0.70 | 0.89 | 0.91 | 0.76 | 0.01 | 0.00 | 0.02 |
| 2149 | 573.3 | 16.472 | 0.71 | 0.88 | 0.92 | 0.76 | 0.01 | 0.00 | 0.02 |
| 2188 | 621.5 | 16.577 | 0.68 | 0.87 | 0.92 | 0.74 | 0.01 | 0.01 | 0.01 |
| 2228 | 615.7 | 16.588 | 0.66 | 0.86 | 0.93 | 0.73 | 0.02 | 0.01 | 0.01 |
| 2268 | 668.1 | 16.732 | 0.62 | 0.87 | 0.90 | 0.70 | 0.02 | 0.01 | 0.02 |
| 2308 | 654.4 | 16.658 | 0.64 | 0.84 | 0.90 | 0.70 | 0.02 | 0.01 | 0.01 |
| 2347 | 642.8 | 16.628 | 0.66 | 0.86 | 0.92 | 0.72 | 0.02 | 0.01 | 0.02 |
| 2387 | 701.3 | 16.750 | 0.60 | 0.82 | 0.91 | 0.67 | 0.03 | 0.01 | 0.02 |
| 2427 | 651.2 | 16.626 | 0.65 | 0.86 | 0.91 | 0.72 | 0.02 | 0.01 | 0.02 |
| 2467 | 665.7 | 16.698 | 0.64 | 0.85 | 0.91 | 0.71 | 0.03 | 0.01 | 0.03 |
| 2507 | 715.1 | 16.821 | 0.58 | 0.84 | 0.88 | 0.66 | 0.03 | 0.01 | 0.04 |
| 2546 | 781.0 | 17.063 | 0.49 | 0.81 | 0.82 | 0.58 | 0.10 | 0.02 | 0.14 |
| 2586 | 777.7 | 17.107 | 0.46 | 0.79 | 0.83 | 0.56 | 0.15 | 0.02 | 0.10 |
| 2626 | 761.5 | 16.974 | 0.54 | 0.81 | 0.87 | 0.63 | 0.24 | 0.03 | 0.17 |
| 2666 | 812.1 | 17.174 | 0.46 | 0.74 | 0.75 | 0.54 | 0.25 | 0.04 | 0.48 |
| 2705 | 900.8 | 17.721 | 0.21 | 0.58 | 0.46 | 0.31 | 1.27 | 0.21 | 1.72 |
| 2745 | 1012.8 | 18.123 | 0.03 | 0.15 | 0.17 | 0.06 | 5.16 | 3.10 | 8.82 |
| 2785 | 1069.2 | 18.289 | 0.02 | 0.06 | 0.06 | 0.03 | 10.59 | 9.05 | 10.52 |
| 2825 | 1104.4 | 18.436 | 0.00 | 0.04 | 0.11 | 0.02 | 10.59 | 10.55 | 7.89 |
| 2865 | 1075.7 | 18.249 | 0.00 | 0.03 | 0.07 | 0.01 | 10.53 | 8.45 | 10.21 |
| 2904 | 1084.6 | 18.281 | 0.00 | 0.03 | -0.02 | 0.01 | 10.12 | 10.76 | 10.59 |

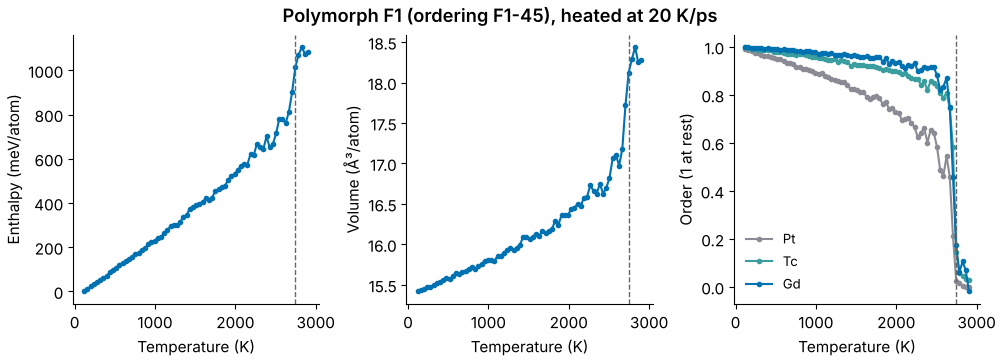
The enthalpy (from the first point), volume and each element's order as polymorph F1 (ordering F1-45) is heated at 20 K/ps in the learned potential. The dashed line, at 2745 K, is where the order's mean over the atoms falls under 0.25 for good.

Heated at 20 K/ps, the crystal lost its order at about 2745 K and flowed from there. A perfect crystal with no surface superheats at this rate, so it would melt below where it flowed.

Another run, with the order's mean over the atoms, and the least move among the elements:

| T (K) | Enthalpy (meV/atom) | V (Å³/atom) | Mean order | Move |
| --- | --- | --- | --- | --- |
| 120 | 0.0 | 15.412 | 0.99 | 0.00 |
| 160 | 10.6 | 15.425 | 0.99 | 0.00 |
| 199 | 19.4 | 15.453 | 0.98 | 0.00 |
| 239 | 31.2 | 15.462 | 0.98 | 0.00 |
| 279 | 41.1 | 15.472 | 0.98 | 0.00 |
| 319 | 51.4 | 15.493 | 0.97 | 0.00 |
| 358 | 63.5 | 15.524 | 0.97 | 0.00 |
| 398 | 71.3 | 15.525 | 0.97 | 0.00 |
| 438 | 82.3 | 15.542 | 0.97 | 0.00 |
| 478 | 98.5 | 15.587 | 0.96 | 0.00 |
| 518 | 106.9 | 15.576 | 0.96 | 0.00 |
| 557 | 114.8 | 15.600 | 0.95 | 0.00 |
| 597 | 128.8 | 15.633 | 0.95 | 0.00 |
| 637 | 137.7 | 15.644 | 0.95 | 0.00 |
| 677 | 150.8 | 15.642 | 0.94 | 0.00 |
| 716 | 158.6 | 15.672 | 0.94 | 0.00 |
| 756 | 169.2 | 15.703 | 0.93 | 0.00 |
| 796 | 174.5 | 15.696 | 0.94 | 0.00 |
| 836 | 192.1 | 15.713 | 0.93 | 0.00 |
| 876 | 197.0 | 15.719 | 0.93 | 0.00 |
| 915 | 207.3 | 15.755 | 0.92 | 0.00 |
| 955 | 216.2 | 15.778 | 0.92 | 0.00 |
| 995 | 232.3 | 15.794 | 0.91 | 0.00 |
| 1035 | 250.6 | 15.825 | 0.91 | 0.00 |
| 1074 | 266.7 | 15.822 | 0.90 | 0.00 |
| 1114 | 269.3 | 15.863 | 0.90 | 0.00 |
| 1154 | 278.5 | 15.890 | 0.89 | 0.00 |
| 1194 | 293.7 | 15.964 | 0.88 | 0.00 |
| 1234 | 294.6 | 15.897 | 0.89 | 0.00 |
| 1273 | 305.7 | 15.941 | 0.89 | 0.00 |
| 1313 | 328.1 | 15.972 | 0.87 | 0.00 |
| 1353 | 328.3 | 15.940 | 0.88 | 0.00 |
| 1393 | 344.5 | 15.982 | 0.87 | 0.00 |
| 1433 | 374.6 | 16.083 | 0.85 | 0.00 |
| 1472 | 398.8 | 16.141 | 0.85 | 0.00 |
| 1512 | 374.5 | 16.055 | 0.86 | 0.00 |
| 1552 | 399.8 | 16.107 | 0.84 | 0.00 |
| 1592 | 384.8 | 16.090 | 0.84 | 0.00 |
| 1631 | 414.6 | 16.157 | 0.82 | 0.00 |
| 1671 | 417.1 | 16.136 | 0.82 | 0.00 |
| 1711 | 429.5 | 16.155 | 0.83 | 0.00 |
| 1751 | 464.1 | 16.211 | 0.84 | 0.00 |
| 1791 | 475.0 | 16.270 | 0.82 | 0.00 |
| 1830 | 476.4 | 16.282 | 0.81 | 0.00 |
| 1870 | 502.0 | 16.310 | 0.80 | 0.00 |
| 1910 | 493.1 | 16.275 | 0.81 | 0.00 |
| 1950 | 522.7 | 16.340 | 0.79 | 0.00 |
| 1989 | 527.0 | 16.327 | 0.78 | 0.00 |
| 2029 | 513.2 | 16.335 | 0.80 | 0.00 |
| 2069 | 553.7 | 16.358 | 0.77 | 0.00 |
| 2109 | 593.1 | 16.506 | 0.75 | 0.00 |
| 2149 | 578.5 | 16.480 | 0.76 | 0.01 |
| 2188 | 593.8 | 16.554 | 0.73 | 0.00 |
| 2228 | 619.2 | 16.589 | 0.72 | 0.01 |
| 2268 | 627.3 | 16.634 | 0.70 | 0.01 |
| 2308 | 638.8 | 16.624 | 0.71 | 0.01 |
| 2347 | 627.5 | 16.559 | 0.74 | 0.01 |
| 2387 | 698.6 | 16.782 | 0.70 | 0.01 |
| 2427 | 698.4 | 16.815 | 0.67 | 0.01 |
| 2467 | 702.7 | 16.868 | 0.64 | 0.01 |
| 2507 | 755.6 | 17.017 | 0.62 | 0.02 |
| 2546 | 779.6 | 17.143 | 0.56 | 0.02 |
| 2586 | 823.4 | 17.280 | 0.52 | 0.03 |
| 2626 | 868.0 | 17.457 | 0.40 | 0.13 |
| 2666 | 949.5 | 17.794 | 0.11 | 1.68 |
| 2705 | 986.6 | 18.052 | 0.03 | 4.40 |
| 2745 | 1019.3 | 18.099 | 0.02 | 5.30 |
| 2785 | 1047.9 | 18.252 | 0.02 | 5.43 |
| 2825 | 1067.8 | 18.220 | 0.02 | 7.30 |
| 2865 | 1057.9 | 18.208 | 0.01 | 9.78 |

Another run, with the order's mean over the atoms, and the least move among the elements:

| T (K) | Enthalpy (meV/atom) | V (Å³/atom) | Mean order | Move |
| --- | --- | --- | --- | --- |
| 120 | 0.0 | 15.425 | 0.99 | 0.00 |
| 160 | 8.7 | 15.429 | 0.99 | 0.00 |
| 199 | 18.9 | 15.444 | 0.98 | 0.00 |
| 239 | 28.3 | 15.452 | 0.98 | 0.00 |
| 279 | 41.2 | 15.480 | 0.98 | 0.00 |
| 319 | 49.6 | 15.498 | 0.98 | 0.00 |
| 358 | 60.5 | 15.519 | 0.97 | 0.00 |
| 398 | 71.4 | 15.524 | 0.97 | 0.00 |
| 438 | 81.2 | 15.538 | 0.97 | 0.00 |
| 478 | 92.2 | 15.560 | 0.96 | 0.00 |
| 518 | 101.3 | 15.585 | 0.96 | 0.00 |
| 557 | 111.4 | 15.603 | 0.96 | 0.00 |
| 597 | 123.8 | 15.628 | 0.95 | 0.00 |
| 637 | 138.8 | 15.644 | 0.95 | 0.00 |
| 677 | 152.4 | 15.676 | 0.94 | 0.00 |
| 716 | 166.2 | 15.699 | 0.93 | 0.00 |
| 756 | 169.2 | 15.716 | 0.93 | 0.00 |
| 796 | 182.9 | 15.719 | 0.93 | 0.00 |
| 836 | 187.3 | 15.725 | 0.93 | 0.00 |
| 876 | 197.3 | 15.744 | 0.93 | 0.00 |
| 915 | 212.9 | 15.770 | 0.92 | 0.00 |
| 955 | 217.1 | 15.777 | 0.92 | 0.00 |
| 995 | 230.6 | 15.810 | 0.91 | 0.00 |
| 1035 | 245.6 | 15.821 | 0.91 | 0.00 |
| 1074 | 264.2 | 15.820 | 0.91 | 0.00 |
| 1114 | 255.9 | 15.839 | 0.90 | 0.00 |
| 1154 | 268.2 | 15.881 | 0.90 | 0.00 |
| 1194 | 296.2 | 15.926 | 0.89 | 0.00 |
| 1234 | 299.9 | 15.919 | 0.89 | 0.00 |
| 1273 | 308.8 | 15.954 | 0.89 | 0.00 |
| 1313 | 327.9 | 15.971 | 0.87 | 0.00 |
| 1353 | 328.6 | 15.952 | 0.88 | 0.00 |
| 1393 | 334.9 | 15.980 | 0.88 | 0.00 |
| 1433 | 362.5 | 16.023 | 0.86 | 0.00 |
| 1472 | 360.9 | 15.988 | 0.86 | 0.00 |
| 1512 | 379.4 | 16.091 | 0.85 | 0.00 |
| 1552 | 388.3 | 16.115 | 0.84 | 0.00 |
| 1592 | 414.7 | 16.100 | 0.84 | 0.00 |
| 1631 | 411.6 | 16.129 | 0.84 | 0.00 |
| 1671 | 429.2 | 16.195 | 0.83 | 0.00 |
| 1711 | 441.7 | 16.202 | 0.83 | 0.00 |
| 1751 | 421.2 | 16.140 | 0.84 | 0.00 |
| 1791 | 460.3 | 16.242 | 0.82 | 0.00 |
| 1830 | 479.3 | 16.248 | 0.82 | 0.00 |
| 1870 | 482.7 | 16.269 | 0.81 | 0.00 |
| 1910 | 494.6 | 16.320 | 0.80 | 0.00 |
| 1950 | 523.1 | 16.363 | 0.79 | 0.00 |
| 1989 | 502.2 | 16.266 | 0.80 | 0.00 |
| 2029 | 547.9 | 16.409 | 0.77 | 0.00 |
| 2069 | 593.5 | 16.568 | 0.74 | 0.00 |
| 2109 | 602.4 | 16.550 | 0.75 | 0.01 |
| 2149 | 576.5 | 16.470 | 0.75 | 0.01 |
| 2188 | 573.0 | 16.450 | 0.77 | 0.01 |
| 2228 | 613.5 | 16.631 | 0.74 | 0.01 |
| 2268 | 604.9 | 16.548 | 0.74 | 0.01 |
| 2308 | 642.1 | 16.612 | 0.72 | 0.01 |
| 2347 | 678.6 | 16.789 | 0.69 | 0.01 |
| 2387 | 658.4 | 16.679 | 0.71 | 0.01 |
| 2427 | 680.7 | 16.779 | 0.68 | 0.01 |
| 2467 | 688.1 | 16.750 | 0.70 | 0.01 |
| 2507 | 718.0 | 16.785 | 0.69 | 0.01 |
| 2546 | 770.9 | 16.967 | 0.64 | 0.01 |
| 2586 | 794.1 | 17.018 | 0.62 | 0.02 |
| 2626 | 780.8 | 16.971 | 0.62 | 0.03 |
| 2666 | 780.1 | 17.034 | 0.61 | 0.03 |
| 2705 | 874.0 | 17.433 | 0.45 | 0.17 |
| 2745 | 942.4 | 17.742 | 0.21 | 0.99 |
| 2785 | 984.0 | 18.023 | 0.05 | 2.72 |
| 2825 | 1062.6 | 18.305 | 0.01 | 6.95 |
| 2865 | 1086.2 | 18.351 | 0.02 | 9.85 |
| 2904 | 1087.2 | 18.265 | 0.01 | 11.56 |
| 2944 | 1077.7 | 18.210 | 0.00 | 8.12 |
| 2984 | 1086.1 | 18.292 | 0.01 | 9.61 |

Read in the same way, the runs give:

| Run | Order lost (K) | Flows (K) |
| --- | --- | --- |
| 1 | 2745 | 2745 |
| 2 | 2666 | 2666 |
| 3 | 2745 | 2785 |

Over 3 independent heating runs the order was lost at 2719 ± 27 K. That error is the runs' scatter, and leaves out the potential's own. It is the standard error of the mean, or half the step between rows if that is larger.

#### The crystal beside its own melt

A second copy of the box was melted, and cooled to 1910 K. That melt and the crystal were each followed there for 8 ps at zero pressure. The enthalpy is from the crystal at rest. Errors are from five blocks, and are doubled, since blocks so short are correlated.

|  | Enthalpy (meV/atom) | V (Å³/atom) |
| --- | --- | --- |
| Crystal | 530.8 ± 4.3 | 16.304 ± 0.040 |
| Melt | 773.6 ± 13.0 | 17.314 ± 0.057 |

So the heat of melting at that temperature is 773.6 − 530.8 = 243 ± 14 meV per atom, and the volume changes by 17.314/16.304 − 1 = 6%. A melt that is thick at that temperature may not have had time to settle, which those errors leave out.

A surface takes away the barrier to melting, so such a melt was stacked on a slab of the crystal 33.9 Å thick, cut across the c axis where that leaves the least dipole. That gave 816 atoms, 53.1 Å long, with two interfaces of 263 Å². Copies settled for 4 ps at each temperature and then ran for 40 ps at zero pressure. Melting takes up heat and freezing gives it out, so the enthalpy shows which side grows. The table has it in meV per atom, from the mean of each run's first three values.

| Time (ps) | 1540 K | 1730 K | 1920 K | 2110 K | 2310 K | 2500 K |
| --- | --- | --- | --- | --- | --- | --- |
| 1 | 2.4 | 5.4 | 4.1 | -12.4 | 3.2 | -13.6 |
| 3 | 0.6 | -7.3 | 2.1 | 11.3 | -9.1 | -8.1 |
| 5 | -3.0 | 1.8 | -6.2 | 1.1 | 5.9 | 21.7 |
| 7 | -6.4 | 1.7 | -3.6 | 6.5 | -1.1 | 73.0 |
| 9 | -13.9 | -1.1 | -18.9 | 8.9 | 2.6 | 70.1 |
| 11 | -13.2 | 10.1 | 1.1 | 9.3 | -17.0 | 86.6 |
| 13 | -3.5 | -4.2 | 7.4 | 5.0 | -24.1 | 80.9 |
| 15 | -2.7 | -3.5 | 3.2 | -2.3 | -18.7 | 86.7 |
| 17 | -7.0 | -3.7 | 1.2 | -1.4 | -17.0 | 78.8 |
| 19 | -21.1 | -11.1 | -3.6 | -5.1 | -21.7 | 54.1 |
| 21 | -31.4 | -6.4 | 10.4 | -8.6 | -13.3 | 63.7 |
| 23 | -30.7 | -0.6 | 9.3 | -8.3 | -10.4 | 60.8 |
| 25 | -21.3 | -2.1 | 3.0 | -1.2 | 6.0 | 56.9 |
| 27 | -30.7 | -3.3 | 6.8 | 6.7 | 4.6 | 59.2 |
| 29 | -36.6 | -1.8 | 1.6 | -1.8 | -9.2 | 57.4 |
| 31 | -56.5 | -9.3 | 5.5 | 3.8 | -16.3 | 93.7 |
| 33 | -53.3 | -14.0 | -1.8 | 0.9 | -13.1 | 69.5 |
| 35 | -44.8 | -5.9 | 11.4 | -4.2 | -25.0 | 51.3 |
| 37 | -39.3 | 0.9 | 9.4 | -9.6 | -24.4 | 59.1 |
| 39 | -46.0 | 2.8 | 7.0 | -14.2 | -34.3 | 72.2 |

The mean of the last three values, over the heat of melting of 243 meV per atom, is the run's rise, which is about the share of the box that melted between those times. It misses what melted sooner, so it can be small in a hot run whose slab has gone. Its error is from the scatter between successive values, taken 1.6 times since they are correlated. The table also gives the share of each element's atoms in the slab that ended within 1.5 Å of where they began, and the share of the melt's atoms within 0.7 Å of the crystal's lattice, carried on beyond its faces, at the start and at the end. A run melts if its rise is over 6% and over twice its error. If instead no element kept 30% of its places, its slab counts as gone, by melting while it settled, provided that a colder run melted. Otherwise it has only left its places, as sliding would do too. It grows if half the melt ends on the lattice, or if the enthalpy fell by 6% and the share on the lattice rose by 10 points, since a cold melt also gives out heat by relaxing.

| T (K) | Rise (%) | Pt kept (%) | Tc kept (%) | Gd kept (%) | Melt on the lattice (%) | Verdict |
| --- | --- | --- | --- | --- | --- | --- |
| 1540 | -18 ± 3 | 99 | 100 | 97 | 12 to 42 | grows |
| 1730 | 0 ± 3 | 95 | 100 | 75 | 14 to 17 | steady |
| 1920 | 4 ± 3 | 90 | 100 | 56 | 14 to 16 | steady |
| 2110 | -4 ± 3 | 82 | 100 | 53 | 16 to 17 | steady |
| 2310 | -12 ± 4 | 68 | 96 | 50 | 7 to 10 | steady |
| 2500 | 25 ± 7 | 1 | 0 | 0 | 4 to 7 | melts |

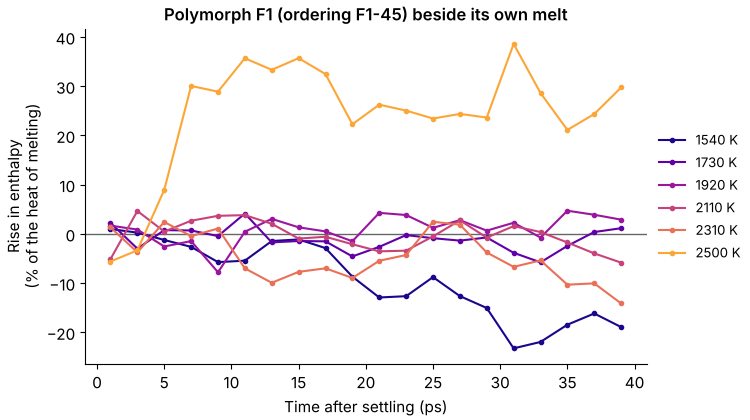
The enthalpy of a box of polymorph F1 (ordering F1-45) and its melt against time, at 6 temperatures, from each run's start and as a share of the heat of melting. A rising line is melting, and a falling one is growth or a relaxing melt. A level line is a slab that neither melts nor grows, or one that has already gone.

Beside its own melt it grew at 1540 K and melted from 2500 K, so the potential's melting point lies between the two. A complex crystal grows far more slowly than it melts, and a slab this thin can melt a little below the bulk. This is melting to a liquid of the same composition, and a real sample may first split into other compounds, which takes longer than any of these runs.

#### Runs at fixed temperatures

Independent runs began from the crystal at rest. Each settled for 10 ps and was measured for 20 ps at zero pressure, and then ran for 20 ps in its mean cell with a weak thermostat, so that the vibrations are undisturbed. The temperatures were chosen from the runs above. The enthalpy is measured from the crystal at rest, and errors are from five blocks.

| T set (K) | T found (K) | Enthalpy (meV/atom) | V (Å³/atom) | a (Å) | b (Å) | c (Å) | α (°) | β (°) | γ (°) |
| --- | --- | --- | --- | --- | --- | --- | --- | --- | --- |
| 300 | 303 | 79.0 ± 0.8 | 15.491 ± 0.002 | 3.927 ± 0.002 | 8.365 ± 0.004 | 16.495 ± 0.003 | 90.03 ± 0.03 | 90.00 ± 0.03 | 103.58 ± 0.02 |
| 800 | 816 | 216.5 ± 2.1 | 15.721 ± 0.009 | 3.935 ± 0.002 | 8.407 ± 0.002 | 16.621 ± 0.015 | 90.03 ± 0.06 | 89.97 ± 0.07 | 103.55 ± 0.03 |
| 1300 | 1284 | 348.3 ± 3.5 | 15.957 ± 0.009 | 3.965 ± 0.003 | 8.444 ± 0.005 | 16.669 ± 0.023 | 89.88 ± 0.07 | 89.98 ± 0.07 | 103.51 ± 0.05 |
| 1800 | 1798 | 500.1 ± 4.8 | 16.245 ± 0.005 | 3.982 ± 0.007 | 8.495 ± 0.011 | 16.810 ± 0.018 | 90.17 ± 0.05 | 89.88 ± 0.04 | 103.69 ± 0.04 |
| 2300 | 2261 | 658.3 ± 4.0 | 16.616 ± 0.014 | 4.013 ± 0.011 | 8.522 ± 0.032 | 17.003 ± 0.049 | 90.04 ± 0.04 | 90.11 ± 0.06 | 103.63 ± 0.15 |

A run that is still changing shows a drift. These are successive tenths of each measured stretch, as the enthalpy in meV per atom and V in Å³ per atom.

| Tenth | 300 K | 800 K | 1300 K | 1800 K | 2300 K |
| --- | --- | --- | --- | --- | --- |
| 1 | 74.6, 15.484 | 212.7, 15.710 | 349.1, 15.975 | 520.3, 16.277 | 654.0, 16.554 |
| 2 | 79.2, 15.493 | 219.4, 15.722 | 340.8, 15.947 | 505.5, 16.225 | 671.9, 16.626 |
| 3 | 82.6, 15.489 | 212.8, 15.698 | 332.8, 15.952 | 513.4, 16.259 | 636.7, 16.543 |
| 4 | 81.0, 15.488 | 220.8, 15.709 | 341.1, 15.909 | 508.1, 16.221 | 685.3, 16.720 |
| 5 | 81.6, 15.497 | 220.1, 15.709 | 350.9, 15.940 | 493.8, 16.253 | 674.7, 16.671 |
| 6 | 77.6, 15.499 | 221.5, 15.758 | 358.1, 15.968 | 493.6, 16.223 | 642.0, 16.586 |
| 7 | 77.9, 15.487 | 212.9, 15.712 | 348.9, 15.956 | 496.8, 16.292 | 654.7, 16.571 |
| 8 | 78.9, 15.492 | 205.3, 15.699 | 363.2, 16.013 | 490.5, 16.232 | 676.9, 16.736 |
| 9 | 77.6, 15.491 | 221.7, 15.743 | 345.5, 15.949 | 489.7, 16.218 | 662.8, 16.640 |
| 10 | 78.7, 15.491 | 218.2, 15.753 | 352.6, 15.959 | 489.6, 16.255 | 623.5, 16.513 |

Straight lines were put through the runs at 300, 800, 1300, 1800 and 2300 K. They take the two coldest runs, and further ones for as long as the framework stands, no element diffuses and the relaxed frame stays within 3 meV per atom of the coldest's (below). A line's slope is Σ (T − T̄) y / Σ (T − T̄)², where T is the temperature found and Σ (T − T̄)² = 2399757 K². With y = ln V, the volume's expansion is 84.657/2399757 = 35 ± 2 × 10⁻⁶/K. The same for a, b and c gives 11 ± 1, 10 ± 2 and 15 ± 2 × 10⁻⁶/K. With y the enthalpy in meV, the heat capacity is 706238/2399757 = 0.2943 meV/K per atom, or 3.42 ± 0.09 k. The errors are from the blocks' errors, or from the points' scatter about the line where that is larger. These are means over that range with classical nuclei, and a classical harmonic crystal has exactly 3 k.

#### Whether it survives

The last frame of each run was relaxed at 0 K, cell and all. A crystal that only vibrated returns to its starting energy, one that gathered defects ends above it, and an end below it is a lower structure or distortion that this box can hold. The framework counts as standing if the order's mean over the atoms is over 0.2 and some element's is over 0.3.

| T (K) | Pt order | Tc order | Gd order | Mean order | Relaxed energy (meV/atom) | Relaxed V (Å³/atom) | Atoms off their sites |
| --- | --- | --- | --- | --- | --- | --- | --- |
| 300 | 0.97 | 0.99 | 0.99 | 0.98 | 0.0 | 15.369 | 0 |
| 800 | 0.91 | 0.97 | 0.98 | 0.93 | 0.0 | 15.369 | 0 |
| 1300 | 0.83 | 0.94 | 0.96 | 0.87 | 0.0 | 15.368 | 0 |
| 1800 | 0.75 | 0.90 | 0.94 | 0.80 | 0.0 | 15.369 | 0 |
| 2300 | 0.66 | 0.87 | 0.91 | 0.72 | 0.0 | 15.369 | 0 |

The framework stood for 50 ps at 300, 800, 1300, 1800 and 2300 K. Relaxed at 0 K, the last frame from 300, 800, 1300, 1800 and 2300 K returned to the starting structure. No element's own diffusion was resolved while the framework stood.

#### Thermal motion

The atoms' paths were followed over the last 40 ps of each run.

The mean squared displacement of Pt, in Å²:

| Time (ps) | 300 K | 800 K | 1300 K | 1800 K | 2300 K |
| --- | --- | --- | --- | --- | --- |
| 0.05 | 0.009 | 0.024 | 0.039 | 0.054 | 0.068 |
| 0.10 | 0.024 | 0.068 | 0.112 | 0.158 | 0.202 |
| 0.15 | 0.031 | 0.092 | 0.157 | 0.229 | 0.306 |
| 0.26 | 0.025 | 0.080 | 0.149 | 0.240 | 0.369 |
| 0.46 | 0.021 | 0.068 | 0.122 | 0.198 | 0.332 |
| 0.77 | 0.020 | 0.059 | 0.108 | 0.178 | 0.310 |
| 1.33 | 0.020 | 0.064 | 0.119 | 0.195 | 0.321 |
| 2.29 | 0.022 | 0.066 | 0.118 | 0.193 | 0.315 |
| 3.98 | 0.021 | 0.067 | 0.118 | 0.191 | 0.318 |
| 6.02 | 0.021 | 0.067 | 0.120 | 0.192 | 0.325 |
| 8.01 | 0.020 | 0.066 | 0.119 | 0.188 | 0.316 |
| 10.00 | 0.022 | 0.067 | 0.117 | 0.197 | 0.315 |
| 11.98 | 0.021 | 0.064 | 0.119 | 0.195 | 0.319 |
| 13.97 | 0.020 | 0.066 | 0.121 | 0.191 | 0.326 |
| 16.01 | 0.020 | 0.064 | 0.121 | 0.198 | 0.320 |

The mean squared displacement of Tc, in Å²:

| Time (ps) | 300 K | 800 K | 1300 K | 1800 K | 2300 K |
| --- | --- | --- | --- | --- | --- |
| 0.05 | 0.015 | 0.042 | 0.068 | 0.095 | 0.119 |
| 0.10 | 0.029 | 0.081 | 0.136 | 0.196 | 0.259 |
| 0.15 | 0.020 | 0.061 | 0.113 | 0.178 | 0.265 |
| 0.26 | 0.022 | 0.064 | 0.110 | 0.168 | 0.255 |
| 0.46 | 0.019 | 0.057 | 0.103 | 0.163 | 0.252 |
| 0.77 | 0.019 | 0.054 | 0.094 | 0.150 | 0.234 |
| 1.33 | 0.018 | 0.056 | 0.099 | 0.158 | 0.242 |
| 2.29 | 0.019 | 0.056 | 0.099 | 0.156 | 0.240 |
| 3.98 | 0.019 | 0.056 | 0.098 | 0.156 | 0.239 |
| 6.02 | 0.020 | 0.057 | 0.101 | 0.156 | 0.239 |
| 8.01 | 0.019 | 0.057 | 0.102 | 0.154 | 0.247 |
| 10.00 | 0.019 | 0.056 | 0.098 | 0.157 | 0.231 |
| 11.98 | 0.019 | 0.056 | 0.104 | 0.150 | 0.243 |
| 13.97 | 0.018 | 0.059 | 0.101 | 0.158 | 0.241 |
| 16.01 | 0.018 | 0.055 | 0.102 | 0.155 | 0.235 |

The mean squared displacement of Gd, in Å²:

| Time (ps) | 300 K | 800 K | 1300 K | 1800 K | 2300 K |
| --- | --- | --- | --- | --- | --- |
| 0.05 | 0.010 | 0.030 | 0.047 | 0.065 | 0.082 |
| 0.10 | 0.025 | 0.075 | 0.122 | 0.173 | 0.229 |
| 0.15 | 0.026 | 0.084 | 0.145 | 0.215 | 0.305 |
| 0.26 | 0.029 | 0.092 | 0.154 | 0.232 | 0.344 |
| 0.46 | 0.023 | 0.079 | 0.131 | 0.223 | 0.388 |
| 0.77 | 0.017 | 0.057 | 0.113 | 0.195 | 0.353 |
| 1.33 | 0.019 | 0.068 | 0.128 | 0.215 | 0.351 |
| 2.29 | 0.023 | 0.072 | 0.124 | 0.206 | 0.349 |
| 3.98 | 0.021 | 0.072 | 0.126 | 0.201 | 0.355 |
| 6.02 | 0.022 | 0.074 | 0.133 | 0.209 | 0.368 |
| 8.01 | 0.022 | 0.071 | 0.125 | 0.207 | 0.343 |
| 10.00 | 0.022 | 0.077 | 0.123 | 0.213 | 0.325 |
| 11.98 | 0.020 | 0.072 | 0.133 | 0.209 | 0.363 |
| 13.97 | 0.022 | 0.071 | 0.126 | 0.190 | 0.344 |
| 16.01 | 0.021 | 0.077 | 0.122 | 0.196 | 0.361 |

U is the variance of an atom's position along one direction, for the atoms that kept to one site, with their mean position over each picosecond within 1 Å of it, and B = 8π²U is the thermal factor that diffraction would measure. Their errors are from the scatter among copies of one site, and from how far the run was off its temperature, and are doubled, since the copies don't move independently. The counts and the furthest move compare an atom's mean position in the last picosecond with that in the first, so they leave out vibration and fast turning. D is a sixth of the slope of the mean squared displacement, between a tenth and four tenths of the run. It is resolved if it's over three times its error, from resampling the atoms, and ten atoms went beyond 2 Å, or if it's over twice its error and five went beyond 6 Å. The element then diffuses if two went beyond 6 Å, and otherwise D is an upper limit. Short of that, it changes place if any atom went beyond 2 Å, and strays if over a quarter of its atoms didn't keep to one site. Otherwise it vibrates, off its site if half its atoms ended over 0.5 Å from any.

| T (K) | Element | Atoms | Kept one site | Median from a site (Å) | U (Å²) | B (Å²) | Over 2 Å | Over 6 Å | Furthest (Å) | D (cm²/s) | Verdict |
| --- | --- | --- | --- | --- | --- | --- | --- | --- | --- | --- | --- |
| 300 | Pt | 192 | 192 | 0.01 | 0.0035 ± 0.0001 | 0.27 ± 0.01 | 0 | 0 | 0.1 | not resolved | vibrates |
| 300 | Tc | 64 | 64 | 0.01 | 0.0031 ± 0.0001 | 0.25 ± 0.01 | 0 | 0 | 0.0 | not resolved | vibrates |
| 300 | Gd | 16 | 16 | 0.01 | 0.0036 ± 0.0001 | 0.28 ± 0.01 | 0 | 0 | 0.0 | not resolved | vibrates |
| 800 | Pt | 192 | 192 | 0.03 | 0.0110 ± 0.0004 | 0.87 ± 0.03 | 0 | 0 | 0.2 | not resolved | vibrates |
| 800 | Tc | 64 | 64 | 0.02 | 0.0094 ± 0.0004 | 0.74 ± 0.03 | 0 | 0 | 0.0 | not resolved | vibrates |
| 800 | Gd | 16 | 16 | 0.03 | 0.0121 ± 0.0006 | 0.95 ± 0.05 | 0 | 0 | 0.1 | not resolved | vibrates |
| 1300 | Pt | 192 | 192 | 0.04 | 0.0199 ± 0.0005 | 1.57 ± 0.04 | 0 | 0 | 0.2 | not resolved | vibrates |
| 1300 | Tc | 64 | 64 | 0.03 | 0.0166 ± 0.0005 | 1.31 ± 0.04 | 0 | 0 | 0.1 | not resolved | vibrates |
| 1300 | Gd | 16 | 16 | 0.05 | 0.0211 ± 0.0007 | 1.67 ± 0.06 | 0 | 0 | 0.1 | not resolved | vibrates |
| 1800 | Pt | 192 | 192 | 0.07 | 0.0321 ± 0.0003 | 2.54 ± 0.02 | 0 | 0 | 0.4 | not resolved | vibrates |
| 1800 | Tc | 64 | 64 | 0.06 | 0.0260 ± 0.0004 | 2.06 ± 0.03 | 0 | 0 | 0.1 | not resolved | vibrates |
| 1800 | Gd | 16 | 16 | 0.08 | 0.0346 ± 0.0013 | 2.73 ± 0.10 | 0 | 0 | 0.2 | not resolved | vibrates |
| 2300 | Pt | 192 | 192 | 0.10 | 0.0526 ± 0.0019 | 4.15 ± 0.15 | 0 | 0 | 0.5 | not resolved | vibrates |
| 2300 | Tc | 64 | 64 | 0.07 | 0.0398 ± 0.0014 | 3.14 ± 0.11 | 0 | 0 | 0.2 | not resolved | vibrates |
| 2300 | Gd | 16 | 16 | 0.12 | 0.0586 ± 0.0027 | 4.63 ± 0.21 | 0 | 0 | 0.3 | not resolved | vibrates |

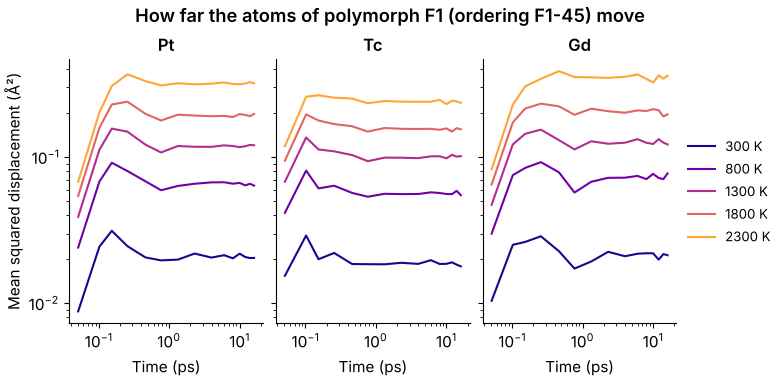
Each element's mean squared displacement against time in polymorph F1 (ordering F1-45), with no defects put in. A level line is bounded motion, such as vibration or a group's turning, and one that keeps rising is hopping, diffusion or the sliding of layers or chains.

#### Radial distributions

g(r) is the density of one element's atoms at a distance r from another's, over their mean density. It was gathered in the mean cell in steps of 0.05 Å, and is printed in steps of 0.1 Å from the first that isn't empty.

At 300 K:

| r (Å) | Pt–Pt | Pt–Tc | Pt–Gd | Tc–Tc | Tc–Gd | Gd–Gd |
| --- | --- | --- | --- | --- | --- | --- |
| 2.45 | 0 | 0 | 0 | 0.28 | 0 | 0 |
| 2.55 | 0.05 | 0.32 | 0 | 4.98 | 0 | 0 |
| 2.65 | 2.01 | 4.18 | 0.28 | 14.01 | 0 | 0 |
| 2.75 | 7.56 | 7.23 | 3.81 | 11.48 | 0 | 0 |
| 2.85 | 6.34 | 3.69 | 9.06 | 3.23 | 0 | 0 |
| 2.95 | 2.06 | 1.06 | 8.45 | 0.39 | 0 | 0 |
| 3.05 | 0.53 | 0.12 | 3.05 | 0.01 | 0 | 0 |
| 3.15 | 0.22 | 0.01 | 0.32 | 0 | 0 | 0 |
| 3.25 | 0.12 | 0 | 0.01 | 0 | 0 | 0 |
| 3.35 | 0.04 | 0 | 0 | 0 | 0 | 0 |
| 3.45 | 0.01 | 0 | 0 | 0 | 0 | 0 |
| 3.55 | 0.01 | 0.01 | 0 | 0.01 | 0 | 0 |
| 3.65 | 0.10 | 0.12 | 0 | 0.10 | 0 | 0.16 |
| 3.75 | 0.56 | 0.46 | 0.02 | 1.07 | 0 | 1.52 |
| 3.85 | 1.51 | 1.00 | 0.14 | 3.54 | 0 | 9.99 |
| 3.95 | 1.75 | 1.06 | 0.43 | 3.54 | 0 | 16.59 |
| 4.05 | 0.77 | 0.48 | 0.59 | 1.18 | 0 | 9.70 |
| 4.15 | 0.21 | 0.18 | 0.82 | 0.39 | 0 | 2.16 |
| 4.25 | 0.12 | 0.09 | 0.82 | 0.31 | 0 | 0.12 |
| 4.35 | 0.16 | 0.02 | 0.24 | 0.08 | 0 | 0 |
| 4.45 | 0.11 | 0.03 | 0.01 | 0.20 | 0 | 0 |
| 4.55 | 0.15 | 0.45 | 0 | 1.08 | 0 | 0.33 |
| 4.65 | 1.09 | 2.44 | 0.13 | 3.68 | 0 | 2.38 |
| 4.75 | 3.02 | 4.93 | 1.16 | 4.30 | 0.02 | 7.31 |
| 4.85 | 3.51 | 4.25 | 3.72 | 1.28 | 0.25 | 6.70 |
| 4.95 | 1.91 | 1.75 | 5.25 | 0.09 | 1.82 | 1.45 |
| 5.05 | 0.94 | 0.38 | 2.80 | 0 | 2.85 | 0.11 |
| 5.15 | 0.67 | 0.04 | 0.54 | 0.03 | 1.15 | 0 |
| 5.25 | 0.43 | 0.06 | 0.03 | 0.19 | 0.11 | 0 |
| 5.35 | 0.46 | 0.46 | 0.01 | 0.52 | 0 | 0.06 |
| 5.45 | 1.07 | 1.37 | 0.09 | 1.17 | 0.03 | 0.82 |
| 5.55 | 1.26 | 1.85 | 0.56 | 0.98 | 0.20 | 4.99 |
| 5.65 | 0.78 | 1.06 | 1.26 | 0.37 | 0.52 | 5.94 |
| 5.75 | 0.43 | 0.39 | 1.75 | 0.38 | 0.51 | 1.40 |
| 5.85 | 0.31 | 0.14 | 0.95 | 0.25 | 0.29 | 0.11 |
| 5.95 | 0.41 | 0.24 | 0.19 | 0.64 | 0.06 | 0 |

At 800 K:

| r (Å) | Pt–Pt | Pt–Tc | Pt–Gd | Tc–Tc | Tc–Gd | Gd–Gd |
| --- | --- | --- | --- | --- | --- | --- |
| 2.25 | 0 | 0 | 0 | 0.01 | 0 | 0 |
| 2.35 | 0 | 0 | 0 | 0.11 | 0 | 0 |
| 2.45 | 0.04 | 0.10 | 0.01 | 1.61 | 0 | 0 |
| 2.55 | 0.60 | 1.22 | 0.16 | 6.14 | 0 | 0 |
| 2.65 | 2.93 | 4.00 | 1.19 | 10.30 | 0 | 0 |
| 2.75 | 5.46 | 5.30 | 3.84 | 9.16 | 0 | 0 |
| 2.85 | 5.05 | 3.68 | 6.59 | 4.97 | 0 | 0 |
| 2.95 | 2.91 | 1.70 | 6.53 | 1.77 | 0 | 0 |
| 3.05 | 1.22 | 0.59 | 4.23 | 0.46 | 0 | 0 |
| 3.15 | 0.44 | 0.13 | 1.84 | 0.07 | 0 | 0 |
| 3.25 | 0.20 | 0.03 | 0.51 | 0 | 0 | 0 |
| 3.35 | 0.09 | 0 | 0.07 | 0 | 0 | 0 |
| 3.45 | 0.06 | 0.01 | 0.01 | 0.01 | 0 | 0.09 |
| 3.55 | 0.10 | 0.05 | 0.01 | 0.09 | 0 | 0.56 |
| 3.65 | 0.29 | 0.19 | 0.04 | 0.52 | 0 | 1.79 |
| 3.75 | 0.67 | 0.47 | 0.09 | 1.37 | 0 | 4.16 |
| 3.85 | 1.11 | 0.75 | 0.16 | 2.48 | 0 | 8.09 |
| 3.95 | 1.23 | 0.82 | 0.29 | 2.73 | 0 | 10.09 |
| 4.05 | 0.92 | 0.61 | 0.45 | 1.72 | 0 | 8.28 |
| 4.15 | 0.48 | 0.32 | 0.60 | 0.80 | 0 | 4.70 |
| 4.25 | 0.22 | 0.14 | 0.66 | 0.38 | 0 | 2.14 |
| 4.35 | 0.15 | 0.08 | 0.53 | 0.25 | 0 | 0.69 |
| 4.45 | 0.19 | 0.25 | 0.22 | 0.49 | 0 | 0.54 |
| 4.55 | 0.53 | 0.94 | 0.21 | 1.43 | 0 | 1.73 |
| 4.65 | 1.31 | 2.32 | 0.52 | 2.76 | 0.01 | 2.63 |
| 4.75 | 2.26 | 3.54 | 1.35 | 3.02 | 0.11 | 4.11 |
| 4.85 | 2.60 | 3.51 | 2.62 | 2.03 | 0.50 | 4.02 |
| 4.95 | 2.09 | 2.30 | 3.32 | 0.74 | 1.31 | 3.59 |
| 5.05 | 1.33 | 1.06 | 3.01 | 0.20 | 1.73 | 1.41 |
| 5.15 | 0.82 | 0.38 | 1.76 | 0.09 | 1.42 | 0.39 |
| 5.25 | 0.61 | 0.25 | 0.70 | 0.24 | 0.84 | 0.16 |
| 5.35 | 0.71 | 0.57 | 0.22 | 0.54 | 0.24 | 0.38 |
| 5.45 | 0.95 | 1.10 | 0.25 | 0.81 | 0.10 | 1.95 |
| 5.55 | 0.99 | 1.34 | 0.53 | 0.83 | 0.16 | 3.45 |
| 5.65 | 0.81 | 1.09 | 0.94 | 0.64 | 0.32 | 3.64 |
| 5.75 | 0.57 | 0.65 | 1.14 | 0.43 | 0.42 | 2.45 |
| 5.85 | 0.48 | 0.38 | 1.14 | 0.49 | 0.37 | 1.19 |
| 5.95 | 0.66 | 0.45 | 0.81 | 0.92 | 0.21 | 0.31 |

At 1300 K:

| r (Å) | Pt–Pt | Pt–Tc | Pt–Gd | Tc–Tc | Tc–Gd | Gd–Gd |
| --- | --- | --- | --- | --- | --- | --- |
| 2.25 | 0 | 0 | 0 | 0.07 | 0 | 0 |
| 2.35 | 0.01 | 0.03 | 0 | 0.53 | 0 | 0 |
| 2.45 | 0.19 | 0.41 | 0.03 | 2.70 | 0 | 0 |
| 2.55 | 1.17 | 1.72 | 0.40 | 6.17 | 0 | 0 |
| 2.65 | 3.02 | 3.49 | 1.63 | 8.49 | 0 | 0 |
| 2.75 | 4.47 | 4.29 | 4.08 | 7.34 | 0 | 0 |
| 2.85 | 4.10 | 3.30 | 5.67 | 4.89 | 0 | 0 |
| 2.95 | 2.92 | 2.01 | 5.23 | 2.81 | 0 | 0 |
| 3.05 | 1.68 | 1.00 | 4.00 | 1.21 | 0 | 0 |
| 3.15 | 0.83 | 0.40 | 2.46 | 0.43 | 0 | 0 |
| 3.25 | 0.40 | 0.14 | 1.11 | 0.15 | 0 | 0 |
| 3.35 | 0.18 | 0.06 | 0.38 | 0.04 | 0 | 0.05 |
| 3.45 | 0.14 | 0.04 | 0.12 | 0.05 | 0 | 0.27 |
| 3.55 | 0.21 | 0.11 | 0.06 | 0.26 | 0 | 0.96 |
| 3.65 | 0.36 | 0.26 | 0.06 | 0.69 | 0 | 2.39 |
| 3.75 | 0.63 | 0.42 | 0.10 | 1.29 | 0 | 4.17 |
| 3.85 | 0.85 | 0.62 | 0.21 | 1.93 | 0 | 5.98 |
| 3.95 | 0.97 | 0.67 | 0.29 | 2.16 | 0 | 7.80 |
| 4.05 | 0.87 | 0.56 | 0.41 | 1.71 | 0 | 7.42 |
| 4.15 | 0.63 | 0.37 | 0.52 | 1.06 | 0 | 5.77 |
| 4.25 | 0.38 | 0.26 | 0.56 | 0.68 | 0 | 3.42 |
| 4.35 | 0.28 | 0.23 | 0.50 | 0.53 | 0 | 1.83 |
| 4.45 | 0.36 | 0.50 | 0.39 | 0.78 | 0.01 | 1.45 |
| 4.55 | 0.68 | 1.11 | 0.44 | 1.48 | 0.03 | 1.59 |
| 4.65 | 1.25 | 2.03 | 0.79 | 2.14 | 0.07 | 2.77 |
| 4.75 | 1.84 | 2.81 | 1.38 | 2.34 | 0.24 | 2.80 |
| 4.85 | 2.10 | 2.85 | 2.17 | 2.00 | 0.56 | 3.75 |
| 4.95 | 1.96 | 2.32 | 2.58 | 1.22 | 1.03 | 2.84 |
| 5.05 | 1.54 | 1.51 | 2.59 | 0.58 | 1.42 | 2.12 |
| 5.15 | 1.07 | 0.87 | 1.85 | 0.27 | 1.21 | 1.06 |
| 5.25 | 0.83 | 0.57 | 1.15 | 0.31 | 0.83 | 0.66 |
| 5.35 | 0.78 | 0.66 | 0.65 | 0.52 | 0.54 | 0.81 |
| 5.45 | 0.86 | 0.91 | 0.46 | 0.63 | 0.32 | 1.58 |
| 5.55 | 0.89 | 1.07 | 0.61 | 0.70 | 0.24 | 2.45 |
| 5.65 | 0.81 | 0.99 | 0.84 | 0.66 | 0.29 | 3.05 |
| 5.75 | 0.70 | 0.80 | 0.95 | 0.61 | 0.39 | 2.65 |
| 5.85 | 0.66 | 0.63 | 1.02 | 0.67 | 0.26 | 1.81 |
| 5.95 | 0.79 | 0.63 | 0.97 | 1.07 | 0.30 | 0.70 |

At 1800 K:

| r (Å) | Pt–Pt | Pt–Tc | Pt–Gd | Tc–Tc | Tc–Gd | Gd–Gd |
| --- | --- | --- | --- | --- | --- | --- |
| 2.15 | 0 | 0 | 0 | 0.04 | 0 | 0 |
| 2.25 | 0 | 0.01 | 0 | 0.23 | 0 | 0 |
| 2.35 | 0.04 | 0.12 | 0.01 | 1.17 | 0 | 0 |
| 2.45 | 0.43 | 0.65 | 0.14 | 3.33 | 0 | 0 |
| 2.55 | 1.53 | 1.95 | 0.62 | 5.74 | 0 | 0 |
| 2.65 | 2.92 | 3.26 | 1.97 | 6.97 | 0 | 0 |
| 2.75 | 3.77 | 3.56 | 3.42 | 6.28 | 0 | 0 |
| 2.85 | 3.56 | 3.06 | 4.36 | 4.87 | 0 | 0 |
| 2.95 | 2.70 | 2.04 | 4.76 | 3.28 | 0 | 0 |
| 3.05 | 1.85 | 1.20 | 3.92 | 1.81 | 0 | 0 |
| 3.15 | 1.11 | 0.63 | 2.69 | 0.87 | 0 | 0 |
| 3.25 | 0.62 | 0.31 | 1.69 | 0.39 | 0 | 0.10 |
| 3.35 | 0.38 | 0.15 | 0.85 | 0.20 | 0 | 0.15 |
| 3.45 | 0.29 | 0.11 | 0.42 | 0.20 | 0 | 0.42 |
| 3.55 | 0.31 | 0.15 | 0.26 | 0.36 | 0 | 1.64 |
| 3.65 | 0.42 | 0.26 | 0.13 | 0.75 | 0 | 2.94 |
| 3.75 | 0.60 | 0.41 | 0.15 | 1.20 | 0 | 4.14 |
| 3.85 | 0.74 | 0.53 | 0.16 | 1.66 | 0 | 5.33 |
| 3.95 | 0.82 | 0.54 | 0.26 | 1.70 | 0 | 6.69 |
| 4.05 | 0.75 | 0.54 | 0.34 | 1.60 | 0 | 5.88 |
| 4.15 | 0.62 | 0.40 | 0.40 | 1.26 | 0 | 5.28 |
| 4.25 | 0.49 | 0.36 | 0.50 | 0.97 | 0 | 4.20 |
| 4.35 | 0.44 | 0.41 | 0.49 | 0.78 | 0 | 2.93 |
| 4.45 | 0.53 | 0.68 | 0.55 | 0.95 | 0.01 | 2.04 |
| 4.55 | 0.80 | 1.15 | 0.63 | 1.45 | 0.06 | 2.19 |
| 4.65 | 1.19 | 1.82 | 0.91 | 1.82 | 0.11 | 2.18 |
| 4.75 | 1.54 | 2.35 | 1.24 | 2.03 | 0.26 | 2.41 |
| 4.85 | 1.79 | 2.45 | 1.63 | 1.89 | 0.55 | 2.91 |
| 4.95 | 1.71 | 2.20 | 2.05 | 1.25 | 0.73 | 2.34 |
| 5.05 | 1.49 | 1.67 | 2.10 | 0.88 | 1.06 | 2.56 |
| 5.15 | 1.23 | 1.18 | 1.96 | 0.49 | 1.04 | 1.92 |
| 5.25 | 1.00 | 0.87 | 1.46 | 0.44 | 0.95 | 1.26 |
| 5.35 | 0.93 | 0.80 | 1.06 | 0.47 | 0.69 | 1.18 |
| 5.45 | 0.92 | 0.88 | 0.85 | 0.61 | 0.51 | 1.73 |
| 5.55 | 0.89 | 0.96 | 0.72 | 0.69 | 0.37 | 1.97 |
| 5.65 | 0.82 | 0.92 | 0.82 | 0.67 | 0.33 | 2.52 |
| 5.75 | 0.76 | 0.83 | 0.85 | 0.66 | 0.29 | 2.14 |
| 5.85 | 0.74 | 0.74 | 0.97 | 0.79 | 0.34 | 1.80 |
| 5.95 | 0.85 | 0.75 | 1.01 | 1.06 | 0.34 | 1.19 |

At 2300 K:

| r (Å) | Pt–Pt | Pt–Tc | Pt–Gd | Tc–Tc | Tc–Gd | Gd–Gd |
| --- | --- | --- | --- | --- | --- | --- |
| 2.05 | 0 | 0 | 0 | 0.03 | 0 | 0 |
| 2.15 | 0 | 0 | 0 | 0.08 | 0 | 0 |
| 2.25 | 0.01 | 0.02 | 0 | 0.45 | 0 | 0 |
| 2.35 | 0.13 | 0.19 | 0.05 | 1.54 | 0 | 0 |
| 2.45 | 0.60 | 0.83 | 0.19 | 3.96 | 0 | 0 |
| 2.55 | 1.76 | 2.10 | 0.80 | 5.11 | 0 | 0 |
| 2.65 | 2.86 | 2.94 | 1.96 | 6.47 | 0 | 0 |
| 2.75 | 3.29 | 3.25 | 3.07 | 5.37 | 0 | 0 |
| 2.85 | 3.05 | 2.65 | 3.89 | 4.51 | 0 | 0 |
| 2.95 | 2.50 | 2.00 | 3.96 | 3.22 | 0 | 0.07 |
| 3.05 | 1.89 | 1.32 | 3.50 | 2.14 | 0 | 0.06 |
| 3.15 | 1.26 | 0.84 | 2.83 | 1.29 | 0 | 0.17 |
| 3.25 | 0.86 | 0.50 | 1.87 | 0.77 | 0 | 0.16 |
| 3.35 | 0.58 | 0.32 | 1.38 | 0.49 | 0 | 0.61 |
| 3.45 | 0.46 | 0.25 | 0.78 | 0.43 | 0 | 1.11 |
| 3.55 | 0.44 | 0.22 | 0.48 | 0.47 | 0 | 2.00 |
| 3.65 | 0.47 | 0.27 | 0.34 | 0.74 | 0 | 3.62 |
| 3.75 | 0.57 | 0.38 | 0.28 | 1.15 | 0 | 2.81 |
| 3.85 | 0.65 | 0.43 | 0.23 | 1.30 | 0 | 5.07 |
| 3.95 | 0.68 | 0.50 | 0.28 | 1.52 | 0 | 4.85 |
| 4.05 | 0.66 | 0.47 | 0.30 | 1.48 | 0 | 4.61 |
| 4.15 | 0.66 | 0.48 | 0.37 | 1.30 | 0 | 5.56 |
| 4.25 | 0.59 | 0.47 | 0.42 | 1.13 | 0.01 | 4.10 |
| 4.35 | 0.57 | 0.57 | 0.49 | 0.96 | 0 | 3.97 |
| 4.45 | 0.67 | 0.80 | 0.62 | 1.16 | 0.02 | 3.12 |
| 4.55 | 0.89 | 1.21 | 0.74 | 1.41 | 0.05 | 2.05 |
| 4.65 | 1.09 | 1.65 | 0.97 | 1.52 | 0.11 | 2.47 |
| 4.75 | 1.33 | 1.96 | 1.08 | 1.80 | 0.25 | 2.82 |
| 4.85 | 1.48 | 2.07 | 1.39 | 1.67 | 0.44 | 2.39 |
| 4.95 | 1.52 | 2.03 | 1.65 | 1.33 | 0.63 | 2.46 |
| 5.05 | 1.43 | 1.71 | 1.71 | 1.08 | 0.82 | 2.16 |
| 5.15 | 1.28 | 1.38 | 1.69 | 0.75 | 0.82 | 1.79 |
| 5.25 | 1.14 | 1.13 | 1.63 | 0.59 | 0.80 | 1.81 |
| 5.35 | 1.05 | 1.01 | 1.32 | 0.57 | 0.75 | 1.46 |
| 5.45 | 0.97 | 0.92 | 1.11 | 0.60 | 0.74 | 1.45 |
| 5.55 | 0.92 | 0.92 | 0.98 | 0.65 | 0.52 | 1.69 |
| 5.65 | 0.87 | 0.87 | 0.96 | 0.64 | 0.45 | 1.95 |
| 5.75 | 0.84 | 0.84 | 0.91 | 0.72 | 0.39 | 2.26 |
| 5.85 | 0.83 | 0.80 | 0.97 | 0.84 | 0.40 | 1.80 |
| 5.95 | 0.89 | 0.80 | 1.02 | 1.01 | 0.36 | 1.34 |

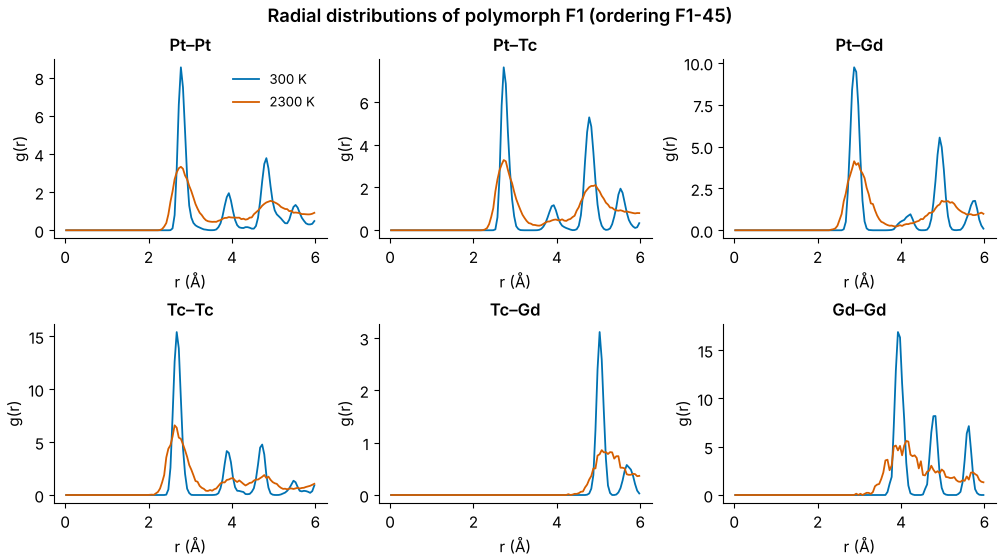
The radial distribution of each pair of elements in polymorph F1 (ordering F1-45), at 300 and 2300 K.

The number of neighbours is the integral of 4πr²ρ g(r) out to the minimum after the first peak, on the finer steps. A peak under 0.8 doesn't count, and a pair is left out unless g(r), smoothed, then falls to under 1 and under 0.6 of the peak within the range gathered.

| T (K) | Pair | Peak (Å) | Height | Minimum (Å) | Of the second round the first | Of the first round the second |
| --- | --- | --- | --- | --- | --- | --- |
| 300 | Pt–Pt | 2.78 | 8.5 | 3.50 | 8.58 | 8.58 |
| 800 | Pt–Pt | 2.78 | 5.7 | 3.45 | 8.55 | 8.55 |
| 1300 | Pt–Pt | 2.78 | 4.6 | 3.45 | 8.53 | 8.53 |
| 1800 | Pt–Pt | 2.73 | 3.8 | 3.50 | 8.55 | 8.55 |
| 2300 | Pt–Pt | 2.78 | 3.3 | 3.55 | 8.60 | 8.60 |
| 300 | Pt–Tc | 2.73 | 7.6 | 3.35 | 2.42 | 7.25 |
| 800 | Pt–Tc | 2.73 | 5.5 | 3.40 | 2.42 | 7.25 |
| 1300 | Pt–Tc | 2.73 | 4.4 | 3.45 | 2.42 | 7.26 |
| 1800 | Pt–Tc | 2.73 | 3.6 | 3.50 | 2.43 | 7.29 |
| 2300 | Pt–Tc | 2.73 | 3.3 | 3.55 | 2.45 | 7.36 |
| 300 | Pt–Gd | 2.88 | 9.7 | 3.45 | 1.00 | 12.00 |
| 800 | Pt–Gd | 2.88 | 7.0 | 3.55 | 1.00 | 12.00 |
| 1300 | Pt–Gd | 2.88 | 5.8 | 3.65 | 1.00 | 12.06 |
| 1800 | Pt–Gd | 2.93 | 4.8 | 3.75 | 1.01 | 12.17 |
| 2300 | Pt–Gd | 2.88 | 4.1 | 3.90 | 1.03 | 12.42 |
| 300 | Tc–Tc | 2.68 | 15.4 | 3.20 | 4.75 | 4.75 |
| 800 | Tc–Tc | 2.68 | 10.4 | 3.35 | 4.75 | 4.75 |
| 1300 | Tc–Tc | 2.62 | 8.8 | 3.40 | 4.75 | 4.75 |
| 1800 | Tc–Tc | 2.68 | 7.0 | 3.40 | 4.76 | 4.76 |
| 2300 | Tc–Tc | 2.62 | 6.6 | 3.45 | 4.76 | 4.76 |
| 300 | Tc–Gd | 5.03 | 3.1 | 5.40 | 0.75 | 3.00 |
| 800 | Tc–Gd | 5.03 | 1.8 | 5.50 | 0.76 | 3.03 |
| 1300 | Tc–Gd | 5.08 | 1.4 | 5.60 | 0.79 | 3.15 |
| 1800 | Tc–Gd | 5.08 | 1.1 | 5.80 | 0.86 | 3.42 |
| 300 | Gd–Gd | 3.93 | 16.9 | 4.45 | 3.00 | 3.00 |
| 800 | Gd–Gd | 3.93 | 10.5 | 4.45 | 3.00 | 3.00 |

#### Vibrational spectra

Each element's spectrum is the power of the Fourier transform of its velocities, in overlapping windows of 4 ps, with the frequencies corrected for the time step. For comparison the 816 harmonic modes of the same box were found at 0 K by finite displacements, up to 6.8 THz, and none is imaginary beyond 0.3i THz. The difference between the two is from expansion and anharmonic motion.

The spectrum of Pt in 1/THz, smoothed by a Gaussian of σ = 0.15 THz, up to 7.6 THz and without the empty rows:

| THz | Harmonic | 300 K | 800 K | 1300 K | 1800 K | 2300 K |
| --- | --- | --- | --- | --- | --- | --- |
| 0.12 | 0.008 | 0.000 | 0.000 | 0.001 | 0.001 | 0.003 |
| 0.38 | 0.001 | 0.000 | 0.001 | 0.002 | 0.004 | 0.010 |
| 0.62 | 0.000 | 0.001 | 0.002 | 0.005 | 0.013 | 0.029 |
| 0.88 | 0.000 | 0.003 | 0.010 | 0.019 | 0.038 | 0.067 |
| 1.12 | 0.008 | 0.017 | 0.042 | 0.054 | 0.079 | 0.111 |
| 1.38 | 0.048 | 0.049 | 0.092 | 0.097 | 0.119 | 0.150 |
| 1.62 | 0.094 | 0.085 | 0.119 | 0.127 | 0.151 | 0.194 |
| 1.88 | 0.111 | 0.112 | 0.131 | 0.159 | 0.190 | 0.244 |
| 2.12 | 0.127 | 0.150 | 0.169 | 0.211 | 0.251 | 0.286 |
| 2.38 | 0.190 | 0.208 | 0.237 | 0.274 | 0.309 | 0.309 |
| 2.62 | 0.267 | 0.279 | 0.301 | 0.325 | 0.331 | 0.302 |
| 2.88 | 0.339 | 0.338 | 0.341 | 0.340 | 0.322 | 0.275 |
| 3.12 | 0.372 | 0.346 | 0.346 | 0.321 | 0.293 | 0.249 |
| 3.38 | 0.346 | 0.313 | 0.312 | 0.286 | 0.259 | 0.230 |
| 3.62 | 0.300 | 0.275 | 0.273 | 0.253 | 0.234 | 0.212 |
| 3.88 | 0.248 | 0.266 | 0.255 | 0.232 | 0.213 | 0.198 |
| 4.12 | 0.252 | 0.275 | 0.243 | 0.219 | 0.195 | 0.180 |
| 4.38 | 0.247 | 0.257 | 0.223 | 0.206 | 0.179 | 0.163 |
| 4.62 | 0.232 | 0.237 | 0.201 | 0.189 | 0.164 | 0.145 |
| 4.88 | 0.209 | 0.225 | 0.180 | 0.165 | 0.140 | 0.123 |
| 5.12 | 0.204 | 0.192 | 0.149 | 0.127 | 0.110 | 0.100 |
| 5.38 | 0.168 | 0.135 | 0.103 | 0.090 | 0.083 | 0.079 |
| 5.62 | 0.082 | 0.077 | 0.068 | 0.066 | 0.065 | 0.064 |
| 5.88 | 0.045 | 0.048 | 0.051 | 0.052 | 0.053 | 0.052 |
| 6.12 | 0.035 | 0.036 | 0.042 | 0.042 | 0.042 | 0.041 |
| 6.38 | 0.031 | 0.027 | 0.031 | 0.031 | 0.031 | 0.033 |
| 6.62 | 0.022 | 0.018 | 0.019 | 0.021 | 0.023 | 0.026 |
| 6.88 | 0.006 | 0.009 | 0.012 | 0.014 | 0.018 | 0.020 |
| 7.12 | 0.000 | 0.004 | 0.008 | 0.011 | 0.014 | 0.016 |
| 7.38 | 0.000 | 0.003 | 0.006 | 0.009 | 0.011 | 0.013 |
| 7.62 | 0.000 | 0.002 | 0.005 | 0.008 | 0.009 | 0.011 |

The spectrum of Tc in 1/THz, smoothed by a Gaussian of σ = 0.15 THz, up to 7.6 THz and without the empty rows:

| THz | Harmonic | 300 K | 800 K | 1300 K | 1800 K | 2300 K |
| --- | --- | --- | --- | --- | --- | --- |
| 0.12 | 0.004 | 0.000 | 0.000 | 0.000 | 0.000 | 0.001 |
| 0.38 | 0.000 | 0.000 | 0.000 | 0.000 | 0.001 | 0.002 |
| 0.62 | 0.000 | 0.000 | 0.001 | 0.001 | 0.003 | 0.006 |
| 0.88 | 0.000 | 0.001 | 0.003 | 0.004 | 0.008 | 0.015 |
| 1.12 | 0.002 | 0.004 | 0.010 | 0.012 | 0.017 | 0.027 |
| 1.38 | 0.012 | 0.011 | 0.021 | 0.021 | 0.027 | 0.036 |
| 1.62 | 0.017 | 0.017 | 0.026 | 0.026 | 0.034 | 0.046 |
| 1.88 | 0.018 | 0.019 | 0.027 | 0.030 | 0.040 | 0.059 |
| 2.12 | 0.020 | 0.023 | 0.031 | 0.039 | 0.052 | 0.076 |
| 2.38 | 0.029 | 0.032 | 0.040 | 0.052 | 0.067 | 0.094 |
| 2.62 | 0.047 | 0.045 | 0.053 | 0.066 | 0.082 | 0.105 |
| 2.88 | 0.066 | 0.061 | 0.066 | 0.079 | 0.097 | 0.118 |
| 3.12 | 0.086 | 0.073 | 0.078 | 0.092 | 0.114 | 0.141 |
| 3.38 | 0.105 | 0.082 | 0.091 | 0.113 | 0.137 | 0.166 |
| 3.62 | 0.099 | 0.095 | 0.119 | 0.146 | 0.162 | 0.184 |
| 3.88 | 0.105 | 0.129 | 0.168 | 0.180 | 0.190 | 0.198 |
| 4.12 | 0.154 | 0.184 | 0.214 | 0.213 | 0.213 | 0.208 |
| 4.38 | 0.216 | 0.234 | 0.242 | 0.237 | 0.224 | 0.223 |
| 4.62 | 0.250 | 0.272 | 0.245 | 0.249 | 0.239 | 0.236 |
| 4.88 | 0.238 | 0.289 | 0.247 | 0.266 | 0.256 | 0.234 |
| 5.12 | 0.260 | 0.304 | 0.280 | 0.284 | 0.268 | 0.227 |
| 5.38 | 0.320 | 0.330 | 0.321 | 0.298 | 0.273 | 0.228 |
| 5.62 | 0.346 | 0.369 | 0.347 | 0.308 | 0.269 | 0.231 |
| 5.88 | 0.401 | 0.389 | 0.358 | 0.308 | 0.265 | 0.219 |
| 6.12 | 0.400 | 0.357 | 0.343 | 0.280 | 0.240 | 0.189 |
| 6.38 | 0.407 | 0.303 | 0.258 | 0.213 | 0.178 | 0.150 |
| 6.62 | 0.298 | 0.201 | 0.144 | 0.130 | 0.120 | 0.113 |
| 6.88 | 0.090 | 0.082 | 0.071 | 0.071 | 0.083 | 0.084 |
| 7.12 | 0.005 | 0.024 | 0.037 | 0.047 | 0.059 | 0.065 |
| 7.38 | 0.000 | 0.011 | 0.024 | 0.038 | 0.044 | 0.053 |
| 7.62 | 0.000 | 0.008 | 0.019 | 0.030 | 0.035 | 0.041 |

The spectrum of Gd in 1/THz, smoothed by a Gaussian of σ = 0.15 THz, up to 7.6 THz and without the empty rows:

| THz | Harmonic | 300 K | 800 K | 1300 K | 1800 K | 2300 K |
| --- | --- | --- | --- | --- | --- | --- |
| 0.12 | 0.007 | 0.000 | 0.000 | 0.000 | 0.001 | 0.003 |
| 0.38 | 0.000 | 0.000 | 0.001 | 0.002 | 0.004 | 0.012 |
| 0.62 | 0.000 | 0.001 | 0.003 | 0.006 | 0.016 | 0.035 |
| 0.88 | 0.000 | 0.004 | 0.013 | 0.021 | 0.046 | 0.073 |
| 1.12 | 0.011 | 0.023 | 0.054 | 0.059 | 0.085 | 0.103 |
| 1.38 | 0.065 | 0.066 | 0.111 | 0.097 | 0.108 | 0.114 |
| 1.62 | 0.126 | 0.104 | 0.120 | 0.110 | 0.119 | 0.127 |
| 1.88 | 0.100 | 0.103 | 0.096 | 0.117 | 0.126 | 0.140 |
| 2.12 | 0.072 | 0.099 | 0.102 | 0.131 | 0.140 | 0.153 |
| 2.38 | 0.104 | 0.122 | 0.131 | 0.141 | 0.155 | 0.166 |
| 2.62 | 0.138 | 0.149 | 0.150 | 0.149 | 0.153 | 0.160 |
| 2.88 | 0.158 | 0.155 | 0.150 | 0.147 | 0.147 | 0.156 |
| 3.12 | 0.151 | 0.137 | 0.136 | 0.135 | 0.145 | 0.173 |
| 3.38 | 0.122 | 0.111 | 0.120 | 0.133 | 0.150 | 0.205 |
| 3.62 | 0.112 | 0.105 | 0.124 | 0.152 | 0.172 | 0.252 |
| 3.88 | 0.112 | 0.122 | 0.152 | 0.190 | 0.221 | 0.314 |
| 4.12 | 0.132 | 0.141 | 0.195 | 0.247 | 0.315 | 0.378 |
| 4.38 | 0.162 | 0.188 | 0.274 | 0.364 | 0.432 | 0.394 |
| 4.62 | 0.252 | 0.317 | 0.426 | 0.512 | 0.469 | 0.327 |
| 4.88 | 0.422 | 0.544 | 0.577 | 0.523 | 0.378 | 0.227 |
| 5.12 | 0.758 | 0.704 | 0.542 | 0.357 | 0.232 | 0.146 |
| 5.38 | 0.749 | 0.531 | 0.302 | 0.170 | 0.123 | 0.089 |
| 5.62 | 0.223 | 0.198 | 0.100 | 0.070 | 0.066 | 0.058 |
| 5.88 | 0.014 | 0.037 | 0.034 | 0.038 | 0.041 | 0.041 |
| 6.12 | 0.002 | 0.009 | 0.017 | 0.026 | 0.029 | 0.030 |
| 6.38 | 0.001 | 0.005 | 0.011 | 0.018 | 0.022 | 0.024 |
| 6.62 | 0.000 | 0.003 | 0.009 | 0.014 | 0.019 | 0.019 |
| 6.88 | 0.000 | 0.003 | 0.007 | 0.012 | 0.016 | 0.015 |
| 7.12 | 0.000 | 0.002 | 0.006 | 0.010 | 0.013 | 0.012 |
| 7.38 | 0.000 | 0.002 | 0.006 | 0.009 | 0.010 | 0.009 |
| 7.62 | 0.000 | 0.002 | 0.005 | 0.007 | 0.008 | 0.007 |

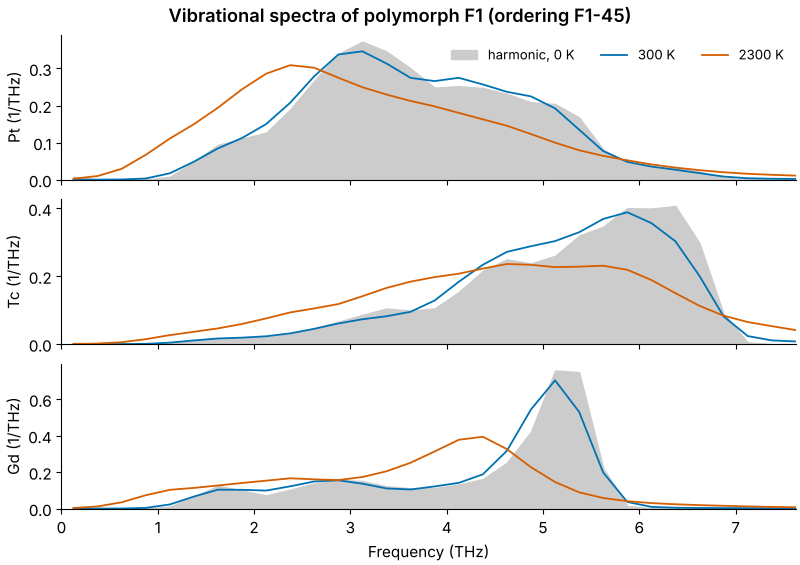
Each element's vibrational spectrum in polymorph F1 (ordering F1-45), from its velocities at 300 and 2300 K, over the harmonic spectrum of the same box at 0 K (grey). Each curve has an area of 1.

Each element's mean frequency is the first moment of its spectrum before smoothing, from 0.2 THz to a quarter above the highest harmonic mode. Broad tails count in it, so it can rise while the peaks fall. The table has it in THz, with the error from the scatter between parts of the run, and its change from the harmonic one.

| Element | Harmonic | 300 K | 800 K | 1300 K | 1800 K | 2300 K |
| --- | --- | --- | --- | --- | --- | --- |
| Pt | 3.67 | 3.68 ± 0.02 (+0.0%) | 3.54 ± 0.01 (−3.6%) | 3.47 ± 0.02 (−5.7%) | 3.35 ± 0.01 (−8.7%) | 3.23 ± 0.02 (−12.0%) |
| Tc | 5.20 | 5.16 ± 0.02 (−0.9%) | 5.06 ± 0.01 (−2.7%) | 4.98 ± 0.02 (−4.4%) | 4.87 ± 0.02 (−6.5%) | 4.69 ± 0.03 (−9.9%) |
| Gd | 4.30 | 4.26 ± 0.05 (−0.8%) | 4.08 ± 0.03 (−4.9%) | 3.98 ± 0.04 (−7.3%) | 3.83 ± 0.04 (−10.8%) | 3.62 ± 0.01 (−15.8%) |

### Over the orderings

Averaged over these orderings, with their spread and their mean error in quadrature, the volume at 300 K is 15.494 ± 0.003 Å³ per atom, the volume's expansion is 34 ± 2 × 10⁻⁶/K and the heat capacity is 3.40 ± 0.08 k per atom.

## Field gradients and hyperfine fields at the nuclei of GdTc4Pt12, polymorph F1

A nucleus with a spin above 1/2 isn't spherical, so its energy depends on its direction in the gradient of the electric field at its site. That gradient is a traceless tensor, zero at a cubic site, and comes mostly from the atom's own p and d electrons close to the nucleus. It is therefore a sensitive mark of how a site is bonded. Its principal values are ordered so that |Vxx| ≤ |Vyy| ≤ |Vzz|, and it is described by Vzz and the asymmetry η = |Vxx − Vyy|/|Vzz|. The sign of Vzz means little where η is near 1.

VASP finds the tensor from the all-electron density that the PAW method rebuilds inside each atom. The structures are held as they were relaxed in r²SCAN+rVV10, and the dispersion term, which hardly touches the density, is left out here. Each run is made in r²SCAN and again in LAK, a meta-GGA of another design, and the difference is the error bar. Each functional has its own zero of total energy, so the two energies can't be compared. The bar shows how far a value hangs on the functional, and leaves out the error of the structure, vibrations and spin–orbit coupling. Like atoms' values are averaged. A gradient under 0.005×10²¹ V/m² is within the numerical noise, and gets no η or coupling.

The coupling C_Q = eQVzz/h sets the levels of H = h C_Q [3Iz² − I(I + 1) + η(Ix² − Iy²)]/(4I(2I − 1)), whose transitions in no magnetic field are the lines of quadrupole resonance. Nuclear constants, which are inputs: ⁹⁹Tc, spin 9/2, Q = -129 mb.

In a magnet, the spin density at and around a nucleus gives it a field. The contact part has a share from the valence electrons and one from the core, which their exchange polarises. VASP estimates the core's share afterwards, and in PBE whatever the valence's functional. The field at an ion with a large moment also hangs strongly on how exchange is treated, so it is far less sure than the change between two meta-GGAs says. The core here is only what the PAW file freezes, so a semicore s shell that the file treats as valence counts in the valence share. The two shares have opposite signs at an ion with a large moment. The dipolar part, from the spin density round the nucleus, is a traceless tensor, of which the principal value of largest size is given. The orbital part is left out.

Orderings of polymorph F1: F1-1, Cm, 34 atoms, standing for orderings with 67% of the polymorph's weight at 300 K; F1-45, Cm, 34 atoms, standing for orderings with 30% of the polymorph's weight at 300 K. Taken as metals: GdTc4Pt12, TcPt2, GdPt5, GdPt3.

Spins in F1-1 are parallel (ferromagnetic), the lowest order found in this cell; in F1-45 are parallel (ferromagnetic), as relaxed, which need not be the lowest order, though one or more runs here ended with 12.7 μB in the cell, where the relaxation had 14.0; in GdPt5 are parallel (ferromagnetic), as relaxed, which need not be the lowest order; in GdPt3 are parallel (ferromagnetic), as relaxed, which need not be the lowest order. The atoms of F1-1 stay where they were relaxed with parallel spins, and ± leaves out relaxing them again. No phase here has a Hubbard U.

For reference, TcPt2, GdPt5 and GdPt3 are relaxed in the same way and put through the same calculation. They made up the lowest mixture of competing phases at 0 K in the learned potential of the structure search. DFT may favour another mixture, so a sample that split could hold other phases, with other spectra.

Values at Gd, Pt are in VASP's tables but aren't used, since they hang on shells that this calculation treats poorly.

### GdTc4Pt12, polymorph F1, ordering F1-1

Within 0.02 Å its space group is Cm, and its cell of 34 atoms has these vectors in Å, which fix x, y and z: a₁ = (0.0000, -3.8958, 0.0000); a₂ = (-8.1426, 1.9479, 0.0005); a₃ = (0.0291, 0.0000, -16.5244). Each atom's number in VASP's tables for this cell (a supercell has its own), its site and its fractional coordinates are:

```
  1 Tc1   0.93681 0.87362 0.58877
  2 Tc2   0.41754 0.83508 0.68878
  3 Tc3   0.56650 0.13299 0.61559
  4 Tc4   0.13970 0.27941 0.27222
  5 Tc5   0.17121 0.34241 0.63972
  6 Tc6   0.00765 0.01530 0.35041
  7 Tc7   0.33175 0.66351 0.56210
  8 Tc8   0.53565 0.07131 0.25233
  9 Gd1   0.59273 0.18546 0.00194
 10 Gd2   0.35370 0.70739 0.94163
 11 Pt1   0.23990 0.47981 0.41364
 12 Pt2   0.67544 0.35088 0.16033
 13 Pt3   0.50252 0.00504 0.84317
 14 Pt4   0.29071 0.58142 0.18916
 15 Pt5   0.39104 0.78208 0.32933
 16 Pt6   0.21241 0.42482 0.03952
 17 Pt7   0.05822 0.11644 0.13251
 18 Pt8   0.76654 0.53308 0.30165
 19 Pt9   0.08467 0.16934 0.50432
 20 Pt10  0.11785 0.23571 0.87493
 21 Pt11  0.03069 0.06138 0.72510
 22 Pt12  0.82951 0.65902 0.07210
 23 Pt13  0.44466 0.88932 0.10089
 24 Pt14  0.73451 0.46902 0.89900
 25 Pt15  0.85839 0.71679 0.44657
 26 Pt16  0.88719 0.77439 0.81207
 27 Pt17  0.70839 0.41679 0.53115
 28 Pt18  0.47248 0.94495 0.47502
 29 Pt19  0.26761 0.53522 0.78406
 30 Pt20  0.62117 0.24234 0.38514
 31 Pt21  0.91501 0.83002 0.21640
 32 Pt22  0.79820 0.59641 0.67076
 33 Pt23  0.65152 0.30305 0.75272
 34 Pt24  0.97325 0.94649 0.97103
```

| Site | Atoms in the cell | Neighbours (within 1.2 times either atom's nearest, as they are or scaled by covalent radii, with no atom but hydrogen between; a cation among anions lists only those) |
| --- | --- | --- |
| Tc1 | 1 | 6 Tc at 2.57–2.91 Å; 6 Pt at 2.63–2.79 Å |
| Tc2 | 1 | 4 Tc at 2.51–2.71 Å; 8 Pt at 2.75–2.91 Å |
| Tc3 | 1 | 5 Tc at 2.62–2.91 Å; 7 Pt at 2.65–2.78 Å |
| Tc4 | 1 | 3 Tc at 2.51–2.60 Å; 9 Pt at 2.66–2.88 Å |
| Tc5 | 1 | 3 Tc at 2.62–2.91 Å; 9 Pt at 2.64–2.89 Å |
| Tc6 | 1 | 3 Tc at 2.51–2.58 Å; 9 Pt at 2.68–2.91 Å |
| Tc7 | 1 | 4 Tc at 2.51–2.91 Å; 8 Pt at 2.71–2.87 Å |
| Tc8 | 1 | 4 Tc at 2.58–2.60 Å; 8 Pt at 2.60–2.91 Å |
| Gd1 | 1 | 12 Pt at 2.80–3.00 Å; 2 Gd at 3.90 Å |
| Gd2 | 1 | 12 Pt at 2.80–3.02 Å; 2 Gd at 3.90 Å |
| Pt1 | 1 | 10 Pt at 2.72–2.94 Å; 2 Tc at 2.85–2.87 Å |
| Pt2 | 1 | 3 Tc at 2.74–2.75 Å; 8 Pt at 2.75–2.90 Å; 1 Gd at 2.94 Å |
| Pt3 | 1 | 9 Pt at 2.75–2.91 Å; 1 Tc at 2.90 Å; 2 Gd at 2.92–3.00 Å |
| Pt4 | 1 | 11 Pt at 2.72–2.90 Å; 1 Tc at 2.82 Å |
| Pt5 | 1 | 3 Tc at 2.68–2.74 Å; 9 Pt at 2.73–2.85 Å |
| Pt6 | 1 | 9 Pt at 2.78–3.12 Å; 3 Gd at 2.82–2.82 Å |
| Pt7 | 1 | 3 Tc at 2.66–2.80 Å; 7 Pt at 2.72–3.00 Å; 2 Gd at 2.96 Å |
| Pt8 | 1 | 10 Pt at 2.72–2.85 Å; 2 Tc at 2.88 Å |
| Pt9 | 1 | 5 Tc at 2.64–2.83 Å; 7 Pt at 2.71–2.94 Å |
| Pt10 | 1 | 10 Pt at 2.75–3.12 Å; 2 Gd at 2.89 Å |
| Pt11 | 1 | 6 Tc at 2.69–2.75 Å; 6 Pt at 2.75–2.85 Å |
| Pt12 | 1 | 10 Pt at 2.74–3.25 Å; 2 Gd at 2.93 Å |
| Pt13 | 1 | 9 Pt at 2.74–2.94 Å; 1 Tc at 2.91 Å; 2 Gd at 2.92–3.02 Å |
| Pt14 | 1 | 9 Pt at 2.75–3.25 Å; 3 Gd at 2.84–2.87 Å |
| Pt15 | 1 | 4 Tc at 2.67–2.91 Å; 8 Pt at 2.73–2.82 Å |
| Pt16 | 1 | 8 Pt at 2.75–2.97 Å; 2 Tc at 2.86 Å; 2 Gd at 2.95 Å |
| Pt17 | 1 | 5 Tc at 2.70–2.84 Å; 7 Pt at 2.73–2.84 Å |
| Pt18 | 1 | 6 Tc at 2.71–2.89 Å; 6 Pt at 2.71–2.84 Å |
| Pt19 | 1 | 9 Pt at 2.75–2.87 Å; 2 Tc at 2.85–2.91 Å; 1 Gd at 2.95 Å |
| Pt20 | 1 | 5 Tc at 2.60–2.75 Å; 7 Pt at 2.74–2.84 Å |
| Pt21 | 1 | 3 Tc at 2.68–2.83 Å; 9 Pt at 2.72–2.84 Å |
| Pt22 | 1 | 7 Tc at 2.63–2.89 Å; 5 Pt at 2.73–2.75 Å |
| Pt23 | 1 | 3 Tc at 2.65–2.72 Å; 9 Pt at 2.75–2.86 Å |
| Pt24 | 1 | 4 Gd at 2.80 Å; 8 Pt at 2.84–3.00 Å |

The main run is in r²SCAN, on a 6×3×2 mesh of k-points. Its settings, its last cycles and its gradients are:

```
ENCUT = 600
LASPH = True
EDIFF = 1.0199999999999999e-05
ISMEAR = 0
SIGMA = 0.1
ISPIN = 2
METAGGA = R2SCAN
LEFG = True
LHYPERFINE = True
NGYROMAG = 1 1 1

       N       E                     dE             d eps       ncg     rms          rms(c)
DAV:  32    -0.153687372908E+04    0.20760E-04   -0.76829E-05 26840   0.285E-02    0.195E-01
DAV:  33    -0.153687371848E+04    0.10600E-04   -0.67021E-05 24752   0.370E-02    0.151E-01
DAV:  34    -0.153687371530E+04    0.31767E-05   -0.60346E-05 22664   0.374E-02
   1 F= -.15368737E+04 E0= -.15368101E+04  d E =-.127162E+00  mag=    14.1094

Electric field gradients (V/A^2)
---------------------------------------------------------------------
 ion       V_xx      V_yy      V_zz      V_xy      V_xz      V_yz
---------------------------------------------------------------------
   1       2.140    18.371   -20.510     0.000    -9.211    -0.000
   2      -8.727   -25.303    34.030     0.000     1.270    -0.000
   3     -11.857    15.941    -4.085     0.000    12.847    -0.000
   4      13.313   -29.231    15.918     0.001    22.462    -0.000
   5      -3.037   -10.771    13.808     0.000    14.523    -0.000
   6      -3.156   -25.612    28.768    -0.000     2.615    -0.000
   7      14.508   -24.342     9.834    -0.000     4.862    -0.000
   8     -15.977     6.198     9.779     0.000    20.602    -0.000
   9       1.640    12.508   -14.148     0.001    25.120     0.000
  10      -6.252    13.269    -7.017     0.001    21.048     0.000
  11      38.977   -55.370    16.393     0.002     9.344    -0.000
  12     -28.289    -6.951    35.240     0.001    13.937    -0.000
  13     -11.372   -92.377   103.748     0.002     4.788    -0.000
  14      42.275   -16.690   -25.585     0.002    -8.262    -0.000
  15      22.952     0.707   -23.660     0.002    -8.280    -0.000
  16      74.790   -21.732   -53.057     0.002   -13.252    -0.000
  17     -87.700   -12.344   100.044     0.001   -22.064    -0.000
  18      49.300    10.074   -59.375     0.002    30.138    -0.000
  19      25.711    14.906   -40.617     0.001   -45.231    -0.000
  20     -91.885     1.749    90.136     0.002   -23.310    -0.000
  21      -9.897    28.634   -18.737     0.003    17.223    -0.000
  22     -70.192    -8.635    78.827     0.002    -1.480    -0.000
  23      18.023   -83.370    65.346     0.001   -17.510    -0.000
  24      48.305   -46.784    -1.521     0.002    31.434    -0.000
  25       1.791   -18.073    16.282     0.002   -16.168    -0.000
  26    -107.779    18.862    88.917     0.002   -58.248    -0.000
  27      12.240    36.289   -48.530     0.002    19.648    -0.000
  28     -46.100    -6.876    52.976     0.002   -45.732    -0.000
  29       9.717   -66.058    56.341     0.002    45.318    -0.000
  30     -22.841    24.448    -1.606     0.002    -0.078    -0.000
  31       7.854    25.652   -33.506     0.002    22.451    -0.000
  32      26.168    19.605   -45.773     0.002    25.085    -0.000
  33      -7.678    40.009   -32.331     0.003   -20.057    -0.000
  34      98.781   119.112  -217.894     0.001   139.220    -0.000
```

For an error bar it is repeated in LAK, on a 6×3×2 mesh of k-points. Its settings, its last cycles and its gradients are:

```
ENCUT = 600
LASPH = True
EDIFF = 6.799999999999999e-06
ISMEAR = 0
SIGMA = 0.1
ISPIN = 2
METAGGA = LAK
LEFG = True
LHYPERFINE = True
NGYROMAG = 1 1 1

       N       E                     dE             d eps       ncg     rms          rms(c)
DAV:  39     0.149050799908E+04   -0.76821E-05   -0.82304E-06 13656   0.102E-02    0.132E-01
DAV:  40     0.149050792345E+04   -0.75630E-04   -0.22733E-05 19096   0.128E-02    0.146E-01
DAV:  41     0.149050791880E+04   -0.46504E-05   -0.78749E-06 15368   0.856E-03
   1 F= 0.14905079E+04 E0= 0.14905696E+04  d E =-.123360E+00  mag=    13.9832

Electric field gradients (V/A^2)
---------------------------------------------------------------------
 ion       V_xx      V_yy      V_zz      V_xy      V_xz      V_yz
---------------------------------------------------------------------
   1      -0.382    25.315   -24.933     0.001    -7.368    -0.000
   2     -11.373   -23.478    34.852    -0.001     4.257    -0.000
   3      -8.425    16.657    -8.232     0.001    13.010    -0.000
   4      14.802   -27.149    12.346    -0.002    19.143    -0.000
   5      -2.376    -8.934    11.310     0.000    16.004    -0.000
   6      -2.462   -25.079    27.542     0.000    -1.561    -0.000
   7      12.557   -24.155    11.599     0.001    10.085    -0.000
   8     -18.290    11.137     7.153     0.001    18.532    -0.000
   9      -0.974    11.974   -11.000    -0.003    27.876     0.000
  10     -11.440    14.388    -2.947    -0.003    23.896     0.000
  11      42.022   -52.771    10.749     0.003     5.204    -0.000
  12     -32.099    -6.487    38.586     0.001    17.956    -0.000
  13     -13.816   -89.852   103.668     0.002     4.760    -0.000
  14      42.214   -14.205   -28.009     0.003   -11.730    -0.000
  15      18.900     0.989   -19.890     0.003    -9.919    -0.000
  16      71.590   -17.827   -53.762     0.002   -12.235    -0.000
  17     -85.906   -14.367   100.273     0.003   -23.359    -0.000
  18      48.608     8.073   -56.681     0.002    33.672    -0.000
  19      28.285    22.845   -51.129     0.001   -50.638    -0.000
  20     -89.524     2.064    87.460     0.003   -21.383    -0.000
  21      -8.428    31.196   -22.768     0.004    16.322    -0.000
  22     -68.672    -7.340    76.012     0.003     3.684    -0.000
  23      19.067   -80.856    61.790     0.001   -20.440    -0.000
  24      44.462   -47.443     2.981     0.002    36.733    -0.000
  25       2.376   -16.218    13.842     0.003   -17.970    -0.000
  26    -104.781    16.372    88.409     0.002   -59.449    -0.000
  27      16.060    33.557   -49.617     0.003    19.965    -0.000
  28     -45.368    -5.820    51.187     0.002   -48.675    -0.000
  29       9.168   -61.565    52.397     0.003    41.411    -0.000
  30     -21.892    23.372    -1.481     0.004    -9.145    -0.000
  31       5.774    28.281   -34.055     0.002    21.916    -0.000
  32      25.456    15.987   -41.444     0.003    29.440    -0.000
  33      -3.107    41.445   -38.338     0.003   -24.140    -0.000
  34      94.786   119.071  -213.857     0.002   139.013    -0.000
```

VASP's hyperfine couplings need a net moment, so for those the cell is run in r²SCAN with its spins parallel, as a strong field would leave them.

```
       N       E                     dE             d eps       ncg     rms          rms(c)
DAV:  32    -0.153687372908E+04    0.20760E-04   -0.76829E-05 26840   0.285E-02    0.195E-01
DAV:  33    -0.153687371848E+04    0.10600E-04   -0.67021E-05 24752   0.370E-02    0.151E-01
DAV:  34    -0.153687371530E+04    0.31767E-05   -0.60346E-05 22664   0.374E-02
   1 F= -.15368737E+04 E0= -.15368101E+04  d E =-.127162E+00  mag=    14.1094
```

In r²SCAN, every nucleus was given a gyromagnetic ratio of 1 MHz/T, so a coupling in MHz, times half of the cell's moment of 14.109 μB, is a field in tesla.

```
Fermi contact (isotropic) hyperfine coupling parameter (MHz)
 -------------------------------------------------------------
  ion      A_pw      A_1PS     A_1AE     A_1c      A_tot
 -------------------------------------------------------------
   1      -0.001    -0.001    -0.008     0.001    -0.008
   2       0.000     0.000     0.030     0.000     0.030
   3       0.005     0.005    -0.014    -0.007    -0.013
   4       0.002     0.002     0.008    -0.003     0.008
   5      -0.004    -0.004     0.025     0.005     0.025
   6      -0.001    -0.001     0.003     0.002     0.003
   7       0.003     0.003     0.001    -0.003     0.001
   8       0.004     0.004     0.027    -0.005     0.027
   9      17.369    17.374    87.169   -51.270    87.164
  10      17.369    17.374    87.132   -51.272    87.127
  11       0.001     0.001    -0.004     0.000    -0.004
  12      -0.010    -0.010    -0.289    -0.004    -0.289
  13      -0.011    -0.011    -0.738    -0.006    -0.737
  14      -0.003    -0.003     0.383     0.000     0.384
  15      -0.002    -0.002     0.051    -0.001     0.051
  16      -0.007    -0.007     0.414    -0.001     0.414
  17      -0.008    -0.008    -0.543    -0.004    -0.543
  18      -0.001    -0.001     0.188     0.000     0.188
  19      -0.000     0.000     0.009     0.000     0.009
  20      -0.009    -0.009    -0.357    -0.004    -0.357
  21      -0.004    -0.004     0.158    -0.001     0.158
  22      -0.007    -0.008    -0.014    -0.003    -0.013
  23      -0.010    -0.011    -0.729    -0.006    -0.729
  24      -0.011    -0.011     0.105    -0.003     0.105
  25       0.000     0.000     0.013     0.000     0.013
  26      -0.009    -0.009    -0.545     0.056    -0.545
  27      -0.001    -0.001     0.026    -0.000     0.026
  28      -0.001    -0.001     0.074    -0.000     0.074
  29      -0.012    -0.013    -0.176    -0.004    -0.176
  30      -0.000    -0.000     0.024    -0.000     0.024
  31      -0.007    -0.008     0.355    -0.001     0.355
  32      -0.003    -0.003     0.181    -0.000     0.181
  33      -0.004    -0.004     0.218    -0.000     0.218
  34      -0.010    -0.010    -1.812    -0.009    -1.812

Dipolar hyperfine coupling parameters (MHz)
 ---------------------------------------------------------------------
  ion      A_xx      A_yy      A_zz      A_xy      A_xz      A_yz
 ---------------------------------------------------------------------
   1      -0.018    -0.015     0.033     0.000     0.000     0.000
   2      -0.021    -0.014     0.035    -0.000    -0.003    -0.000
   3      -0.019    -0.014     0.033    -0.000    -0.002    -0.000
   4      -0.016    -0.009     0.025    -0.000     0.003    -0.000
   5      -0.012    -0.018     0.030     0.000     0.004     0.000
   6      -0.010    -0.016     0.027     0.000    -0.003     0.000
   7      -0.016    -0.014     0.030    -0.000     0.000     0.000
   8      -0.019    -0.020     0.039    -0.000    -0.001    -0.000
   9       0.050     0.082    -0.132    -0.000    -0.007     0.000
  10       0.057     0.075    -0.132    -0.000    -0.025     0.000
  11      -0.005    -0.017     0.022    -0.000     0.006     0.000
  12      -0.043    -0.056     0.099    -0.000     0.078     0.000
  13       0.066    -0.136     0.070    -0.000    -0.027     0.000
  14       0.004    -0.018     0.014    -0.000    -0.018    -0.000
  15      -0.011    -0.019     0.030    -0.000    -0.006     0.000
  16       0.239     0.011    -0.250     0.000    -0.051     0.000
  17      -0.126     0.033     0.093    -0.000    -0.082     0.000
  18      -0.017    -0.014     0.031    -0.000     0.003     0.000
  19      -0.020    -0.011     0.031    -0.000    -0.005    -0.000
  20      -0.125     0.062     0.064     0.000    -0.039     0.000
  21      -0.003     0.002     0.001    -0.000     0.001     0.000
  22      -0.118     0.053     0.064     0.000    -0.033     0.000
  23       0.062    -0.142     0.080    -0.000    -0.044     0.000
  24       0.220    -0.026    -0.195     0.000    -0.010     0.000
  25      -0.018    -0.009     0.028    -0.000    -0.003    -0.000
  26      -0.128     0.044     0.083    -0.000    -0.082     0.000
  27      -0.010    -0.014     0.024    -0.000     0.005    -0.000
  28      -0.009    -0.018     0.027    -0.000    -0.000     0.000
  29      -0.009    -0.077     0.087    -0.000     0.086     0.000
  30      -0.014    -0.016     0.030    -0.000    -0.004     0.000
  31       0.000     0.003    -0.003    -0.000    -0.002     0.000
  32      -0.012    -0.008     0.020    -0.000    -0.000     0.000
  33      -0.009    -0.004     0.013    -0.000    -0.019     0.000
  34       0.226     0.233    -0.460    -0.000     0.170     0.000
```

VASP's hyperfine couplings need a net moment, so for those the cell is run in LAK with its spins parallel, as a strong field would leave them.

```
       N       E                     dE             d eps       ncg     rms          rms(c)
DAV:  39     0.149050799908E+04   -0.76821E-05   -0.82304E-06 13656   0.102E-02    0.132E-01
DAV:  40     0.149050792345E+04   -0.75630E-04   -0.22733E-05 19096   0.128E-02    0.146E-01
DAV:  41     0.149050791880E+04   -0.46504E-05   -0.78749E-06 15368   0.856E-03
   1 F= 0.14905079E+04 E0= 0.14905696E+04  d E =-.123360E+00  mag=    13.9832
```

In LAK, every nucleus was given a gyromagnetic ratio of 1 MHz/T, so a coupling in MHz, times half of the cell's moment of 13.983 μB, is a field in tesla.

```
Fermi contact (isotropic) hyperfine coupling parameter (MHz)
 -------------------------------------------------------------
  ion      A_pw      A_1PS     A_1AE     A_1c      A_tot
 -------------------------------------------------------------
   1      -0.004    -0.004    -0.000     0.005    -0.001
   2      -0.008    -0.008     0.057     0.009     0.057
   3       0.047     0.046    -0.093    -0.057    -0.092
   4       0.008     0.008     0.045    -0.009     0.045
   5      -0.065    -0.064     0.267     0.080     0.266
   6      -0.001    -0.001    -0.001     0.001    -0.001
   7       0.009     0.009    -0.001    -0.011    -0.000
   8       0.001     0.001    -0.002    -0.002    -0.002
   9      17.458    17.474   132.963   -45.075   132.947
  10      17.459    17.475   132.958   -45.074   132.943
  11       0.002     0.002    -0.290    -0.000    -0.290
  12      -0.017    -0.017    -0.307    -0.008    -0.307
  13      -0.021    -0.021    -0.316    -0.010    -0.316
  14      -0.009    -0.010     0.752    -0.002     0.752
  15      -0.005    -0.005     0.131    -0.002     0.131
  16      -0.015    -0.015     0.963    -0.003     0.964
  17      -0.015    -0.015    -0.469    -0.008    -0.469
  18      -0.004    -0.004     0.364    -0.001     0.365
  19       0.000     0.000     0.030     0.000     0.030
  20      -0.017    -0.017     0.066    -0.007     0.066
  21      -0.008    -0.008     0.306    -0.003     0.307
  22      -0.014    -0.014     0.349    -0.004     0.350
  23      -0.019    -0.020    -0.552    -0.010    -0.551
  24      -0.022    -0.022     0.633    -0.008     0.633
  25       0.001     0.001    -0.025     0.000    -0.025
  26      -0.019    -0.019    -0.165    -0.009    -0.164
  27      -0.002    -0.002     0.131    -0.000     0.131
  28      -0.002    -0.002     0.123    -0.000     0.123
  29      -0.026    -0.027     0.551    -0.010     0.552
  30      -0.002    -0.002     0.127    -0.000     0.127
  31      -0.015    -0.015     0.747    -0.005     0.748
  32      -0.010    -0.010     0.842    -0.002     0.842
  33      -0.012    -0.012     0.715    -0.003     0.715
  34      -0.019    -0.019    -1.680    -0.013    -1.680

Dipolar hyperfine coupling parameters (MHz)
 ---------------------------------------------------------------------
  ion      A_xx      A_yy      A_zz      A_xy      A_xz      A_yz
 ---------------------------------------------------------------------
   1      -0.022    -0.010     0.032    -0.000     0.004    -0.000
   2      -0.027    -0.009     0.035    -0.000     0.002     0.000
   3      -0.037    -0.039     0.076     0.000    -0.012     0.000
   4      -0.016    -0.007     0.023    -0.000     0.003    -0.000
   5       0.002     0.020    -0.023    -0.000     0.007    -0.000
   6      -0.006    -0.014     0.020    -0.000    -0.003    -0.000
   7      -0.019    -0.017     0.036     0.000    -0.001     0.000
   8      -0.017    -0.019     0.035    -0.000    -0.001     0.000
   9       0.046     0.091    -0.137    -0.000    -0.006    -0.000
  10       0.043     0.091    -0.134    -0.000    -0.027    -0.000
  11      -0.000    -0.011     0.011    -0.000     0.002    -0.000
  12      -0.064    -0.069     0.133    -0.000     0.097    -0.000
  13       0.081    -0.183     0.102     0.000    -0.028     0.000
  14       0.006    -0.017     0.011    -0.000    -0.017    -0.000
  15      -0.006    -0.022     0.028    -0.000    -0.005    -0.000
  16       0.285     0.022    -0.307     0.000    -0.066     0.000
  17      -0.151     0.027     0.124    -0.000    -0.103    -0.000
  18      -0.013    -0.015     0.028    -0.000     0.007    -0.000
  19      -0.027     0.010     0.016     0.000    -0.032     0.000
  20      -0.173     0.076     0.098     0.000    -0.043     0.000
  21      -0.020     0.028    -0.009     0.000    -0.000     0.000
  22      -0.160     0.056     0.104     0.000    -0.037     0.000
  23       0.074    -0.185     0.112    -0.000    -0.050     0.000
  24       0.264    -0.040    -0.224     0.000    -0.002    -0.000
  25      -0.015    -0.015     0.030    -0.000     0.005     0.000
  26      -0.171     0.065     0.106    -0.000    -0.110     0.000
  27       0.003    -0.023     0.020    -0.000     0.016     0.000
  28      -0.012    -0.022     0.034    -0.000    -0.001    -0.000
  29      -0.018    -0.102     0.120     0.000     0.104     0.000
  30      -0.016    -0.018     0.034    -0.000    -0.009    -0.000
  31       0.009     0.001    -0.010    -0.000     0.009     0.000
  32      -0.014     0.006     0.008    -0.000    -0.004     0.000
  33       0.002    -0.025     0.023     0.000    -0.001    -0.000
  34       0.251     0.262    -0.514    -0.000     0.201     0.000
```

At Tc4, atom 4 of the table, the tensor's principal values are -7.88, -29.23 and 37.12 V/Å². As 1 V/Å² is 10²⁰ V/m², Vzz = 3.712×10²¹ V/m², and η = |-0.788 − (-2.923)|/3.712 = 0.58. Its coupling is C_Q = eQVzz/h = 0.02418 × (-129) × (3.712) = -11.577 MHz.

| Site | Atoms | Vzz (10²¹ V/m²) | η |
| --- | --- | --- | --- |
| Tc1 | 1 | -2.378 ± 0.319 | 0.54 ± 0.33 |
| Tc2 | 1 | +3.407 ± 0.117 | 0.49 ± 0.15 |
| Tc3 | 1 | -2.139 ± 0.005 | 0.49 ± 0.07 |
| Tc4 | 1 | +3.712 ± 0.436 | 0.58 ± 0.08 |
| Tc5 | 1 | +2.217 ± 0.030 | 0.03 ± 0.15 |
| Tc6 | 1 | +2.898 ± 0.136 | 0.77 ± 0.05 |
| Tc7 | 1 | -2.434 ± 0.019 | 0.44 ± 0.39 |
| Tc8 | 1 | -2.739 ± 0.065 | 0.55 ± 0.34 |

| Site | Nucleus | C_Q (MHz) | Lines with no applied or hyperfine field (MHz) |
| --- | --- | --- | --- |
| Tc1 | ⁹⁹Tc | +7.42 ± 1.00 | 0.73, 0.58, 0.87, 1.21 |
| Tc2 | ⁹⁹Tc | -10.63 ± 0.37 | 0.97, 0.82, 1.27, 1.74 |
| Tc3 | ⁹⁹Tc | +6.67 ± 0.02 | 0.61, 0.52, 0.79, 1.09 |
| Tc4 | ⁹⁹Tc | -11.58 ± 1.36 | 1.19, 0.92, 1.35, 1.88 |
| Tc5 | ⁹⁹Tc | -6.92 ± 0.09 | 0.29, 0.58, 0.86, 1.15 |
| Tc6 | ⁹⁹Tc | -9.04 ± 0.42 | 1.14, 0.79, 1.00, 1.43 |
| Tc7 | ⁹⁹Tc | +7.59 ± 0.06 | 0.65, 0.59, 0.91, 1.25 |
| Tc8 | ⁹⁹Tc | +8.54 ± 0.20 | 0.85, 0.67, 1.00, 1.39 |

A contact field is the valence coupling A_tot and the core's A_1c together. The table's values are r²SCAN's, but for its last column. At Tc3 the field is (-0.013 + (-0.007)) × 7.055 = -0.14 T. A negative field opposes the cell's net magnetic moment. Moments are those inside a sphere round each atom.

| Site | Moment (μB) | Valence part (T) | Core part (T) | Contact field (T) | Largest dipolar part (T) | Contact field in LAK (T) |
| --- | --- | --- | --- | --- | --- | --- |
| Tc1 | -0.001 | -0.06 | +0.01 | -0.05 ± 0.08 | +0.23 | +0.03 |
| Tc2 | +0.000 | +0.21 | +0.00 | +0.21 ± 0.25 | +0.25 | +0.46 |
| Tc3 | +0.009 | -0.09 | -0.05 | -0.14 ± 0.90 | +0.23 | -1.04 |
| Tc4 | +0.004 | +0.06 | -0.02 | +0.04 ± 0.22 | +0.18 | +0.25 |
| Tc5 | -0.007 | +0.18 | +0.04 | +0.21 ± 2.21 | +0.21 | +2.42 |
| Tc6 | -0.002 | +0.02 | +0.01 | +0.04 ± 0.04 | +0.19 | +0.00 |
| Tc7 | +0.005 | +0.01 | -0.02 | -0.01 ± 0.06 | +0.21 | -0.08 |
| Tc8 | +0.007 | +0.19 | -0.04 | +0.16 ± 0.18 | +0.28 | -0.03 |

### GdTc4Pt12, polymorph F1, ordering F1-45

Within 0.02 Å its space group is Cm, and its cell of 34 atoms has these vectors in Å, which fix x, y and z: a₁ = (0.0000, -3.9036, 0.0000); a₂ = (-8.1244, 1.9518, 0.0053); a₃ = (0.0149, 0.0000, -16.5192). Each atom's number in VASP's tables for this cell (a supercell has its own), its site and its fractional coordinates are:

```
  1 Tc1   0.75810 0.51620 0.30281
  2 Tc2   0.09242 0.18484 0.50140
  3 Tc3   0.56418 0.12836 0.61523
  4 Tc4   0.03789 0.07579 0.72466
  5 Tc5   0.15355 0.30710 0.27648
  6 Tc6   0.16885 0.33769 0.63990
  7 Tc7   0.01552 0.03105 0.36027
  8 Tc8   0.61902 0.23803 0.38686
  9 Gd1   0.59398 0.18796 0.00160
 10 Gd2   0.35425 0.70850 0.94118
 11 Pt1   0.94940 0.89879 0.58605
 12 Pt2   0.23735 0.47470 0.41329
 13 Pt3   0.68093 0.36185 0.16111
 14 Pt4   0.50457 0.00914 0.84186
 15 Pt5   0.29575 0.59151 0.19362
 16 Pt6   0.38762 0.77525 0.33099
 17 Pt7   0.21431 0.42861 0.04464
 18 Pt8   0.06129 0.12258 0.13022
 19 Pt9   0.42093 0.84187 0.69666
 20 Pt10  0.11827 0.23653 0.87125
 21 Pt11  0.83001 0.66002 0.06901
 22 Pt12  0.44475 0.88950 0.10112
 23 Pt13  0.73410 0.46819 0.89977
 24 Pt14  0.85597 0.71193 0.44065
 25 Pt15  0.88987 0.77974 0.81255
 26 Pt16  0.70492 0.40984 0.53199
 27 Pt17  0.47931 0.95862 0.47120
 28 Pt18  0.32495 0.64990 0.55725
 29 Pt19  0.26848 0.53696 0.78427
 30 Pt20  0.53484 0.06967 0.24951
 31 Pt21  0.91448 0.82897 0.21836
 32 Pt22  0.79710 0.59420 0.67055
 33 Pt23  0.65117 0.30234 0.75097
 34 Pt24  0.97429 0.94858 0.97169
```

| Site | Atoms in the cell | Neighbours (within 1.2 times either atom's nearest, as they are or scaled by covalent radii, with no atom but hydrogen between; a cation among anions lists only those) |
| --- | --- | --- |
| Tc1 | 1 | 3 Tc at 2.62–2.65 Å; 9 Pt at 2.65–2.91 Å |
| Tc2 | 1 | 6 Tc at 2.60–2.75 Å; 6 Pt at 2.71–2.77 Å |
| Tc3 | 1 | 6 Tc at 2.62–2.75 Å; 6 Pt at 2.65–2.75 Å |
| Tc4 | 1 | 3 Tc at 2.55–2.69 Å; 9 Pt at 2.70–2.81 Å |
| Tc5 | 1 | 5 Tc at 2.62–2.73 Å; 7 Pt at 2.64–2.84 Å |
| Tc6 | 1 | 4 Tc at 2.55–2.62 Å; 8 Pt at 2.69–2.90 Å |
| Tc7 | 1 | 4 Tc at 2.61–2.64 Å; 8 Pt at 2.69–2.91 Å |
| Tc8 | 1 | 7 Tc at 2.61–2.75 Å; 5 Pt at 2.65–2.77 Å |
| Gd1 | 1 | 12 Pt at 2.80–3.01 Å; 2 Gd at 3.90 Å |
| Gd2 | 1 | 12 Pt at 2.80–3.02 Å; 2 Gd at 3.90 Å |
| Pt1 | 1 | 4 Tc at 2.70–2.74 Å; 8 Pt at 2.71–2.85 Å |
| Pt2 | 1 | 6 Tc at 2.64–2.77 Å; 6 Pt at 2.77–2.82 Å |
| Pt3 | 1 | 3 Tc at 2.65–2.76 Å; 8 Pt at 2.75–2.86 Å; 1 Gd at 2.99 Å |
| Pt4 | 1 | 8 Pt at 2.73–2.94 Å; 2 Tc at 2.80 Å; 2 Gd at 2.94–3.01 Å |
| Pt5 | 1 | 3 Tc at 2.69–2.73 Å; 9 Pt at 2.71–2.89 Å |
| Pt6 | 1 | 8 Pt at 2.71–2.80 Å; 4 Tc at 2.89–2.91 Å |
| Pt7 | 1 | 9 Pt at 2.74–3.26 Å; 3 Gd at 2.85–2.85 Å |
| Pt8 | 1 | 9 Pt at 2.76–2.97 Å; 1 Tc at 2.84 Å; 2 Gd at 2.93 Å |
| Pt9 | 1 | 3 Tc at 2.69–2.76 Å; 9 Pt at 2.71–2.87 Å |
| Pt10 | 1 | 8 Pt at 2.73–2.87 Å; 1 Tc at 2.75 Å; 2 Gd at 2.93 Å; 1 Pt at 3.26 Å |
| Pt11 | 1 | 10 Pt at 2.74–3.20 Å; 2 Gd at 2.90 Å |
| Pt12 | 1 | 10 Pt at 2.75–2.94 Å; 2 Gd at 2.93–3.02 Å |
| Pt13 | 1 | 9 Pt at 2.75–3.20 Å; 3 Gd at 2.83–2.84 Å |
| Pt14 | 1 | 10 Pt at 2.71–2.88 Å; 2 Tc at 2.78–2.91 Å |
| Pt15 | 1 | 9 Pt at 2.74–2.96 Å; 1 Tc at 2.81 Å; 2 Gd at 2.94 Å |
| Pt16 | 1 | 6 Tc at 2.67–2.77 Å; 6 Pt at 2.73–2.88 Å |
| Pt17 | 1 | 6 Tc at 2.67–2.75 Å; 6 Pt at 2.75–2.88 Å |
| Pt18 | 1 | 11 Pt at 2.74–2.88 Å; 1 Tc at 2.88 Å |
| Pt19 | 1 | 10 Pt at 2.75–2.87 Å; 1 Tc at 2.88 Å; 1 Gd at 2.94 Å |
| Pt20 | 1 | 5 Tc at 2.65–2.78 Å; 7 Pt at 2.75–2.85 Å |
| Pt21 | 1 | 10 Pt at 2.73–2.82 Å; 2 Tc at 2.86–2.90 Å |
| Pt22 | 1 | 10 Pt at 2.72–2.84 Å; 2 Tc at 2.90 Å |
| Pt23 | 1 | 5 Tc at 2.65–2.72 Å; 7 Pt at 2.72–2.84 Å |
| Pt24 | 1 | 4 Gd at 2.80–2.80 Å; 8 Pt at 2.84–2.97 Å |

The main run is in r²SCAN, on a 6×3×2 mesh of k-points. Its settings, its last cycles and its gradients are:

```
ENCUT = 600
LASPH = True
EDIFF = 6.799999999999999e-06
ISMEAR = 0
SIGMA = 0.1
ISPIN = 2
METAGGA = R2SCAN
LEFG = True
LHYPERFINE = True
NGYROMAG = 1 1 1

       N       E                     dE             d eps       ncg     rms          rms(c)
DAV:  86    -0.153664201734E+04   -0.25755E-03   -0.22849E-04 32104   0.174E-01    0.431E+00
DAV:  87    -0.153664190463E+04    0.11271E-03   -0.73812E-05 20592   0.840E-02    0.393E+00
DAV:  88    -0.153664190083E+04    0.38035E-05   -0.20343E-05 18680   0.131E-02
   1 F= -.15366419E+04 E0= -.15365769E+04  d E =-.129914E+00  mag=    13.7132

Electric field gradients (V/A^2)
---------------------------------------------------------------------
 ion       V_xx      V_yy      V_zz      V_xy      V_xz      V_yz
---------------------------------------------------------------------
   1      12.548   -19.933     7.384     0.000    28.433    -0.000
   2       9.907     7.685   -17.592     0.000   -26.233    -0.000
   3      -8.442     8.465    -0.023     0.001     0.754    -0.000
   4      -5.223    -5.408    10.631    -0.000    16.461    -0.000
   5      -8.939    -0.312     9.251     0.001    22.905    -0.000
   6      24.502   -34.502    10.001     0.000    19.647    -0.000
   7      33.017   -36.159     3.142     0.000     7.632    -0.000
   8      -8.629     1.758     6.871    -0.000    26.126    -0.000
   9      -1.371    10.960    -9.589     0.010    18.912    -0.001
  10       8.777    13.470   -22.247     0.002    30.166    -0.001
  11      19.692   -14.628    -5.065     0.002    15.053    -0.000
  12      -8.876    33.906   -25.030     0.001   -23.449    -0.000
  13      -9.454   -35.586    45.040     0.003    47.705    -0.000
  14     -15.565   -44.209    59.773     0.001   -54.892    -0.000
  15     -19.320    37.109   -17.789     0.001   -41.568    -0.000
  16      64.979    19.460   -84.439     0.002    17.156    -0.000
  17      39.426   -36.291    -3.136     0.001    34.312    -0.000
  18     -67.633   -14.379    82.012     0.002   -18.143    -0.000
  19      36.668    14.165   -50.833     0.002    -4.238    -0.000
  20     -88.146   -22.441   110.587     0.002     8.152    -0.000
  21    -106.195    18.532    87.663     0.002   -12.917    -0.000
  22      14.445   -79.253    64.808     0.001   -24.539    -0.000
  23      94.358   -57.214   -37.144     0.001    10.814    -0.000
  24      59.827   -43.241   -16.587     0.001     9.092    -0.000
  25     -28.442   -21.572    50.014     0.002   -50.193    -0.000
  26     -28.596    10.333    18.263     0.001   -35.432    -0.000
  27       5.868    13.233   -19.101     0.002   -18.115    -0.000
  28      50.869   -30.844   -20.026     0.000    -8.065    -0.000
  29      36.841   -77.417    40.576     0.003    60.786    -0.000
  30       2.244    26.235   -28.479     0.002    31.819    -0.000
  31      14.701   -18.140     3.439     0.002    18.411    -0.000
  32      34.201    14.328   -48.528     0.002    25.548    -0.000
  33     -23.727    39.902   -16.175     0.003   -11.127    -0.000
  34      83.127   152.069  -235.196    -0.000   137.160    -0.000
```

For an error bar it is repeated in LAK, on a 6×3×2 mesh of k-points. Its settings, its last cycles and its gradients are:

```
ENCUT = 600
LASPH = True
EDIFF = 6.799999999999999e-06
ISMEAR = 0
SIGMA = 0.1
ISPIN = 2
METAGGA = LAK
LEFG = True
LHYPERFINE = True
NGYROMAG = 1 1 1

       N       E                     dE             d eps       ncg     rms          rms(c)
DAV:  79     0.149072682455E+04    0.32682E-04   -0.19505E-06 12648   0.514E-03    0.363E-01
DAV:  80     0.149072683731E+04    0.12763E-04   -0.90488E-07 12648   0.345E-03    0.363E-01
DAV:  81     0.149072684028E+04    0.29727E-05   -0.45006E-07 12648   0.259E-03
   1 F= 0.14907268E+04 E0= 0.14907839E+04  d E =-.114087E+00  mag=   -12.7260

Electric field gradients (V/A^2)
---------------------------------------------------------------------
 ion       V_xx      V_yy      V_zz      V_xy      V_xz      V_yz
---------------------------------------------------------------------
   1      12.464   -17.690     5.226    -0.001    28.580    -0.000
   2       8.290     7.179   -15.469     0.001   -24.774     0.000
   3     -12.551    11.396     1.155     0.001    -1.298    -0.000
   4      -1.484    -5.109     6.593    -0.001    10.676    -0.000
   5     -10.466     3.064     7.402     0.001    20.814     0.000
   6      26.899   -35.099     8.200     0.000    19.537    -0.000
   7      33.504   -33.890     0.386     0.001     7.462    -0.000
   8     -11.250     4.574     6.676     0.000    24.402    -0.000
   9      -4.601    11.018    -6.416    -0.002    21.778     0.000
  10       5.959    14.605   -20.564    -0.001    34.570     0.000
  11      17.062   -11.461    -5.601     0.003    15.897    -0.000
  12     -12.256    38.384   -26.128     0.002   -27.959    -0.000
  13      -5.096   -41.397    46.493     0.003    47.287    -0.000
  14      -8.666   -48.580    57.246     0.000   -51.530    -0.000
  15     -16.757    38.390   -21.634     0.001   -45.325    -0.000
  16      69.374    14.808   -84.182     0.002    15.807    -0.000
  17      37.908   -34.267    -3.641     0.002    35.704    -0.000
  18     -66.912   -14.741    81.653     0.003   -20.093    -0.000
  19      32.356    11.815   -44.172     0.003    -0.765    -0.000
  20     -91.335   -17.692   109.027     0.003     7.906    -0.000
  21    -105.495    19.963    85.532     0.003    -9.447    -0.000
  22      15.806   -81.956    66.149     0.001   -24.170    -0.000
  23      99.017   -62.305   -36.713     0.002    15.301    -0.000
  24      65.154   -42.508   -22.646     0.001     7.015    -0.000
  25     -23.724   -22.908    46.632     0.003   -50.729    -0.000
  26     -36.461    12.541    23.920     0.002   -37.796    -0.000
  27       7.642    12.809   -20.451     0.004   -18.529    -0.000
  28      53.025   -30.702   -22.323     0.001    -8.742    -0.000
  29      40.686   -77.221    36.535     0.003    61.647    -0.000
  30       1.968    26.562   -28.530     0.001    27.989    -0.000
  31      15.693   -13.361    -2.332     0.001    19.384    -0.000
  32      36.545    11.788   -48.333     0.002    26.596    -0.000
  33     -20.341    41.818   -21.477     0.004   -22.048    -0.000
  34      80.273   152.633  -232.906     0.001   138.693    -0.000
```

In r²SCAN, every nucleus was given a gyromagnetic ratio of 1 MHz/T, so a coupling in MHz, times half of the cell's moment of 13.713 μB, is a field in tesla.

```
Fermi contact (isotropic) hyperfine coupling parameter (MHz)
 -------------------------------------------------------------
  ion      A_pw      A_1PS     A_1AE     A_1c      A_tot
 -------------------------------------------------------------
   1       0.016     0.016     0.021    -0.019     0.021
   2      -0.073    -0.073     0.116     0.087     0.116
   3       0.038     0.038     0.066    -0.044     0.066
   4      -0.120    -0.119     0.373     0.144     0.372
   5      -0.032    -0.032     0.058     0.039     0.058
   6       0.010     0.010     0.024    -0.011     0.025
   7      -0.002    -0.002     0.002     0.002     0.002
   8       0.023     0.023     0.044    -0.027     0.044
   9      17.796    17.802    88.750   -52.526    88.745
  10      17.873    17.878    89.553   -52.761    89.549
  11      -0.007    -0.008     0.832     0.000     0.832
  12      -0.004    -0.004     0.248    -0.000     0.248
  13      -0.011    -0.012     0.127    -0.003     0.127
  14      -0.021    -0.022     0.271    -0.005     0.271
  15      -0.008    -0.009     0.355    -0.002     0.356
  16      -0.002    -0.002     0.022    -0.001     0.022
  17      -0.010    -0.011     0.851    -0.001     0.851
  18      -0.012    -0.012     0.039    -0.004     0.040
  19      -0.008    -0.008     0.863     0.000     0.863
  20      -0.012    -0.013     0.337    -0.080     0.338
  21      -0.011    -0.011    -0.091    -0.004    -0.091
  22      -0.013    -0.013    -0.420    -0.006    -0.420
  23      -0.011    -0.011     0.794    -0.001     0.794
  24       0.001     0.001    -0.169    -0.000    -0.169
  25      -0.016    -0.017     0.384    -0.004     0.385
  26      -0.002    -0.002     0.199     0.000     0.199
  27      -0.003    -0.003     0.273     0.000     0.273
  28       0.001     0.001    -0.089    -0.000    -0.089
  29      -0.013    -0.013    -0.224    -0.005    -0.224
  30      -0.002    -0.002     0.203     0.000     0.203
  31      -0.008    -0.008     0.415    -0.001     0.416
  32      -0.005    -0.005     0.320    -0.000     0.321
  33      -0.012    -0.012     0.734    -0.001     0.735
  34      -0.011    -0.011    -1.141    -0.007    -1.140

Dipolar hyperfine coupling parameters (MHz)
 ---------------------------------------------------------------------
  ion      A_xx      A_yy      A_zz      A_xy      A_xz      A_yz
 ---------------------------------------------------------------------
   1      -0.014    -0.007     0.021    -0.000     0.022    -0.000
   2      -0.111     0.036     0.075     0.000    -0.023     0.000
   3       0.009    -0.046     0.036    -0.000     0.007    -0.000
   4      -0.075     0.044     0.030    -0.000    -0.078     0.000
   5      -0.009    -0.024     0.033     0.000     0.004     0.000
   6       0.001    -0.055     0.054     0.000    -0.013    -0.000
   7      -0.009    -0.030     0.039     0.000    -0.008     0.000
   8       0.000    -0.048     0.048    -0.000     0.006    -0.000
   9       0.050     0.072    -0.122    -0.000    -0.028    -0.000
  10       0.025     0.112    -0.137    -0.000    -0.015    -0.000
  11       0.000    -0.010     0.010    -0.000    -0.010    -0.000
  12      -0.019    -0.007     0.027    -0.000    -0.003     0.000
  13      -0.046    -0.074     0.120     0.000     0.119    -0.000
  14       0.094    -0.173     0.079     0.000    -0.045    -0.000
  15      -0.001    -0.015     0.016     0.000    -0.028     0.000
  16      -0.016    -0.012     0.028    -0.000    -0.006    -0.000
  17       0.241    -0.003    -0.238     0.000    -0.033    -0.000
  18      -0.141     0.048     0.094     0.000    -0.090     0.000
  19      -0.039    -0.038     0.076    -0.000    -0.021     0.000
  20      -0.150     0.095     0.055     0.000    -0.042     0.000
  21      -0.135     0.066     0.069     0.000    -0.032     0.000
  22       0.074    -0.156     0.082     0.000    -0.038    -0.000
  23       0.282    -0.055    -0.227     0.000    -0.018     0.000
  24      -0.031    -0.017     0.047    -0.000    -0.007    -0.000
  25      -0.128     0.026     0.102     0.000    -0.116     0.000
  26      -0.005    -0.054     0.059    -0.000    -0.002    -0.000
  27       0.004    -0.061     0.057    -0.000    -0.008    -0.000
  28      -0.028    -0.022     0.049    -0.000    -0.009     0.000
  29      -0.036    -0.068     0.104     0.000     0.103     0.000
  30      -0.018    -0.024     0.042     0.000     0.004    -0.000
  31       0.007    -0.007    -0.000     0.000    -0.014    -0.000
  32      -0.027    -0.004     0.031     0.000    -0.006     0.000
  33       0.006    -0.083     0.077     0.000    -0.007    -0.000
  34       0.226     0.247    -0.474     0.000     0.176     0.000
```

In LAK, every nucleus was given a gyromagnetic ratio of 1 MHz/T, so a coupling in MHz, times half of the cell's moment of 12.726 μB, is a field in tesla. This run ended with its spins the other way up from those that the table of fields gives for r²SCAN, so its moments and fields have their signs reversed in that table.

```
Fermi contact (isotropic) hyperfine coupling parameter (MHz)
 -------------------------------------------------------------
  ion      A_pw      A_1PS     A_1AE     A_1c      A_tot
 -------------------------------------------------------------
   1      -0.171    -0.170     0.381     0.207     0.379
   2       0.361     0.358     0.028    -0.421     0.030
   3      -0.207    -0.205    -0.611     0.237    -0.612
   4       0.505     0.501    -0.590    -0.592    -0.587
   5       0.273     0.271    -0.174    -0.323    -0.172
   6      -0.065    -0.065    -0.213     0.075    -0.214
   7       0.005     0.005    -0.028    -0.005    -0.028
   8      -0.159    -0.158    -0.358     0.184    -0.359
   9     -19.185   -19.203  -146.410    49.529  -146.393
  10     -19.184   -19.201  -146.447    49.530  -146.430
  11       0.038     0.039    -4.158     0.006    -4.160
  12       0.014     0.014    -1.480     0.002    -1.480
  13       0.035     0.036    -1.973     0.010    -1.975
  14       0.085     0.087    -4.145     0.026    -4.148
  15       0.021     0.022    -0.825     0.007    -0.826
  16      -0.006    -0.007     0.702    -0.001     0.702
  17       0.020     0.021    -2.209     0.002    -2.209
  18       0.033     0.034    -0.757     0.012    -0.758
  19       0.037     0.038    -3.037     0.008    -3.038
  20       0.050     0.051    -2.886     0.014    -2.888
  21       0.035     0.036    -1.370     0.011    -1.371
  22       0.033     0.034    -0.552     0.013    -0.553
  23       0.035     0.036    -1.543     0.011    -1.544
  24      -0.003    -0.003     0.952     0.002     0.952
  25       0.056     0.058    -2.881     0.017    -2.883
  26       0.002     0.002    -0.776    -0.001    -0.776
  27       0.009     0.009    -0.911     0.001    -0.911
  28      -0.005    -0.006     1.230     0.001     1.231
  29       0.029     0.030    -0.491     0.011    -0.492
  30       0.022     0.023    -1.801     0.005    -1.802
  31       0.015     0.016    -0.645     0.004    -0.646
  32       0.011     0.011    -1.390     0.001    -1.390
  33       0.025     0.025    -2.277     0.005    -2.278
  34       0.028     0.029    -0.152     0.012    -0.153

Dipolar hyperfine coupling parameters (MHz)
 ---------------------------------------------------------------------
  ion      A_xx      A_yy      A_zz      A_xy      A_xz      A_yz
 ---------------------------------------------------------------------
   1       0.086     0.012    -0.098    -0.000    -0.074     0.000
   2       0.309    -0.119    -0.190     0.000     0.028    -0.000
   3      -0.119     0.174    -0.055    -0.000    -0.044     0.000
   4       0.058    -0.013    -0.045     0.000     0.244     0.000
   5       0.046    -0.043    -0.003     0.000     0.005    -0.000
   6      -0.007     0.139    -0.132    -0.000     0.053    -0.000
   7      -0.033     0.098    -0.065    -0.000     0.021    -0.000
   8      -0.055     0.158    -0.102    -0.000    -0.042     0.000
   9      -0.030    -0.084     0.115     0.000    -0.007     0.000
  10       0.016    -0.157     0.141     0.000     0.011     0.000
  11      -0.046    -0.011     0.057    -0.000     0.023    -0.000
  12       0.083    -0.058    -0.026    -0.000     0.002    -0.000
  13       0.131     0.145    -0.276    -0.000    -0.259     0.000
  14      -0.183     0.273    -0.090    -0.000     0.049    -0.000
  15       0.059    -0.023    -0.036     0.000     0.048    -0.000
  16       0.033     0.021    -0.055     0.000     0.001     0.000
  17      -0.375    -0.006     0.381     0.000     0.073     0.000
  18       0.199    -0.060    -0.140     0.000     0.148    -0.000
  19       0.089     0.052    -0.141     0.000     0.052     0.000
  20       0.261    -0.171    -0.091    -0.000     0.111    -0.000
  21       0.228    -0.082    -0.146    -0.000     0.062     0.000
  22      -0.089     0.231    -0.142     0.000     0.021    -0.000
  23      -0.354     0.106     0.248     0.000    -0.061     0.000
  24       0.061     0.008    -0.069     0.000     0.055     0.000
  25       0.215    -0.036    -0.179    -0.000     0.187    -0.000
  26       0.008     0.108    -0.116     0.000     0.029     0.000
  27      -0.033     0.138    -0.104     0.000     0.050     0.000
  28       0.044     0.040    -0.084     0.000     0.016    -0.000
  29       0.048     0.132    -0.180     0.000    -0.127     0.000
  30       0.010     0.079    -0.089     0.000    -0.007    -0.000
  31      -0.023     0.006     0.017     0.000     0.031     0.000
  32       0.029     0.020    -0.049     0.000     0.029    -0.000
  33       0.003     0.171    -0.174     0.000    -0.026     0.000
  34      -0.322    -0.289     0.611     0.000    -0.217     0.000
```

At Tc1, atom 1 of the table, the tensor's principal values are -18.58, -19.93 and 38.52 V/Å². As 1 V/Å² is 10²⁰ V/m², Vzz = 3.852×10²¹ V/m², and η = |-1.858 − (-1.993)|/3.852 = 0.04. Its coupling is C_Q = eQVzz/h = 0.02418 × (-129) × (3.852) = -12.014 MHz.

| Site | Atoms | Vzz (10²¹ V/m²) | η |
| --- | --- | --- | --- |
| Tc1 | 1 | +3.852 ± 0.086 | 0.04 ± 0.03 |
| Tc2 | 1 | -3.346 ± 0.240 | 0.54 ± <0.01 |
| Tc3 | 1 | -0.851 ± 0.416 | 0.99 ± 0.19 |
| Tc4 | 1 | +2.097 ± 0.701 | 0.48 ± 0.22 |
| Tc5 | 1 | +2.480 ± 0.062 | 0.97 ± 0.23 |
| Tc6 | 1 | +3.819 ± 0.101 | 0.81 ± 0.02 |
| Tc7 | 1 | -3.616 ± 0.105 | 0.93 ± <0.01 |
| Tc8 | 1 | -2.813 ± 0.015 | 0.88 ± 0.20 |

| Site | Nucleus | C_Q (MHz) | Lines with no applied or hyperfine field (MHz) |
| --- | --- | --- | --- |
| Tc1 | ⁹⁹Tc | -12.01 ± 0.27 | 0.51, 1.00, 1.50, 2.00 |
| Tc2 | ⁹⁹Tc | +10.44 ± 0.75 | 1.03, 0.82, 1.23, 1.70 |
| Tc3 | ⁹⁹Tc | +2.65 ± 1.30 | 0.40, 0.27, 0.28, 0.41 |
| Tc4 | ⁹⁹Tc | -6.54 ± 2.19 | 0.59, 0.51, 0.78, 1.07 |
| Tc5 | ⁹⁹Tc | -7.74 ± 0.19 | 1.16, 0.79, 0.81, 1.18 |
| Tc6 | ⁹⁹Tc | -11.91 ± 0.32 | 1.56, 1.08, 1.30, 1.88 |
| Tc7 | ⁹⁹Tc | +11.28 ± 0.33 | 1.63, 1.11, 1.19, 1.74 |
| Tc8 | ⁹⁹Tc | +8.77 ± 0.05 | 1.22, 0.83, 0.94, 1.37 |

A contact field is the valence coupling A_tot and the core's A_1c together. The table's values are r²SCAN's, but for its last column. At Tc4 the field is (0.372 + (0.144)) × 6.857 = 3.54 T. A negative field opposes the cell's net magnetic moment. Moments are those inside a sphere round each atom.

| Site | Moment (μB) | Valence part (T) | Core part (T) | Contact field (T) | Largest dipolar part (T) | Contact field in LAK (T) |
| --- | --- | --- | --- | --- | --- | --- |
| Tc1 | +0.027 | +0.14 | -0.13 | +0.01 ± 3.74 | +0.22 | -3.73 |
| Tc2 | -0.122 | +0.80 | +0.60 | +1.39 ± 1.10 | -0.78 | +2.49 |
| Tc3 | +0.063 | +0.45 | -0.30 | +0.15 ± 2.24 | -0.32 | +2.39 |
| Tc4 | -0.198 | +2.55 | +0.99 | +3.54 ± 3.96 | -0.80 | +7.50 |
| Tc5 | -0.054 | +0.40 | +0.27 | +0.67 ± 2.48 | +0.23 | +3.15 |
| Tc6 | +0.017 | +0.17 | -0.08 | +0.10 ± 0.79 | +0.39 | +0.88 |
| Tc7 | -0.002 | +0.01 | +0.01 | +0.03 ± 0.18 | +0.28 | +0.21 |
| Tc8 | +0.039 | +0.30 | -0.19 | +0.12 ± 1.00 | +0.33 | +1.11 |

### TcPt2, a competing phase

Within 0.02 Å its space group is I4/mmm, and its cell of 3 atoms has these vectors in Å, which fix x, y and z: a₁ = (0.0000, -2.7255, 0.0000); a₂ = (-2.7255, 0.0000, 0.0000); a₃ = (1.3628, -1.3628, -5.9340). Each atom's number in VASP's tables for this cell (a supercell has its own), its site and its fractional coordinates are:

```
  1 Tc1   0.00000 0.00000 0.00000
  2 Pt1   0.65891 0.34109 0.68217
  3 Pt1   0.34109 0.65891 0.31783
```

| Site | Atoms in the cell | Neighbours (within 1.2 times either atom's nearest, as they are or scaled by covalent radii, with no atom but hydrogen between; a cation among anions lists only those) |
| --- | --- | --- |
| Tc1 | 1 | 8 Pt at 2.70 Å; 4 Tc at 2.73 Å |
| Pt1 | 2 | 4 Tc at 2.70 Å; 8 Pt at 2.73–2.90 Å |

The main run is in r²SCAN, on a 15×15×7 mesh of k-points. Its settings, its last cycles and its gradients are:

```
ENCUT = 600
LASPH = True
EDIFF = 6e-07
ISMEAR = 0
SIGMA = 0.1
METAGGA = R2SCAN
LEFG = True

       N       E                     dE             d eps       ncg     rms          rms(c)
DAV:   9    -0.129657785868E+03    0.26830E-05   -0.28848E-06 29740   0.179E-02    0.244E-02
DAV:  10    -0.129657786602E+03   -0.73424E-06   -0.14555E-06 18245   0.125E-02    0.101E-02
DAV:  11    -0.129657786969E+03   -0.36695E-06   -0.34834E-07 15403   0.768E-03
   1 F= -.12965779E+03 E0= -.12965260E+03  d E =-.103681E-01

Electric field gradients (V/A^2)
---------------------------------------------------------------------
 ion       V_xx      V_yy      V_zz      V_xy      V_xz      V_yz
---------------------------------------------------------------------
   1       6.333     6.333   -12.665    -0.000    -0.000     0.000
   2       3.200     3.200    -6.400    -0.000     0.000    -0.000
   3       3.200     3.200    -6.400    -0.000     0.000    -0.000
```

For an error bar it is repeated in LAK, on a 15×15×7 mesh of k-points. Its settings, its last cycles and its gradients are:

```
ENCUT = 600
LASPH = True
EDIFF = 6e-07
ISMEAR = 0
SIGMA = 0.1
METAGGA = LAK
LEFG = True

       N       E                     dE             d eps       ncg     rms          rms(c)
DAV:   9     0.124123616850E+03   -0.10292E-05   -0.73723E-06 33460   0.246E-02    0.171E-02
DAV:  10     0.124123613836E+03   -0.30141E-05   -0.12347E-06 24769   0.929E-03    0.156E-02
DAV:  11     0.124123613500E+03   -0.33608E-06   -0.81996E-07 18438   0.813E-03
   1 F= 0.12412361E+03 E0= 0.12412923E+03  d E =-.112425E-01

Electric field gradients (V/A^2)
---------------------------------------------------------------------
 ion       V_xx      V_yy      V_zz      V_xy      V_xz      V_yz
---------------------------------------------------------------------
   1       9.125     9.125   -18.250    -0.000    -0.000     0.000
   2       4.022     4.022    -8.044    -0.000     0.000    -0.000
   3       4.022     4.022    -8.044    -0.000     0.000    -0.000
```

At Tc1, atom 1 of the table, the tensor's principal values are 6.33, 6.33 and -12.66 V/Å². As 1 V/Å² is 10²⁰ V/m², Vzz = -1.266×10²¹ V/m², and η = |0.633 − (0.633)|/1.266 = 0.00. Its coupling is C_Q = eQVzz/h = 0.02418 × (-129) × (-1.266) = 3.950 MHz.

| Site | Atoms | Vzz (10²¹ V/m²) | η |
| --- | --- | --- | --- |
| Tc1 | 1 | -1.266 ± 0.558 | 0.00 ± <0.01 |

| Site | Nucleus | C_Q (MHz) | Lines with no applied or hyperfine field (MHz) |
| --- | --- | --- | --- |
| Tc1 | ⁹⁹Tc | +3.95 ± 1.74 | 0.16, 0.33, 0.49, 0.66 |

### GdPt5, a competing phase

Within 0.02 Å its space group is P6/mmm, and its cell of 6 atoms has these vectors in Å, which fix x, y and z: a₁ = (0.0000, 0.0000, 4.4064); a₂ = (5.3186, 0.0000, 0.0000); a₃ = (-2.6593, 4.6060, 0.0000). Each atom's number in VASP's tables for this cell (a supercell has its own), its site and its fractional coordinates are:

```
  1 Gd1   0.00000 0.00000 0.00000
  2 Pt1   0.00000 0.33333 0.66667
  3 Pt1   0.00000 0.66667 0.33333
  4 Pt2   0.50000 0.50000 0.00000
  5 Pt2   0.50000 0.50000 0.50000
  6 Pt2   0.50000 0.00000 0.50000
```

| Site | Atoms in the cell | Neighbours (within 1.2 times either atom's nearest, as they are or scaled by covalent radii, with no atom but hydrogen between; a cation among anions lists only those) |
| --- | --- | --- |
| Gd1 | 1 | 6 Pt at 3.07 Å; 12 Pt at 3.45 Å |
| Pt1 | 2 | 6 Pt at 2.69 Å; 3 Pt at 3.07 Å; 3 Gd at 3.07 Å |
| Pt2 | 3 | 8 Pt at 2.66–2.69 Å; 4 Gd at 3.45 Å |

The main run is in r²SCAN, on a 9×9×9 mesh of k-points. Its settings, its last cycles and its gradients are:

```
ENCUT = 600
LASPH = True
EDIFF = 1.2e-06
ISMEAR = 0
SIGMA = 0.1
ISPIN = 2
METAGGA = R2SCAN
LEFG = True
LHYPERFINE = True
NGYROMAG = 1 1

       N       E                     dE             d eps       ncg     rms          rms(c)
DAV:  17    -0.302450131535E+03   -0.85284E-05   -0.13511E-05 21668   0.210E-02    0.527E-02
DAV:  18    -0.302450131565E+03   -0.29831E-07   -0.12542E-05 17680   0.181E-02    0.343E-02
DAV:  19    -0.302450132180E+03   -0.61464E-06   -0.14266E-06 11284   0.127E-02
   1 F= -.30245013E+03 E0= -.30243854E+03  d E =-.231820E-01  mag=     7.0350

Electric field gradients (V/A^2)
---------------------------------------------------------------------
 ion       V_xx      V_yy      V_zz      V_xy      V_xz      V_yz
---------------------------------------------------------------------
   1     -93.912   -93.926   187.837    -0.007     0.000     0.000
   2     127.868   127.874  -255.742    -0.000     0.000    -0.000
   3     127.868   127.874  -255.742    -0.000    -0.000    -0.000
   4     257.765  -254.830    -2.935    -0.001     0.000    -0.000
   5    -126.689   129.621    -2.932   221.961     0.000    -0.000
   6    -126.689   129.621    -2.932  -221.963     0.000    -0.000
```

For an error bar it is repeated in LAK, on a 9×9×9 mesh of k-points. Its settings, its last cycles and its gradients are:

```
ENCUT = 600
LASPH = True
EDIFF = 1.2e-06
ISMEAR = 0
SIGMA = 0.1
ISPIN = 2
METAGGA = LAK
LEFG = True
LHYPERFINE = True
NGYROMAG = 1 1

       N       E                     dE             d eps       ncg     rms          rms(c)
DAV:  23     0.301484601060E+03   -0.15517E-04   -0.29254E-06 15288   0.161E-02    0.250E-02
DAV:  24     0.301484597394E+03   -0.36654E-05   -0.91092E-07 10132   0.693E-03    0.364E-02
DAV:  25     0.301484597824E+03    0.42997E-06   -0.28098E-07  9472   0.516E-03
   1 F= 0.30148460E+03 E0= 0.30149570E+03  d E =-.222001E-01  mag=     7.0504

Electric field gradients (V/A^2)
---------------------------------------------------------------------
 ion       V_xx      V_yy      V_zz      V_xy      V_xz      V_yz
---------------------------------------------------------------------
   1    -112.988  -113.019   226.007    -0.014    -0.000     0.000
   2     131.410   131.417  -262.827    -0.000    -0.000     0.000
   3     131.410   131.417  -262.827    -0.000    -0.000    -0.000
   4     257.493  -257.573     0.080     0.000     0.000    -0.000
   5    -128.819   128.735     0.084   223.034     0.000    -0.000
   6    -128.819   128.736     0.084  -223.033     0.000    -0.000
```

In r²SCAN, every nucleus was given a gyromagnetic ratio of 1 MHz/T, so a coupling in MHz, times half of the cell's moment of 7.035 μB, is a field in tesla.

```
Fermi contact (isotropic) hyperfine coupling parameter (MHz)
 -------------------------------------------------------------
  ion      A_pw      A_1PS     A_1AE     A_1c      A_tot
 -------------------------------------------------------------
   1      34.947    34.961   172.074  -103.141   172.060
   2      -0.055    -0.056    -7.984    -0.043    -7.983
   3      -0.055    -0.056    -7.984    -0.043    -7.983
   4      -0.024    -0.024    -4.143    -0.020    -4.143
   5      -0.024    -0.024    -4.143    -0.020    -4.143
   6      -0.024    -0.024    -4.143    -0.020    -4.143

Dipolar hyperfine coupling parameters (MHz)
 ---------------------------------------------------------------------
  ion      A_xx      A_yy      A_zz      A_xy      A_xz      A_yz
 ---------------------------------------------------------------------
   1       0.088     0.087    -0.175    -0.000     0.000    -0.000
   2       0.306     0.306    -0.613    -0.000     0.000    -0.000
   3       0.306     0.306    -0.613    -0.000     0.000    -0.000
   4       0.329    -0.325    -0.003     0.000     0.000     0.000
   5      -0.162     0.165    -0.003     0.283     0.000    -0.000
   6      -0.162     0.165    -0.003    -0.283    -0.000     0.000
```

In LAK, every nucleus was given a gyromagnetic ratio of 1 MHz/T, so a coupling in MHz, times half of the cell's moment of 7.050 μB, is a field in tesla.

```
Fermi contact (isotropic) hyperfine coupling parameter (MHz)
 -------------------------------------------------------------
  ion      A_pw      A_1PS     A_1AE     A_1c      A_tot
 -------------------------------------------------------------
   1      34.770    34.797   266.686   -91.361   266.660
   2      -0.067    -0.067    -8.217    -0.054    -8.217
   3      -0.067    -0.067    -8.217    -0.054    -8.217
   4      -0.036    -0.036    -5.927    -0.033    -5.928
   5      -0.036    -0.036    -5.927    -0.033    -5.928
   6      -0.036    -0.036    -5.927    -0.033    -5.928

Dipolar hyperfine coupling parameters (MHz)
 ---------------------------------------------------------------------
  ion      A_xx      A_yy      A_zz      A_xy      A_xz      A_yz
 ---------------------------------------------------------------------
   1       0.092     0.091    -0.183    -0.000     0.000    -0.000
   2       0.349     0.349    -0.698    -0.000     0.000    -0.000
   3       0.349     0.349    -0.698    -0.000     0.000    -0.000
   4       0.422    -0.427     0.005     0.000     0.000     0.000
   5      -0.215     0.210     0.005     0.367     0.000    -0.000
   6      -0.215     0.210     0.005    -0.367    -0.000     0.000
```

Every gradient is under 0.005×10²¹ V/m², which is the numerical noise.

| Site | Atoms | Vzz (10²¹ V/m²) | η |
| --- | --- | --- | --- |

### GdPt3, a competing phase

Within 0.02 Å its space group is Pm-3m, and its cell of 4 atoms has these vectors in Å, which fix x, y and z: a₁ = (4.1008, 0.0000, 0.0000); a₂ = (0.0000, 4.1008, 0.0000); a₃ = (0.0000, 0.0000, 4.1008). Each atom's number in VASP's tables for this cell (a supercell has its own), its site and its fractional coordinates are:

```
  1 Gd1   0.00000 0.00000 0.00000
  2 Pt1   0.00000 0.50000 0.50000
  3 Pt1   0.50000 0.50000 0.00000
  4 Pt1   0.50000 0.00000 0.50000
```

| Site | Atoms in the cell | Neighbours (within 1.2 times either atom's nearest, as they are or scaled by covalent radii, with no atom but hydrogen between; a cation among anions lists only those) |
| --- | --- | --- |
| Gd1 | 1 | 12 Pt at 2.90 Å; 6 Gd at 4.10 Å |
| Pt1 | 3 | 4 Gd at 2.90 Å; 8 Pt at 2.90 Å |

The main run is in r²SCAN, on a 10×10×10 mesh of k-points. Its settings, its last cycles and its gradients are:

```
ENCUT = 600
LASPH = True
EDIFF = 8e-07
ISMEAR = 0
SIGMA = 0.1
ISPIN = 2
METAGGA = R2SCAN
LEFG = True
LHYPERFINE = True
NGYROMAG = 1 1

       N       E                     dE             d eps       ncg     rms          rms(c)
DAV:  16    -0.199166459321E+03    0.19577E-06   -0.12504E-04 17220   0.220E-01    0.222E-01
DAV:  17    -0.199166466772E+03   -0.74509E-05   -0.26536E-05 17616   0.595E-02    0.224E-01
DAV:  18    -0.199166467416E+03   -0.64364E-06   -0.44010E-06 12840   0.140E-02
   1 F= -.19916647E+03 E0= -.19916029E+03  d E =-.123464E-01  mag=     7.0320

Electric field gradients (V/A^2)
---------------------------------------------------------------------
 ion       V_xx      V_yy      V_zz      V_xy      V_xz      V_yz
---------------------------------------------------------------------
   1      -0.000     0.000     0.000    -0.000    -0.000     0.000
   2    -155.000    77.500    77.500     0.000    -0.000     0.000
   3      77.500    77.500  -155.000     0.000    -0.000     0.000
   4      77.500  -155.000    77.500     0.000    -0.000     0.000
```

For an error bar it is repeated in LAK, on a 10×10×10 mesh of k-points. Its settings, its last cycles and its gradients are:

```
ENCUT = 600
LASPH = True
EDIFF = 8e-07
ISMEAR = 0
SIGMA = 0.1
ISPIN = 2
METAGGA = LAK
LEFG = True
LHYPERFINE = True
NGYROMAG = 1 1

       N       E                     dE             d eps       ncg     rms          rms(c)
DAV:  29     0.194410051698E+03   -0.41697E-05   -0.49867E-06 12356   0.111E-02    0.590E-02
DAV:  30     0.194410050442E+03   -0.12561E-05   -0.36944E-06 10784   0.108E-02    0.233E-02
DAV:  31     0.194410050178E+03   -0.26444E-06   -0.16811E-06  9516   0.836E-03
   1 F= 0.19441005E+03 E0= 0.19441667E+03  d E =-.132380E-01  mag=     6.8376

Electric field gradients (V/A^2)
---------------------------------------------------------------------
 ion       V_xx      V_yy      V_zz      V_xy      V_xz      V_yz
---------------------------------------------------------------------
   1       0.000    -0.000     0.000     0.000    -0.000     0.000
   2    -152.893    76.447    76.447     0.000    -0.000     0.000
   3      76.447    76.447  -152.893     0.000    -0.000     0.000
   4      76.447  -152.893    76.447    -0.000    -0.000     0.000
```

In r²SCAN, every nucleus was given a gyromagnetic ratio of 1 MHz/T, so a coupling in MHz, times half of the cell's moment of 7.032 μB, is a field in tesla.

```
Fermi contact (isotropic) hyperfine coupling parameter (MHz)
 -------------------------------------------------------------
  ion      A_pw      A_1PS     A_1AE     A_1c      A_tot
 -------------------------------------------------------------
   1      34.902    34.911   176.901  -102.993   176.892
   2      -0.060    -0.061    -4.432    -0.032    -4.430
   3      -0.060    -0.061    -4.432    -0.032    -4.430
   4      -0.060    -0.061    -4.432    -0.032    -4.430

Dipolar hyperfine coupling parameters (MHz)
 ---------------------------------------------------------------------
  ion      A_xx      A_yy      A_zz      A_xy      A_xz      A_yz
 ---------------------------------------------------------------------
   1       0.000     0.000    -0.000     0.000    -0.000    -0.000
   2      -0.724     0.362     0.362     0.000     0.000     0.000
   3       0.362     0.362    -0.724     0.000     0.000     0.000
   4       0.362    -0.724     0.362     0.000     0.000     0.000
```

In LAK, every nucleus was given a gyromagnetic ratio of 1 MHz/T, so a coupling in MHz, times half of the cell's moment of 6.838 μB, is a field in tesla.

```
Fermi contact (isotropic) hyperfine coupling parameter (MHz)
 -------------------------------------------------------------
  ion      A_pw      A_1PS     A_1AE     A_1c      A_tot
 -------------------------------------------------------------
   1      35.743    35.774   275.802   -93.031   275.770
   2      -0.208    -0.215     1.245    -0.090     1.252
   3      -0.208    -0.215     1.245    -0.090     1.252
   4      -0.208    -0.215     1.245    -0.090     1.252

Dipolar hyperfine coupling parameters (MHz)
 ---------------------------------------------------------------------
  ion      A_xx      A_yy      A_zz      A_xy      A_xz      A_yz
 ---------------------------------------------------------------------
   1       0.000     0.000    -0.000     0.000    -0.000    -0.000
   2      -1.242     0.621     0.621     0.000     0.000     0.000
   3       0.621     0.621    -1.242     0.000     0.000     0.000
   4       0.621    -1.242     0.621     0.000     0.000     0.000
```

Every gradient is under 0.005×10²¹ V/m², which is the numerical noise.

| Site | Atoms | Vzz (10²¹ V/m²) | η |
| --- | --- | --- | --- |

### Pictures

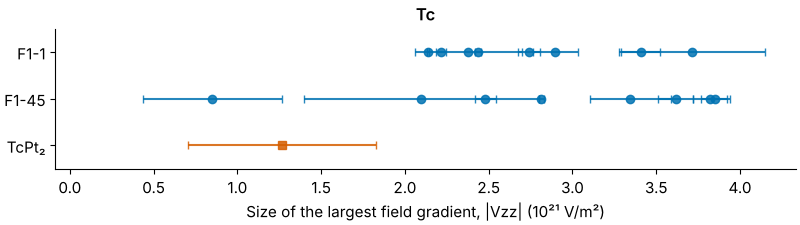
The size of the largest principal field gradient, |Vzz|, at each site of GdTc4Pt12 (F1), as circles, and of its competing phases, as squares, in VASP's r²SCAN. A bar is the change to LAK.

Each is the whole time from the start to the converged result. Like runs can differ several times over from one machine to another.

```
```

Further known sources of error: the PAW files or their frozen cores.

## Valence photoemission of GdTc4Pt12, polymorph F1

An X-ray ejects a valence electron from close to a nucleus, where its orbital is much as in the free atom. So the spectrum is the density of filled states, with each element's s, p, d and f parts weighted by that atomic shell's cross-section: I(E) = Σ (σ/s) × D(E), with s the share that is explained below. The weights fall at different rates as the photons harden, so two photon energies tell the orbitals apart.

The states are from r²SCAN, at a cutoff of 500 eV, on the structure that r²SCAN+rVV10 relaxed, and are repeated in LAK, a meta-GGA of another design, for an error bar. Their energies are Kohn–Sham levels, which put localised bands at too small a binding energy. Spin–orbit splitting, satellites, lifetimes and the angle of emission are left out. Spectra are broadened to 0.6 eV at half height.

A cross-section is for a whole electron, while D(E) counts only the part of each state that lies inside the atoms' spheres. So each cross-section is divided by the share of the free atom's orbital that lies inside the same sphere. That is rough where the share is small, as for a cation's empty outer shells.

Nothing bound by more than 34 eV is shown.

Orderings of polymorph F1: F1-1, Cm, 34 atoms, standing for orderings with 67% of the polymorph's weight at 300 K; F1-45, Cm, 34 atoms, standing for orderings with 30% of the polymorph's weight at 300 K. Taken as metals: GdTc4Pt12, TcPt2, GdPt5, GdPt3.

Spins in F1-1 are parallel (ferromagnetic), the lowest order found in this cell; in F1-45 are parallel (ferromagnetic), as relaxed, which need not be the lowest order; in GdPt5 are parallel (ferromagnetic), as relaxed, which need not be the lowest order; in GdPt3 are parallel (ferromagnetic), as relaxed, which need not be the lowest order. The atoms of F1-1 stay where they were relaxed with parallel spins, and ± leaves out relaxing them again. No phase here has a Hubbard U.

For reference, TcPt2, GdPt5 and GdPt3 are relaxed in the same way and put through the same calculation. They made up the lowest mixture of competing phases at 0 K in the learned potential of the structure search. DFT may favour another mixture, so a sample that split could hold other phases, with other spectra.

The cross-sections are calculated for free atoms in their ground configurations, in the Hartree–Fock–Slater model, without relativity. For each electron of a shell l they are σ = (4π²αω/3)[l R(l − 1)² + (l + 1) R(l + 1)²]/(2l + 1), with R the radial dipole integral to the continuum. Each orbital is given the cross-section of the element's outermost shell of that kind. Where the filled s or p shell beneath is in the valence too, states within 6 eV of that deep band's peak are given the deep shell's cross-section instead. A d or f part with no such shell in the valence is mostly the neighbours' tails, and gets no weight.

| Shell | Level in the free atom (eV) | Barns per electron at 1.5 keV | Barns per electron at 6 keV | Radius set for the sphere (Å) | Share inside it |
| --- | --- | --- | --- | --- | --- |
| Tc 5s | -6.8 | 296 | 19.4 | 1.45 | 0.35 |
| Tc 5p | -3.5 | 124 | 4.51 | 1.45 | 0.111 |
| Tc 4d | -11.3 | 1170 | 11.3 | 1.45 | 0.933 |
| Gd 6p | -3.0 | 86.9 | 4.97 | 1.45 | 0.0395 |
| Gd 5p | -30.9 | 1930 | 110 | 1.45 | 0.969 |
| Gd 5d | -6.0 | 891 | 20.2 | 1.45 | 0.706 |
| Gd 4f | -21.7 | 2970 | 13 | 1.45 | 0.998 |
| Pt 6s | -6.4 | 265 | 20.5 | 1.36 | 0.286 |
| Pt 6p | -3.3 | 84.2 | 5.91 | 1.36 | 0.0683 |
| Pt 5d | -11.4 | 2360 | 83.9 | 1.36 | 0.923 |
| Gd 6s | -5.3 | 191 | 13.8 | 1.45 | 0.148 |

### GdTc4Pt12, polymorph F1, ordering F1-1

In r²SCAN, on a 10×5×3 mesh, the Fermi level is at 10.7338 eV. The settings and the last cycles are below, and then, as a sample of VASP's projections, those of the highest filled band of spin up at the first k-point. The atoms are 8 Tc, 2 Gd, 24 Pt, in that order.

```
ENCUT = 500
ISMEAR = 0
SIGMA = 0.1
ISPIN = 2
METAGGA = R2SCAN
LORBIT = 1
RWIGS = 1.45 1.45 1.36

       N       E                     dE             d eps       ncg     rms          rms(c)
DAV:  28    -0.153663284321E+04    0.51532E-04   -0.14489E-04 78195   0.603E-02    0.374E-01
DAV:  29    -0.153663282141E+04    0.21801E-04   -0.15583E-04 74340   0.661E-02
   1 F= -.15366328E+04 E0= -.15365726E+04  d E =-.120384E+00  mag=    14.1163

band   300 # energy   10.72009592 # occ.  0.57709755
ion      s     py     pz     px    dxy    dyz    dz2    dxz  x2-y2  fy3x2   fxyz   fyz2    fz3   fxz2   fzx2    fx3    tot
    1  0.000  0.000  0.000  0.000  0.000  0.000  0.011  0.008  0.000  0.000  0.000  0.000  0.000  0.000  0.000  0.000  0.020
    2  0.000  0.000  0.000  0.001  0.000  0.000  0.000  0.022  0.000  0.000  0.000  0.000  0.000  0.000  0.000  0.000  0.024
    3  0.000  0.000  0.000  0.000  0.000  0.000  0.006  0.014  0.000  0.000  0.000  0.000  0.000  0.000  0.000  0.000  0.021
    4  0.000  0.000  0.001  0.001  0.000  0.000  0.003  0.061  0.006  0.000  0.000  0.000  0.000  0.000  0.000  0.000  0.072
    5  0.000  0.000  0.000  0.000  0.000  0.000  0.038  0.015  0.024  0.000  0.000  0.000  0.000  0.000  0.000  0.000  0.078
    6  0.000  0.000  0.000  0.003  0.000  0.000  0.007  0.004  0.000  0.000  0.000  0.000  0.000  0.000  0.000  0.000  0.014
    7  0.000  0.000  0.001  0.003  0.000  0.000  0.002  0.008  0.001  0.000  0.000  0.000  0.000  0.000  0.000  0.000  0.014
    8  0.000  0.000  0.000  0.002  0.000  0.000  0.000  0.060  0.006  0.000  0.000  0.000  0.000  0.000  0.000  0.000  0.069
    9  0.000  0.000  0.001  0.001  0.000  0.000  0.002  0.004  0.000  0.000  0.000  0.000  0.000  0.000  0.000  0.000  0.008
   10  0.000  0.000  0.000  0.000  0.000  0.000  0.001  0.017  0.004  0.000  0.000  0.000  0.000  0.000  0.000  0.000  0.023
   11  0.001  0.000  0.004  0.000  0.000  0.000  0.000  0.001  0.008  0.000  0.000  0.000  0.000  0.000  0.000  0.000  0.014
   12  0.004  0.000  0.000  0.003  0.000  0.000  0.002  0.001  0.005  0.000  0.000  0.000  0.000  0.000  0.000  0.000  0.015
   13  0.000  0.000  0.000  0.002  0.000  0.000  0.001  0.001  0.002  0.000  0.000  0.000  0.000  0.000  0.000  0.000  0.007
   14  0.000  0.000  0.000  0.000  0.000  0.000  0.001  0.001  0.027  0.000  0.000  0.000  0.000  0.000  0.000  0.000  0.030
   15  0.001  0.000  0.000  0.000  0.000  0.000  0.001  0.001  0.024  0.000  0.000  0.000  0.000  0.000  0.000  0.000  0.027
   16  0.010  0.000  0.001  0.001  0.000  0.000  0.007  0.009  0.001  0.000  0.000  0.000  0.000  0.000  0.000  0.000  0.030
   17  0.000  0.000  0.000  0.002  0.000  0.000  0.002  0.013  0.021  0.000  0.000  0.000  0.000  0.000  0.000  0.000  0.039
   18  0.001  0.000  0.000  0.000  0.000  0.000  0.018  0.011  0.004  0.000  0.000  0.000  0.000  0.000  0.000  0.000  0.034
   19  0.000  0.000  0.001  0.000  0.000  0.000  0.001  0.014  0.000  0.000  0.000  0.000  0.000  0.000  0.000  0.000  0.016
   20  0.000  0.000  0.001  0.001  0.000  0.000  0.000  0.021  0.001  0.000  0.000  0.000  0.000  0.000  0.000  0.000  0.024
   21  0.000  0.000  0.000  0.002  0.000  0.000  0.005  0.002  0.018  0.000  0.000  0.000  0.000  0.000  0.000  0.000  0.028
   22  0.000  0.000  0.000  0.002  0.000  0.000  0.002  0.047  0.000  0.000  0.000  0.000  0.000  0.000  0.000  0.000  0.051
   23  0.000  0.000  0.002  0.002  0.000  0.000  0.000  0.000  0.012  0.000  0.000  0.000  0.000  0.000  0.000  0.000  0.017
   24  0.000  0.000  0.001  0.004  0.000  0.000  0.022  0.005  0.007  0.000  0.000  0.000  0.000  0.000  0.000  0.000  0.039
   25  0.000  0.000  0.001  0.001  0.000  0.000  0.004  0.020  0.000  0.000  0.000  0.000  0.000  0.000  0.000  0.000  0.026
   26  0.000  0.000  0.001  0.003  0.000  0.000  0.000  0.002  0.007  0.000  0.000  0.000  0.000  0.000  0.000  0.000  0.013
   27  0.002  0.000  0.002  0.001  0.000  0.000  0.000  0.003  0.005  0.000  0.000  0.000  0.000  0.000  0.000  0.000  0.012
   28  0.000  0.000  0.000  0.001  0.000  0.000  0.005  0.003  0.004  0.000  0.000  0.000  0.000  0.000  0.000  0.000  0.014
   29  0.002  0.000  0.002  0.002  0.000  0.000  0.000  0.000  0.003  0.000  0.000  0.000  0.000  0.000  0.000  0.000  0.009
   30  0.000  0.000  0.001  0.000  0.000  0.000  0.002  0.000  0.004  0.000  0.000  0.000  0.000  0.000  0.000  0.000  0.008
   31  0.001  0.000  0.000  0.000  0.000  0.000  0.008  0.000  0.026  0.000  0.000  0.000  0.000  0.000  0.000  0.000  0.036
   32  0.001  0.000  0.000  0.001  0.000  0.000  0.000  0.003  0.001  0.000  0.000  0.000  0.000  0.000  0.000  0.000  0.006
   33  0.000  0.000  0.001  0.001  0.000  0.000  0.001  0.006  0.012  0.000  0.000  0.000  0.000  0.000  0.000  0.000  0.020
   34  0.004  0.000  0.000  0.000  0.000  0.000  0.004  0.000  0.002  0.000  0.000  0.000  0.000  0.000  0.000  0.000  0.011
tot    0.029  0.000  0.022  0.042  0.000  0.000  0.156  0.376  0.235  0.000  0.000  0.000  0.001  0.002  0.003  0.003  0.869
```

In LAK, on a 10×5×3 mesh, the Fermi level is at 11.0397 eV. The settings and the last cycles are below, and then, as a sample of VASP's projections, those of the highest filled band of spin up at the first k-point. The atoms are 8 Tc, 2 Gd, 24 Pt, in that order.

```
ENCUT = 500
ISMEAR = 0
SIGMA = 0.1
ISPIN = 2
METAGGA = LAK
LORBIT = 1
RWIGS = 1.45 1.45 1.36

       N       E                     dE             d eps       ncg     rms          rms(c)
DAV:  31     0.149082071904E+04   -0.82253E-04   -0.10467E-04 72045   0.276E-02    0.107E-01
DAV:  32     0.149082068988E+04   -0.29154E-04   -0.51528E-05 59070   0.211E-02
   1 F= 0.14908207E+04 E0= 0.14908792E+04  d E =-.116937E+00  mag=    14.0594

band   300 # energy   11.00833929 # occ.  0.67111028
ion      s     py     pz     px    dxy    dyz    dz2    dxz  x2-y2  fy3x2   fxyz   fyz2    fz3   fxz2   fzx2    fx3    tot
    1  0.000  0.000  0.000  0.000  0.000  0.000  0.011  0.007  0.000  0.000  0.000  0.000  0.000  0.000  0.000  0.000  0.020
    2  0.000  0.000  0.000  0.001  0.000  0.000  0.000  0.023  0.000  0.000  0.000  0.000  0.000  0.000  0.000  0.000  0.025
    3  0.000  0.000  0.000  0.000  0.000  0.000  0.005  0.014  0.000  0.000  0.000  0.000  0.000  0.000  0.000  0.000  0.020
    4  0.000  0.000  0.001  0.001  0.000  0.000  0.004  0.067  0.010  0.000  0.000  0.000  0.000  0.000  0.000  0.000  0.083
    5  0.000  0.000  0.000  0.000  0.000  0.000  0.033  0.014  0.028  0.000  0.000  0.000  0.000  0.000  0.000  0.000  0.076
    6  0.000  0.000  0.000  0.003  0.000  0.000  0.007  0.003  0.001  0.000  0.000  0.000  0.000  0.000  0.000  0.000  0.014
    7  0.000  0.000  0.001  0.003  0.000  0.000  0.002  0.007  0.001  0.000  0.000  0.000  0.000  0.000  0.000  0.000  0.014
    8  0.000  0.000  0.000  0.002  0.000  0.000  0.000  0.060  0.008  0.000  0.000  0.000  0.000  0.000  0.000  0.000  0.071
    9  0.000  0.000  0.000  0.001  0.000  0.000  0.002  0.004  0.000  0.000  0.000  0.000  0.000  0.000  0.000  0.000  0.008
   10  0.000  0.000  0.000  0.000  0.000  0.000  0.000  0.015  0.004  0.000  0.000  0.000  0.000  0.000  0.000  0.000  0.021
   11  0.001  0.000  0.004  0.000  0.000  0.000  0.000  0.001  0.010  0.000  0.000  0.000  0.000  0.000  0.000  0.000  0.016
   12  0.004  0.000  0.000  0.003  0.000  0.000  0.001  0.001  0.005  0.000  0.000  0.000  0.000  0.000  0.000  0.000  0.015
   13  0.000  0.000  0.000  0.002  0.000  0.000  0.001  0.001  0.001  0.000  0.000  0.000  0.000  0.000  0.000  0.000  0.006
   14  0.000  0.000  0.000  0.000  0.000  0.000  0.001  0.002  0.025  0.000  0.000  0.000  0.000  0.000  0.000  0.000  0.028
   15  0.001  0.000  0.000  0.000  0.000  0.000  0.002  0.001  0.025  0.000  0.000  0.000  0.000  0.000  0.000  0.000  0.029
   16  0.011  0.000  0.001  0.001  0.000  0.000  0.005  0.008  0.001  0.000  0.000  0.000  0.000  0.000  0.000  0.000  0.027
   17  0.000  0.000  0.000  0.002  0.000  0.000  0.003  0.013  0.021  0.000  0.000  0.000  0.000  0.000  0.000  0.000  0.039
   18  0.001  0.000  0.000  0.000  0.000  0.000  0.017  0.011  0.005  0.000  0.000  0.000  0.000  0.000  0.000  0.000  0.033
   19  0.000  0.000  0.001  0.000  0.000  0.000  0.001  0.013  0.000  0.000  0.000  0.000  0.000  0.000  0.000  0.000  0.015
   20  0.000  0.000  0.001  0.001  0.000  0.000  0.000  0.022  0.001  0.000  0.000  0.000  0.000  0.000  0.000  0.000  0.025
   21  0.001  0.000  0.000  0.002  0.000  0.000  0.006  0.002  0.017  0.000  0.000  0.000  0.000  0.000  0.000  0.000  0.029
   22  0.000  0.000  0.000  0.002  0.000  0.000  0.001  0.046  0.000  0.000  0.000  0.000  0.000  0.000  0.000  0.000  0.050
   23  0.000  0.000  0.002  0.002  0.000  0.000  0.000  0.000  0.012  0.000  0.000  0.000  0.000  0.000  0.000  0.000  0.017
   24  0.000  0.000  0.001  0.003  0.000  0.000  0.020  0.004  0.008  0.000  0.000  0.000  0.000  0.000  0.000  0.000  0.037
   25  0.000  0.000  0.001  0.002  0.000  0.000  0.003  0.018  0.000  0.000  0.000  0.000  0.000  0.000  0.000  0.000  0.025
   26  0.000  0.000  0.001  0.003  0.000  0.000  0.000  0.002  0.007  0.000  0.000  0.000  0.000  0.000  0.000  0.000  0.013
   27  0.002  0.000  0.002  0.001  0.000  0.000  0.001  0.003  0.005  0.000  0.000  0.000  0.000  0.000  0.000  0.000  0.013
   28  0.000  0.000  0.000  0.001  0.000  0.000  0.005  0.003  0.003  0.000  0.000  0.000  0.000  0.000  0.000  0.000  0.013
   29  0.002  0.000  0.002  0.002  0.000  0.000  0.000  0.000  0.003  0.000  0.000  0.000  0.000  0.000  0.000  0.000  0.008
   30  0.000  0.000  0.001  0.000  0.000  0.000  0.001  0.000  0.004  0.000  0.000  0.000  0.000  0.000  0.000  0.000  0.007
   31  0.001  0.000  0.000  0.000  0.000  0.000  0.007  0.000  0.027  0.000  0.000  0.000  0.000  0.000  0.000  0.000  0.036
   32  0.001  0.000  0.000  0.000  0.000  0.000  0.000  0.004  0.001  0.000  0.000  0.000  0.000  0.000  0.000  0.000  0.006
   33  0.000  0.000  0.001  0.001  0.000  0.000  0.000  0.006  0.011  0.000  0.000  0.000  0.000  0.000  0.000  0.000  0.018
   34  0.004  0.000  0.000  0.000  0.000  0.000  0.003  0.001  0.002  0.000  0.000  0.000  0.000  0.000  0.000  0.000  0.011
tot    0.030  0.000  0.023  0.041  0.000  0.000  0.146  0.375  0.246  0.000  0.000  0.000  0.001  0.002  0.003  0.003  0.869
```

The filled states of r²SCAN, per eV and atom, summed from VASP's projections with a Gaussian of standard deviation 0.15 eV, and the two spectra in barns per eV and atom, are below. Rows with next to no filled states are left out.

| Binding energy (eV) | Tc s | Tc p | Tc d | Tc f | Gd p | Gd d | Gd f | Pt s | Pt p | Pt d | Pt f | At 1.5 keV | At 6 keV |
| --- | --- | --- | --- | --- | --- | --- | --- | --- | --- | --- | --- | --- | --- |
| -0.4 | 0.000 | 0.000 | 0.001 | 0.000 | 0.000 | 0.000 | 0.000 | 0.000 | 0.000 | 0.003 | 0.000 | 87.7 | 2.86 |
| -0.2 | 0.000 | 0.001 | 0.019 | 0.000 | 0.000 | 0.001 | 0.000 | 0.001 | 0.003 | 0.047 | 0.000 | 308 | 10.1 |
| 0.0 | 0.001 | 0.003 | 0.079 | 0.001 | 0.001 | 0.002 | 0.001 | 0.005 | 0.012 | 0.215 | 0.001 | 702 | 23 |
| 0.2 | 0.002 | 0.005 | 0.141 | 0.002 | 0.001 | 0.004 | 0.001 | 0.008 | 0.020 | 0.401 | 0.002 | 1140 | 37.4 |
| 0.4 | 0.002 | 0.007 | 0.169 | 0.003 | 0.001 | 0.004 | 0.001 | 0.010 | 0.022 | 0.488 | 0.002 | 1490 | 48.9 |
| 0.6 | 0.002 | 0.008 | 0.195 | 0.004 | 0.001 | 0.005 | 0.002 | 0.010 | 0.024 | 0.580 | 0.003 | 1750 | 57.6 |
| 0.8 | 0.003 | 0.009 | 0.215 | 0.005 | 0.001 | 0.005 | 0.002 | 0.011 | 0.026 | 0.647 | 0.003 | 1950 | 63.9 |
| 1.0 | 0.003 | 0.010 | 0.217 | 0.005 | 0.002 | 0.006 | 0.003 | 0.011 | 0.028 | 0.682 | 0.004 | 2070 | 68.3 |
| 1.2 | 0.003 | 0.010 | 0.207 | 0.005 | 0.002 | 0.006 | 0.003 | 0.012 | 0.030 | 0.711 | 0.004 | 2150 | 71.2 |
| 1.4 | 0.003 | 0.011 | 0.195 | 0.005 | 0.002 | 0.007 | 0.004 | 0.012 | 0.031 | 0.725 | 0.004 | 2220 | 74.1 |
| 1.6 | 0.004 | 0.012 | 0.196 | 0.005 | 0.002 | 0.007 | 0.005 | 0.013 | 0.033 | 0.772 | 0.004 | 2330 | 78 |
| 1.8 | 0.004 | 0.014 | 0.204 | 0.005 | 0.002 | 0.007 | 0.006 | 0.014 | 0.036 | 0.827 | 0.004 | 2450 | 82.1 |
| 2.0 | 0.005 | 0.016 | 0.206 | 0.005 | 0.003 | 0.008 | 0.007 | 0.015 | 0.037 | 0.852 | 0.005 | 2540 | 85.3 |
| 2.2 | 0.006 | 0.017 | 0.207 | 0.005 | 0.003 | 0.009 | 0.008 | 0.016 | 0.039 | 0.868 | 0.004 | 2590 | 87.2 |
| 2.4 | 0.006 | 0.018 | 0.213 | 0.004 | 0.003 | 0.010 | 0.008 | 0.017 | 0.041 | 0.869 | 0.004 | 2640 | 88.7 |
| 2.6 | 0.006 | 0.019 | 0.223 | 0.004 | 0.004 | 0.010 | 0.009 | 0.018 | 0.042 | 0.876 | 0.004 | 2710 | 90.9 |
| 2.8 | 0.007 | 0.020 | 0.235 | 0.004 | 0.004 | 0.011 | 0.011 | 0.020 | 0.043 | 0.927 | 0.004 | 2820 | 94.5 |
| 3.0 | 0.008 | 0.021 | 0.236 | 0.004 | 0.004 | 0.011 | 0.014 | 0.021 | 0.044 | 0.985 | 0.004 | 2910 | 97.8 |
| 3.2 | 0.008 | 0.021 | 0.214 | 0.004 | 0.004 | 0.010 | 0.018 | 0.021 | 0.045 | 0.979 | 0.004 | 2960 | 99.2 |
| 3.4 | 0.009 | 0.022 | 0.188 | 0.003 | 0.004 | 0.009 | 0.029 | 0.022 | 0.045 | 0.976 | 0.004 | 2990 | 99.5 |
| 3.6 | 0.008 | 0.023 | 0.169 | 0.003 | 0.003 | 0.008 | 0.058 | 0.022 | 0.046 | 0.991 | 0.004 | 3060 | 98.9 |
| 3.8 | 0.007 | 0.021 | 0.142 | 0.003 | 0.003 | 0.009 | 0.121 | 0.020 | 0.044 | 0.957 | 0.003 | 3230 | 96.8 |
| 4.0 | 0.007 | 0.020 | 0.120 | 0.003 | 0.003 | 0.008 | 0.299 | 0.019 | 0.041 | 0.879 | 0.003 | 3540 | 93.8 |
| 4.2 | 0.006 | 0.018 | 0.117 | 0.003 | 0.002 | 0.008 | 0.622 | 0.018 | 0.039 | 0.838 | 0.002 | 3800 | 91.4 |
| 4.4 | 0.006 | 0.016 | 0.117 | 0.003 | 0.002 | 0.007 | 0.526 | 0.016 | 0.039 | 0.823 | 0.002 | 3640 | 89.1 |
| 4.6 | 0.006 | 0.016 | 0.119 | 0.003 | 0.002 | 0.008 | 0.186 | 0.016 | 0.041 | 0.837 | 0.003 | 3120 | 86.1 |
| 4.8 | 0.006 | 0.017 | 0.118 | 0.003 | 0.002 | 0.008 | 0.062 | 0.016 | 0.041 | 0.827 | 0.002 | 2630 | 82 |
| 5.0 | 0.007 | 0.016 | 0.109 | 0.003 | 0.002 | 0.007 | 0.028 | 0.017 | 0.036 | 0.745 | 0.002 | 2300 | 76.8 |
| 5.2 | 0.009 | 0.016 | 0.106 | 0.002 | 0.001 | 0.007 | 0.014 | 0.022 | 0.031 | 0.690 | 0.002 | 2130 | 73 |
| 5.4 | 0.014 | 0.015 | 0.117 | 0.002 | 0.002 | 0.007 | 0.009 | 0.032 | 0.030 | 0.691 | 0.001 | 2080 | 72.2 |
| 5.6 | 0.022 | 0.015 | 0.129 | 0.002 | 0.002 | 0.007 | 0.005 | 0.042 | 0.029 | 0.705 | 0.001 | 2100 | 73.5 |
| 5.8 | 0.031 | 0.014 | 0.138 | 0.002 | 0.002 | 0.006 | 0.003 | 0.052 | 0.028 | 0.712 | 0.001 | 2130 | 75 |
| 6.0 | 0.038 | 0.013 | 0.146 | 0.002 | 0.002 | 0.005 | 0.002 | 0.064 | 0.027 | 0.719 | 0.001 | 2110 | 74.8 |
| 6.2 | 0.037 | 0.012 | 0.143 | 0.002 | 0.001 | 0.005 | 0.001 | 0.081 | 0.025 | 0.671 | 0.001 | 1980 | 71 |
| 6.4 | 0.032 | 0.011 | 0.128 | 0.001 | 0.001 | 0.004 | 0.001 | 0.099 | 0.023 | 0.564 | 0.000 | 1730 | 62.9 |
| 6.6 | 0.026 | 0.010 | 0.106 | 0.001 | 0.001 | 0.003 | 0.001 | 0.108 | 0.020 | 0.439 | 0.000 | 1390 | 51.6 |
| 6.8 | 0.021 | 0.008 | 0.072 | 0.000 | 0.001 | 0.002 | 0.000 | 0.103 | 0.016 | 0.288 | 0.000 | 1030 | 39.2 |
| 7.0 | 0.016 | 0.007 | 0.049 | 0.000 | 0.001 | 0.001 | 0.000 | 0.098 | 0.013 | 0.185 | 0.000 | 709 | 28.3 |
| 7.2 | 0.012 | 0.005 | 0.033 | 0.000 | 0.001 | 0.001 | 0.000 | 0.089 | 0.011 | 0.109 | 0.000 | 468 | 19.7 |
| 7.4 | 0.009 | 0.004 | 0.019 | 0.000 | 0.000 | 0.000 | 0.000 | 0.074 | 0.009 | 0.056 | 0.000 | 293 | 13.3 |
| 7.6 | 0.007 | 0.004 | 0.008 | 0.000 | 0.000 | 0.000 | 0.000 | 0.059 | 0.007 | 0.025 | 0.000 | 180 | 8.97 |
| 7.8 | 0.007 | 0.003 | 0.004 | 0.000 | 0.000 | 0.000 | 0.000 | 0.050 | 0.006 | 0.013 | 0.000 | 117 | 6.47 |
| 8.0 | 0.007 | 0.002 | 0.002 | 0.000 | 0.000 | 0.000 | 0.000 | 0.045 | 0.005 | 0.008 | 0.000 | 85.9 | 5.14 |
| 8.2 | 0.006 | 0.002 | 0.002 | 0.000 | 0.000 | 0.000 | 0.000 | 0.040 | 0.004 | 0.005 | 0.000 | 68.8 | 4.34 |
| 8.4 | 0.006 | 0.002 | 0.001 | 0.000 | 0.000 | 0.000 | 0.000 | 0.038 | 0.003 | 0.003 | 0.000 | 57.7 | 3.79 |
| 8.6 | 0.006 | 0.002 | 0.001 | 0.000 | 0.000 | 0.000 | 0.000 | 0.035 | 0.003 | 0.002 | 0.000 | 48.6 | 3.29 |
| 8.8 | 0.005 | 0.001 | 0.000 | 0.000 | 0.000 | 0.000 | 0.000 | 0.027 | 0.002 | 0.001 | 0.000 | 39.7 | 2.75 |
| 9.0 | 0.005 | 0.001 | 0.000 | 0.000 | 0.000 | 0.000 | 0.000 | 0.024 | 0.001 | 0.001 | 0.000 | 32.6 | 2.3 |
| 9.2 | 0.005 | 0.001 | 0.000 | 0.000 | 0.000 | 0.000 | 0.000 | 0.023 | 0.001 | 0.000 | 0.000 | 26.8 | 1.93 |
| 9.4 | 0.004 | 0.000 | 0.000 | 0.000 | 0.000 | 0.000 | 0.000 | 0.016 | 0.001 | 0.000 | 0.000 | 20.5 | 1.49 |
| 9.6 | 0.003 | 0.000 | 0.000 | 0.000 | 0.000 | 0.000 | 0.000 | 0.011 | 0.000 | 0.000 | 0.000 | 14 | 1.02 |
| 9.8 | 0.002 | 0.000 | 0.000 | 0.000 | 0.000 | 0.000 | 0.000 | 0.006 | 0.000 | 0.000 | 0.000 | 8.05 | 0.592 |
| 19.6 | 0.000 | 0.000 | 0.000 | 0.000 | 0.001 | 0.000 | 0.000 | 0.000 | 0.000 | 0.000 | 0.000 | 47.5 | 2.7 |
| 19.8 | 0.000 | 0.000 | 0.000 | 0.000 | 0.032 | 0.000 | 0.000 | 0.000 | 0.000 | 0.000 | 0.000 | 182 | 10.4 |
| 20.0 | 0.000 | 0.000 | 0.000 | 0.000 | 0.229 | 0.000 | 0.000 | 0.001 | 0.001 | 0.001 | 0.000 | 391 | 22.3 |
| 20.2 | 0.000 | 0.000 | 0.000 | 0.000 | 0.366 | 0.000 | 0.000 | 0.001 | 0.002 | 0.002 | 0.000 | 474 | 27 |
| 20.4 | 0.000 | 0.000 | 0.000 | 0.000 | 0.146 | 0.000 | 0.000 | 0.001 | 0.001 | 0.001 | 0.000 | 327 | 18.7 |
| 20.6 | 0.000 | 0.000 | 0.000 | 0.000 | 0.016 | 0.000 | 0.000 | 0.000 | 0.000 | 0.000 | 0.000 | 129 | 7.38 |
| 22.2 | 0.000 | 0.000 | 0.000 | 0.000 | 0.004 | 0.000 | 0.000 | 0.000 | 0.000 | 0.000 | 0.000 | 87.8 | 5.01 |
| 22.4 | 0.000 | 0.000 | 0.000 | 0.000 | 0.082 | 0.000 | 0.000 | 0.000 | 0.000 | 0.000 | 0.000 | 273 | 15.6 |
| 22.6 | 0.000 | 0.000 | 0.000 | 0.000 | 0.352 | 0.000 | 0.000 | 0.001 | 0.001 | 0.001 | 0.000 | 470 | 26.8 |
| 22.8 | 0.000 | 0.000 | 0.000 | 0.000 | 0.307 | 0.000 | 0.000 | 0.001 | 0.001 | 0.001 | 0.000 | 447 | 25.5 |
| 23.0 | 0.000 | 0.000 | 0.000 | 0.000 | 0.058 | 0.000 | 0.000 | 0.000 | 0.000 | 0.000 | 0.000 | 237 | 13.5 |
| 23.2 | 0.000 | 0.000 | 0.000 | 0.000 | 0.002 | 0.000 | 0.000 | 0.000 | 0.000 | 0.000 | 0.000 | 70 | 3.99 |

The peaks at 1.5 keV are below. A peak's place in LAK is the energy that has the same share of the electrons above it.

| Phase | Binding energy (eV) | In LAK (eV) | Height (b/eV per atom) | Made of |
| --- | --- | --- | --- | --- |
| F1-1 | 4.2 ± 0.2 | 4.4 | 3800 | Pt d 57%, Gd f 36% |
| F1-1 | 20.2 ± <0.1 | 20.2 | 474 | Gd p 99% |
| F1-1 | 22.7 ± 0.2 | 22.9 | 493 | Gd p 99% |

### GdTc4Pt12, polymorph F1, ordering F1-45

In r²SCAN, on a 10×5×3 mesh, the Fermi level is at 10.6894 eV. The settings and the last cycles are below, and then, as a sample of VASP's projections, those of the highest filled band of spin up at the first k-point. The atoms are 8 Tc, 2 Gd, 24 Pt, in that order.

```
ENCUT = 500
ISMEAR = 0
SIGMA = 0.1
ISPIN = 2
METAGGA = R2SCAN
LORBIT = 1
RWIGS = 1.45 1.45 1.36

       N       E                     dE             d eps       ncg     rms          rms(c)
DAV:  24    -0.153637760841E+04   -0.27183E-03   -0.10479E-03132645   0.969E-02    0.255E+00
DAV:  25    -0.153637760626E+04    0.21485E-05   -0.61541E-05 68205   0.291E-02
   1 F= -.15363776E+04 E0= -.15363092E+04  d E =-.136743E+00  mag=   -14.0605

band   286 # energy   10.66689161 # occ.  0.62468230
ion      s     py     pz     px    dxy    dyz    dz2    dxz  x2-y2  fy3x2   fxyz   fyz2    fz3   fxz2   fzx2    fx3    tot
    1  0.000  0.000  0.000  0.000  0.000  0.000  0.087  0.006  0.001  0.000  0.000  0.000  0.000  0.000  0.000  0.000  0.095
    2  0.000  0.000  0.001  0.000  0.000  0.000  0.032  0.001  0.000  0.000  0.000  0.000  0.000  0.000  0.001  0.000  0.035
    3  0.000  0.000  0.000  0.000  0.000  0.000  0.001  0.002  0.000  0.000  0.000  0.000  0.000  0.000  0.000  0.000  0.004
    4  0.000  0.000  0.000  0.000  0.000  0.000  0.010  0.039  0.020  0.000  0.000  0.000  0.000  0.000  0.000  0.000  0.071
    5  0.000  0.000  0.000  0.002  0.000  0.000  0.000  0.000  0.011  0.000  0.000  0.000  0.000  0.001  0.000  0.000  0.015
    6  0.000  0.000  0.000  0.000  0.000  0.000  0.008  0.007  0.018  0.000  0.000  0.000  0.000  0.000  0.000  0.000  0.034
    7  0.001  0.000  0.000  0.001  0.000  0.000  0.099  0.045  0.000  0.000  0.000  0.000  0.000  0.000  0.000  0.000  0.147
    8  0.000  0.000  0.000  0.000  0.000  0.000  0.003  0.004  0.004  0.000  0.000  0.000  0.000  0.001  0.000  0.000  0.014
    9  0.001  0.000  0.000  0.000  0.000  0.000  0.000  0.000  0.001  0.000  0.000  0.000  0.000  0.000  0.000  0.000  0.003
   10  0.000  0.000  0.000  0.000  0.000  0.000  0.000  0.005  0.003  0.000  0.000  0.000  0.000  0.000  0.000  0.000  0.009
   11  0.001  0.000  0.002  0.000  0.000  0.000  0.000  0.001  0.001  0.000  0.000  0.000  0.000  0.000  0.000  0.000  0.005
   12  0.002  0.000  0.000  0.000  0.000  0.000  0.007  0.003  0.023  0.000  0.000  0.000  0.000  0.000  0.000  0.000  0.036
   13  0.000  0.000  0.001  0.000  0.000  0.000  0.000  0.000  0.007  0.000  0.000  0.000  0.000  0.000  0.000  0.000  0.009
   14  0.001  0.000  0.000  0.000  0.000  0.000  0.000  0.000  0.008  0.000  0.000  0.000  0.000  0.000  0.000  0.000  0.010
   15  0.000  0.000  0.000  0.000  0.000  0.000  0.010  0.018  0.000  0.000  0.000  0.000  0.000  0.000  0.000  0.000  0.028
   16  0.001  0.000  0.000  0.000  0.000  0.000  0.029  0.011  0.051  0.000  0.000  0.000  0.000  0.000  0.000  0.000  0.093
   17  0.004  0.000  0.001  0.000  0.000  0.000  0.002  0.001  0.002  0.000  0.000  0.000  0.000  0.000  0.000  0.000  0.011
   18  0.000  0.000  0.000  0.000  0.000  0.000  0.001  0.032  0.007  0.000  0.000  0.000  0.000  0.000  0.000  0.000  0.040
   19  0.000  0.000  0.000  0.000  0.000  0.000  0.006  0.003  0.002  0.000  0.000  0.000  0.000  0.000  0.000  0.000  0.012
   20  0.000  0.000  0.002  0.000  0.000  0.000  0.000  0.000  0.002  0.000  0.000  0.000  0.000  0.000  0.000  0.000  0.005
   21  0.000  0.000  0.001  0.002  0.000  0.000  0.001  0.007  0.000  0.000  0.000  0.000  0.000  0.000  0.000  0.000  0.010
   22  0.001  0.000  0.001  0.000  0.000  0.000  0.006  0.003  0.003  0.000  0.000  0.000  0.000  0.000  0.000  0.000  0.014
   23  0.000  0.000  0.001  0.000  0.000  0.000  0.000  0.003  0.008  0.000  0.000  0.000  0.000  0.000  0.000  0.000  0.012
   24  0.000  0.000  0.001  0.000  0.000  0.000  0.002  0.004  0.012  0.000  0.000  0.000  0.000  0.000  0.000  0.000  0.020
   25  0.000  0.000  0.001  0.000  0.000  0.000  0.000  0.003  0.000  0.000  0.000  0.000  0.000  0.000  0.000  0.000  0.004
   26  0.000  0.000  0.000  0.000  0.000  0.000  0.000  0.007  0.000  0.000  0.000  0.000  0.000  0.000  0.000  0.000  0.008
   27  0.000  0.000  0.001  0.001  0.000  0.000  0.005  0.003  0.002  0.000  0.000  0.000  0.000  0.000  0.000  0.000  0.013
   28  0.000  0.000  0.000  0.001  0.000  0.000  0.009  0.001  0.007  0.000  0.000  0.000  0.000  0.000  0.000  0.000  0.018
   29  0.000  0.000  0.002  0.000  0.000  0.000  0.002  0.000  0.002  0.000  0.000  0.000  0.000  0.000  0.000  0.000  0.006
   30  0.003  0.000  0.000  0.002  0.000  0.000  0.009  0.016  0.055  0.000  0.000  0.000  0.000  0.000  0.000  0.000  0.086
   31  0.002  0.000  0.000  0.000  0.000  0.000  0.006  0.002  0.009  0.000  0.000  0.000  0.000  0.000  0.000  0.000  0.019
   32  0.000  0.000  0.001  0.000  0.000  0.000  0.002  0.000  0.000  0.000  0.000  0.000  0.000  0.000  0.000  0.000  0.003
   33  0.000  0.000  0.001  0.000  0.000  0.000  0.005  0.002  0.006  0.000  0.000  0.000  0.000  0.000  0.000  0.000  0.014
   34  0.002  0.000  0.000  0.002  0.000  0.000  0.000  0.000  0.000  0.000  0.000  0.000  0.000  0.000  0.000  0.000  0.005
tot    0.024  0.000  0.016  0.014  0.000  0.000  0.343  0.230  0.268  0.000  0.000  0.000  0.002  0.003  0.004  0.002  0.906
```

In LAK, on a 10×5×3 mesh, the Fermi level is at 10.9978 eV. The settings and the last cycles are below, and then, as a sample of VASP's projections, those of the highest filled band of spin up at the first k-point. The atoms are 8 Tc, 2 Gd, 24 Pt, in that order.

```
ENCUT = 500
ISMEAR = 0
SIGMA = 0.1
ISPIN = 2
METAGGA = LAK
LORBIT = 1
RWIGS = 1.45 1.45 1.36

       N       E                     dE             d eps       ncg     rms          rms(c)
DAV:  59     0.149105601601E+04   -0.10940E-03   -0.13560E-05 47490   0.110E-02    0.200E-01
DAV:  60     0.149105599533E+04   -0.20679E-04   -0.45856E-06 47370   0.849E-03
   1 F= 0.14910560E+04 E0= 0.14911127E+04  d E =-.113318E+00  mag=   -12.6094

band   287 # energy   10.94130588 # occ.  0.78766579
ion      s     py     pz     px    dxy    dyz    dz2    dxz  x2-y2  fy3x2   fxyz   fyz2    fz3   fxz2   fzx2    fx3    tot
    1  0.000  0.000  0.001  0.000  0.000  0.000  0.058  0.004  0.000  0.000  0.000  0.000  0.000  0.000  0.000  0.000  0.062
    2  0.000  0.000  0.003  0.000  0.000  0.000  0.017  0.001  0.001  0.000  0.000  0.000  0.000  0.000  0.001  0.000  0.024
    3  0.000  0.000  0.000  0.000  0.000  0.000  0.006  0.002  0.000  0.000  0.000  0.000  0.000  0.000  0.000  0.000  0.009
    4  0.000  0.000  0.000  0.000  0.000  0.000  0.001  0.019  0.000  0.000  0.000  0.000  0.000  0.000  0.000  0.000  0.021
    5  0.001  0.000  0.000  0.003  0.000  0.000  0.003  0.000  0.019  0.000  0.000  0.000  0.000  0.001  0.001  0.000  0.027
    6  0.000  0.000  0.000  0.000  0.000  0.000  0.028  0.010  0.009  0.000  0.000  0.000  0.000  0.000  0.000  0.000  0.049
    7  0.002  0.000  0.000  0.001  0.000  0.000  0.129  0.039  0.000  0.000  0.000  0.000  0.000  0.001  0.000  0.000  0.173
    8  0.000  0.000  0.000  0.000  0.000  0.000  0.000  0.002  0.003  0.000  0.000  0.000  0.000  0.001  0.000  0.000  0.007
    9  0.001  0.000  0.000  0.000  0.000  0.000  0.000  0.000  0.001  0.000  0.000  0.000  0.001  0.000  0.000  0.000  0.003
   10  0.000  0.000  0.000  0.000  0.000  0.000  0.000  0.005  0.003  0.000  0.000  0.000  0.000  0.000  0.000  0.000  0.010
   11  0.002  0.000  0.002  0.000  0.000  0.000  0.000  0.000  0.002  0.000  0.000  0.000  0.000  0.000  0.000  0.000  0.007
   12  0.003  0.000  0.000  0.001  0.000  0.000  0.005  0.005  0.021  0.000  0.000  0.000  0.000  0.000  0.000  0.000  0.036
   13  0.000  0.000  0.001  0.000  0.000  0.000  0.000  0.001  0.011  0.000  0.000  0.000  0.000  0.000  0.001  0.000  0.014
   14  0.000  0.000  0.000  0.000  0.000  0.000  0.000  0.000  0.000  0.000  0.000  0.000  0.000  0.000  0.000  0.000  0.002
   15  0.001  0.000  0.000  0.000  0.000  0.000  0.006  0.016  0.002  0.000  0.000  0.000  0.000  0.000  0.000  0.000  0.025
   16  0.002  0.000  0.000  0.000  0.000  0.000  0.023  0.016  0.054  0.000  0.000  0.000  0.000  0.000  0.000  0.000  0.096
   17  0.004  0.000  0.001  0.000  0.000  0.000  0.000  0.004  0.002  0.000  0.000  0.000  0.000  0.000  0.000  0.000  0.013
   18  0.000  0.000  0.000  0.000  0.000  0.000  0.002  0.035  0.009  0.000  0.000  0.000  0.000  0.000  0.000  0.000  0.046
   19  0.000  0.000  0.000  0.000  0.000  0.000  0.002  0.001  0.000  0.000  0.000  0.000  0.000  0.000  0.000  0.000  0.003
   20  0.001  0.000  0.003  0.000  0.000  0.000  0.001  0.000  0.004  0.000  0.000  0.000  0.000  0.000  0.000  0.000  0.008
   21  0.000  0.000  0.001  0.002  0.000  0.000  0.000  0.008  0.000  0.000  0.000  0.000  0.000  0.000  0.000  0.000  0.011
   22  0.002  0.000  0.001  0.000  0.000  0.000  0.006  0.006  0.004  0.000  0.000  0.000  0.000  0.000  0.000  0.000  0.017
   23  0.000  0.000  0.000  0.001  0.000  0.000  0.001  0.001  0.009  0.000  0.000  0.000  0.000  0.000  0.000  0.000  0.012
   24  0.001  0.000  0.000  0.000  0.000  0.000  0.001  0.007  0.012  0.000  0.000  0.000  0.000  0.000  0.000  0.000  0.021
   25  0.000  0.000  0.001  0.001  0.000  0.000  0.000  0.001  0.001  0.000  0.000  0.000  0.000  0.000  0.000  0.000  0.004
   26  0.000  0.000  0.000  0.000  0.000  0.000  0.000  0.006  0.002  0.000  0.000  0.000  0.000  0.000  0.000  0.000  0.008
   27  0.000  0.000  0.001  0.001  0.000  0.000  0.008  0.005  0.005  0.000  0.000  0.000  0.000  0.000  0.000  0.000  0.020
   28  0.001  0.000  0.000  0.001  0.000  0.000  0.004  0.000  0.002  0.000  0.000  0.000  0.000  0.000  0.000  0.000  0.008
   29  0.000  0.000  0.002  0.000  0.000  0.000  0.000  0.000  0.003  0.000  0.000  0.000  0.000  0.000  0.000  0.000  0.005
   30  0.003  0.000  0.000  0.002  0.000  0.000  0.015  0.021  0.081  0.000  0.000  0.000  0.000  0.000  0.000  0.000  0.122
   31  0.002  0.000  0.000  0.000  0.000  0.000  0.008  0.002  0.010  0.000  0.000  0.000  0.000  0.000  0.000  0.000  0.023
   32  0.000  0.000  0.001  0.000  0.000  0.000  0.001  0.002  0.001  0.000  0.000  0.000  0.000  0.000  0.000  0.000  0.005
   33  0.000  0.000  0.000  0.000  0.000  0.000  0.000  0.001  0.001  0.000  0.000  0.000  0.000  0.000  0.000  0.000  0.003
   34  0.002  0.000  0.000  0.002  0.000  0.000  0.000  0.000  0.000  0.000  0.000  0.000  0.000  0.000  0.000  0.000  0.005
tot    0.029  0.000  0.019  0.018  0.000  0.000  0.327  0.219  0.274  0.000  0.000  0.000  0.002  0.003  0.005  0.001  0.898
```

The filled states of r²SCAN, per eV and atom, summed from VASP's projections with a Gaussian of standard deviation 0.15 eV, and the two spectra in barns per eV and atom, are below. Rows with next to no filled states are left out.

| Binding energy (eV) | Tc s | Tc p | Tc d | Tc f | Gd p | Gd d | Gd f | Pt s | Pt p | Pt d | Pt f | At 1.5 keV | At 6 keV |
| --- | --- | --- | --- | --- | --- | --- | --- | --- | --- | --- | --- | --- | --- |
| -0.4 | 0.000 | 0.000 | 0.002 | 0.000 | 0.000 | 0.000 | 0.000 | 0.000 | 0.000 | 0.003 | 0.000 | 99.7 | 3.18 |
| -0.2 | 0.000 | 0.001 | 0.025 | 0.000 | 0.000 | 0.001 | 0.000 | 0.001 | 0.003 | 0.051 | 0.000 | 350 | 11.2 |
| 0.0 | 0.001 | 0.004 | 0.109 | 0.002 | 0.001 | 0.003 | 0.001 | 0.006 | 0.012 | 0.239 | 0.001 | 795 | 25.6 |
| 0.2 | 0.002 | 0.006 | 0.182 | 0.004 | 0.001 | 0.005 | 0.001 | 0.010 | 0.021 | 0.446 | 0.002 | 1260 | 41 |
| 0.4 | 0.002 | 0.007 | 0.191 | 0.004 | 0.001 | 0.005 | 0.001 | 0.011 | 0.023 | 0.527 | 0.002 | 1590 | 51.9 |
| 0.6 | 0.002 | 0.008 | 0.189 | 0.004 | 0.001 | 0.005 | 0.002 | 0.010 | 0.024 | 0.583 | 0.003 | 1790 | 59 |
| 0.8 | 0.002 | 0.009 | 0.187 | 0.004 | 0.001 | 0.005 | 0.002 | 0.011 | 0.025 | 0.645 | 0.003 | 1970 | 65.3 |
| 1.0 | 0.002 | 0.010 | 0.187 | 0.005 | 0.002 | 0.006 | 0.003 | 0.012 | 0.027 | 0.725 | 0.004 | 2150 | 71.6 |
| 1.2 | 0.003 | 0.012 | 0.196 | 0.005 | 0.002 | 0.007 | 0.004 | 0.012 | 0.028 | 0.787 | 0.004 | 2300 | 76.9 |
| 1.4 | 0.003 | 0.013 | 0.200 | 0.005 | 0.002 | 0.007 | 0.004 | 0.013 | 0.029 | 0.811 | 0.005 | 2390 | 80.1 |
| 1.6 | 0.004 | 0.014 | 0.203 | 0.005 | 0.002 | 0.008 | 0.005 | 0.014 | 0.031 | 0.820 | 0.005 | 2440 | 81.7 |
| 1.8 | 0.004 | 0.016 | 0.207 | 0.005 | 0.002 | 0.008 | 0.006 | 0.014 | 0.033 | 0.825 | 0.005 | 2460 | 82.4 |
| 2.0 | 0.004 | 0.017 | 0.203 | 0.004 | 0.003 | 0.008 | 0.006 | 0.015 | 0.035 | 0.811 | 0.005 | 2480 | 83.2 |
| 2.2 | 0.005 | 0.018 | 0.213 | 0.004 | 0.003 | 0.009 | 0.007 | 0.017 | 0.037 | 0.828 | 0.004 | 2550 | 85.3 |
| 2.4 | 0.005 | 0.020 | 0.240 | 0.004 | 0.004 | 0.010 | 0.008 | 0.018 | 0.040 | 0.870 | 0.004 | 2660 | 88.9 |
| 2.6 | 0.006 | 0.021 | 0.252 | 0.004 | 0.004 | 0.011 | 0.009 | 0.020 | 0.043 | 0.916 | 0.004 | 2770 | 92.6 |
| 2.8 | 0.007 | 0.021 | 0.242 | 0.004 | 0.004 | 0.011 | 0.011 | 0.021 | 0.044 | 0.942 | 0.004 | 2840 | 95.1 |
| 3.0 | 0.008 | 0.021 | 0.220 | 0.003 | 0.004 | 0.010 | 0.014 | 0.020 | 0.044 | 0.942 | 0.004 | 2870 | 96.4 |
| 3.2 | 0.009 | 0.022 | 0.197 | 0.003 | 0.004 | 0.009 | 0.021 | 0.020 | 0.045 | 0.958 | 0.004 | 2910 | 97.8 |
| 3.4 | 0.009 | 0.023 | 0.175 | 0.003 | 0.003 | 0.009 | 0.037 | 0.020 | 0.047 | 0.990 | 0.004 | 2990 | 99.2 |
| 3.6 | 0.009 | 0.023 | 0.153 | 0.003 | 0.003 | 0.009 | 0.071 | 0.020 | 0.047 | 0.994 | 0.004 | 3090 | 98.8 |
| 3.8 | 0.008 | 0.021 | 0.133 | 0.003 | 0.003 | 0.008 | 0.144 | 0.020 | 0.045 | 0.941 | 0.003 | 3270 | 95.7 |
| 4.0 | 0.007 | 0.019 | 0.118 | 0.003 | 0.003 | 0.008 | 0.375 | 0.018 | 0.040 | 0.845 | 0.003 | 3590 | 91.9 |
| 4.2 | 0.006 | 0.017 | 0.113 | 0.003 | 0.002 | 0.007 | 0.667 | 0.017 | 0.039 | 0.804 | 0.002 | 3780 | 89.6 |
| 4.4 | 0.006 | 0.016 | 0.117 | 0.003 | 0.002 | 0.007 | 0.435 | 0.016 | 0.039 | 0.825 | 0.002 | 3520 | 88.1 |
| 4.6 | 0.006 | 0.017 | 0.123 | 0.003 | 0.002 | 0.008 | 0.134 | 0.016 | 0.041 | 0.853 | 0.002 | 3010 | 86 |
| 4.8 | 0.007 | 0.017 | 0.123 | 0.003 | 0.002 | 0.008 | 0.048 | 0.016 | 0.040 | 0.827 | 0.002 | 2570 | 81.9 |
| 5.0 | 0.008 | 0.017 | 0.118 | 0.003 | 0.002 | 0.007 | 0.022 | 0.017 | 0.035 | 0.745 | 0.002 | 2270 | 76.3 |
| 5.2 | 0.011 | 0.015 | 0.116 | 0.002 | 0.001 | 0.007 | 0.012 | 0.023 | 0.030 | 0.674 | 0.002 | 2090 | 71.8 |
| 5.4 | 0.017 | 0.014 | 0.123 | 0.002 | 0.001 | 0.007 | 0.007 | 0.032 | 0.028 | 0.664 | 0.001 | 2040 | 70.9 |
| 5.6 | 0.026 | 0.015 | 0.135 | 0.002 | 0.001 | 0.006 | 0.004 | 0.042 | 0.028 | 0.697 | 0.001 | 2080 | 72.8 |
| 5.8 | 0.036 | 0.014 | 0.146 | 0.002 | 0.001 | 0.006 | 0.003 | 0.054 | 0.028 | 0.715 | 0.001 | 2120 | 74.8 |
| 6.0 | 0.041 | 0.013 | 0.150 | 0.002 | 0.002 | 0.005 | 0.002 | 0.070 | 0.027 | 0.711 | 0.001 | 2080 | 74.2 |
| 6.2 | 0.038 | 0.011 | 0.136 | 0.001 | 0.002 | 0.005 | 0.001 | 0.088 | 0.025 | 0.645 | 0.001 | 1920 | 69.4 |
| 6.4 | 0.031 | 0.010 | 0.115 | 0.001 | 0.001 | 0.003 | 0.001 | 0.101 | 0.023 | 0.537 | 0.000 | 1640 | 60.2 |
| 6.6 | 0.024 | 0.008 | 0.087 | 0.001 | 0.001 | 0.003 | 0.000 | 0.105 | 0.019 | 0.399 | 0.000 | 1280 | 48.2 |
| 6.8 | 0.017 | 0.007 | 0.057 | 0.000 | 0.001 | 0.002 | 0.000 | 0.098 | 0.015 | 0.259 | 0.000 | 930 | 36.1 |
| 7.0 | 0.013 | 0.006 | 0.040 | 0.000 | 0.001 | 0.001 | 0.000 | 0.095 | 0.012 | 0.169 | 0.000 | 642 | 26 |
| 7.2 | 0.010 | 0.005 | 0.028 | 0.000 | 0.001 | 0.001 | 0.000 | 0.088 | 0.011 | 0.101 | 0.000 | 425 | 18.2 |
| 7.4 | 0.009 | 0.004 | 0.014 | 0.000 | 0.000 | 0.000 | 0.000 | 0.070 | 0.009 | 0.047 | 0.000 | 266 | 12.4 |
| 7.6 | 0.009 | 0.003 | 0.006 | 0.000 | 0.000 | 0.000 | 0.000 | 0.060 | 0.008 | 0.021 | 0.000 | 164 | 8.48 |
| 7.8 | 0.008 | 0.003 | 0.003 | 0.000 | 0.000 | 0.000 | 0.000 | 0.049 | 0.006 | 0.012 | 0.000 | 109 | 6.18 |
| 8.0 | 0.007 | 0.002 | 0.002 | 0.000 | 0.000 | 0.000 | 0.000 | 0.041 | 0.005 | 0.007 | 0.000 | 80 | 4.88 |
| 8.2 | 0.006 | 0.002 | 0.001 | 0.000 | 0.000 | 0.000 | 0.000 | 0.040 | 0.004 | 0.004 | 0.000 | 64.6 | 4.15 |
| 8.4 | 0.006 | 0.001 | 0.001 | 0.000 | 0.000 | 0.000 | 0.000 | 0.037 | 0.003 | 0.003 | 0.000 | 54 | 3.59 |
| 8.6 | 0.005 | 0.001 | 0.001 | 0.000 | 0.000 | 0.000 | 0.000 | 0.031 | 0.002 | 0.002 | 0.000 | 44.1 | 3.01 |
| 8.8 | 0.004 | 0.001 | 0.000 | 0.000 | 0.000 | 0.000 | 0.000 | 0.025 | 0.002 | 0.001 | 0.000 | 35.7 | 2.5 |
| 9.0 | 0.004 | 0.001 | 0.000 | 0.000 | 0.000 | 0.000 | 0.000 | 0.024 | 0.001 | 0.001 | 0.000 | 30.5 | 2.17 |
| 9.2 | 0.004 | 0.001 | 0.000 | 0.000 | 0.000 | 0.000 | 0.000 | 0.024 | 0.001 | 0.000 | 0.000 | 26.2 | 1.9 |
| 9.4 | 0.003 | 0.000 | 0.000 | 0.000 | 0.000 | 0.000 | 0.000 | 0.017 | 0.001 | 0.000 | 0.000 | 20.4 | 1.49 |
| 9.6 | 0.003 | 0.000 | 0.000 | 0.000 | 0.000 | 0.000 | 0.000 | 0.011 | 0.000 | 0.000 | 0.000 | 13.6 | 0.997 |
| 19.6 | 0.000 | 0.000 | 0.000 | 0.000 | 0.003 | 0.000 | 0.000 | 0.000 | 0.000 | 0.000 | 0.000 | 71.9 | 4.1 |
| 19.8 | 0.000 | 0.000 | 0.000 | 0.000 | 0.063 | 0.000 | 0.000 | 0.000 | 0.000 | 0.000 | 0.000 | 236 | 13.4 |
| 20.0 | 0.000 | 0.000 | 0.000 | 0.000 | 0.299 | 0.000 | 0.000 | 0.001 | 0.001 | 0.002 | 0.000 | 434 | 24.8 |
| 20.2 | 0.000 | 0.000 | 0.000 | 0.000 | 0.326 | 0.000 | 0.000 | 0.001 | 0.001 | 0.002 | 0.000 | 454 | 25.9 |
| 20.4 | 0.000 | 0.000 | 0.000 | 0.000 | 0.092 | 0.000 | 0.000 | 0.001 | 0.000 | 0.000 | 0.000 | 270 | 15.4 |
| 20.6 | 0.000 | 0.000 | 0.000 | 0.000 | 0.007 | 0.000 | 0.000 | 0.000 | 0.000 | 0.000 | 0.000 | 92.4 | 5.27 |
| 22.2 | 0.000 | 0.000 | 0.000 | 0.000 | 0.009 | 0.000 | 0.000 | 0.000 | 0.000 | 0.000 | 0.000 | 122 | 6.96 |
| 22.4 | 0.000 | 0.000 | 0.000 | 0.000 | 0.136 | 0.000 | 0.000 | 0.000 | 0.000 | 0.001 | 0.000 | 328 | 18.7 |
| 22.6 | 0.000 | 0.000 | 0.000 | 0.000 | 0.391 | 0.000 | 0.000 | 0.001 | 0.001 | 0.001 | 0.000 | 489 | 27.9 |
| 22.8 | 0.000 | 0.000 | 0.000 | 0.000 | 0.236 | 0.000 | 0.000 | 0.001 | 0.001 | 0.001 | 0.000 | 405 | 23.1 |
| 23.0 | 0.000 | 0.000 | 0.000 | 0.000 | 0.031 | 0.000 | 0.000 | 0.000 | 0.000 | 0.000 | 0.000 | 187 | 10.7 |
| 23.2 | 0.000 | 0.000 | 0.000 | 0.000 | 0.001 | 0.000 | 0.000 | 0.000 | 0.000 | 0.000 | 0.000 | 48.3 | 2.75 |

The peaks at 1.5 keV are below. A peak's place in LAK is the energy that has the same share of the electrons above it.

| Phase | Binding energy (eV) | In LAK (eV) | Height (b/eV per atom) | Made of |
| --- | --- | --- | --- | --- |
| F1-45 | 4.2 ± 0.2 | 4.4 | 3780 | Pt d 56%, Gd f 37% |
| F1-45 | 20.1 ± <0.1 | 20.1 | 476 | Gd p 99% |
| F1-45 | 22.6 ± 0.2 | 22.8 | 489 | Gd p 99% |

### TcPt2, a competing phase

In r²SCAN, on a 14×14×6 mesh, the Fermi level is at 11.5799 eV. The settings and the last cycles are below, and then, as a sample of VASP's projections, those of the highest filled band at the first k-point. The atoms are 1 Tc, 2 Pt, in that order.

```
ENCUT = 500
ISMEAR = 0
SIGMA = 0.1
METAGGA = R2SCAN
LORBIT = 1
RWIGS = 1.45 1.36

       N       E                     dE             d eps       ncg     rms          rms(c)
DAV:   8    -0.129629039422E+03    0.88568E-05   -0.19092E-05 23367   0.450E-02    0.208E-02
DAV:   9    -0.129629037100E+03    0.23218E-05   -0.34282E-06 11090   0.249E-02
   1 F= -.12962904E+03 E0= -.12962259E+03  d E =-.128997E-01

band    27 # energy   11.16819267 # occ.  1.99999999
ion      s     py     pz     px    dxy    dyz    dz2    dxz  x2-y2  fy3x2   fxyz   fyz2    fz3   fxz2   fzx2    fx3    tot
    1  0.044  0.000  0.000  0.000  0.000  0.000  0.568  0.000  0.000  0.000  0.000  0.000  0.000  0.000  0.000  0.000  0.612
    2  0.003  0.000  0.042  0.000  0.000  0.000  0.069  0.000  0.000  0.000  0.000  0.000  0.005  0.000  0.000  0.000  0.119
    3  0.003  0.000  0.042  0.000  0.000  0.000  0.069  0.000  0.000  0.000  0.000  0.000  0.005  0.000  0.000  0.000  0.119
tot    0.050  0.000  0.084  0.000  0.000  0.000  0.705  0.000  0.000  0.000  0.000  0.000  0.010  0.000  0.000  0.000  0.849
```

In LAK, on a 14×14×6 mesh, the Fermi level is at 11.8615 eV. The settings and the last cycles are below, and then, as a sample of VASP's projections, those of the highest filled band at the first k-point. The atoms are 1 Tc, 2 Pt, in that order.

```
ENCUT = 500
ISMEAR = 0
SIGMA = 0.1
METAGGA = LAK
LORBIT = 1
RWIGS = 1.45 1.36

       N       E                     dE             d eps       ncg     rms          rms(c)
DAV:   8     0.124150323055E+03   -0.41285E-04   -0.99298E-05 24998   0.806E-02    0.101E-01
DAV:   9     0.124150321046E+03   -0.20089E-05   -0.10209E-05 18960   0.286E-02
   1 F= 0.12415032E+03 E0= 0.12415659E+03  d E =-.125395E-01

band    27 # energy   11.43168263 # occ.  2.00000000
ion      s     py     pz     px    dxy    dyz    dz2    dxz  x2-y2  fy3x2   fxyz   fyz2    fz3   fxz2   fzx2    fx3    tot
    1  0.050  0.000  0.000  0.000  0.000  0.000  0.552  0.000  0.000  0.000  0.000  0.000  0.000  0.000  0.000  0.000  0.602
    2  0.003  0.000  0.048  0.000  0.000  0.000  0.058  0.000  0.000  0.000  0.000  0.000  0.005  0.000  0.000  0.000  0.115
    3  0.003  0.000  0.048  0.000  0.000  0.000  0.058  0.000  0.000  0.000  0.000  0.000  0.005  0.000  0.000  0.000  0.115
tot    0.057  0.000  0.097  0.000  0.000  0.000  0.668  0.000  0.000  0.000  0.000  0.000  0.011  0.000  0.000  0.000  0.832
```

The filled states of r²SCAN, per eV and atom, summed from VASP's projections with a Gaussian of standard deviation 0.15 eV, and the two spectra in barns per eV and atom, are below. Rows with next to no filled states are left out.

| Binding energy (eV) | Tc s | Tc p | Tc d | Tc f | Pt s | Pt p | Pt d | Pt f | At 1.5 keV | At 6 keV |
| --- | --- | --- | --- | --- | --- | --- | --- | --- | --- | --- |
| -0.4 | 0.000 | 0.000 | 0.003 | 0.000 | 0.000 | 0.000 | 0.003 | 0.000 | 95.5 | 2.74 |
| -0.2 | 0.001 | 0.001 | 0.041 | 0.001 | 0.001 | 0.004 | 0.042 | 0.001 | 334 | 9.58 |
| 0.0 | 0.002 | 0.005 | 0.179 | 0.003 | 0.003 | 0.016 | 0.192 | 0.002 | 745 | 21.3 |
| 0.2 | 0.004 | 0.010 | 0.343 | 0.006 | 0.004 | 0.027 | 0.340 | 0.005 | 1120 | 32.1 |
| 0.4 | 0.004 | 0.011 | 0.355 | 0.006 | 0.004 | 0.027 | 0.362 | 0.005 | 1240 | 35.5 |
| 0.6 | 0.002 | 0.007 | 0.245 | 0.004 | 0.004 | 0.023 | 0.282 | 0.004 | 1130 | 32.9 |
| 0.8 | 0.002 | 0.006 | 0.191 | 0.003 | 0.004 | 0.021 | 0.230 | 0.003 | 1090 | 32.3 |
| 1.0 | 0.002 | 0.010 | 0.238 | 0.005 | 0.006 | 0.029 | 0.328 | 0.004 | 1280 | 39 |
| 1.2 | 0.003 | 0.012 | 0.309 | 0.007 | 0.010 | 0.038 | 0.502 | 0.006 | 1560 | 48.9 |
| 1.4 | 0.003 | 0.012 | 0.236 | 0.006 | 0.010 | 0.041 | 0.533 | 0.005 | 1750 | 56.2 |
| 1.6 | 0.003 | 0.012 | 0.217 | 0.007 | 0.009 | 0.040 | 0.575 | 0.005 | 1900 | 62 |
| 1.8 | 0.003 | 0.014 | 0.262 | 0.009 | 0.012 | 0.039 | 0.691 | 0.006 | 2070 | 68.2 |
| 2.0 | 0.003 | 0.015 | 0.228 | 0.008 | 0.016 | 0.033 | 0.729 | 0.006 | 2190 | 72.4 |
| 2.2 | 0.003 | 0.017 | 0.220 | 0.008 | 0.017 | 0.032 | 0.732 | 0.007 | 2260 | 74.7 |
| 2.4 | 0.004 | 0.020 | 0.256 | 0.008 | 0.018 | 0.032 | 0.744 | 0.007 | 2360 | 77.6 |
| 2.6 | 0.004 | 0.023 | 0.304 | 0.007 | 0.019 | 0.036 | 0.805 | 0.008 | 2500 | 81.8 |
| 2.8 | 0.005 | 0.024 | 0.325 | 0.006 | 0.020 | 0.041 | 0.840 | 0.008 | 2630 | 86 |
| 3.0 | 0.006 | 0.026 | 0.356 | 0.006 | 0.022 | 0.045 | 0.861 | 0.008 | 2730 | 89.3 |
| 3.2 | 0.007 | 0.025 | 0.307 | 0.006 | 0.021 | 0.046 | 0.890 | 0.007 | 2790 | 92.4 |
| 3.4 | 0.007 | 0.025 | 0.250 | 0.006 | 0.020 | 0.045 | 0.973 | 0.007 | 2800 | 94 |
| 3.6 | 0.008 | 0.024 | 0.208 | 0.005 | 0.019 | 0.039 | 0.926 | 0.006 | 2720 | 92.5 |
| 3.8 | 0.010 | 0.031 | 0.186 | 0.005 | 0.020 | 0.039 | 0.865 | 0.006 | 2620 | 89.8 |
| 4.0 | 0.011 | 0.043 | 0.180 | 0.006 | 0.023 | 0.043 | 0.867 | 0.006 | 2560 | 88.3 |
| 4.2 | 0.011 | 0.048 | 0.171 | 0.006 | 0.028 | 0.045 | 0.861 | 0.007 | 2490 | 86.3 |
| 4.4 | 0.009 | 0.038 | 0.140 | 0.005 | 0.020 | 0.039 | 0.802 | 0.006 | 2370 | 82.5 |
| 4.6 | 0.008 | 0.029 | 0.129 | 0.005 | 0.014 | 0.037 | 0.787 | 0.005 | 2250 | 78 |
| 4.8 | 0.007 | 0.025 | 0.137 | 0.006 | 0.011 | 0.033 | 0.700 | 0.004 | 2190 | 75.7 |
| 5.0 | 0.007 | 0.028 | 0.157 | 0.007 | 0.014 | 0.038 | 0.753 | 0.004 | 2260 | 77.6 |
| 5.2 | 0.008 | 0.032 | 0.190 | 0.007 | 0.015 | 0.046 | 0.870 | 0.005 | 2300 | 78.7 |
| 5.4 | 0.007 | 0.024 | 0.176 | 0.005 | 0.014 | 0.040 | 0.705 | 0.004 | 2170 | 73.8 |
| 5.6 | 0.013 | 0.019 | 0.181 | 0.004 | 0.019 | 0.032 | 0.599 | 0.004 | 2050 | 69.3 |
| 5.8 | 0.027 | 0.020 | 0.209 | 0.004 | 0.025 | 0.032 | 0.675 | 0.004 | 2100 | 71.3 |
| 6.0 | 0.046 | 0.021 | 0.212 | 0.004 | 0.031 | 0.032 | 0.740 | 0.004 | 2220 | 76 |
| 6.2 | 0.063 | 0.018 | 0.211 | 0.003 | 0.040 | 0.031 | 0.758 | 0.004 | 2250 | 77.7 |
| 6.4 | 0.056 | 0.015 | 0.196 | 0.003 | 0.051 | 0.027 | 0.695 | 0.003 | 2160 | 75.5 |
| 6.6 | 0.045 | 0.016 | 0.174 | 0.003 | 0.080 | 0.025 | 0.648 | 0.002 | 2000 | 71.1 |
| 6.8 | 0.042 | 0.017 | 0.146 | 0.002 | 0.109 | 0.024 | 0.576 | 0.002 | 1780 | 64.5 |
| 7.0 | 0.042 | 0.016 | 0.114 | 0.002 | 0.121 | 0.021 | 0.463 | 0.001 | 1450 | 54.3 |
| 7.2 | 0.035 | 0.012 | 0.073 | 0.001 | 0.111 | 0.016 | 0.303 | 0.001 | 1060 | 41 |
| 7.4 | 0.021 | 0.008 | 0.047 | 0.001 | 0.096 | 0.012 | 0.174 | 0.000 | 706 | 28.3 |
| 7.6 | 0.014 | 0.006 | 0.034 | 0.000 | 0.085 | 0.010 | 0.100 | 0.000 | 444 | 18.8 |
| 7.8 | 0.012 | 0.004 | 0.017 | 0.000 | 0.068 | 0.008 | 0.047 | 0.000 | 273 | 12.5 |
| 8.0 | 0.011 | 0.004 | 0.009 | 0.000 | 0.060 | 0.007 | 0.025 | 0.000 | 171 | 8.63 |
| 8.2 | 0.009 | 0.003 | 0.005 | 0.000 | 0.049 | 0.006 | 0.013 | 0.000 | 113 | 6.26 |
| 8.4 | 0.008 | 0.003 | 0.003 | 0.000 | 0.039 | 0.004 | 0.006 | 0.000 | 80.2 | 4.8 |
| 8.6 | 0.007 | 0.002 | 0.002 | 0.000 | 0.036 | 0.003 | 0.004 | 0.000 | 63.9 | 4.07 |
| 8.8 | 0.008 | 0.002 | 0.001 | 0.000 | 0.041 | 0.003 | 0.003 | 0.000 | 56.3 | 3.74 |
| 9.0 | 0.007 | 0.002 | 0.001 | 0.000 | 0.035 | 0.003 | 0.002 | 0.000 | 48.9 | 3.33 |
| 9.2 | 0.006 | 0.001 | 0.000 | 0.000 | 0.027 | 0.002 | 0.001 | 0.000 | 41 | 2.85 |
| 9.4 | 0.007 | 0.001 | 0.000 | 0.000 | 0.028 | 0.001 | 0.001 | 0.000 | 34.9 | 2.47 |
| 9.6 | 0.007 | 0.001 | 0.000 | 0.000 | 0.023 | 0.001 | 0.000 | 0.000 | 28.6 | 2.05 |
| 9.8 | 0.005 | 0.000 | 0.000 | 0.000 | 0.015 | 0.000 | 0.000 | 0.000 | 21.2 | 1.53 |
| 10.0 | 0.004 | 0.000 | 0.000 | 0.000 | 0.012 | 0.000 | 0.000 | 0.000 | 14.1 | 1.03 |
| 10.2 | 0.002 | 0.000 | 0.000 | 0.000 | 0.005 | 0.000 | 0.000 | 0.000 | 7.63 | 0.558 |

The peaks at 1.5 keV are below. A peak's place in LAK is the energy that has the same share of the electrons above it.

| Phase | Binding energy (eV) | In LAK (eV) | Height (b/eV per atom) | Made of |
| --- | --- | --- | --- | --- |
| TcPt2 | 3.3 ± <0.1 | 3.3 | 2800 | Pt d 84%, Tc d 12% |
| TcPt2 | 6.1 ± <0.1 | 6.1 | 2250 | Pt d 82%, Tc d 12% |

### GdPt5, a competing phase

In r²SCAN, on a 9×8×8 mesh, the Fermi level is at 8.9944 eV. The settings and the last cycles are below, and then, as a sample of VASP's projections, those of the highest filled band of spin up at the first k-point. The atoms are 1 Gd, 5 Pt, in that order.

```
ENCUT = 500
ISMEAR = 0
SIGMA = 0.1
ISPIN = 2
METAGGA = R2SCAN
LORBIT = 1
RWIGS = 1.45 1.36

       N       E                     dE             d eps       ncg     rms          rms(c)
DAV:  17    -0.302408500680E+03   -0.14027E-04   -0.18631E-05 12332   0.207E-02    0.652E-02
DAV:  18    -0.302408503355E+03   -0.26756E-05   -0.13884E-05 11460   0.256E-02
   1 F= -.30240850E+03 E0= -.30239881E+03  d E =-.193890E-01  mag=     6.9816

band    54 # energy    7.56282072 # occ.  1.00000000
ion      s     py     pz     px    dxy    dyz    dz2    dxz  x2-y2  fy3x2   fxyz   fyz2    fz3   fxz2   fzx2    fx3    tot
    1  0.000  0.000  0.000  0.000  0.015  0.000  0.000  0.000  0.006  0.000  0.000  0.000  0.000  0.000  0.000  0.000  0.021
    2  0.000  0.002  0.000  0.005  0.137  0.000  0.000  0.000  0.054  0.000  0.000  0.000  0.000  0.001  0.000  0.000  0.199
    3  0.000  0.002  0.000  0.005  0.137  0.000  0.000  0.000  0.054  0.000  0.000  0.000  0.000  0.001  0.000  0.000  0.199
    4  0.000  0.000  0.000  0.000  0.000  0.000  0.049  0.000  0.041  0.000  0.000  0.000  0.000  0.000  0.000  0.000  0.091
    5  0.000  0.000  0.000  0.000  0.110  0.000  0.175  0.000  0.036  0.000  0.000  0.000  0.000  0.000  0.000  0.000  0.321
    6  0.000  0.000  0.000  0.000  0.022  0.000  0.038  0.000  0.011  0.000  0.000  0.000  0.000  0.000  0.000  0.000  0.071
tot    0.000  0.004  0.000  0.009  0.421  0.000  0.262  0.000  0.202  0.000  0.000  0.001  0.000  0.001  0.000  0.000  0.900
```

In LAK, on a 9×8×8 mesh, the Fermi level is at 9.3147 eV. The settings and the last cycles are below, and then, as a sample of VASP's projections, those of the highest filled band of spin up at the first k-point. The atoms are 1 Gd, 5 Pt, in that order.

```
ENCUT = 500
ISMEAR = 0
SIGMA = 0.1
ISPIN = 2
METAGGA = LAK
LORBIT = 1
RWIGS = 1.45 1.36

       N       E                     dE             d eps       ncg     rms          rms(c)
DAV:  21     0.301560100021E+03   -0.57135E-05   -0.96139E-05 15524   0.529E-02    0.901E-02
DAV:  22     0.301560101414E+03    0.13931E-05   -0.32485E-06  9268   0.144E-02
   1 F= 0.30156010E+03 E0= 0.30156975E+03  d E =-.192914E-01  mag=     6.9940

band    54 # energy    7.84418624 # occ.  1.00000000
ion      s     py     pz     px    dxy    dyz    dz2    dxz  x2-y2  fy3x2   fxyz   fyz2    fz3   fxz2   fzx2    fx3    tot
    1  0.000  0.000  0.000  0.000  0.007  0.000  0.000  0.000  0.014  0.000  0.000  0.000  0.000  0.000  0.000  0.000  0.020
    2  0.000  0.004  0.000  0.002  0.065  0.000  0.000  0.000  0.128  0.000  0.000  0.001  0.000  0.000  0.000  0.000  0.200
    3  0.000  0.004  0.000  0.002  0.065  0.000  0.000  0.000  0.128  0.000  0.000  0.001  0.000  0.000  0.000  0.000  0.200
    4  0.000  0.000  0.000  0.000  0.000  0.000  0.116  0.000  0.095  0.000  0.000  0.000  0.000  0.000  0.000  0.000  0.212
    5  0.000  0.000  0.000  0.000  0.000  0.000  0.002  0.000  0.001  0.000  0.000  0.000  0.000  0.000  0.000  0.000  0.003
    6  0.000  0.000  0.000  0.000  0.092  0.000  0.145  0.000  0.027  0.000  0.000  0.000  0.000  0.000  0.000  0.000  0.264
tot    0.000  0.009  0.000  0.004  0.228  0.000  0.263  0.000  0.393  0.000  0.000  0.001  0.000  0.001  0.000  0.000  0.899
```

The filled states of r²SCAN, per eV and atom, summed from VASP's projections with a Gaussian of standard deviation 0.15 eV, and the two spectra in barns per eV and atom, are below. Rows with next to no filled states are left out.

| Binding energy (eV) | Gd s | Gd p | Gd d | Gd f | Pt s | Pt p | Pt d | Pt f | At 1.5 keV | At 6 keV |
| --- | --- | --- | --- | --- | --- | --- | --- | --- | --- | --- |
| -0.4 | 0.000 | 0.000 | 0.000 | 0.000 | 0.000 | 0.000 | 0.003 | 0.000 | 89.5 | 3.29 |
| -0.2 | 0.000 | 0.000 | 0.002 | 0.001 | 0.002 | 0.005 | 0.054 | 0.000 | 306 | 11.2 |
| 0.0 | 0.001 | 0.001 | 0.006 | 0.004 | 0.009 | 0.021 | 0.262 | 0.002 | 645 | 23.6 |
| 0.2 | 0.001 | 0.001 | 0.008 | 0.005 | 0.010 | 0.025 | 0.399 | 0.003 | 924 | 33.7 |
| 0.4 | 0.001 | 0.001 | 0.006 | 0.003 | 0.008 | 0.020 | 0.347 | 0.003 | 1120 | 40.9 |
| 0.6 | 0.000 | 0.001 | 0.009 | 0.004 | 0.012 | 0.030 | 0.510 | 0.004 | 1390 | 50.8 |
| 0.8 | 0.000 | 0.001 | 0.013 | 0.005 | 0.017 | 0.038 | 0.673 | 0.006 | 1720 | 62.8 |
| 1.0 | 0.000 | 0.001 | 0.014 | 0.005 | 0.018 | 0.034 | 0.694 | 0.005 | 2120 | 77 |
| 1.2 | 0.000 | 0.003 | 0.017 | 0.006 | 0.023 | 0.034 | 0.974 | 0.006 | 2750 | 99.3 |
| 1.4 | 0.001 | 0.004 | 0.020 | 0.007 | 0.024 | 0.034 | 1.396 | 0.008 | 3510 | 127 |
| 1.6 | 0.001 | 0.003 | 0.021 | 0.009 | 0.021 | 0.032 | 1.650 | 0.010 | 4050 | 146 |
| 1.8 | 0.001 | 0.002 | 0.025 | 0.009 | 0.022 | 0.034 | 1.725 | 0.010 | 4040 | 145 |
| 2.0 | 0.001 | 0.002 | 0.023 | 0.006 | 0.019 | 0.032 | 1.347 | 0.009 | 3440 | 124 |
| 2.2 | 0.000 | 0.001 | 0.015 | 0.003 | 0.012 | 0.024 | 0.850 | 0.006 | 2740 | 98.8 |
| 2.4 | 0.000 | 0.002 | 0.016 | 0.003 | 0.013 | 0.034 | 0.874 | 0.007 | 2420 | 87.8 |
| 2.6 | 0.001 | 0.002 | 0.019 | 0.003 | 0.018 | 0.044 | 0.935 | 0.008 | 2360 | 86 |
| 2.8 | 0.001 | 0.003 | 0.020 | 0.003 | 0.021 | 0.050 | 0.825 | 0.007 | 2280 | 83.6 |
| 3.0 | 0.001 | 0.004 | 0.018 | 0.003 | 0.024 | 0.053 | 0.790 | 0.006 | 2220 | 82 |
| 3.2 | 0.001 | 0.007 | 0.014 | 0.003 | 0.023 | 0.054 | 0.791 | 0.006 | 2320 | 85.8 |
| 3.4 | 0.001 | 0.009 | 0.015 | 0.004 | 0.034 | 0.067 | 0.969 | 0.008 | 2540 | 94.2 |
| 3.6 | 0.001 | 0.009 | 0.016 | 0.005 | 0.040 | 0.071 | 1.041 | 0.008 | 2680 | 99.3 |
| 3.8 | 0.001 | 0.007 | 0.016 | 0.006 | 0.030 | 0.064 | 0.972 | 0.008 | 2650 | 97.8 |
| 4.0 | 0.001 | 0.005 | 0.014 | 0.006 | 0.026 | 0.061 | 0.936 | 0.008 | 2540 | 93.7 |
| 4.2 | 0.002 | 0.004 | 0.010 | 0.007 | 0.031 | 0.061 | 0.886 | 0.007 | 2460 | 90.5 |
| 4.4 | 0.004 | 0.004 | 0.010 | 0.009 | 0.034 | 0.054 | 0.835 | 0.007 | 2510 | 92.3 |
| 4.6 | 0.006 | 0.005 | 0.013 | 0.014 | 0.039 | 0.055 | 1.034 | 0.008 | 2730 | 99.7 |
| 4.8 | 0.005 | 0.005 | 0.011 | 0.022 | 0.038 | 0.047 | 1.098 | 0.007 | 2990 | 108 |
| 5.0 | 0.004 | 0.004 | 0.009 | 0.042 | 0.047 | 0.042 | 1.149 | 0.006 | 3300 | 113 |
| 5.2 | 0.007 | 0.004 | 0.011 | 0.094 | 0.053 | 0.045 | 1.220 | 0.006 | 3960 | 117 |
| 5.4 | 0.007 | 0.003 | 0.013 | 0.506 | 0.040 | 0.038 | 1.111 | 0.005 | 5400 | 117 |
| 5.6 | 0.004 | 0.002 | 0.012 | 2.046 | 0.043 | 0.032 | 0.940 | 0.004 | 6970 | 112 |
| 5.8 | 0.002 | 0.003 | 0.008 | 2.264 | 0.070 | 0.030 | 0.738 | 0.003 | 6740 | 99.2 |
| 6.0 | 0.002 | 0.004 | 0.007 | 0.623 | 0.108 | 0.030 | 0.634 | 0.003 | 4530 | 79.5 |
| 6.2 | 0.002 | 0.003 | 0.006 | 0.090 | 0.107 | 0.024 | 0.521 | 0.002 | 2390 | 58.7 |
| 6.4 | 0.003 | 0.002 | 0.004 | 0.022 | 0.074 | 0.015 | 0.330 | 0.001 | 1240 | 40.3 |
| 6.6 | 0.002 | 0.001 | 0.002 | 0.007 | 0.047 | 0.009 | 0.178 | 0.001 | 746 | 28 |
| 6.8 | 0.002 | 0.001 | 0.002 | 0.001 | 0.054 | 0.011 | 0.162 | 0.001 | 636 | 25.5 |
| 7.0 | 0.002 | 0.001 | 0.004 | 0.001 | 0.101 | 0.019 | 0.264 | 0.001 | 711 | 29.3 |
| 7.2 | 0.001 | 0.001 | 0.004 | 0.001 | 0.113 | 0.020 | 0.289 | 0.002 | 712 | 29.6 |
| 7.4 | 0.000 | 0.001 | 0.002 | 0.000 | 0.074 | 0.013 | 0.174 | 0.001 | 550 | 23.2 |
| 7.6 | 0.000 | 0.001 | 0.001 | 0.000 | 0.055 | 0.009 | 0.088 | 0.001 | 354 | 15.5 |
| 7.8 | 0.000 | 0.001 | 0.000 | 0.000 | 0.050 | 0.008 | 0.049 | 0.000 | 237 | 11.1 |
| 8.0 | 0.000 | 0.001 | 0.000 | 0.000 | 0.065 | 0.010 | 0.047 | 0.000 | 196 | 9.76 |
| 8.2 | 0.000 | 0.001 | 0.000 | 0.000 | 0.065 | 0.008 | 0.043 | 0.000 | 185 | 9.5 |
| 8.4 | 0.000 | 0.001 | 0.000 | 0.000 | 0.073 | 0.008 | 0.043 | 0.000 | 167 | 8.78 |
| 8.6 | 0.000 | 0.001 | 0.000 | 0.000 | 0.051 | 0.005 | 0.027 | 0.000 | 137 | 7.33 |
| 8.8 | 0.001 | 0.001 | 0.000 | 0.000 | 0.047 | 0.004 | 0.022 | 0.000 | 108 | 5.87 |
| 9.0 | 0.001 | 0.000 | 0.000 | 0.000 | 0.038 | 0.003 | 0.017 | 0.000 | 84.9 | 4.68 |
| 9.2 | 0.000 | 0.000 | 0.000 | 0.000 | 0.030 | 0.002 | 0.012 | 0.000 | 66.2 | 3.69 |
| 9.4 | 0.000 | 0.000 | 0.000 | 0.000 | 0.027 | 0.001 | 0.010 | 0.000 | 50.8 | 2.86 |
| 9.6 | 0.000 | 0.000 | 0.000 | 0.000 | 0.018 | 0.000 | 0.006 | 0.000 | 35.4 | 2.01 |
| 9.8 | 0.000 | 0.000 | 0.000 | 0.000 | 0.011 | 0.000 | 0.004 | 0.000 | 20.5 | 1.17 |
| 20.8 | 0.000 | 0.009 | 0.000 | 0.000 | 0.000 | 0.000 | 0.000 | 0.000 | 233 | 13.3 |
| 21.0 | 0.000 | 0.216 | 0.000 | 0.000 | 0.000 | 0.000 | 0.000 | 0.000 | 736 | 42 |
| 21.2 | 0.000 | 0.947 | 0.000 | 0.000 | 0.001 | 0.001 | 0.001 | 0.000 | 1290 | 73.8 |
| 21.4 | 0.000 | 0.889 | 0.000 | 0.000 | 0.001 | 0.001 | 0.001 | 0.000 | 1270 | 72.6 |
| 21.6 | 0.000 | 0.204 | 0.000 | 0.000 | 0.000 | 0.000 | 0.000 | 0.000 | 706 | 40.3 |
| 21.8 | 0.000 | 0.011 | 0.000 | 0.000 | 0.000 | 0.000 | 0.000 | 0.000 | 222 | 12.7 |
| 23.4 | 0.000 | 0.006 | 0.000 | 0.000 | 0.000 | 0.000 | 0.000 | 0.000 | 211 | 12 |
| 23.6 | 0.000 | 0.180 | 0.000 | 0.000 | 0.000 | 0.000 | 0.000 | 0.000 | 702 | 40.1 |
| 23.8 | 0.000 | 0.922 | 0.000 | 0.000 | 0.001 | 0.001 | 0.001 | 0.000 | 1290 | 73.7 |
| 24.0 | 0.000 | 0.963 | 0.000 | 0.000 | 0.000 | 0.000 | 0.001 | 0.000 | 1320 | 75.4 |
| 24.2 | 0.000 | 0.225 | 0.000 | 0.000 | 0.000 | 0.000 | 0.000 | 0.000 | 754 | 43 |
| 24.4 | 0.000 | 0.012 | 0.000 | 0.000 | 0.000 | 0.000 | 0.000 | 0.000 | 241 | 13.7 |

The peaks at 1.5 keV are below. A peak's place in LAK is the energy that has the same share of the electrons above it.

| Phase | Binding energy (eV) | In LAK (eV) | Height (b/eV per atom) | Made of |
| --- | --- | --- | --- | --- |
| GdPt5 | 1.7 ± <0.1 | 1.7 | 4130 | Pt d 97% |
| GdPt5 | 5.7 ± 0.4 | 6.1 | 7170 | Gd f 68%, Pt d 30% |
| GdPt5 | 21.3 ± <0.1 | 21.3 | 1380 | Gd p 100% |
| GdPt5 | 23.9 ± 0.3 | 24.2 | 1400 | Gd p 100% |

### GdPt3, a competing phase

In r²SCAN, on a 9×9×9 mesh, the Fermi level is at 9.1818 eV. The settings and the last cycles are below, and then, as a sample of VASP's projections, those of the highest filled band of spin up at the first k-point. The atoms are 1 Gd, 3 Pt, in that order.

```
ENCUT = 500
ISMEAR = 0
SIGMA = 0.1
ISPIN = 2
METAGGA = R2SCAN
LORBIT = 1
RWIGS = 1.45 1.36

       N       E                     dE             d eps       ncg     rms          rms(c)
DAV:  17    -0.199140965661E+03   -0.60298E-05   -0.13792E-05  7064   0.231E-02    0.182E-01
DAV:  18    -0.199140966522E+03   -0.86096E-06   -0.21141E-06  3954   0.202E-02
   1 F= -.19914097E+03 E0= -.19913450E+03  d E =-.129305E-01  mag=     7.0080

band    36 # energy    8.99524887 # occ.  0.99582801
ion      s     py     pz     px    dxy    dyz    dz2    dxz  x2-y2  fy3x2   fxyz   fyz2    fz3   fxz2   fzx2    fx3    tot
    1 -0.000  0.000  0.000  0.000  0.000  0.000  0.000  0.000  0.000  0.000  0.000  0.000  0.000  0.000  0.000  0.000  0.000
    2  0.000  0.000  0.000  0.000  0.000  0.000  0.238  0.000  0.079  0.000  0.000  0.000  0.000  0.000  0.000  0.000  0.317
    3  0.000  0.000  0.000  0.000  0.000  0.000  0.000  0.000  0.317  0.000  0.000  0.000  0.000  0.000  0.000  0.000  0.317
    4  0.000  0.000  0.000  0.000  0.000  0.000  0.238  0.000  0.079  0.000  0.000  0.000  0.000  0.000  0.000  0.000  0.317
tot    0.000  0.000  0.000  0.000  0.000  0.000  0.476  0.000  0.476  0.000  0.000  0.000  0.000  0.000  0.000  0.000  0.952
```

In LAK, on a 9×9×9 mesh, the Fermi level is at 9.5355 eV. The settings and the last cycles are below, and then, as a sample of VASP's projections, those of the highest filled band of spin up at the first k-point. The atoms are 1 Gd, 3 Pt, in that order.

```
ENCUT = 500
ISMEAR = 0
SIGMA = 0.1
ISPIN = 2
METAGGA = LAK
LORBIT = 1
RWIGS = 1.45 1.36

       N       E                     dE             d eps       ncg     rms          rms(c)
DAV:  25     0.194448611505E+03   -0.41446E-05   -0.54563E-06  5310   0.155E-02    0.168E-01
DAV:  26     0.194448611162E+03   -0.34309E-06   -0.72300E-06  5748   0.170E-02
   1 F= 0.19444861E+03 E0= 0.19445379E+03  d E =-.103581E-01  mag=     6.8141

band    36 # energy    9.39203220 # occ.  0.97877802
ion      s     py     pz     px    dxy    dyz    dz2    dxz  x2-y2  fy3x2   fxyz   fyz2    fz3   fxz2   fzx2    fx3    tot
    1 -0.000  0.000  0.000  0.000  0.000  0.000  0.000  0.000  0.000  0.000  0.000  0.000  0.000  0.000  0.000  0.000 -0.000
    2  0.000  0.000  0.000  0.000  0.000  0.000  0.238  0.000  0.079  0.000  0.000  0.000  0.000  0.000  0.000  0.000  0.317
    3  0.000  0.000  0.000  0.000  0.000  0.000  0.000  0.000  0.317  0.000  0.000  0.000  0.000  0.000  0.000  0.000  0.317
    4  0.000  0.000  0.000  0.000  0.000  0.000  0.238  0.000  0.079  0.000  0.000  0.000  0.000  0.000  0.000  0.000  0.317
tot   -0.000  0.000  0.000  0.000  0.000  0.000  0.476  0.000  0.476  0.000  0.000  0.000  0.000  0.000  0.000  0.000  0.952
```

The filled states of r²SCAN, per eV and atom, summed from VASP's projections with a Gaussian of standard deviation 0.15 eV, and the two spectra in barns per eV and atom, are below. Rows with next to no filled states are left out.

| Binding energy (eV) | Gd s | Gd p | Gd d | Gd f | Pt s | Pt p | Pt d | Pt f | At 1.5 keV | At 6 keV |
| --- | --- | --- | --- | --- | --- | --- | --- | --- | --- | --- |
| -0.4 | 0.000 | 0.000 | 0.000 | 0.000 | 0.000 | 0.000 | 0.004 | 0.000 | 96 | 3.48 |
| -0.2 | 0.000 | 0.000 | 0.001 | 0.000 | 0.001 | 0.003 | 0.060 | 0.000 | 343 | 12.5 |
| 0.0 | 0.001 | 0.001 | 0.006 | 0.001 | 0.002 | 0.010 | 0.284 | 0.001 | 793 | 28.9 |
| 0.2 | 0.004 | 0.002 | 0.017 | 0.002 | 0.007 | 0.029 | 0.543 | 0.002 | 1260 | 46.1 |
| 0.4 | 0.006 | 0.003 | 0.027 | 0.004 | 0.016 | 0.050 | 0.599 | 0.003 | 1490 | 55.1 |
| 0.6 | 0.006 | 0.003 | 0.028 | 0.005 | 0.020 | 0.053 | 0.507 | 0.003 | 1520 | 56.3 |
| 0.8 | 0.005 | 0.003 | 0.025 | 0.006 | 0.019 | 0.048 | 0.520 | 0.003 | 1560 | 57.4 |
| 1.0 | 0.003 | 0.003 | 0.020 | 0.007 | 0.014 | 0.037 | 0.617 | 0.003 | 1710 | 62.2 |
| 1.2 | 0.001 | 0.003 | 0.012 | 0.009 | 0.012 | 0.024 | 0.700 | 0.003 | 1960 | 70.6 |
| 1.4 | 0.001 | 0.004 | 0.012 | 0.017 | 0.016 | 0.030 | 0.822 | 0.003 | 2370 | 84.3 |
| 1.6 | 0.000 | 0.005 | 0.019 | 0.031 | 0.018 | 0.035 | 1.077 | 0.004 | 2910 | 103 |
| 1.8 | 0.001 | 0.006 | 0.028 | 0.043 | 0.018 | 0.036 | 1.304 | 0.005 | 3430 | 121 |
| 2.0 | 0.001 | 0.006 | 0.033 | 0.042 | 0.021 | 0.034 | 1.388 | 0.005 | 3880 | 136 |
| 2.2 | 0.001 | 0.010 | 0.046 | 0.041 | 0.030 | 0.036 | 1.520 | 0.005 | 4400 | 155 |
| 2.4 | 0.001 | 0.020 | 0.070 | 0.048 | 0.045 | 0.047 | 2.027 | 0.007 | 4790 | 170 |
| 2.6 | 0.001 | 0.022 | 0.062 | 0.036 | 0.038 | 0.039 | 1.787 | 0.006 | 4480 | 159 |
| 2.8 | 0.002 | 0.020 | 0.035 | 0.030 | 0.033 | 0.030 | 1.131 | 0.005 | 3780 | 134 |
| 3.0 | 0.001 | 0.025 | 0.037 | 0.047 | 0.040 | 0.038 | 1.196 | 0.006 | 3400 | 119 |
| 3.2 | 0.001 | 0.022 | 0.040 | 0.065 | 0.030 | 0.035 | 1.175 | 0.005 | 3290 | 112 |
| 3.4 | 0.002 | 0.014 | 0.032 | 0.132 | 0.016 | 0.028 | 0.963 | 0.004 | 3330 | 105 |
| 3.6 | 0.003 | 0.011 | 0.031 | 0.255 | 0.012 | 0.035 | 1.042 | 0.003 | 3770 | 104 |
| 3.8 | 0.005 | 0.012 | 0.031 | 0.472 | 0.014 | 0.041 | 1.051 | 0.003 | 4910 | 106 |
| 4.0 | 0.007 | 0.011 | 0.028 | 1.388 | 0.017 | 0.036 | 0.849 | 0.003 | 6820 | 108 |
| 4.2 | 0.008 | 0.010 | 0.028 | 2.806 | 0.023 | 0.035 | 0.778 | 0.003 | 8310 | 112 |
| 4.4 | 0.012 | 0.010 | 0.029 | 2.118 | 0.033 | 0.037 | 0.926 | 0.003 | 7730 | 114 |
| 4.6 | 0.017 | 0.010 | 0.030 | 0.701 | 0.045 | 0.032 | 0.969 | 0.003 | 5700 | 111 |
| 4.8 | 0.018 | 0.010 | 0.040 | 0.260 | 0.075 | 0.030 | 1.042 | 0.003 | 4070 | 108 |
| 5.0 | 0.017 | 0.010 | 0.055 | 0.135 | 0.111 | 0.028 | 1.018 | 0.003 | 3160 | 101 |
| 5.2 | 0.012 | 0.008 | 0.055 | 0.063 | 0.117 | 0.022 | 0.795 | 0.002 | 2420 | 83.6 |
| 5.4 | 0.006 | 0.007 | 0.043 | 0.024 | 0.103 | 0.015 | 0.508 | 0.001 | 1680 | 61.4 |
| 5.6 | 0.003 | 0.006 | 0.029 | 0.009 | 0.096 | 0.011 | 0.294 | 0.001 | 1120 | 43.3 |
| 5.8 | 0.002 | 0.008 | 0.022 | 0.004 | 0.120 | 0.012 | 0.219 | 0.001 | 801 | 33 |
| 6.0 | 0.003 | 0.009 | 0.017 | 0.003 | 0.133 | 0.013 | 0.178 | 0.000 | 600 | 26.2 |
| 6.2 | 0.004 | 0.006 | 0.010 | 0.001 | 0.097 | 0.009 | 0.100 | 0.000 | 407 | 18.7 |
| 6.4 | 0.004 | 0.004 | 0.003 | 0.000 | 0.064 | 0.006 | 0.037 | 0.000 | 237 | 11.7 |
| 6.6 | 0.004 | 0.003 | 0.001 | 0.000 | 0.052 | 0.005 | 0.014 | 0.000 | 134 | 7.42 |
| 6.8 | 0.004 | 0.002 | 0.000 | 0.000 | 0.045 | 0.004 | 0.008 | 0.000 | 87.7 | 5.35 |
| 7.0 | 0.004 | 0.002 | 0.000 | 0.000 | 0.040 | 0.003 | 0.006 | 0.000 | 65.3 | 4.21 |
| 7.2 | 0.003 | 0.001 | 0.000 | 0.000 | 0.030 | 0.002 | 0.003 | 0.000 | 50.5 | 3.37 |
| 7.4 | 0.003 | 0.001 | 0.000 | 0.000 | 0.027 | 0.002 | 0.002 | 0.000 | 41.3 | 2.83 |
| 7.6 | 0.003 | 0.001 | 0.000 | 0.000 | 0.028 | 0.001 | 0.002 | 0.000 | 35.3 | 2.47 |
| 7.8 | 0.002 | 0.001 | 0.000 | 0.000 | 0.022 | 0.001 | 0.001 | 0.000 | 28.4 | 2.02 |
| 8.0 | 0.002 | 0.000 | 0.000 | 0.000 | 0.015 | 0.000 | 0.001 | 0.000 | 20.9 | 1.5 |
| 19.6 | 0.000 | 0.015 | 0.000 | 0.000 | 0.000 | 0.000 | 0.000 | 0.000 | 334 | 19 |
| 19.8 | 0.000 | 0.306 | 0.000 | 0.000 | 0.000 | 0.001 | 0.002 | 0.000 | 1060 | 60.4 |
| 20.0 | 0.000 | 1.335 | 0.000 | 0.000 | 0.003 | 0.005 | 0.008 | 0.001 | 1890 | 108 |
| 20.2 | 0.000 | 1.349 | 0.000 | 0.000 | 0.006 | 0.005 | 0.007 | 0.001 | 1910 | 109 |
| 20.4 | 0.000 | 0.336 | 0.000 | 0.000 | 0.002 | 0.001 | 0.002 | 0.000 | 1090 | 62.2 |
| 20.6 | 0.000 | 0.020 | 0.000 | 0.000 | 0.000 | 0.000 | 0.000 | 0.000 | 354 | 20.2 |
| 22.0 | 0.000 | 0.001 | 0.000 | 0.000 | 0.000 | 0.000 | 0.000 | 0.000 | 113 | 6.46 |
| 22.2 | 0.000 | 0.043 | 0.000 | 0.000 | 0.000 | 0.000 | 0.000 | 0.000 | 544 | 31 |
| 22.4 | 0.000 | 0.615 | 0.000 | 0.000 | 0.001 | 0.002 | 0.002 | 0.000 | 1440 | 82.1 |
| 22.6 | 0.000 | 1.703 | 0.000 | 0.000 | 0.003 | 0.004 | 0.006 | 0.001 | 2100 | 120 |
| 22.8 | 0.000 | 0.951 | 0.000 | 0.000 | 0.003 | 0.002 | 0.003 | 0.001 | 1690 | 96.5 |
| 23.0 | 0.000 | 0.108 | 0.000 | 0.000 | 0.000 | 0.000 | 0.000 | 0.000 | 754 | 43 |
| 23.2 | 0.000 | 0.002 | 0.000 | 0.000 | 0.000 | 0.000 | 0.000 | 0.000 | 186 | 10.6 |

The peaks at 1.5 keV are below. A peak's place in LAK is the energy that has the same share of the electrons above it.

| Phase | Binding energy (eV) | In LAK (eV) | Height (b/eV per atom) | Made of |
| --- | --- | --- | --- | --- |
| GdPt3 | 2.4 ± 0.1 | 2.5 | 4790 | Pt d 93% |
| GdPt3 | 4.2 ± 0.3 | 4.5 | 8310 | Gd f 72%, Pt d 26% |
| GdPt3 | 20.1 ± <0.1 | 20.1 | 2040 | Gd p 99% |
| GdPt3 | 22.6 ± 0.3 | 22.9 | 2100 | Gd p 99% |

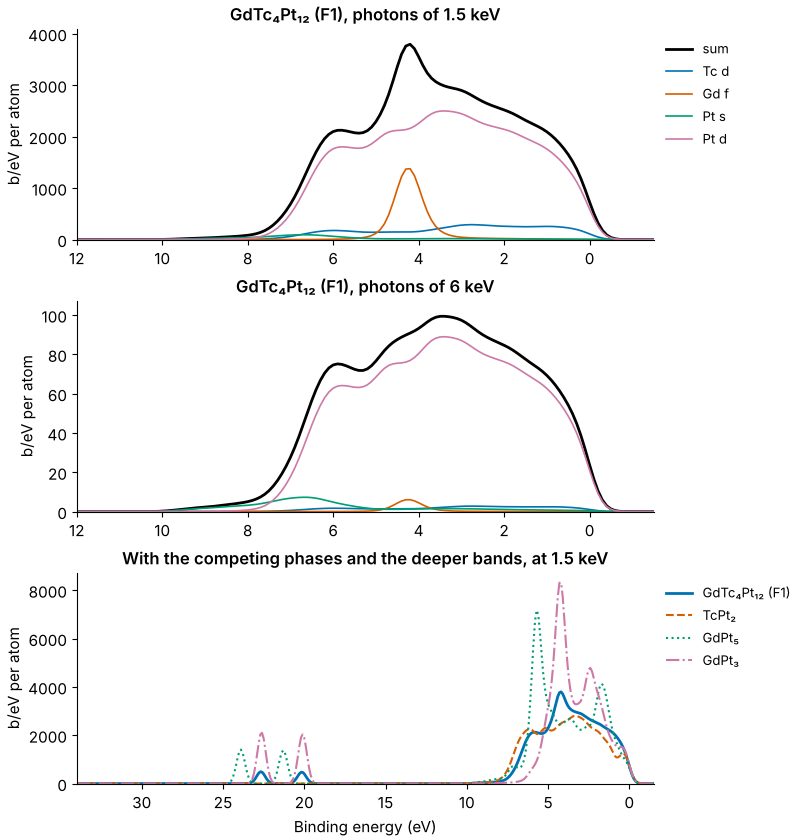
The valence photoemission of GdTc4Pt12 (F1) in r²SCAN without spin–orbit coupling, by orbital at two photon energies, and beside its competing phases. Each crystal's energies are counted from its own valence top, or Fermi level if it has no gap, and lines are drawn 0.6 eV wide. The first two panels are scaled to the upper band, so a deeper peak may run off them.

Each is the whole time from the start to the converged result. Like runs can differ several times over from one machine to another.

```
```
